# Simulated properties of BaCaPb4Br2O5, polymorph F1 (part 1 of 2)

The nominal charges in BaCaPb4Br2O5 are Ba +2, Ca +2, Pb +2, Br -1 and O -2. A structure search gave the polymorphs and their orderings their names. “The learned potential” is the interatomic potential of that search. PET-MAD and PET-OMat are open learned potentials, and are named wherever they're used. Our DFT code, like VASP, is a plane-wave DFT code. These logs supplement a report on the compound, whose other calculations supply the inputs that aren't derived here.

F1-1, one ordering of polymorph F1, as relaxed in r²SCAN+rVV10 with no U, in fractional coordinates:
Pnma; a 13.258, b 15.151, c 5.965, α 90.0, β 90.0, γ 90.0
Ba 4c 0.237 0.250 0.813
Ca 4c 0.432 0.250 0.331
Pb 8d 0.475 0.115 0.787
Pb 8d 0.318 0.049 0.284
Br 8d 0.114 0.121 0.234
O 8d 0.348 0.144 0.545
O 4c 0.026 0.250 0.796
O 8d 0.132 0.848 0.558
Ba has 7 Br/O at 2.71–3.57 Å; Ca has 7 Br/O at 2.33–3.12 Å; Pb has 3 Br/O at 2.16–2.93 Å.
By those neighbours, no two Ba share an anion; no two Ca share an anion; the Pb polyhedra share corners with one another and form chains. All the bonds between cations and anions together form sheets.

A calculation below may use another cell or other axes, or relax the structure again.

## Elastic constants of BaCaPb4Br2O5, polymorph F1

The elastic tensor says how hard the crystal is to deform in each way, and so whether it is mechanically stable, how stiff a polycrystal or a film of it would be, and how fast sound travels in it. It is found here by straining the cell a little, relaxing the atoms and reading the stress.

The values are for this polymorph's structure F1-1.

### The set-up

The calculations are in VASP, with the projector augmented-wave method, plane waves up to 600 eV and r²SCAN+rVV10. The cell has 52 atoms, and its k-mesh is 3×2×1, centred on Γ. There is no spin polarisation or spin–orbit coupling. Every distorted cell keeps that mesh and the same Fourier grids, of which the finer is 90×192×240, so that the errors of the grids cancel between cells. VASP calculates one fixed geometry at a time, which is called a point, and a quasi-Newton optimiser outside it moves the atoms between points, with a first guess at the curvatures that it corrects as it goes. The first point of a run starts from rough orbitals in PBE.

These settings move the minimum a little, so the cell was relaxed again, from where an earlier relaxation had ended, and then the atoms alone. The points' volumes were 1198.17, 1181.44, 1196.22, 1196.22, 1196.22, 1196.22, 1196.22, 1196.22, 1196.22, 1196.22 and 1196.22 Å³. A soft crystal's stress depends strongly on where its atoms sit, so the limit on forces is 3 meV/Å, or 6 after eight points. VASP's input for the last of these points was:

```
ENCUT = 600
PREC = Normal
LASPH = True
GGA_COMPAT = False
LMAXMIX = 6
LREAL = False
ISIF = 2
ALGO = Normal
EDIFF = 2.6e-06
NELM = 100
NELMIN = 14
NBANDS = 303
ISMEAR = 0
SIGMA = 0.03
NGXF = 90
NGYF = 192
NGZF = 240
NGX = 40
NGY = 90
NGZ = 96
AMIX = 0.4
AMIX_MAG = 0.6
BMIX_MAG = 0.3
AMIN = 0.1
METAGGA = R2SCAN
LUSE_VDW = True
IVDW_NL = 2
BPARAM = 11.95
CPARAM = 0.0093
```

At the first point the electrons settled in these cycles, whose columns are the step, the energy in eV, its change, the change of the band energy, the number of evaluations, and the residuals of the orbitals and of the density:

```
DAV:   1    -0.136080932139E+04   -0.13608E+04   -0.10653E+01  3328   0.173E+01    0.270E+00
DAV:   2    -0.136081928784E+04   -0.99665E-02   -0.12322E+00  4152   0.490E+00    0.162E+00
DAV:   3    -0.136080266974E+04    0.16618E-01   -0.15106E-01  4248   0.171E+00    0.120E+00
DAV:   4    -0.136080204373E+04    0.62602E-03   -0.26078E-02  4216   0.105E+00    0.587E-01
DAV:   5    -0.136080229483E+04   -0.25110E-03   -0.19225E-02  3904   0.412E-01    0.188E-01
DAV:   6    -0.136080187784E+04    0.41699E-03   -0.44507E-03  4400   0.332E-01    0.728E-02
DAV:   7    -0.136080198525E+04   -0.10741E-03   -0.16252E-03  4032   0.112E-01    0.508E-02
DAV:   8    -0.136080193988E+04    0.45369E-04   -0.10647E-04  3264   0.696E-02    0.197E-02
DAV:   9    -0.136080194360E+04   -0.37167E-05   -0.12787E-04  3384   0.340E-02    0.151E-02
DAV:  10    -0.136080194031E+04    0.32892E-05   -0.67874E-06  1928   0.189E-02    0.954E-03
DAV:  11    -0.136080193899E+04    0.13205E-05   -0.72823E-06  2072   0.113E-02
```

For each point the next listing has VASP's last cycle, its energy in eV and its stress, and then the largest force. The stress is in kbar, in the order xx, yy, zz, xy, yz, zx, and is positive in compression. Below, stresses are multiplied by −0.1, to be in GPa and positive in tension, and are put in the order xx, yy, zz, yz, xz, xy.

```
point 1
DAV:  11    -0.136080193899E+04    0.13205E-05   -0.72823E-06  2072   0.113E-02
   1 F= -.13608019E+04 E0= -.13608019E+04  d E =-.179444E-94
  in kB      -1.28442    -1.32438    -1.04633     0.00000     0.00000     0.00000
  largest force 33.1 meV/Å
point 2
DAV:  10    -0.136078834319E+04    0.13530E-05   -0.19119E-05  2960   0.179E-02
   1 F= -.13607883E+04 E0= -.13607883E+04  d E =-.132380E-85
  in kB       1.98538     1.69166     1.89838     0.00000     0.00000     0.00000
  largest force 31.0 meV/Å
point 3
DAV:  11    -0.136080457325E+04    0.14462E-05   -0.22049E-06  1704   0.144E-02
   1 F= -.13608046E+04 E0= -.13608046E+04  d E =-.362937E-78
  in kB      -0.95917    -0.92508    -0.86120     0.00000     0.00000     0.00000
  largest force 6.3 meV/Å
point 4
DAV:   5    -0.136080457361E+04   -0.96690E-07   -0.89919E-07  1480   0.576E-03
   1 F= -.13608046E+04 E0= -.13608046E+04  d E =-.275004E-76
  in kB      -1.02570    -0.98933    -0.93074     0.00000     0.00000     0.00000
  largest force 5.4 meV/Å
point 5
DAV:   7    -0.136080468874E+04    0.13951E-05   -0.25260E-06  1696   0.104E-02
   1 F= -.13608047E+04 E0= -.13608047E+04  d E =-.177176E-73
  in kB      -1.03017    -0.94532    -0.98453     0.00000     0.00000     0.00000
  largest force 2.6 meV/Å
point 6
DAV:   7    -0.136080464952E+04    0.92663E-06   -0.59489E-06  1816   0.136E-02
   1 F= -.13608046E+04 E0= -.13608046E+04  d E =-.684811E-71
  in kB      -1.01702    -0.95021    -0.98412     0.00000     0.00000     0.00000
  largest force 3.2 meV/Å
point 7
DAV:   6    -0.136080470652E+04   -0.19059E-05   -0.14935E-05  2504   0.146E-02
   1 F= -.13608047E+04 E0= -.13608047E+04  d E =-.511994E-69
  in kB      -1.06016    -0.98500    -0.99511     0.00000     0.00000     0.00000
  largest force 3.8 meV/Å
point 8
DAV:  14    -0.136078715964E+04   -0.52758E-07   -0.23556E-06  1520   0.110E-02
   1 F= -.13607872E+04 E0= -.13607872E+04  d E =-.599492E-68
  in kB      -1.09452    -0.69331     0.01722     0.00000     0.00000     0.00000
  largest force 56.8 meV/Å
point 9
DAV:  14    -0.136080464284E+04   -0.18466E-06   -0.16029E-06  1504   0.759E-03
   1 F= -.13608046E+04 E0= -.13608046E+04  d E =-.417318E-63
  in kB      -1.08991    -0.95850    -0.88551     0.00000     0.00000     0.00000
  largest force 3.6 meV/Å
point 10
DAV:  14    -0.136080473160E+04    0.47876E-08   -0.35943E-07  1376   0.248E-03
   1 F= -.13608047E+04 E0= -.13608047E+04  d E =-.462459E-60
  in kB      -1.03840    -0.96720    -0.92020     0.00000     0.00000     0.00000
  largest force 2.3 meV/Å
point 11
DAV:  14    -0.136080473168E+04    0.33469E-09   -0.99713E-09  1312   0.715E-04
   1 F= -.13608047E+04 E0= -.13608047E+04  d E =-.927017E-59
  in kB      -1.03860    -0.96649    -0.91958     0.00000     0.00000    -0.00000
  largest force 2.1 meV/Å
```

The last point's cell, and its atoms' positions in Å and forces in eV/Å, follow. The atoms are in the order 20 O, 4 Ca, 8 Br, 4 Ba and 16 Pb.

```
  volume of cell :     1196.22
      direct lattice vectors                 reciprocal lattice vectors
     0.000000000  0.000000000  5.964104274     0.000000000  0.000000000  0.167669771
    13.251812377  0.000000000  0.000000000     0.075461376  0.000000000  0.000000000
     0.000000000 15.135314573  0.000000000     0.000000000  0.066070645  0.000000000

 POSITION                                       TOTAL-FORCE (eV/Angst)
 -----------------------------------------------------------------------------------
      4.62236      2.18201      3.24709        -0.000087      0.000053     -0.000367
      0.35039      3.78383      4.73846        -0.000042      0.000000      0.000153
      1.75287     12.83283      3.32383        -0.000200     -0.000292     -0.000252
      4.87304      2.30248      0.34178         0.000200      0.000292     -0.000252
      2.00354     12.95330      0.26504         0.000087     -0.000053     -0.000367
      6.27552     11.35149      1.75641         0.000042      0.000000      0.000153
      1.75287      9.87014      3.32383        -0.000200      0.000292     -0.000252
      4.62236      5.38564      3.24709        -0.000087     -0.000053     -0.000367
      2.00354      9.74967      0.26504         0.000087      0.000053     -0.000367
      4.87304      5.26517      0.34178         0.000200     -0.000292     -0.000252
     11.49895      2.30248      2.64028         0.000200      0.000292      0.000252
      6.97630      3.78383      4.20770        -0.000042      0.000000     -0.000153
      8.62945     12.95330      2.71702         0.000087     -0.000053      0.000367
     11.24827      2.18201      5.69907        -0.000087      0.000053      0.000367
      8.37877     12.83283      5.62233        -0.000200     -0.000292      0.000252
     12.90142     11.35149      1.22564         0.000042      0.000000     -0.000153
      8.62945      9.74967      2.71702         0.000087      0.000053      0.000367
     11.49895      5.26517      2.64028         0.000200     -0.000292      0.000252
      8.37877      9.87014      5.62233        -0.000200      0.000292      0.000252
     11.24827      5.38564      5.69907        -0.000087     -0.000053      0.000367
      5.73410      3.78383      1.97023        -0.000422      0.000000     -0.000031
      0.89180     11.35149      4.95229         0.000422      0.000000     -0.000031
     12.36001      3.78383      1.01182        -0.000422      0.000000      0.000031
      7.51771     11.35149      3.99387         0.000422      0.000000      0.000031
      1.50206      1.83601      1.39103        -0.000394      0.000310     -0.001067
      5.12385     13.29930      4.37308         0.000394     -0.000310     -0.001067
      5.12385      9.40367      4.37308         0.000394      0.000310     -0.001067
      1.50206      5.73164      1.39103        -0.000394     -0.000310     -0.001067
      8.12797      1.83601      1.59102        -0.000394      0.000310      0.001067
     11.74975     13.29930      4.57307         0.000394     -0.000310      0.001067
     11.74975      9.40367      4.57307         0.000394      0.000310      0.001067
      8.12797      5.73164      1.59102        -0.000394     -0.000310      0.001067
      3.13721      3.78383      4.84376        -0.000459      0.000000      0.002082
      3.48870     11.35149      1.86171         0.000459      0.000000      0.002082
      9.76312      3.78383      4.10239        -0.000459      0.000000     -0.002082
     10.11460     11.35149      1.12034         0.000459      0.000000     -0.002082
      6.29805      1.73405      4.69600         0.000396      0.000037     -0.000616
      0.32785     13.40126      1.71395        -0.000396     -0.000037     -0.000616
      4.20284      0.74178      1.69369         0.000548     -0.000082     -0.001151
      2.42306     14.39354      4.67574        -0.000548      0.000082     -0.001151
      2.42306      8.30943      4.67574        -0.000548     -0.000082     -0.001151
      4.20284      6.82588      1.69369         0.000548      0.000082     -0.001151
      0.32785      9.30171      1.71395        -0.000396      0.000037     -0.000616
      6.29805      5.83361      4.69600         0.000396     -0.000037     -0.000616
     12.92396      1.73405      4.25016         0.000396      0.000037      0.000616
      6.95376     13.40126      1.26811        -0.000396     -0.000037      0.000616
     10.82875      0.74178      1.28837         0.000548     -0.000082      0.001151
      9.04897     14.39354      4.27042        -0.000548      0.000082      0.001151
      9.04897      8.30943      4.27042        -0.000548     -0.000082      0.001151
     10.82875      6.82588      1.28837         0.000548      0.000082      0.001151
      6.95376      9.30171      1.26811        -0.000396      0.000037      0.000616
     12.92396      5.83361      4.25016         0.000396     -0.000037      0.000616
 -----------------------------------------------------------------------------------
    total drift:                                0.000000     -0.000000     -0.000000
```

This is the unstrained structure of polymorph F1. Reduced by its symmetry, with the conventional cell in Å and degrees and one atom of each site, it is:

```
Pnma; a 13.252, b 15.135, c 5.964, α 90.0, β 90.0, γ 90.0
Ba 4c 0.237 0.250 0.812
Ca 4c 0.433 0.250 0.330
Pb 8d 0.475 0.115 0.787
Pb 8d 0.317 0.049 0.284
Br 8d 0.113 0.121 0.233
O 8d 0.349 0.144 0.544
O 4c 0.026 0.250 0.794
O 8d 0.132 0.848 0.557
Ba has 7 Br/O at 2.71–3.57 Å; Ca has 7 Br/O at 2.33–3.11 Å; Pb has 3 Br/O at 2.16–2.93 Å.
```

Tensors and directions refer to the frame that has x along a, y along b and z along c. In it the conventional cell's vectors, in Å, are:

```
a = 13.2518 0.0000 0.0000
b = 0.0000 15.1353 0.0000
c = 0.0000 0.0000 5.9641
```

### The strained cells

Hooke's law in Voigt's notation is σ = C ε, where the indices 1 to 6 stand for xx, yy, zz, yz, xz and xy, and a shear is the engineering strain, twice the tensor's entry. The symmetry of this cell leaves 9 independent constants. Each strain gives six stresses, and 3 strains fix them all. Each is taken with both signs, and half the difference of the two stresses is used, which cancels the stress at rest and the term of second order. In each run the first point has the atoms carried along by the strain, and the later ones relax them at a fixed cell. The last geometry is calculated again, from its own orbitals, since the stress settles later than the energy. The forces' change between such repeats is their noise, and can take them a little over the limit.

Strain 1 is ε₁ = 1%, ε₄ = 1.5%.

```
point 1
DAV:  11    -0.136073762000E+04    0.36961E-06   -0.59057E-06  1904   0.109E-02
   1 F= -.13607376E+04 E0= -.13607376E+04  d E =-.440592-111
  in kB      -9.88052    -4.96374    -4.95244     0.00000    -5.94823     0.00000
  largest force 181.2 meV/Å
point 2
DAV:  10    -0.136077264376E+04    0.18575E-05   -0.90564E-06  2192   0.197E-02
   1 F= -.13607726E+04 E0= -.13607726E+04  d E =-.359741E-80
  in kB      -6.67052    -2.46965    -3.41465     0.00000    -1.64370     0.00000
  largest force 11.7 meV/Å
point 3
DAV:   7    -0.136077299670E+04    0.90738E-06   -0.19919E-05  2600   0.296E-02
   1 F= -.13607730E+04 E0= -.13607730E+04  d E =-.100364E-71
  in kB      -6.88661    -2.80788    -3.70696     0.00000    -1.75828     0.00000
  largest force 5.5 meV/Å
point 4
DAV:  13    -0.136074146760E+04    0.92426E-06   -0.21034E-05  2808   0.244E-02
   1 F= -.13607415E+04 E0= -.13607415E+04  d E =-.450447E-70
  in kB      -7.61655    -4.12547    -4.56543     0.00000    -2.85789     0.00000
  largest force 91.3 meV/Å
point 5
DAV:  14    -0.136077277939E+04    0.14043E-07   -0.21330E-06  1600   0.769E-03
   1 F= -.13607728E+04 E0= -.13607728E+04  d E =-.497675E-62
  in kB      -6.84893    -2.79787    -3.66655     0.00000    -1.85685     0.00000
  largest force 9.6 meV/Å
point 6
DAV:  14    -0.136077297515E+04   -0.83644E-07   -0.59331E-07  1408   0.641E-03
   1 F= -.13607730E+04 E0= -.13607730E+04  d E =-.402898E-60
  in kB      -6.81269    -2.73494    -3.61926     0.00000    -1.79856     0.00000
  largest force 3.2 meV/Å
point 7
DAV:  14    -0.136077295113E+04   -0.11003E-06   -0.68680E-07  1408   0.494E-03
   1 F= -.13607730E+04 E0= -.13607730E+04  d E =-.610276E-59
  in kB      -6.81281    -2.74620    -3.62270     0.00000    -1.80148     0.00000
  largest force 5.8 meV/Å
point 8
DAV:  14    -0.136077298977E+04    0.17033E-07   -0.28043E-07  1312   0.338E-03
   1 F= -.13607730E+04 E0= -.13607730E+04  d E =-.410340E-58
  in kB      -6.81950    -2.72963    -3.61560     0.00000    -1.78223     0.00000
  largest force 2.5 meV/Å
point 9
DAV:  14    -0.136077300802E+04   -0.94587E-08   -0.13456E-07  1320   0.342E-03
   1 F= -.13607730E+04 E0= -.13607730E+04  d E =-.248402E-57
  in kB      -6.81814    -2.70732    -3.59123     0.00000    -1.79224     0.00000
  largest force 1.8 meV/Å
point 10
DAV:  14    -0.136077300807E+04   -0.32742E-09   -0.60963E-09  1312   0.490E-04
   1 F= -.13607730E+04 E0= -.13607730E+04  d E =-.104124E-56
  in kB      -6.81914    -2.70857    -3.59180     0.00000    -1.79223     0.00000
  largest force 1.8 meV/Å
```

The last point's cell, positions and forces are:

```
  volume of cell :     1208.12
      direct lattice vectors                 reciprocal lattice vectors
     0.000000000  0.044730800  5.964104300     0.000000000 -0.001257594  0.167679203
    13.384330500  0.000000000  0.000000000     0.074714234  0.000000000  0.000000000
     0.000000000 15.135314600  0.113514900     0.000000000  0.066074362 -0.000495558

 POSITION                                       TOTAL-FORCE (eV/Angst)
 -----------------------------------------------------------------------------------
      4.68471      2.21182      3.27214         0.000811      0.000379      0.000788
      0.36635      3.82467      4.77110         0.000796     -0.000032     -0.000150
      1.75498     12.86445      3.40632        -0.000582     -0.000162     -0.000153
      4.94184      2.31734      0.36683        -0.000882     -0.000260      0.000570
      1.99697     12.94801      0.34813         0.000154      0.000633     -0.000404
      6.32581     11.36996      1.84581        -0.000796     -0.000032     -0.000150
      1.75032      9.90737      3.40564         0.000882     -0.000260      0.000570
      4.69519      5.40272      3.27342        -0.000154      0.000633     -0.000404
      2.00745      9.75711      0.34684        -0.000811      0.000379      0.000788
      4.93719      5.27443      0.36751         0.000582     -0.000162     -0.000153
     11.62935      2.31560      2.67130         0.000582      0.000162      0.000153
      7.05852      3.81009      4.23181         0.000796      0.000032      0.000150
      8.69962     12.96823      2.80548        -0.000811     -0.000379     -0.000788
     11.38736      2.23203      5.72949        -0.000154     -0.000633      0.000404
      8.44249     12.86270      5.71079         0.000882      0.000260     -0.000570
     13.01798     11.35538      1.30652        -0.000796      0.000032      0.000150
      8.68914      9.77733      2.80420         0.000154     -0.000633      0.000404
     11.63401      5.27268      2.67198        -0.000882      0.000260     -0.000570
      8.44714      9.90562      5.71011        -0.000582      0.000162      0.000153
     11.37688      5.42294      5.73078         0.000811     -0.000379     -0.000788
      5.81135      3.80172      1.99535         0.000418      0.001751     -0.000019
      0.88081     11.39175      5.03415        -0.000418      0.001751     -0.000019
     12.50352      3.78830      1.04346         0.000418     -0.001751      0.000019
      7.57298     11.37832      4.08227        -0.000418     -0.001751      0.000019
      1.53860      1.83058      1.41704        -0.000167     -0.000632      0.000348
      5.14712     13.30845      4.47708         0.000103     -0.000127      0.000265
      5.15357      9.42060      4.45585         0.000167     -0.000632      0.000348
      1.54505      5.71843      1.43827        -0.000103     -0.000127      0.000265
      8.23721      1.87160      1.60054        -0.000103      0.000127     -0.000265
     11.84573     13.34947      4.66058         0.000167      0.000632     -0.000348
     11.83928      9.46162      4.63935         0.000103      0.000127     -0.000265
      8.23077      5.75945      1.62177        -0.000167      0.000632     -0.000348
      3.18918      3.82579      4.87008        -0.000397      0.000280     -0.000917
      3.50298     11.37108      1.94479         0.000397      0.000280     -0.000917
      9.88135      3.80897      4.13283        -0.000397     -0.000280      0.000917
     10.19515     11.35426      1.20754         0.000397     -0.000280      0.000917
      6.36347      1.76966      4.72562         0.000321     -0.000500      0.000292
      0.32005     13.40650      1.79127         0.000005      0.000086     -0.000273
      4.25741      0.76668      1.72293        -0.000030      0.000128      0.001211
      2.43951     14.42256      4.75646         0.000259     -0.000533     -0.000451
      2.43476      8.35670      4.76174         0.000030      0.000128      0.001211
      4.25265      6.83254      1.71765        -0.000259     -0.000533     -0.000451
      0.32869      9.31495      1.80033        -0.000321     -0.000500      0.000292
      6.37211      5.86120      4.71657        -0.000005      0.000086     -0.000273
     13.06428      1.77355      4.28635        -0.000005     -0.000086      0.000273
      7.02086     13.41039      1.35200        -0.000321      0.000500     -0.000292
     10.94482      0.75748      1.32116        -0.000259      0.000533      0.000451
      9.12693     14.41337      4.35469         0.000030     -0.000128     -0.001211
      9.13168      8.34750      4.35997         0.000259      0.000533      0.000451
     10.94957      6.82334      1.31588        -0.000030     -0.000128     -0.001211
      7.01222      9.31884      1.36105         0.000005     -0.000086      0.000273
     13.05564      5.86509      4.27729         0.000321      0.000500     -0.000292
 -----------------------------------------------------------------------------------
    total drift:                               -0.000000     -0.000000     -0.000000
```

Strain 1 reversed is ε₁ = −1%, ε₄ = −1.5%.

```
point 1
DAV:  11    -0.136073566679E+04    0.11838E-07   -0.73576E-06  2032   0.109E-02
   1 F= -.13607357E+04 E0= -.13607357E+04  d E =-.265577-111
  in kB       8.54351     3.71478     3.82967     0.00000     6.23059     0.00000
  largest force 195.4 meV/Å
point 2
DAV:  11    -0.136077164003E+04    0.12033E-05   -0.43796E-06  1688   0.188E-02
   1 F= -.13607716E+04 E0= -.13607716E+04  d E =-.321153E-93
  in kB       5.13461     1.16305     2.09157     0.00000     1.85016     0.00000
  largest force 13.1 meV/Å
point 3
DAV:   9    -0.136077212308E+04    0.23437E-06   -0.40558E-06  1624   0.153E-02
   1 F= -.13607721E+04 E0= -.13607721E+04  d E =-.338912E-87
  in kB       5.09561     1.20242     2.11064     0.00000     1.93795     0.00000
  largest force 9.6 meV/Å
point 4
DAV:   9    -0.136077201258E+04    0.11549E-05   -0.10802E-05  1960   0.134E-02
   1 F= -.13607720E+04 E0= -.13607720E+04  d E =-.298343E-83
  in kB       5.04380     1.19128     2.06491     0.00000     1.90115     0.00000
  largest force 7.4 meV/Å
point 5
DAV:  14    -0.136077211917E+04    0.13417E-07   -0.36210E-07  1368   0.333E-03
   1 F= -.13607721E+04 E0= -.13607721E+04  d E =-.265398E-78
  in kB       5.10190     1.18578     2.10155     0.00000     1.87600     0.00000
  largest force 2.6 meV/Å
point 6
DAV:  14    -0.136077213616E+04   -0.64028E-08   -0.10457E-07  1360   0.210E-03
   1 F= -.13607721E+04 E0= -.13607721E+04  d E =-.109672E-74
  in kB       5.10618     1.19862     2.09861     0.00000     1.92804     0.00000
  largest force 1.7 meV/Å
point 7
DAV:  14    -0.136077213622E+04   -0.56025E-09   -0.53901E-09  1312   0.500E-04
   1 F= -.13607721E+04 E0= -.13607721E+04  d E =-.185347E-71
  in kB       5.10473     1.19723     2.09693     0.00000     1.92838     0.00000
  largest force 1.5 meV/Å
```

The last point's cell, positions and forces are:

```
  volume of cell :     1184.19
      direct lattice vectors                 reciprocal lattice vectors
    -0.000000000 -0.044730800  5.964104300    -0.000000000  0.001257594  0.167679203
    13.119294300  0.000000000  0.000000000     0.076223612  0.000000000  0.000000000
     0.000000000 15.135314600 -0.113514900    -0.000000000  0.066074362  0.000495558

 POSITION                                       TOTAL-FORCE (eV/Angst)
 -----------------------------------------------------------------------------------
      4.55975      2.14947      3.21876        -0.000022      0.000122      0.000654
      0.33062      3.74360      4.71046         0.000141     -0.000054     -0.000330
      1.75155     12.79816      3.23696        -0.000139      0.000223      0.000589
      4.80402      2.28559      0.31287         0.000700      0.000242      0.000346
      2.01108     12.95709      0.17767        -0.000096     -0.000072      0.000612
      6.22902     11.33362      1.67165        -0.000141     -0.000054     -0.000330
      1.75563      9.83088      3.23816        -0.000700      0.000242      0.000346
      4.54856      5.36707      3.21648         0.000096     -0.000072      0.000612
      1.99989      9.73949      0.17995         0.000022      0.000122      0.000654
      4.80810      5.25286      0.31167         0.000139      0.000223      0.000589
     11.36775      2.29243      2.61363         0.000139     -0.000223     -0.000589
      6.89027      3.75697      4.17894         0.000141      0.000054      0.000330
      8.55954     12.94112      2.63183         0.000022     -0.000122     -0.000654
     11.10821      2.13350      5.67292         0.000096      0.000072     -0.000612
      8.31527     12.80499      5.53772        -0.000700     -0.000242     -0.000346
     12.78867     11.34699      1.14013        -0.000141      0.000054      0.000330
      8.57073      9.72352      2.63411        -0.000096      0.000072     -0.000612
     11.36367      5.25970      2.61243         0.000700     -0.000242     -0.000346
      8.31119      9.83772      5.53892        -0.000139     -0.000223     -0.000589
     11.11940      5.35109      5.67064        -0.000022     -0.000122     -0.000654
      5.65547      3.76365      1.94190         0.000210      0.000204      0.000628
      0.90418     11.30894      4.86719        -0.000210      0.000204      0.000628
     12.21511      3.78164      0.98340         0.000210     -0.000204     -0.000628
      7.46383     11.32693      3.90869        -0.000210     -0.000204     -0.000628
      1.46514      1.84172      1.36624        -0.000259      0.000004     -0.001071
      5.09997     13.29056      4.27131        -0.000014      0.000430     -0.000075
      5.09451      9.38702      4.29153         0.000259      0.000004     -0.001071
      1.45968      5.74527      1.34601         0.000014      0.000430     -0.000075
      8.01932      1.80002      1.57928         0.000014     -0.000430      0.000075
     11.65416     13.24886      4.48435         0.000259     -0.000004      0.001071
     11.65962      9.34531      4.50458        -0.000014     -0.000430      0.000075
      8.02478      5.70357      1.55906        -0.000259     -0.000004      0.001071
      3.08531      3.73967      4.81519         0.000362      0.000378      0.001413
      3.47434     11.32969      1.77638        -0.000362      0.000378      0.001413
      9.64495      3.76089      4.07421         0.000362     -0.000378     -0.001413
     10.03399     11.35091      1.03540        -0.000362     -0.000378     -0.001413
      6.23270      1.69760      4.66294         0.000004      0.000162      0.000104
      0.33754     13.39504      1.63195        -0.000340     -0.000142     -0.000186
      4.14890      0.71471      1.66080        -0.000118      0.000168     -0.000051
      2.40378     14.36292      4.58949        -0.000065      0.000002      0.000042
      2.41074      8.26000      4.58609         0.000118      0.000168     -0.000051
      4.15587      6.81762      1.66420         0.000065      0.000002      0.000042
      0.32695      9.28763      1.62413        -0.000004      0.000162      0.000104
      6.22211      5.80502      4.67076         0.000340     -0.000142     -0.000186
     12.78176      1.69554      4.21864         0.000340      0.000142      0.000186
      6.88659     13.39298      1.18765        -0.000004     -0.000162     -0.000104
     10.71551      0.72767      1.26110         0.000065     -0.000002     -0.000042
      8.97039     14.37587      4.18979         0.000118     -0.000168      0.000051
      8.96343      8.27296      4.18639        -0.000065     -0.000002     -0.000042
     10.70855      6.83058      1.26449        -0.000118     -0.000168      0.000051
      6.89718      9.28556      1.17983        -0.000340      0.000142      0.000186
     12.79235      5.80296      4.22646         0.000004     -0.000162     -0.000104
 -----------------------------------------------------------------------------------
    total drift:                               -0.000000     -0.000000     -0.000000
```

Strain 2 is ε₂ = 1%, ε₅ = 1.5%.

```
point 1
DAV:  11    -0.136072847460E+04    0.10021E-06   -0.38453E-06  1760   0.104E-02
   1 F= -.13607285E+04 E0= -.13607285E+04  d E =-.816839E-91
  in kB      -5.05819   -12.92609    -5.00644     0.00000     0.00000    -5.56989
  largest force 256.6 meV/Å
point 2
DAV:  10    -0.136078126952E+04   -0.10766E-05   -0.24177E-05  2792   0.194E-02
   1 F= -.13607813E+04 E0= -.13607813E+04  d E =-.197209E-76
  in kB      -2.60950    -2.89131    -1.31951     0.00000     0.00000    -2.62031
  largest force 56.9 meV/Å
point 3
DAV:   9    -0.136078249982E+04    0.22610E-05   -0.65735E-06  1816   0.169E-02
   1 F= -.13607825E+04 E0= -.13607825E+04  d E =-.147086E-72
  in kB      -2.76834    -3.58860    -1.74579     0.00000     0.00000    -2.50814
  largest force 32.4 meV/Å
point 4
DAV:   9    -0.136078318424E+04    0.16889E-05   -0.18670E-05  2640   0.187E-02
   1 F= -.13607832E+04 E0= -.13607832E+04  d E =-.734127E-69
  in kB      -3.02256    -3.86680    -1.82394     0.00000     0.00000    -2.35404
  largest force 18.0 meV/Å
point 5
DAV:  14    -0.136078376181E+04   -0.45584E-07   -0.29005E-07  1408   0.316E-03
   1 F= -.13607838E+04 E0= -.13607838E+04  d E =-.267687E-64
  in kB      -2.87621    -3.42178    -1.63268     0.00000     0.00000    -2.22029
  largest force 10.0 meV/Å
point 6
DAV:  14    -0.136078399394E+04   -0.76398E-08   -0.12521E-07  1408   0.233E-03
   1 F= -.13607840E+04 E0= -.13607840E+04  d E =-.307196E-61
  in kB      -2.82860    -3.24603    -1.48631     0.00000     0.00000    -2.15387
  largest force 5.4 meV/Å
point 7
DAV:  14    -0.136078402169E+04   -0.71668E-08   -0.94332E-08  1312   0.169E-03
   1 F= -.13607840E+04 E0= -.13607840E+04  d E =-.100214E-59
  in kB      -2.86252    -3.27611    -1.47280     0.00000     0.00000    -2.13620
  largest force 1.3 meV/Å
point 8
DAV:  14    -0.136078402174E+04   -0.27794E-08   -0.39555E-09  1312   0.395E-04
   1 F= -.13607840E+04 E0= -.13607840E+04  d E =-.826712E-59
  in kB      -2.86566    -3.27846    -1.47563     0.00000     0.00000    -2.13616
  largest force 1.4 meV/Å
```

The last point's cell, positions and forces are:

```
  volume of cell :     1208.12
      direct lattice vectors                 reciprocal lattice vectors
     0.044730800 -0.000000000  5.964104300    -0.001257594 -0.000000000  0.167679203
    13.251812400 -0.000000000  0.099388600     0.075465621  0.000000000 -0.000565992
    -0.000000000 15.286667700  0.000000000     0.000000000  0.065416481  0.000000000

 POSITION                                       TOTAL-FORCE (eV/Angst)
 -----------------------------------------------------------------------------------
      4.63969      2.21731      3.27964        -0.000094      0.000317      0.000358
      0.38786      3.82167      4.71947        -0.000247      0.000000     -0.000458
      1.78259     12.94582      3.33929        -0.000234     -0.000598      0.000299
      4.87605      2.33915      0.37732        -0.000205      0.000268      0.001038
      2.00750     13.06630      0.28121         0.000300     -0.000225      0.000482
      6.29750     11.46500      1.82302         0.000080      0.000000     -0.000342
      1.78259      9.98418      3.33929        -0.000234      0.000598      0.000299
      4.63969      5.42602      3.27964        -0.000094     -0.000317      0.000358
      2.00750      9.86370      0.28121         0.000300      0.000225      0.000482
      4.87605      5.30419      0.37732        -0.000205     -0.000268      0.001038
     11.51395      2.34085      2.72421         0.000234      0.000598     -0.000299
      6.99904      3.82167      4.24047        -0.000080     -0.000000      0.000342
      8.65685     13.06936      2.78385         0.000094     -0.000317     -0.000358
     11.28904      2.22036      5.78228        -0.000300      0.000225     -0.000482
      8.42049     12.94752      5.68618         0.000205     -0.000268     -0.001038
     12.90868     11.46500      1.34402         0.000247      0.000000      0.000458
      8.65685      9.86064      2.78385         0.000094      0.000317     -0.000358
     11.51395      5.30249      2.72421         0.000234     -0.000598     -0.000299
      8.42049      9.98248      5.68618         0.000205      0.000268     -0.001038
     11.28904      5.42297      5.78228        -0.000300     -0.000225     -0.000482
      5.74856      3.82167      1.99773         0.000546      0.000000      0.001193
      0.93349     11.46500      4.97510        -0.001308     -0.000000      0.000558
     12.36305      3.82167      1.08840         0.001308      0.000000     -0.000558
      7.54798     11.46500      4.06576        -0.000546      0.000000     -0.001193
      1.50257      1.84348      1.35919         0.000181      0.000045      0.000110
      5.16151     13.42943      4.43823         0.000135      0.000304     -0.000604
      5.16151      9.50057      4.43823         0.000135     -0.000304     -0.000604
      1.50257      5.79985      1.35919         0.000181     -0.000045      0.000110
      8.13504      1.85724      1.62526        -0.000135     -0.000304      0.000604
     11.79397     13.44318      4.70430        -0.000181     -0.000045     -0.000110
     11.79397      9.48682      4.70430        -0.000181      0.000045     -0.000110
      8.13504      5.78610      1.62526        -0.000135      0.000304      0.000604
      3.17418      3.82167      4.88492         0.000034     -0.000000     -0.000586
      3.50525     11.46500      1.87481        -0.000051      0.000000      0.000519
      9.79129      3.82167      4.18869         0.000051      0.000000     -0.000519
     10.12236     11.46500      1.17857        -0.000034      0.000000      0.000586
      6.32846      1.76709      4.71801         0.001091     -0.000726      0.000272
      0.34001     13.51469      1.73958        -0.000754      0.000625      0.000099
      4.21441      0.77662      1.72722         0.000306     -0.000667      0.000447
      2.45370     14.50865      4.69075        -0.000358      0.000962      0.000249
      2.45370      8.42135      4.69075        -0.000358     -0.000962      0.000249
      4.21441      6.86672      1.72722         0.000306      0.000667      0.000447
      0.34001      9.41531      1.73958        -0.000754     -0.000625      0.000099
      6.32846      5.87625      4.71801         0.001091      0.000726      0.000272
     12.95653      1.77198      4.32391         0.000754     -0.000625     -0.000099
      6.96809     13.51958      1.34548        -0.001091      0.000726     -0.000272
     10.84284      0.77802      1.37274         0.000358     -0.000962     -0.000249
      9.08213     14.51005      4.33627        -0.000306      0.000667     -0.000447
      9.08213      8.41995      4.33627        -0.000306     -0.000667     -0.000447
     10.84284      6.86532      1.37274         0.000358      0.000962     -0.000249
      6.96809      9.41042      1.34548        -0.001091     -0.000726     -0.000272
     12.95653      5.87136      4.32391         0.000754      0.000625     -0.000099
 -----------------------------------------------------------------------------------
    total drift:                               -0.000000      0.000000      0.000000
```

Strain 2 reversed is ε₂ = −1%, ε₅ = −1.5%.

```
point 1
DAV:  11    -0.136072478090E+04    0.93507E-06   -0.91351E-06  2256   0.112E-02
   1 F= -.13607248E+04 E0= -.13607248E+04  d E =-.297164-125
  in kB       3.60240    11.95933     3.96695     0.00000     0.00000     5.80294
  largest force 272.7 meV/Å
point 2
DAV:  11    -0.136077960369E+04    0.63198E-06   -0.18820E-06  1600   0.135E-02
   1 F= -.13607796E+04 E0= -.13607796E+04  d E =-.287498E-85
  in kB       1.00299     1.82581    -0.17915     0.00000     0.00000     2.86268
  largest force 48.3 meV/Å
point 3
DAV:   9    -0.136078105878E+04    0.16514E-05   -0.46402E-06  1688   0.150E-02
   1 F= -.13607811E+04 E0= -.13607811E+04  d E =-.569792E-77
  in kB       0.99859     1.70759    -0.17716     0.00000     0.00000     2.52493
  largest force 20.6 meV/Å
point 4
DAV:  10    -0.136078154210E+04   -0.35677E-06   -0.85413E-06  2216   0.124E-02
   1 F= -.13607815E+04 E0= -.13607815E+04  d E =-.792041E-71
  in kB       1.16546     1.55615    -0.34795     0.00000     0.00000     2.28392
  largest force 12.2 meV/Å
point 5
DAV:  14    -0.136078190369E+04   -0.31490E-07   -0.31757E-07  1408   0.319E-03
   1 F= -.13607819E+04 E0= -.13607819E+04  d E =-.109406E-65
  in kB       1.07673     1.66045    -0.31319     0.00000     0.00000     2.32894
  largest force 5.5 meV/Å
point 6
DAV:  14    -0.136078198676E+04    0.32014E-09   -0.13431E-07  1408   0.205E-03
   1 F= -.13607820E+04 E0= -.13607820E+04  d E =-.946407E-62
  in kB       1.07405     1.73748    -0.29239     0.00000     0.00000     2.27748
  largest force 2.1 meV/Å
point 7
DAV:  14    -0.136078198680E+04   -0.25902E-08   -0.69616E-09  1312   0.518E-04
   1 F= -.13607820E+04 E0= -.13607820E+04  d E =-.913239E-59
  in kB       1.07452     1.73789    -0.29190     0.00000     0.00000     2.27756
  largest force 2.1 meV/Å
```

The last point's cell, positions and forces are:

```
  volume of cell :     1184.19
      direct lattice vectors                 reciprocal lattice vectors
    -0.044730800 -0.000000000  5.964104300     0.001257594  0.000000000  0.167679203
    13.251812400  0.000000000 -0.099388600     0.075465621  0.000000000  0.000565992
    -0.000000000 14.983961500  0.000000000     0.000000000  0.066738025  0.000000000

 POSITION                                       TOTAL-FORCE (eV/Angst)
 -----------------------------------------------------------------------------------
      4.60768      2.14721      3.20505        -0.000235      0.000095      0.000883
      0.31668      3.74599      4.76090         0.000114      0.000000      0.001771
      1.72334     12.71985      3.29891         0.000195     -0.000533     -0.000561
      4.87011      2.26598      0.29707         0.000218     -0.000436     -0.000775
      1.99520     12.83937      0.23941        -0.000247      0.000677      0.000711
      6.25168     11.23797      1.69599        -0.000772     -0.000000     -0.000596
      1.72334      9.75609      3.29891         0.000195      0.000533     -0.000561
      4.60768      5.34477      3.20505        -0.000235     -0.000095      0.000883
      1.99520      9.63657      0.23941        -0.000247     -0.000677      0.000711
      4.87011      5.22600      0.29707         0.000218      0.000436     -0.000775
     11.48375      2.26411      2.56581        -0.000195      0.000533      0.000561
      6.95540      3.74599      4.16873         0.000772     -0.000000      0.000596
      8.59940     12.83675      2.65967         0.000235     -0.000095     -0.000883
     11.21188      2.14459      5.62530         0.000247     -0.000677     -0.000711
      8.33697     12.71798      5.56765        -0.000218      0.000436      0.000775
     12.89040     11.23797      1.10381        -0.000114     -0.000000     -0.001771
      8.59940      9.63919      2.65967         0.000235      0.000095     -0.000883
     11.48375      5.22787      2.56581        -0.000195     -0.000533      0.000561
      8.33697      9.75796      5.56765        -0.000218     -0.000436      0.000775
     11.21188      5.34739      5.62530         0.000247      0.000677     -0.000711
      5.72127      3.74599      1.93293         0.000539     -0.000000      0.000020
      0.84859     11.23797      4.91924        -0.000621      0.000000     -0.000783
     12.35849      3.74599      0.94547         0.000621     -0.000000      0.000783
      7.48581     11.23797      3.93179        -0.000539     -0.000000     -0.000020
      1.50156      1.82601      1.42625        -0.000011      0.000165     -0.000235
      5.08494     13.16788      4.31548         0.000686      0.000937     -0.000703
      5.08494      9.30806      4.31548         0.000686     -0.000937     -0.000703
      1.50156      5.66597      1.42625        -0.000011     -0.000165     -0.000235
      8.12215      1.81608      1.54924        -0.000686     -0.000937      0.000703
     11.70553     13.15795      4.43846         0.000011     -0.000165      0.000235
     11.70553      9.31799      4.43846         0.000011      0.000165      0.000235
      8.12215      5.67590      1.54924        -0.000686      0.000937      0.000703
      3.10184      3.74599      4.79364         0.000706     -0.000000      0.000877
      3.47050     11.23797      1.83809        -0.000950     -0.000000      0.001906
      9.73658      3.74599      4.02663         0.000950     -0.000000     -0.001906
     10.10524     11.23797      1.07108        -0.000706      0.000000     -0.000877
      6.26833      1.70121      4.66489        -0.000240      0.000475      0.000668
      0.31400     13.28754      1.67976         0.000346     -0.000027     -0.000231
      4.19275      0.70704      1.65116        -0.000393      0.000341      0.000901
      2.39028     14.27825      4.65202         0.001022     -0.000683     -0.000449
      2.39028      8.19769      4.65202         0.001022      0.000683     -0.000449
      4.19275      6.78495      1.65116        -0.000393     -0.000341      0.000901
      0.31400      9.18840      1.67976         0.000346      0.000027     -0.000231
      6.26833      5.79077      4.66489        -0.000240     -0.000475      0.000668
     12.89309      1.69642      4.18496        -0.000346      0.000027      0.000231
      6.93875     13.28275      1.19982         0.000240     -0.000475     -0.000668
     10.81680      0.70571      1.21270        -0.001022      0.000683      0.000449
      9.01433     14.27693      4.21355         0.000393     -0.000341     -0.000901
      9.01433      8.19902      4.21355         0.000393      0.000341     -0.000901
     10.81680      6.78627      1.21270        -0.001022     -0.000683      0.000449
      6.93875      9.19319      1.19982         0.000240      0.000475     -0.000668
     12.89309      5.79556      4.18496        -0.000346     -0.000027      0.000231
 -----------------------------------------------------------------------------------
    total drift:                                0.000000     -0.000000     -0.000000
```

Strain 3 is ε₃ = 1%, ε₆ = 1.5%.

```
point 1
DAV:  10    -0.136073557695E+04    0.19497E-05   -0.34205E-06  1744   0.143E-02
   1 F= -.13607356E+04 E0= -.13607356E+04  d E =-.148436E-99
  in kB      -5.10799    -5.14336   -12.25922    -4.77681     0.00000     0.00000
  largest force 223.6 meV/Å
point 2
DAV:  11    -0.136076067884E+04    0.55658E-06   -0.88645E-06  2096   0.132E-02
   1 F= -.13607607E+04 E0= -.13607607E+04  d E =-.401803E-75
  in kB      -3.60608    -1.17800    -9.06263    -2.16242     0.00000     0.00000
  largest force 16.1 meV/Å
point 3
DAV:   9    -0.136076104095E+04    0.60803E-06   -0.47821E-06  1752   0.138E-02
   1 F= -.13607610E+04 E0= -.13607610E+04  d E =-.815748E-69
  in kB      -3.65772    -1.45442    -9.30605    -2.25727     0.00000     0.00000
  largest force 9.3 meV/Å
point 4
DAV:   9    -0.136076111713E+04    0.25176E-05   -0.61495E-06  1744   0.144E-02
   1 F= -.13607611E+04 E0= -.13607611E+04  d E =-.155520E-61
  in kB      -3.76433    -1.47386    -9.25412    -2.29808     0.00000     0.00000
  largest force 6.5 meV/Å
point 5
DAV:  14    -0.136076113178E+04   -0.19980E-07   -0.35551E-07  1360   0.552E-03
   1 F= -.13607611E+04 E0= -.13607611E+04  d E =-.154960E-54
  in kB      -3.68074    -1.42019    -9.24943    -2.26974     0.00000     0.00000
  largest force 3.8 meV/Å
point 6
DAV:  14    -0.136076115822E+04    0.49477E-09   -0.19836E-07  1344   0.220E-03
   1 F= -.13607612E+04 E0= -.13607612E+04  d E =-.739919E-49
  in kB      -3.70094    -1.43317    -9.23768    -2.27576     0.00000     0.00000
  largest force 2.4 meV/Å
point 7
DAV:  14    -0.136076115824E+04   -0.46566E-09   -0.57614E-09  1312   0.761E-04
   1 F= -.13607612E+04 E0= -.13607612E+04  d E =-.578825E-45
  in kB      -3.69891    -1.43124    -9.23552    -2.27524     0.00000     0.00000
  largest force 2.6 meV/Å
```

The last point's cell, positions and forces are:

```
  volume of cell :     1208.12
      direct lattice vectors                 reciprocal lattice vectors
     0.000000000  0.000000000  6.023745300     0.000000000  0.000000000  0.166009675
    13.251812400  0.099388600  0.000000000     0.075465621 -0.000565992  0.000000000
     0.113514900 15.135314600  0.000000000    -0.000495558  0.066074362  0.000000000

 POSITION                                       TOTAL-FORCE (eV/Angst)
 -----------------------------------------------------------------------------------
      4.64165      2.23426      3.28766         0.000424      0.000283     -0.000180
      0.37793      3.78038      4.77970         0.000336      0.000084     -0.000178
      1.84965     12.83009      3.37225        -0.000031     -0.000217     -0.000503
      4.88977      2.35492      0.36038         0.000031      0.000217     -0.000503
      2.09778     12.95074      0.27578        -0.000424     -0.000283     -0.000180
      6.36149     11.40463      1.76783        -0.000336     -0.000084     -0.000178
      1.82624      9.87376      3.36904        -0.000251      0.000015     -0.000270
      4.65789      5.43300      3.28902         0.000516      0.000255     -0.000353
      2.08153      9.75201      0.27715        -0.000516     -0.000255     -0.000353
      4.91318      5.31124      0.35717         0.000251     -0.000015     -0.000270
     11.51568      2.40462      2.65150         0.000031      0.000217      0.000503
      7.00384      3.83007      4.25592         0.000336      0.000084      0.000178
      8.72368     13.00044      2.73609        -0.000424     -0.000283      0.000180
     11.26755      2.28396      5.74796         0.000424      0.000283      0.000180
      8.47556     12.87978      5.66337        -0.000031     -0.000217      0.000503
     12.98740     11.45433      1.24405        -0.000336     -0.000084      0.000178
      8.70744      9.80170      2.73472        -0.000516     -0.000255      0.000353
     11.53909      5.36094      2.65470         0.000251     -0.000015      0.000270
      8.45214      9.92346      5.66658        -0.000251      0.000015      0.000270
     11.28380      5.48269      5.74660         0.000516      0.000255      0.000353
      5.75875      3.82990      2.00432        -0.000459     -0.000243      0.000457
      0.98067     11.35511      5.01619         0.000459      0.000243      0.000457
     12.38466      3.87959      1.00755        -0.000459     -0.000243     -0.000457
      7.60658     11.40480      4.01943         0.000459      0.000243     -0.000457
      1.50303      1.82926      1.38331         0.000056      0.000222     -0.000036
      5.23639     13.35575      4.39518        -0.000056     -0.000222     -0.000036
      5.19599      9.44498      4.40892         0.001397     -0.001256     -0.001774
      1.54343      5.74003      1.39704        -0.001397      0.001256     -0.001774
      8.12894      1.87896      1.62857         0.000056      0.000222      0.000036
     11.86230     13.40544      4.64044        -0.000056     -0.000222      0.000036
     11.82190      9.49467      4.62670         0.001397     -0.001256      0.001774
      8.16934      5.78973      1.61483        -0.001397      0.001256      0.001774
      3.16902      3.82702      4.90811         0.000809     -0.001045      0.001435
      3.57040     11.35799      1.89623        -0.000809      0.001045      0.001435
      9.79493      3.87671      4.12751         0.000809     -0.001045     -0.001435
     10.19630     11.40769      1.11564        -0.000809      0.001045     -0.001435
      6.30970      1.78895      4.75829         0.000397      0.000247     -0.000107
      0.42972     13.39606      1.74642        -0.000397     -0.000247     -0.000107
      4.22424      0.79639      1.72486        -0.000629     -0.000331      0.000638
      2.51518     14.38862      4.73673         0.000629      0.000331      0.000638
      2.49883      8.32297      4.73281         0.000211      0.000187      0.000462
      4.24059      6.86204      1.72093        -0.000211     -0.000187      0.000462
      0.41133      9.30772      1.74225        -0.000309     -0.000067     -0.000091
      6.32809      5.87729      4.75412         0.000309      0.000067     -0.000091
     12.93560      1.83865      4.27733         0.000397      0.000247      0.000107
      7.05563     13.44575      1.26546        -0.000397     -0.000247      0.000107
     10.85015      0.84608      1.28701        -0.000629     -0.000331     -0.000638
      9.14109     14.43832      4.29889         0.000629      0.000331     -0.000638
      9.12473      8.37267      4.30281         0.000211      0.000187     -0.000462
     10.86650      6.91173      1.29094        -0.000211     -0.000187     -0.000462
      7.03724      9.35741      1.26962        -0.000309     -0.000067      0.000091
     12.95400      5.92699      4.28149         0.000309      0.000067      0.000091
 -----------------------------------------------------------------------------------
    total drift:                               -0.000000     -0.000000      0.000000
```

Strain 3 reversed is ε₃ = −1%, ε₆ = −1.5%.

```
point 1
DAV:  11    -0.136073206118E+04    0.49797E-07   -0.56649E-06  1904   0.105E-02
   1 F= -.13607321E+04 E0= -.13607321E+04  d E =-.784378-114
  in kB       3.66850     3.83523    11.19333     5.01447     0.00000     0.00000
  largest force 238.7 meV/Å
point 2
DAV:  11    -0.136075759511E+04    0.88812E-06   -0.20427E-05  2824   0.167E-02
   1 F= -.13607576E+04 E0= -.13607576E+04  d E =-.886987E-99
  in kB       1.92272    -0.52242     7.61638     2.43998     0.00000     0.00000
  largest force 15.4 meV/Å
point 3
DAV:  10    -0.136075828411E+04   -0.53673E-06   -0.55143E-06  1744   0.140E-02
   1 F= -.13607583E+04 E0= -.13607583E+04  d E =-.155360E-92
  in kB       2.01632    -0.18222     7.91893     2.46815     0.00000     0.00000
  largest force 5.5 meV/Å
point 4
DAV:   7    -0.136075834419E+04    0.19639E-05   -0.39481E-06  1640   0.148E-02
   1 F= -.13607583E+04 E0= -.13607583E+04  d E =-.100293E-90
  in kB       2.00335    -0.22105     7.83930     2.50752     0.00000     0.00000
  largest force 2.7 meV/Å
point 5
DAV:  14    -0.136075827501E+04   -0.13928E-06   -0.74748E-07  1384   0.583E-03
   1 F= -.13607583E+04 E0= -.13607583E+04  d E =-.114441E-88
  in kB       2.01529    -0.21024     7.79011     2.54999     0.00000     0.00000
  largest force 7.4 meV/Å
point 6
DAV:  14    -0.136075835252E+04   -0.57960E-07   -0.84884E-07  1360   0.466E-03
   1 F= -.13607584E+04 E0= -.13607584E+04  d E =-.435777E-87
  in kB       2.00371    -0.21248     7.82819     2.52579     0.00000     0.00000
  largest force 2.4 meV/Å
point 7
DAV:  14    -0.136075834996E+04   -0.23261E-07   -0.10934E-07  1336   0.232E-03
   1 F= -.13607583E+04 E0= -.13607583E+04  d E =-.255303E-86
  in kB       2.03741    -0.23700     7.80895     2.51359     0.00000     0.00000
  largest force 1.7 meV/Å
point 8
DAV:  14    -0.136075835002E+04   -0.37835E-09   -0.52600E-09  1312   0.466E-04
   1 F= -.13607584E+04 E0= -.13607584E+04  d E =-.972131E-86
  in kB       2.03485    -0.23978     7.80599     2.51362     0.00000     0.00000
  largest force 1.5 meV/Å
```

The last point's cell, positions and forces are:

```
  volume of cell :     1184.19
      direct lattice vectors                 reciprocal lattice vectors
     0.000000000  0.000000000  5.904463300     0.000000000  0.000000000  0.169363403
    13.251812400 -0.099388600 -0.000000000     0.075465621  0.000565992 -0.000000000
    -0.113514900 15.135314600  0.000000000     0.000495558  0.066074362 -0.000000000

 POSITION                                       TOTAL-FORCE (eV/Angst)
 -----------------------------------------------------------------------------------
      4.60576      2.13222      3.20294        -0.000490     -0.000494      0.000272
      0.32498      3.78928      4.69879        -0.000270     -0.000054     -0.000185
      1.65493     12.83374      3.27152        -0.000034      0.000049      0.000416
      4.85746      2.25188      0.31929         0.000034     -0.000049      0.000416
      1.90663     12.95340      0.25071         0.000490      0.000494      0.000272
      6.18741     11.29634      1.74656         0.000270      0.000054     -0.000185
      1.67901      9.86472      3.27434        -0.000156      0.000193      0.000508
      4.58875      5.33939      3.20050        -0.000353     -0.000032      0.000349
      1.92365      9.74623      0.24827         0.000353      0.000032      0.000349
      4.83338      5.22090      0.32211         0.000156     -0.000193      0.000508
     11.48336      2.20219      2.63294         0.000034     -0.000049     -0.000416
      6.95089      3.73959      4.15790        -0.000270     -0.000054      0.000185
      8.53254     12.90371      2.70153         0.000490      0.000494     -0.000272
     11.23167      2.08252      5.65376        -0.000490     -0.000494     -0.000272
      8.28084     12.78404      5.58517        -0.000034      0.000049     -0.000416
     12.81331     11.24665      1.20567         0.000270      0.000054      0.000185
      8.54955      9.69654      2.70396         0.000353      0.000032     -0.000349
     11.45929      5.17121      2.63012         0.000156     -0.000193     -0.000508
      8.30492      9.81502      5.58236        -0.000156      0.000193     -0.000508
     11.21465      5.28969      5.65619        -0.000353     -0.000032     -0.000349
      5.71093      3.73930      1.93158        -0.000139      0.000064     -0.000060
      0.80147     11.34632      4.88381         0.000139     -0.000064     -0.000060
     12.33683      3.68960      1.02065        -0.000139      0.000064      0.000060
      7.42737     11.29663      3.97289         0.000139     -0.000064      0.000060
      1.50255      1.84092      1.39914        -0.000240     -0.000086     -0.000711
      5.00984     13.24470      4.35137         0.000240      0.000086     -0.000711
      5.05007      9.36342      4.34100        -0.000621      0.001256      0.000456
      1.46232      5.72220      1.38877         0.000621     -0.001256      0.000456
      8.12845      1.79123      1.55309        -0.000240     -0.000086      0.000711
     11.63575     13.19500      4.50533         0.000240      0.000086      0.000711
     11.67598      9.31373      4.51569        -0.000621      0.001256     -0.000456
      8.08823      5.67251      1.56346         0.000621     -0.001256     -0.000456
      3.10628      3.74211      4.77570        -0.000474      0.000209      0.000175
      3.40611     11.34351      1.82347         0.000474     -0.000209      0.000175
      9.73219      3.69241      4.08100        -0.000474      0.000209     -0.000175
     10.03202     11.29382      1.12877         0.000474     -0.000209     -0.000175
      6.28846      1.68120      4.62988        -0.000278     -0.000438      0.000703
      0.22393     13.40443      1.67764         0.000278      0.000438      0.000703
      4.18471      0.68897      1.65916         0.000700      0.000157     -0.000121
      2.32768     14.39665      4.61139        -0.000700     -0.000157     -0.000121
      2.34672      8.29454      4.61446         0.000024      0.000130     -0.000031
      4.16567      6.79108      1.66223        -0.000024     -0.000130     -0.000031
      0.24403      9.29398      1.68131         0.000542      0.000427      0.000656
      6.26836      5.79165      4.63354        -0.000542     -0.000427      0.000656
     12.91436      1.63150      4.22682        -0.000278     -0.000438     -0.000703
      6.84984     13.35473      1.27459         0.000278      0.000438     -0.000703
     10.81062      0.63927      1.29307         0.000700      0.000157      0.000121
      8.95359     14.34696      4.24531        -0.000700     -0.000157      0.000121
      8.97263      8.24484      4.24223         0.000024      0.000130      0.000031
     10.79157      6.74139      1.29000        -0.000024     -0.000130      0.000031
      6.86994      9.24428      1.27092         0.000542      0.000427     -0.000656
     12.89426      5.74195      4.22315        -0.000542     -0.000427     -0.000656
 -----------------------------------------------------------------------------------
    total drift:                               -0.000000     -0.000000      0.000000
```

### From the stresses to their changes

With a finite basis, VASP's normal stresses carry an offset, which its energies don't, and which falls as one over the volume. It can be read from any strain that changes the volume, provided that both its cells settled and stayed in the same state. Between the two signs, Simpson's rule gives the work per volume as (σ₊ + 4σ₀ + σ₋)·ε/3, and the excess of that over the rise in energy per volume, divided by the change in relative volume, is the offset.

| strain | work (MPa) | rise in energy (MPa) | change in relative volume | offset (GPa) |
| --- | --- | --- | --- | --- |
| 1 | 1.89 | -0.12 | 0.020 | 0.100 |
| 2 | 1.73 | -0.27 | 0.020 | 0.100 |
| 3 | 1.58 | -0.38 | 0.020 | 0.098 |

Their median, 0.100 GPa, times the unstrained volume over the cell's own, is taken off every normal stress from here on. The values span 0.002 GPa. That leaves the unstrained cell with a stress of 0.004 -0.004 -0.008 0.000 0.000 0.000 GPa.

Strain 1. Less the offset, the relaxed stress is 0.583 0.172 0.260 0.179 0.000 0.000 GPa, and the opposite strain's -0.612 -0.221 -0.311 -0.193 0.000 0.000. Half their difference is 0.597 0.196 0.285 0.186 0.000 0.000 GPa. From the first points, with the atoms clamped, it is 0.922 0.435 0.440 0.609 0.000 0.000 GPa. The atoms relaxed away from where the strain put them. Taking half the difference between the two signs, the root mean square and the largest shift of each element are, in mÅ: O 23.2 and 30.3; Ca 21.1 and 21.1; Br 33.2 and 36.7; Ba 21.7 and 21.7; Pb 25.6 and 31.2.

Strain 2. Less the offset, the relaxed stress is 0.187 0.229 0.048 0.000 0.214 0.000 GPa, and the opposite strain's -0.209 -0.275 -0.072 0.000 -0.228 0.000. Half their difference is 0.198 0.252 0.060 0.000 0.221 0.000 GPa. From the first points, with the atoms clamped, it is 0.434 1.245 0.450 0.000 0.569 0.000 GPa. The atoms relaxed away from where the strain put them. Taking half the difference between the two signs, the root mean square and the largest shift of each element are, in mÅ: O 17.4 and 23.3; Ca 17.2 and 21.9; Br 37.1 and 46.9; Ba 16.8 and 22.1; Pb 29.6 and 34.2.

Strain 3. Less the offset, the relaxed stress is 0.271 0.044 0.824 0.000 0.000 0.228 GPa, and the opposite strain's -0.305 -0.077 -0.882 0.000 0.000 -0.251. Half their difference is 0.288 0.061 0.853 0.000 0.000 0.239 GPa. From the first points, with the atoms clamped, it is 0.440 0.450 1.174 0.000 0.000 0.490 GPa. The atoms relaxed away from where the strain put them. Taking half the difference between the two signs, the root mean square and the largest shift of each element are, in mÅ: O 17.8 and 22.8; Ca 17.4 and 17.4; Br 23.0 and 30.8; Ba 26.1 and 26.1; Pb 22.6 and 30.8.

### Checks

The energies give a second estimate of each strain's stiffness, ε·Cε/|ε|², which owes nothing to the stresses. It can be much noisier, since the number of plane waves changes in steps with the cell, and so is only a check against gross errors. The sag is the work done on a cell, by the trapezoid rule, less its rise in energy, as a mean over the two signs. It is near zero if the response is linear, and large if the atoms or electrons fell into another state.

| strain | stiffness from the stresses (GPa) | from the energies (GPa) | mean sag (meV/atom) | largest shift of an atom (mÅ) | largest stress that the fit misses (GPa) |
| --- | --- | --- | --- | --- | --- |
| 1 | 27.0 | 26.5 | 0.011 | 36.9 | 0.001 |
| 2 | 17.9 | 17.9 | 0.001 | 48.3 | 0.001 |
| 3 | 37.3 | 37.1 | 0.005 | 31.4 | 0.001 |

To test the k-mesh, strain 1's relaxed cells were calculated again on a 4×2×2 mesh, without relaxing further. Less the offset, the stress came out, in GPa, as:

```
strain 1          0.5860 0.2519 0.2657 0.1822 0.0000 0.0000
strain 1 reversed -0.6097 -0.1348 -0.3056 -0.1960 0.0000 0.0000
```

Divided by the strain's smallest component, 1%, the change in half their difference moves a constant by at most 0.31 GPa.

To test the strain's size, strain 3 was repeated at half of it.

For ε₃ = 0.5%, ε₆ = 0.75%, the points were:

```
point 1
DAV:  11    -0.136078736454E+04    0.49001E-06   -0.68782E-06  2064   0.108E-02
   1 F= -.13607874E+04 E0= -.13607874E+04  d E =-.329226E-76
  in kB      -3.12976    -3.11072    -6.66281    -2.41802     0.00000     0.00000
  largest force 113.6 meV/Å
point 2
DAV:   9    -0.136079332655E+04    0.22081E-05   -0.16018E-05  2368   0.195E-02
   1 F= -.13607933E+04 E0= -.13607933E+04  d E =-.407596E-67
  in kB      -2.33135    -1.26993    -5.28054    -1.16209     0.00000     0.00000
  largest force 12.6 meV/Å
point 3
DAV:   8    -0.136079335494E+04    0.10625E-05   -0.96175E-06  2176   0.147E-02
   1 F= -.13607934E+04 E0= -.13607934E+04  d E =-.114383E-63
  in kB      -2.30987    -1.42183    -5.39155    -1.22561     0.00000     0.00000
  largest force 7.6 meV/Å
point 4
DAV:   7    -0.136079351298E+04    0.14070E-05   -0.48922E-06  1784   0.135E-02
   1 F= -.13607935E+04 E0= -.13607935E+04  d E =-.351456E-61
  in kB      -2.33799    -1.36881    -5.31005    -1.24393     0.00000     0.00000
  largest force 8.7 meV/Å
point 5
DAV:  14    -0.136079323423E+04   -0.68016E-07   -0.10352E-06  1432   0.608E-03
   1 F= -.13607932E+04 E0= -.13607932E+04  d E =-.510207E-58
  in kB      -2.49581    -1.30085    -5.15096    -1.22562     0.00000     0.00000
  largest force 9.1 meV/Å
point 6
DAV:  14    -0.136079368227E+04    0.18939E-07   -0.56404E-07  1360   0.524E-03
   1 F= -.13607937E+04 E0= -.13607937E+04  d E =-.255873E-57
  in kB      -2.36177    -1.27090    -5.19568    -1.18986     0.00000     0.00000
  largest force 5.8 meV/Å
point 7
DAV:  14    -0.136079373060E+04   -0.10308E-06   -0.28934E-07  1384   0.355E-03
   1 F= -.13607937E+04 E0= -.13607937E+04  d E =-.470075E-56
  in kB      -2.48136    -1.17016    -5.08113    -1.16916     0.00000     0.00000
  largest force 3.7 meV/Å
point 8
DAV:  14    -0.136079378945E+04   -0.48167E-07   -0.32301E-07  1312   0.270E-03
   1 F= -.13607938E+04 E0= -.13607938E+04  d E =-.282066E-55
  in kB      -2.45916    -1.19097    -5.08995    -1.17751     0.00000     0.00000
  largest force 1.5 meV/Å
point 9
DAV:  14    -0.136079378936E+04   -0.20373E-08   -0.59661E-09  1312   0.481E-04
   1 F= -.13607938E+04 E0= -.13607938E+04  d E =-.138003E-54
  in kB      -2.45589    -1.18923    -5.08907    -1.17732     0.00000     0.00000
  largest force 2.3 meV/Å
```

For ε₃ = −0.5%, ε₆ = −0.75%, the points were:

```
point 1
DAV:  11    -0.136078704852E+04    0.12613E-05   -0.78899E-06  2104   0.115E-02
   1 F= -.13607870E+04 E0= -.13607870E+04  d E =-.137716-104
  in kB       1.25852     1.37898     5.05920     2.47677     0.00000     0.00000
  largest force 117.7 meV/Å
point 2
DAV:   9    -0.136079333297E+04    0.17716E-05   -0.18494E-05  2592   0.206E-02
   1 F= -.13607933E+04 E0= -.13607933E+04  d E =-.136795E-92
  in kB       0.32241    -0.70141     3.41449     1.22309     0.00000     0.00000
  largest force 11.2 meV/Å
point 3
DAV:   9    -0.136079321447E+04    0.25062E-05   -0.70808E-06  1736   0.149E-02
   1 F= -.13607932E+04 E0= -.13607932E+04  d E =-.553029E-86
  in kB       0.27295    -0.57199     3.51744     1.22149     0.00000     0.00000
  largest force 8.8 meV/Å
point 4
DAV:   8    -0.136079350718E+04    0.88237E-06   -0.76707E-06  2056   0.197E-02
   1 F= -.13607935E+04 E0= -.13607935E+04  d E =-.767804E-83
  in kB       0.37828    -0.59392     3.46139     1.27887     0.00000     0.00000
  largest force 4.5 meV/Å
point 5
DAV:  14    -0.136079316741E+04   -0.20154E-07   -0.14193E-06  1464   0.737E-03
   1 F= -.13607932E+04 E0= -.13607932E+04  d E =-.304067E-80
  in kB       0.57583    -0.61383     3.39892     1.26526     0.00000     0.00000
  largest force 7.8 meV/Å
point 6
DAV:  14    -0.136079354586E+04    0.27168E-07   -0.81948E-07  1408   0.585E-03
   1 F= -.13607935E+04 E0= -.13607935E+04  d E =-.164454E-79
  in kB       0.46016    -0.61201     3.43469     1.23800     0.00000     0.00000
  largest force 3.1 meV/Å
point 7
DAV:  14    -0.136079357893E+04   -0.30537E-07   -0.25855E-07  1336   0.331E-03
   1 F= -.13607936E+04 E0= -.13607936E+04  d E =-.802385E-79
  in kB       0.43315    -0.62766     3.38000     1.23119     0.00000     0.00000
  largest force 1.7 meV/Å
point 8
DAV:  14    -0.136079358290E+04   -0.16778E-07   -0.18559E-07  1312   0.283E-03
   1 F= -.13607936E+04 E0= -.13607936E+04  d E =-.204665E-78
  in kB       0.45876    -0.62346     3.38535     1.23185     0.00000     0.00000
  largest force 1.6 meV/Å
point 9
DAV:  14    -0.136079358294E+04    0.10114E-08   -0.54101E-09  1312   0.467E-04
   1 F= -.13607936E+04 E0= -.13607936E+04  d E =-.668824E-78
  in kB       0.46033    -0.62213     3.38653     1.23194     0.00000     0.00000
  largest force 1.4 meV/Å
```

Less the offset, the relaxed stress is 0.146 0.019 0.409 0.000 0.000 0.118 GPa, and the opposite strain's -0.147 -0.038 -0.439 0.000 0.000 -0.123. Half their difference is 0.146 0.029 0.424 0.000 0.000 0.120 GPa. Doubled, that is 0.293 0.058 0.849 0.000 0.000 0.241 GPa, against the whole strain's 0.288 0.061 0.853 0.000 0.000 0.239. The difference has a part of 0.0008 GPa that is common to the three normal stresses, and at most 0.0057 GPa besides. The first is read as noise in the pressure, which any strain would have, and over a normal strain of 1% it is 0.08 GPa in a constant. The second holds noise as well as any curvature, and over the whole strain's smallest component, 1%, it is 0.57 GPa.

### The tensor

A least-squares fit of a tensor with the crystal's symmetry to all these stresses has 3 to spare. It leaves at most 0.11 GPa unexplained in a constant, and a standard deviation of 0.12 GPa. With the atoms relaxed it is, in GPa:

```
    59.7     19.7     28.7      0.0      0.0      0.0
    19.7     25.2      6.0      0.0      0.0      0.0
    28.7      6.0     85.3      0.0      0.0      0.0
     0.0      0.0      0.0     12.4      0.0      0.0
     0.0      0.0      0.0      0.0     14.7      0.0
     0.0      0.0      0.0      0.0      0.0     16.0
```

With the atoms clamped it is:

```
    92.2     43.4     44.0      0.0      0.0      0.0
    43.4    124.5     45.0      0.0      0.0      0.0
    44.0     45.0    117.4      0.0      0.0      0.0
     0.0      0.0      0.0     40.6      0.0      0.0
     0.0      0.0      0.0      0.0     37.9      0.0
     0.0      0.0      0.0      0.0      0.0     32.6
```

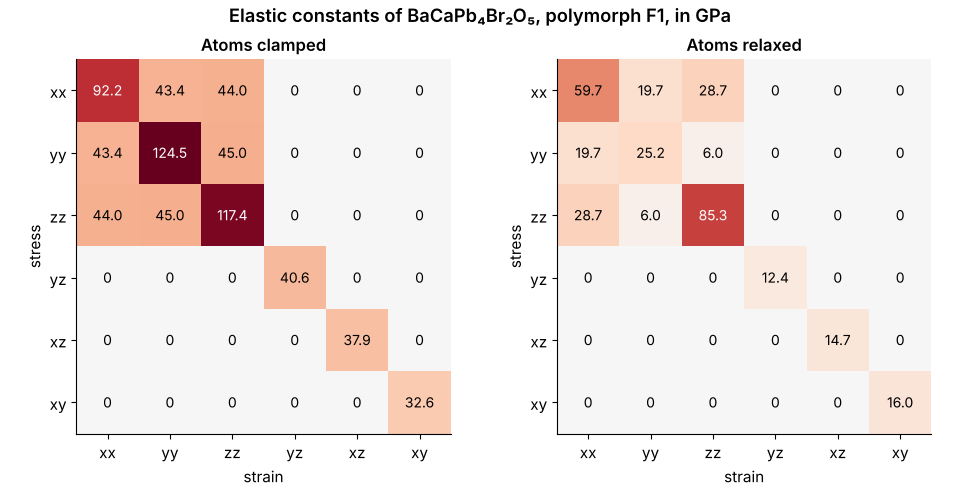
The elastic constants of polymorph F1 in GPa, with the atoms carried along by the strain (left) and after they relax (right). The atoms' own relaxation lowers the six diagonal constants by 27 to 80%.

The error bar of a constant is taken as the root of the summed squares of the fit's scatter, the change with the mesh and the change with the size of the strain, which is √(0.12² + 0.31² + 0.57²) = 0.66 GPa. A constant with an index of 1, 2 or 3 also has the noise in the pressure, which makes √(0.66² + 0.08²) = 0.67 GPa. It covers those alone, as far as the runs here test them. It leaves out the cutoff, the Fourier grids, the limit on forces, the stress left in the unstrained cell, the functional's error and the effect of temperature.

A crystal is mechanically stable if every strain costs energy, which needs all six eigenvalues to be positive in Kelvin's form, where each shear's row and column is multiplied by √2. They are 15.5, 24.8, 29.4, 31.9, 47.7 and 107.0 GPa. It is mechanically stable, since the tensor's least eigenvalue is 15.5 GPa, for a strain in the proportions ε₁ = −0.53, ε₂ = 1, ε₃ = 0.13. This tests uniform strains only. The atoms relax within each strained cell's own size and symmetry, so an unstable vibration need not show.

### A polycrystal's moduli

The compliance is the tensor's inverse. In 1/TPa it is:

```
   26.70   -19.08    -7.62     0.00     0.00     0.00
  -19.08    54.03     2.58     0.00     0.00     0.00
   -7.62     2.58    14.10     0.00     0.00     0.00
    0.00     0.00     0.00    80.63     0.00     0.00
    0.00     0.00     0.00     0.00    67.97     0.00
    0.00     0.00     0.00     0.00     0.00    62.65
```

Voigt's bound gives every grain the same strain. With A = C₁₁ + C₂₂ + C₃₃ = 170.2, B = C₁₂ + C₁₃ + C₂₃ = 54.4 and D = C₄₄ + C₅₅ + C₆₆ = 43.1 GPa, the bulk modulus is (A + 2B)/9 = 31.0 GPa and the shear modulus (A − B + 3D)/15 = 16.3 GPa. Reuss's bound gives every grain the same stress. The same sums of the compliance are A′ = 94.82, B′ = -24.11 and D′ = 211.25 per TPa, so the bulk modulus is 1/(A′ + 2B′) = 21.5 GPa and the shear modulus 15/(4A′ − 4B′ + 3D′) = 13.5 GPa.

Hill's means of the two bounds are K = 26.2 GPa and G = 14.9 GPa. Young's modulus is then 9KG/(3K + G) = 37.6 GPa, and Poisson's ratio (3K − 2G)/(6K + 2G) = 0.261. The universal index of anisotropy comes from the ratios of the bounds, as 5 × 16.335/13.520 + 31.003/21.458 − 6 = 1.49, where an isotropic solid has 0. The bounds are so far apart that the means are only a rough guide.

Pugh's ratio K/G is 1.76. The larger it is, the more easily the crystal shears for its resistance to compression.

### How it depends on direction

Written with four indices, C_ijkl is the entry of Voigt's matrix, and S_ijkl is that of the compliance above, halved for each of its two pairs of indices that is a shear. Along a unit vector n, Young's modulus is 1/(S_ijkl n_i n_j n_k n_l), and the linear compressibility, by which a pressure shortens that direction, is S_ijkk n_i n_j. The shear modulus and Poisson's ratio also depend on a second direction at right angles, so the table has their ranges. The squares of the three sound speeds are the eigenvalues of C_ijkl n_j n_l over the density. The directions are those of the conventional cell.

| direction | Young's modulus (GPa) | linear compressibility (1/TPa) | shear modulus (GPa) | Poisson's ratio | sound speeds (km/s) |
| --- | --- | --- | --- | --- | --- |
| [1 0 0] | 37.5 | 0.00 | 14.7 to 16.0 | 0.29 to 0.71 | 1.46, 1.52, 2.94 |
| [0 1 0] | 18.5 | 37.53 | 12.4 to 16.0 | -0.05 to 0.35 | 1.34, 1.52, 1.91 |
| [0 0 1] | 70.9 | 9.06 | 12.4 to 14.7 | -0.18 to 0.54 | 1.34, 1.46, 3.51 |
| [1 1 0] | 35.3 | 21.25 | 8.5 to 13.3 | 0.07 to 0.19 | 1.15, 1.39, 2.61 |
| [1 0 1] | 38.1 | 1.53 | 15.2 to 16.3 | 0.35 to 0.59 | 1.49, 1.64, 2.95 |
| [0 1 1] | 19.7 | 33.71 | 13.8 to 15.8 | -0.01 to 0.35 | 1.51, 1.54, 2.05 |
| [1 1 1] | 34.1 | 20.26 | 8.7 to 15.1 | 0.10 to 0.21 | 1.15, 1.56, 2.61 |

Over all directions, given as Cartesian unit vectors, Young's modulus runs from 18.5 GPa along (0.00, 1.00, 0.00) to 70.9 GPa along (0.00, 0.00, 1.00), and the linear compressibility runs from 0.00 per TPa along (1.00, 0.00, 0.00) to 37.53 per TPa along (0.00, 1.00, 0.00). The shear modulus runs from 8.4 to 22.1 GPa, and Poisson's ratio from -0.18 to 0.71. For some directions of pull it widens sideways, with a negative Poisson's ratio.

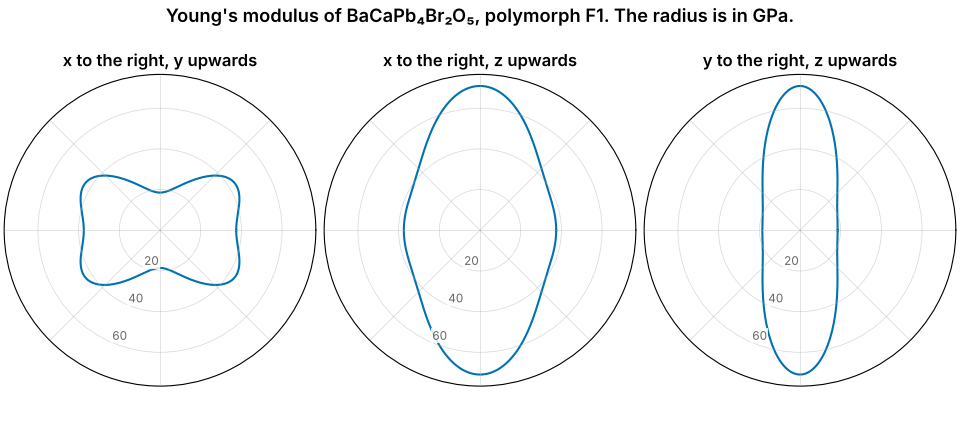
Young's modulus of polymorph F1 along each direction in the three Cartesian planes. An isotropic solid would give three equal circles. Over all directions, in these planes or not, it runs from 18.5 to 70.9 GPa.

### Sound and the Debye temperature

With the standard atomic masses, the cell's 4984.03 u in 1196.22 Å³ make a density ρ of 6.919 g/cm³. In a polycrystal the longitudinal speed is √((K + 4G/3)/ρ) = 2.582 km/s and the transverse √(G/ρ) = 1.469 km/s. With these as v_l and v_t, Debye's mean speed is v = [(2/v_t³ + 1/v_l³)/3]^(−1/3) = 1.633 km/s. Averaging the single crystal's own 1/v³ over directions gives 1.593 km/s instead. With 52 atoms in the cell, Debye's wave number is k_D = (6π² N/V)^(1/3) = 1.3705 per Å, and the Debye temperature is ħ k_D v/k_B = 171 K. It governs the lattice's heat capacity at low temperatures, and ignores the optical branches.

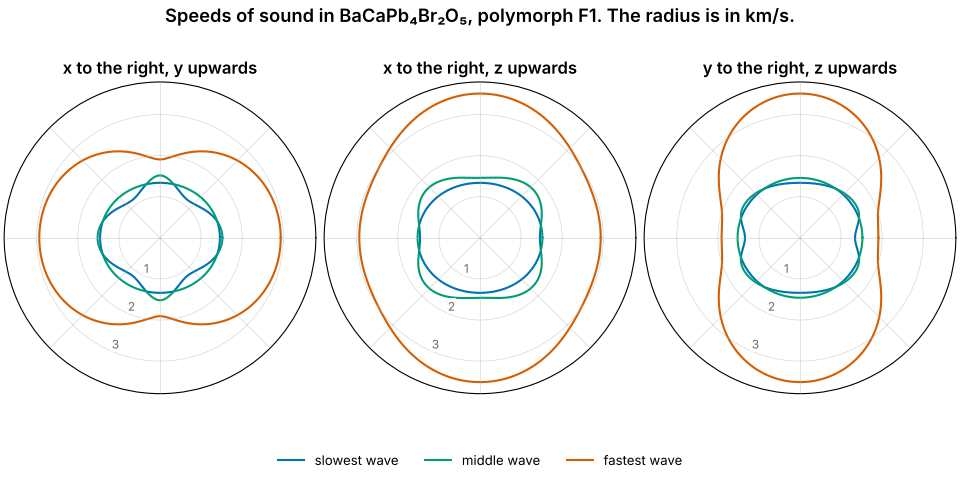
The phase speeds of the three sound waves of polymorph F1 along each direction in the three Cartesian planes. In these planes the slowest falls to 1.14 km/s, and the fastest reaches 3.51 km/s.

For error bars, the working above was repeated on 1,000 tensors. In each, every independent constant was shifted by a Gaussian draw with a standard deviation of 0.66 GPa. The noise in the pressure, 0.08 GPa, was drawn once for all the constants whose indices are both at most 3, and separately for each that has one such index. Half the range that holds the middle 68% of the results gives K = 26.2 ± 0.3 GPa, G = 14.9 ± 0.3 GPa, a Young's modulus of 37.6 ± 0.6 GPa, a Poisson's ratio of 0.261 ± 0.004, a longitudinal speed of 2.58 ± 0.02 km/s, a transverse speed of 1.47 ± 0.01 km/s and a Debye temperature of 171 ± 2 K. These leave out the uncertainty of Hill's mean itself, which the bounds put within ±4.8 GPa for K and ±1.4 GPa for G.

### Films

A film that is held to a substrate has an equal strain e in its plane and no stress on its faces. Its energy per volume is M e², where M is the plane's biaxial modulus, and its strain along the normal is proportional to e. The tensor gives these for the low-index planes:

| plane | biaxial modulus (GPa) | normal strain over e | energy at a misfit of 2% (meV/atom) |
| --- | --- | --- | --- |
| (1 0 0) | 41.7 | -0.81 | 2.4 |
| (0 1 0) | 88.0 | -1.02 | 5.1 |
| (0 0 1) | 55.1 | -0.41 | 3.2 |
| (1 1 0) | 58.2 | -0.45 | 3.3 |
| (1 0 1) | 47.1 | -0.58 | 2.7 |
| (0 1 1) | 53.7 | -0.57 | 3.1 |
| (1 1 1) | 48.4 | -0.63 | 2.8 |

### How far to trust it

These are the constants of a perfect crystal at 0 K without vibrations. Warming usually softens a crystal, and pores soften a polycrystal much more. No error bar here covers the functional's own error.

## Ideal strength of BaCaPb4Br2O5, polymorph F1

The ideal strength is the highest stress that a perfect crystal bears before it gives way. A real one fails at its flaws far sooner, but the ideal strength sets the limit, and shows which bonds go first and whether shear or tension is the easier way to fail.

The values are for this polymorph's structure F1-1.

The settings and the unstrained structure are those of the elastic constants: VASP with plane waves up to 600 eV and r²SCAN+rVV10, in a cell of 52 atoms with a 3×2×1 k-mesh. There is no spin polarisation or spin–orbit coupling. A load is applied in steps, each to the last one's relaxed cell. One strain is imposed, and the other five and the atoms relax until those stresses match the unstrained cell's, to forces under 10 meV/Å, or 20 after eight points. A relaxation starts from a guess in the open learned potential PET-OMat, where that stays near the start. That guess could break a bond too soon, so where the stress falls by over 3% straight after its highest, the step is done again without it. A load ends once its stress has fallen by about 2% from its highest, or after twelve steps, or at a step that doesn't settle. So only the first peak is found, which may be a slip or a change of structure rather than a fracture. The first pull is across the most widely spaced planes. The shear slides the most widely spaced planes along their shortest repeat, in one sense only. The cell keeps whatever symmetry the load leaves it, so a weaker way of failing that breaks that symmetry, or needs a larger cell, would be missed. The numbers of k-points and of points in the Fourier grids stay as they were, so along a stretch the k-mesh gets finer and the grids coarser.

For each point the listings have VASP's last cycle, its energy in eV and its stress, and then the largest force. The stress is in kbar, in the order xx, yy, zz, xy, yz, zx, and is positive in compression. In the tables it is multiplied by −0.1 and resolved on the load. It is the true stress, and the strain is the engineering one. Normal stresses first have the finite basis's offset taken off, which is 0.100 GPa, with tension positive, times the unstrained volume over the cell's own. The unstrained cell keeps a stress of 0.004 -0.004 -0.008 0.000 0.000 0.000 GPa, with tension positive and in the order xx, yy, zz, yz, xz, xy. Indices are the conventional cell's, and Cartesian directions refer to the frame that has x along a, y along b and z along c. The unstrained cell's last point was:

```
DAV:  14    -0.136080473168E+04    0.33469E-09   -0.99713E-09  1312   0.715E-04
   1 F= -.13608047E+04 E0= -.13608047E+04  d E =-.927017E-59
  in kB      -1.03860    -0.96649    -0.91958     0.00000     0.00000    -0.00000
```

Gaps are followed on the k-mesh alone, whose points are in the calculated cell's reciprocal vectors, so the true one may be smaller.

The levels, in eV, are:

```
on the mesh  k = 0.3333 0.0000 0.0000  highest filled 1.9806  lowest empty 5.0066
on the mesh  k = 0.3333 0.5000 0.0000  highest filled 1.9668  lowest empty 4.8978
```

The gap is 4.8978 − 1.9806 = 2.9172 eV.

### The pull along [0 1 0]

In Cartesian axes the pull is along (0.00, 1.00, 0.00). Each step adds a strain of 4% to the last cell. At step 5 the stress fell when the relaxation started from the guess, so that run is set aside, and from that step on the listings are of runs without one.

Step 1:

```
point 1
DAV:  11    -0.136069520340E+04    0.79838E-06   -0.73399E-06  2024   0.115E-02
   1 F= -.13606952E+04 E0= -.13606952E+04  d E =-.720692-129
  in kB      -1.10502    -7.86139     0.98919     0.00000     0.00000     0.00000
  largest force 33.7 meV/Å
point 2
DAV:  10    -0.136070507020E+04    0.29639E-06   -0.61887E-06  1912   0.146E-02
   1 F= -.13607051E+04 E0= -.13607051E+04  d E =-.192732-102
  in kB      -1.36341    -7.76182    -0.45953     0.00000     0.00000     0.00000
  largest force 28.8 meV/Å
point 3
DAV:  10    -0.136070913632E+04   -0.57206E-06   -0.30544E-06  1664   0.125E-02
   1 F= -.13607091E+04 E0= -.13607091E+04  d E =-.153596E-85
  in kB      -1.27699    -7.31863    -1.11851     0.00000     0.00000     0.00000
  largest force 6.2 meV/Å
point 4
DAV:   9    -0.136070944062E+04   -0.91172E-06   -0.62181E-06  1768   0.995E-03
   1 F= -.13607094E+04 E0= -.13607094E+04  d E =-.111543E-80
  in kB      -1.01004    -7.15908    -0.90156     0.00000     0.00000    -0.00000
  largest force 4.7 meV/Å
```

The last point's cell, positions and forces are:

```
  volume of cell :     1230.29
      direct lattice vectors                 reciprocal lattice vectors
     0.000000000  0.000000000  5.975342087     0.000000000  0.000000000  0.167354435
    13.080387933  0.000000000  0.000000000     0.076450332  0.000000000  0.000000000
     0.000000000 15.740727200  0.000000000     0.000000000  0.063529466  0.000000000

 POSITION                                       TOTAL-FORCE (eV/Angst)
 -----------------------------------------------------------------------------------
      4.51207      2.32053      3.27129        -0.001189      0.000725      0.000712
      0.30989      3.93518      4.73340         0.000552      0.000000     -0.000596
      1.75905     13.28936      3.35475        -0.000094     -0.000099      0.000629
      4.78114      2.45137      0.36708         0.000094      0.000099      0.000629
      2.02813     13.42020      0.28362         0.001189     -0.000725      0.000712
      6.23030     11.80555      1.74573        -0.000552      0.000000     -0.000596
      1.75905     10.32173      3.35475        -0.000094      0.000099      0.000629
      4.51207      5.54984      3.27129        -0.001189     -0.000725      0.000712
      2.02813     10.19089      0.28362         0.001189      0.000725      0.000712
      4.78114      5.41899      0.36708         0.000094     -0.000099      0.000629
     11.32133      2.45137      2.62059         0.000094      0.000099     -0.000629
      6.85009      3.93518      4.22962         0.000552      0.000000      0.000596
      8.56832     13.42020      2.70405         0.001189     -0.000725     -0.000712
     11.05226      2.32053      5.69172        -0.001189      0.000725     -0.000712
      8.29925     13.28936      5.60826        -0.000094     -0.000099     -0.000629
     12.77049     11.80555      1.24195        -0.000552      0.000000      0.000596
      8.56832     10.19089      2.70405         0.001189      0.000725     -0.000712
     11.32133      5.41899      2.62059         0.000094     -0.000099     -0.000629
      8.29925     10.32173      5.60826        -0.000094      0.000099     -0.000629
     11.05226      5.54984      5.69172        -0.001189     -0.000725     -0.000712
      5.62329      3.93518      1.99994        -0.000055      0.000000     -0.003142
      0.91690     11.80555      4.98761         0.000055      0.000000     -0.003142
     12.16349      3.93518      0.98773        -0.000055      0.000000      0.003142
      7.45709     11.80555      3.97540         0.000055      0.000000      0.003142
      1.42251      1.88484      1.33911        -0.000071      0.000776      0.002034
      5.11769     13.85589      4.32679         0.000071     -0.000776      0.002034
      5.11769      9.75520      4.32679         0.000071      0.000776      0.002034
      1.42251      5.98552      1.33911        -0.000071     -0.000776      0.002034
      7.96270      1.88484      1.64856        -0.000071      0.000776     -0.002034
     11.65788     13.85589      4.63623         0.000071     -0.000776     -0.002034
     11.65788      9.75520      4.63623         0.000071      0.000776     -0.002034
      7.96270      5.98552      1.64856        -0.000071     -0.000776     -0.002034
      3.06621      3.93518      4.88568         0.000492      0.000000     -0.004476
      3.47399     11.80555      1.89801        -0.000492      0.000000     -0.004476
      9.60640      3.93518      4.07733         0.000492      0.000000      0.004476
     10.01418     11.80555      1.08966        -0.000492      0.000000      0.004476
      6.19580      1.87269      4.72104        -0.000821      0.000785      0.004040
      0.34440     13.86804      1.73337         0.000821     -0.000785      0.004040
      4.14477      0.87319      1.71233        -0.001884      0.001190      0.004181
      2.39543     14.86753      4.70000         0.001884     -0.001190      0.004181
      2.39543      8.74356      4.70000         0.001884      0.001190      0.004181
      4.14477      6.99717      1.71233        -0.001884     -0.001190      0.004181
      0.34440      9.74305      1.73337         0.000821      0.000785      0.004040
      6.19580      5.99768      4.72104        -0.000821     -0.000785      0.004040
     12.73599      1.87269      4.24197        -0.000821      0.000785     -0.004040
      6.88459     13.86804      1.25430         0.000821     -0.000785     -0.004040
     10.68496      0.87319      1.27534        -0.001884      0.001190     -0.004181
      8.93562     14.86753      4.26301         0.001884     -0.001190     -0.004181
      8.93562      8.74356      4.26301         0.001884      0.001190     -0.004181
     10.68496      6.99717      1.27534        -0.001884     -0.001190     -0.004181
      6.88459      9.74305      1.25430         0.000821      0.000785     -0.004040
     12.73599      5.99768      4.24197        -0.000821     -0.000785     -0.004040
 -----------------------------------------------------------------------------------
    total drift:                                0.000000     -0.000000      0.000000
```

The levels, in eV, are:

```
on the mesh  k = 0.3333 0.0000 0.0000  highest filled 1.7392  lowest empty 4.7826
on the mesh  k = 0.3333 0.5000 0.0000  highest filled 1.7207  lowest empty 4.6957
```

The gap is 4.6957 − 1.7392 = 2.9565 eV.

Step 2:

```
point 1
DAV:  11    -0.136044664149E+04    0.12955E-06   -0.24766E-06  1680   0.951E-03
   1 F= -.13604466E+04 E0= -.13604466E+04  d E =-.113635-128
  in kB      -0.17041   -11.05860     0.28252     0.00000     0.00000    -0.00000
  largest force 15.9 meV/Å
point 2
DAV:  10    -0.136044956352E+04   -0.13665E-06   -0.29643E-06  1680   0.153E-02
   1 F= -.13604496E+04 E0= -.13604496E+04  d E =-.605573E-92
  in kB      -0.98708   -11.56779    -0.88360     0.00000     0.00000     0.00000
  largest force 3.4 meV/Å
```

The last point's cell, positions and forces are:

```
  volume of cell :     1267.36
      direct lattice vectors                 reciprocal lattice vectors
     0.000000000  0.000000000  5.985579449     0.000000000  0.000000000  0.167068203
    12.934110888  0.000000000  0.000000000     0.077314939  0.000000000  0.000000000
     0.000000000 16.370356300  0.000000000     0.000000000  0.061086025  0.000000000

 POSITION                                       TOTAL-FORCE (eV/Angst)
 -----------------------------------------------------------------------------------
      4.40323      2.46714      3.30602        -0.000952      0.001122      0.000268
      0.26192      4.09259      4.72196        -0.000237     -0.000000     -0.001814
      1.77684     13.76340      3.39621        -0.001185     -0.002254      0.002333
      4.69022      2.60696      0.40342         0.001185      0.002254      0.002333
      2.06383     13.90321      0.31323         0.000952     -0.001122      0.000268
      6.20514     12.27777      1.72917         0.000237     -0.000000     -0.001814
      1.77684     10.79214      3.39621        -0.001185      0.002254      0.002333
      4.40323      5.71804      3.30602        -0.000952     -0.001122      0.000268
      2.06383     10.65232      0.31323         0.000952      0.001122      0.000268
      4.69022      5.57822      0.40342         0.001185     -0.002254      0.002333
     11.15727      2.60696      2.58937         0.001185      0.002254     -0.002333
      6.72897      4.09259      4.25641        -0.000237     -0.000000      0.001814
      8.53088     13.90321      2.67956         0.000952     -0.001122     -0.000268
     10.87028      2.46714      5.67235        -0.000952      0.001122     -0.000268
      8.24389     13.76340      5.58216        -0.001185     -0.002254     -0.002333
     12.67219     12.27777      1.26362         0.000237     -0.000000      0.001814
      8.53088     10.65232      2.67956         0.000952      0.001122     -0.000268
     11.15727      5.57822      2.58937         0.001185     -0.002254     -0.002333
      8.24389     10.79214      5.58216        -0.001185      0.002254     -0.002333
     10.87028      5.71804      5.67235        -0.000952     -0.001122     -0.000268
      5.51466      4.09259      2.03902         0.002091     -0.000000     -0.001247
      0.95240     12.27777      5.03181        -0.002091     -0.000000     -0.001247
     11.98171      4.09259      0.95377         0.002091     -0.000000      0.001247
      7.41945     12.27777      3.94656        -0.002091     -0.000000      0.001247
      1.34491      1.94788      1.28960         0.002401     -0.000901      0.000544
      5.12215     14.42247      4.28239        -0.002401      0.000901      0.000544
      5.12215     10.13306      4.28239        -0.002401     -0.000901      0.000544
      1.34491      6.23730      1.28960         0.002401      0.000901      0.000544
      7.81197      1.94788      1.70319         0.002401     -0.000901     -0.000544
     11.58920     14.42247      4.69598        -0.002401      0.000901     -0.000544
     11.58920     10.13306      4.69598        -0.002401     -0.000901     -0.000544
      7.81197      6.23730      1.70319         0.002401      0.000901     -0.000544
      2.99292      4.09259      4.93205         0.000283     -0.000000      0.001418
      3.47414     12.27777      1.93926        -0.000283     -0.000000      0.001418
      9.45998      4.09259      4.04632         0.000283     -0.000000     -0.001418
      9.94119     12.27777      1.05353        -0.000283     -0.000000     -0.001418
      6.09443      2.02056      4.75750         0.001564      0.000568     -0.000955
      0.37262     14.34979      1.76471        -0.001564     -0.000568     -0.000955
      4.08446      1.01315      1.74351         0.000196      0.001886      0.000319
      2.38259     15.35720      4.73630        -0.000196     -0.001886      0.000319
      2.38259      9.19833      4.73630        -0.000196      0.001886      0.000319
      4.08446      7.17203      1.74351         0.000196     -0.001886      0.000319
      0.37262     10.20574      1.76471        -0.001564      0.000568     -0.000955
      6.09443      6.16461      4.75750         0.001564     -0.000568     -0.000955
     12.56149      2.02056      4.22087         0.001564      0.000568      0.000955
      6.83968     14.34979      1.22808        -0.001564     -0.000568      0.000955
     10.55152      1.01315      1.24928         0.000196      0.001886     -0.000319
      8.84965     15.35720      4.24207        -0.000196     -0.001886     -0.000319
      8.84965      9.19833      4.24207        -0.000196      0.001886     -0.000319
     10.55152      7.17203      1.24928         0.000196     -0.001886     -0.000319
      6.83968     10.20574      1.22808        -0.001564      0.000568      0.000955
     12.56149      6.16461      4.22087         0.001564     -0.000568      0.000955
 -----------------------------------------------------------------------------------
    total drift:                                0.000000     -0.000000     -0.000000
```

The levels, in eV, are:

```
on the mesh  k = 0.3333 0.0000 0.0000  highest filled 1.4918  lowest empty 4.5149
on the mesh  k = 0.0000 0.0000 0.0000  highest filled 1.4022  lowest empty 4.4799
```

The gap is 4.4799 − 1.4918 = 2.9881 eV.

Step 3:

```
point 1
DAV:  10    -0.136004411567E+04    0.14690E-05   -0.31058E-06  1720   0.129E-02
   1 F= -.13600441E+04 E0= -.13600441E+04  d E =-.445753-125
  in kB       0.22443   -14.93395     0.10595     0.00000     0.00000     0.00000
  largest force 19.8 meV/Å
point 2
DAV:  10    -0.136005247770E+04   -0.20940E-05   -0.47164E-06  1864   0.215E-02
   1 F= -.13600525E+04 E0= -.13600525E+04  d E =-.125105E-83
  in kB      -0.80869   -14.34763    -0.85312     0.00000     0.00000     0.00000
  largest force 6.4 meV/Å
point 3
DAV:  10    -0.136005474048E+04    0.15498E-05   -0.10592E-05  2296   0.123E-02
   1 F= -.13600547E+04 E0= -.13600547E+04  d E =-.399520E-66
  in kB      -1.12995   -14.17231    -1.03237     0.00000     0.00000     0.00000
  largest force 3.2 meV/Å
point 4
DAV:  11    -0.136005619039E+04    0.18065E-05   -0.15414E-06  1512   0.109E-02
   1 F= -.13600562E+04 E0= -.13600562E+04  d E =-.838527E-50
  in kB      -1.01972   -14.28837    -0.87120     0.00000     0.00000     0.00000
  largest force 3.3 meV/Å
point 5
DAV:  15    -0.136004981324E+04    0.91927E-06   -0.38413E-06  1560   0.127E-02
   1 F= -.13600498E+04 E0= -.13600498E+04  d E =-.681308E-43
  in kB      -0.76258   -14.50401    -0.39076     0.00000     0.00000    -0.00000
  largest force 17.8 meV/Å
point 6
DAV:  13    -0.136005711505E+04   -0.16605E-05   -0.11997E-05  2328   0.226E-02
   1 F= -.13600571E+04 E0= -.13600571E+04  d E =-.184776E-42
  in kB      -0.97600   -14.31958    -0.84825     0.00000     0.00000    -0.00000
  largest force 4.7 meV/Å
```

The last point's cell, positions and forces are:

```
  volume of cell :     1310.23
      direct lattice vectors                 reciprocal lattice vectors
     0.000000000  0.000000000  5.987435323     0.000000000  0.000000000  0.167016418
    12.853348556  0.000000000  0.000000000     0.077800738  0.000000000  0.000000000
     0.000000000 17.025170600  0.000000000     0.000000000  0.058736563  0.000000000

 POSITION                                       TOTAL-FORCE (eV/Angst)
 -----------------------------------------------------------------------------------
      4.35656      2.62885      3.32083        -0.001704      0.000511      0.000511
      0.24932      4.25629      4.71104        -0.000375      0.000000      0.000052
      1.77296     14.25907      3.41620         0.000513      0.000242      0.000755
      4.65372      2.76610      0.42248        -0.000513     -0.000242      0.000755
      2.07012     14.39632      0.32711         0.001704     -0.000511      0.000511
      6.17735     12.76888      1.71732         0.000375      0.000000      0.000052
      1.77296     11.27869      3.41620         0.000513     -0.000242      0.000755
      4.35656      5.88374      3.32083        -0.001704     -0.000511      0.000511
      2.07012     11.14143      0.32711         0.001704      0.000511      0.000511
      4.65372      5.74648      0.42248        -0.000513      0.000242      0.000755
     11.08039      2.76610      2.57123        -0.000513     -0.000242     -0.000755
      6.67599      4.25629      4.27012        -0.000375      0.000000     -0.000052
      8.49679     14.39632      2.66661         0.001704     -0.000511     -0.000511
     10.78323      2.62885      5.66032        -0.001704      0.000511     -0.000511
      8.19963     14.25907      5.56495         0.000513      0.000242     -0.000755
     12.60403     12.76888      1.27640         0.000375      0.000000     -0.000052
      8.49679     11.14143      2.66661         0.001704      0.000511     -0.000511
     11.08039      5.74648      2.57123        -0.000513      0.000242     -0.000755
      8.19963     11.27869      5.56495         0.000513     -0.000242     -0.000755
     10.78323      5.88374      5.66032        -0.001704     -0.000511     -0.000511
      5.46938      4.25629      2.05562        -0.002204      0.000000      0.000491
      0.95730     12.76888      5.04934         0.002204      0.000000      0.000491
     11.89605      4.25629      0.93810        -0.002204      0.000000     -0.000491
      7.38397     12.76888      3.93182         0.002204      0.000000     -0.000491
      1.31801      2.05141      1.26272         0.000881      0.000826      0.000212
      5.10866     14.97376      4.25644        -0.000881     -0.000826      0.000212
      5.10866     10.56399      4.25644        -0.000881      0.000826      0.000212
      1.31801      6.46118      1.26272         0.000881     -0.000826      0.000212
      7.74468      2.05141      1.73099         0.000881      0.000826     -0.000212
     11.53534     14.97376      4.72471        -0.000881     -0.000826     -0.000212
     11.53534     10.56399      4.72471        -0.000881      0.000826     -0.000212
      7.74468      6.46118      1.73099         0.000881     -0.000826     -0.000212
      2.96631      4.25629      4.95427        -0.001058      0.000000      0.000452
      3.46036     12.76888      1.96055         0.001058      0.000000      0.000452
      9.39299      4.25629      4.02689        -0.001058      0.000000     -0.000452
      9.88704     12.76888      1.03317         0.001058      0.000000     -0.000452
      6.05081      2.17864      4.77168         0.002468      0.000121      0.000932
      0.37586     14.84653      1.77796        -0.002468     -0.000121      0.000932
      4.06328      1.16642      1.76136         0.004342     -0.000397     -0.001698
      2.36340     15.85875      4.75507        -0.004342      0.000397     -0.001698
      2.36340      9.67901      4.75507        -0.004342     -0.000397     -0.001698
      4.06328      7.34616      1.76136         0.004342      0.000397     -0.001698
      0.37586     10.69122      1.77796        -0.002468      0.000121      0.000932
      6.05081      6.33395      4.77168         0.002468     -0.000121      0.000932
     12.47748      2.17864      4.20947         0.002468      0.000121     -0.000932
      6.80254     14.84653      1.21576        -0.002468     -0.000121     -0.000932
     10.48995      1.16642      1.23236         0.004342     -0.000397      0.001698
      8.79007     15.85875      4.22608        -0.004342      0.000397      0.001698
      8.79007      9.67901      4.22608        -0.004342     -0.000397      0.001698
     10.48995      7.34616      1.23236         0.004342      0.000397      0.001698
      6.80254     10.69122      1.21576        -0.002468      0.000121     -0.000932
     12.47748      6.33395      4.20947         0.002468     -0.000121     -0.000932
 -----------------------------------------------------------------------------------
    total drift:                                0.000000      0.000000      0.000000
```

The levels, in eV, are:

```
on the mesh  k = 0.3333 0.0000 0.0000  highest filled 1.2355  lowest empty 4.2535
on the mesh  k = 0.0000 0.0000 0.0000  highest filled 1.1169  lowest empty 4.1992
```

The gap is 4.1992 − 1.2355 = 2.9637 eV.

Step 4:

```
point 1
DAV:  10    -0.135956068992E+04    0.87052E-06   -0.28869E-06  1696   0.119E-02
   1 F= -.13595607E+04 E0= -.13595607E+04  d E =-.117180-113
  in kB       0.30658   -14.73862     0.97866     0.00000     0.00000     0.00000
  largest force 27.0 meV/Å
point 2
DAV:  10    -0.135956546442E+04   -0.50535E-06   -0.15697E-05  2688   0.230E-02
   1 F= -.13595655E+04 E0= -.13595655E+04  d E =-.322257E-62
  in kB      -0.96124   -14.91547    -0.75106     0.00000     0.00000     0.00000
  largest force 10.1 meV/Å
point 3
DAV:  10    -0.135956614966E+04    0.13584E-06   -0.22853E-06  1568   0.108E-02
   1 F= -.13595661E+04 E0= -.13595661E+04  d E =-.993813E-50
  in kB      -1.13685   -14.85964    -0.99705     0.00000     0.00000     0.00000
  largest force 4.6 meV/Å
point 4
DAV:   7    -0.135956658178E+04   -0.11574E-05   -0.14806E-05  2568   0.206E-02
   1 F= -.13595666E+04 E0= -.13595666E+04  d E =-.432364E-47
  in kB      -1.08267   -14.71354    -0.90695     0.00000     0.00000     0.00000
  largest force 4.1 meV/Å
point 5
DAV:  13    -0.135954592306E+04    0.18280E-05   -0.24716E-06  1632   0.107E-02
   1 F= -.13595459E+04 E0= -.13595459E+04  d E =-.263368E-45
  in kB       0.25993   -11.23456     1.03596     0.00000     0.00000     0.00000
  largest force 100.9 meV/Å
point 6
DAV:  13    -0.135956736715E+04   -0.21717E-05   -0.33749E-06  1576   0.169E-02
   1 F= -.13595674E+04 E0= -.13595674E+04  d E =-.157742E-44
  in kB      -0.80214   -14.32519    -0.59271     0.00000     0.00000     0.00000
  largest force 14.5 meV/Å
point 7
DAV:   6    -0.135956747244E+04   -0.24916E-05   -0.19689E-05  2744   0.194E-02
   1 F= -.13595675E+04 E0= -.13595675E+04  d E =-.507114E-44
  in kB      -0.84878   -14.48147    -0.61943     0.00000     0.00000     0.00000
  largest force 8.8 meV/Å
point 8
DAV:   6    -0.135956750467E+04   -0.10358E-05   -0.18877E-05  2824   0.216E-02
   1 F= -.13595675E+04 E0= -.13595675E+04  d E =-.297128E-43
  in kB      -0.87611   -14.79052    -0.75370     0.00000     0.00000     0.00000
  largest force 4.0 meV/Å
```

The last point's cell, positions and forces are:

```
  volume of cell :     1359.40
      direct lattice vectors                 reciprocal lattice vectors
     0.000000000  0.000000000  5.988842466     0.000000000  0.000000000  0.166977176
    12.819794348  0.000000000  0.000000000     0.078004371  0.000000000  0.000000000
     0.000000000 17.706177400  0.000000000     0.000000000  0.056477464  0.000000000

 POSITION                                       TOTAL-FORCE (eV/Angst)
 -----------------------------------------------------------------------------------
      4.31879      2.79983      3.33173         0.001162     -0.000434      0.000823
      0.22552      4.42654      4.70199        -0.000381     -0.000000      0.001372
      1.78821     14.77022      3.42963        -0.000518      0.000169     -0.000576
      4.62169      2.93596      0.43521         0.000518     -0.000169     -0.000576
      2.09111     14.90635      0.33731        -0.001162      0.000434      0.000823
      6.18438     13.27963      1.70757         0.000381      0.000000      0.001372
      1.78821     11.78904      3.42963        -0.000518     -0.000169     -0.000576
      4.31879      6.05326      3.33173         0.001162      0.000434      0.000823
      2.09111     11.65291      0.33731        -0.001162     -0.000434      0.000823
      4.62169      5.91713      0.43521         0.000518      0.000169     -0.000576
     11.03159      2.93596      2.55921         0.000518     -0.000169      0.000576
      6.63542      4.42654      4.28128        -0.000381      0.000000     -0.001372
      8.50100     14.90635      2.65711        -0.001162      0.000434     -0.000823
     10.72869      2.79983      5.65154         0.001162     -0.000434     -0.000823
      8.19811     14.77022      5.55363        -0.000518      0.000169      0.000576
     12.59427     13.27963      1.28686         0.000381     -0.000000     -0.001372
      8.50100     11.65291      2.65711        -0.001162     -0.000434     -0.000823
     11.03159      5.91713      2.55921         0.000518      0.000169      0.000576
      8.19811     11.78904      5.55363        -0.000518     -0.000169      0.000576
     10.72869      6.05326      5.65154         0.001162      0.000434     -0.000823
      5.43296      4.42654      2.06746         0.001119      0.000000     -0.002552
      0.97694     13.27963      5.06188        -0.001119      0.000000     -0.002552
     11.84286      4.42654      0.92696         0.001119     -0.000000      0.002552
      7.38683     13.27963      3.92138        -0.001119     -0.000000      0.002552
      1.29477      2.20758      1.25070        -0.001850     -0.002157      0.001063
      5.11513     15.49859      4.24512         0.001850      0.002157      0.001063
      5.11513     11.06067      4.24512         0.001850     -0.002157      0.001063
      1.29477      6.64550      1.25070        -0.001850      0.002157      0.001063
      7.70467      2.20758      1.74372        -0.001850     -0.002157     -0.001063
     11.52502     15.49859      4.73814         0.001850      0.002157     -0.001063
     11.52502     11.06067      4.73814         0.001850     -0.002157     -0.001063
      7.70467      6.64550      1.74372        -0.001850      0.002157     -0.001063
      2.93684      4.42654      4.96762        -0.001686     -0.000000     -0.001641
      3.47306     13.27963      1.97320         0.001686      0.000000     -0.001641
      9.34673      4.42654      4.01564        -0.001686     -0.000000      0.001641
      9.88296     13.27963      1.02122         0.001686     -0.000000      0.001641
      6.01477      2.34774      4.78247         0.003475     -0.001666      0.000980
      0.39513     15.35844      1.78805        -0.003475      0.001666      0.000980
      4.03489      1.33558      1.77330         0.001826      0.002292     -0.000294
      2.37501     16.37059      4.76772        -0.001826     -0.002292     -0.000294
      2.37501     10.18867      4.76772        -0.001826      0.002292     -0.000294
      4.03489      7.51751      1.77330         0.001826     -0.002292     -0.000294
      0.39513     11.20083      1.78805        -0.003475     -0.001666      0.000980
      6.01477      6.50535      4.78247         0.003475      0.001666      0.000980
     12.42466      2.34774      4.20079         0.003475     -0.001666     -0.000980
      6.80503     15.35844      1.20637        -0.003475      0.001666     -0.000980
     10.44479      1.33558      1.22112         0.001826      0.002292      0.000294
      8.78491     16.37059      4.21554        -0.001826     -0.002292      0.000294
      8.78491     10.18867      4.21554        -0.001826      0.002292      0.000294
     10.44479      7.51751      1.22112         0.001826     -0.002292      0.000294
      6.80503     11.20083      1.20637        -0.003475     -0.001666     -0.000980
     12.42466      6.50535      4.20079         0.003475      0.001666     -0.000980
 -----------------------------------------------------------------------------------
    total drift:                               -0.000000      0.000000      0.000000
```

The levels, in eV, are:

```
on the mesh  k = 0.3333 0.0000 0.0000  highest filled 0.9738  lowest empty 4.0018
on the mesh  k = 0.0000 0.0000 0.0000  highest filled 0.8353  lowest empty 3.9191
```

The gap is 3.9191 − 0.9738 = 2.9453 eV.

Step 5:

```
point 1
DAV:  14    -0.135850337868E+04    0.24789E-05   -0.79847E-07  1576   0.548E-03
   1 F= -.13585034E+04 E0= -.13585034E+04  d E =-.549310E-29
  in kB     -12.99575   -50.44412   -14.32811     0.00000     0.00000     0.00000
  largest force 1014.9 meV/Å
point 2
DAV:  14    -0.135911977470E+04   -0.14778E-05   -0.54122E-06  1920   0.958E-03
   1 F= -.13591198E+04 E0= -.13591198E+04  d E =-.300985E-45
  in kB       0.60741   -13.83230    -0.58421     0.00000     0.00000    -0.00000
  largest force 115.2 meV/Å
point 3
DAV:  11    -0.135914889543E+04    0.36276E-06   -0.30216E-06  1688   0.138E-02
   1 F= -.13591489E+04 E0= -.13591489E+04  d E =-.292927E-35
  in kB      -0.24885   -13.80089    -0.58386     0.00000     0.00000    -0.00000
  largest force 28.2 meV/Å
point 4
DAV:  10    -0.135915056857E+04    0.13862E-05   -0.87088E-06  2016   0.144E-02
   1 F= -.13591506E+04 E0= -.13591506E+04  d E =-.283456E-29
  in kB      -0.75412   -13.66747    -0.90686     0.00000     0.00000     0.00000
  largest force 13.6 meV/Å
point 5
DAV:   9    -0.135915078179E+04    0.78524E-06   -0.30899E-06  1520   0.105E-02
   1 F= -.13591508E+04 E0= -.13591508E+04  d E =-.339439E-26
  in kB      -0.96119   -13.48129    -0.88304     0.00000     0.00000    -0.00000
  largest force 4.4 meV/Å
```

The last point's cell, positions and forces are:

```
  volume of cell :     1413.32
      direct lattice vectors                 reciprocal lattice vectors
     0.000000000  0.000000000  5.991057418     0.000000000  0.000000000  0.166915442
    12.810920759  0.000000000  0.000000000     0.078058402  0.000000000  0.000000000
     0.000000000 18.414424500  0.000000000     0.000000000  0.054305254  0.000000000

 POSITION                                       TOTAL-FORCE (eV/Angst)
 -----------------------------------------------------------------------------------
      4.41913      2.95936      3.33690        -0.000223     -0.000195      0.000105
      0.32587      4.60361      4.70593        -0.000568     -0.000000     -0.000118
      1.68240     15.28914      3.43307         0.000186     -0.000260     -0.001079
      4.72306      3.12529      0.43755        -0.000186      0.000260     -0.001079
      1.98634     15.45507      0.34137         0.000223      0.000195      0.000105
      6.07959     13.81082      1.71040         0.000568     -0.000000     -0.000118
      1.68240     12.33250      3.43307         0.000186      0.000260     -0.001079
      4.41913      6.24786      3.33690        -0.000223      0.000195      0.000105
      1.98634     12.16657      0.34137         0.000223     -0.000195      0.000105
      4.72306      6.08193      0.43755        -0.000186     -0.000260     -0.001079
     11.12852      3.12529      2.55798        -0.000186      0.000260      0.001079
      6.73133      4.60361      4.28066        -0.000568      0.000000      0.000118
      8.39180     15.45507      2.65416         0.000223      0.000195     -0.000105
     10.82459      2.95936      5.64969        -0.000223     -0.000195     -0.000105
      8.08787     15.28914      5.55351         0.000186     -0.000260      0.001079
     12.48505     13.81082      1.28513         0.000568      0.000000      0.000118
      8.39180     12.16657      2.65416         0.000223     -0.000195     -0.000105
     11.12852      6.08193      2.55798        -0.000186     -0.000260      0.001079
      8.08787     12.33250      5.55351         0.000186      0.000260      0.001079
     10.82459      6.24786      5.64969        -0.000223      0.000195     -0.000105
      5.52907      4.60361      2.07548         0.003899     -0.000000     -0.002037
      0.87639     13.81082      5.07101        -0.003899      0.000000     -0.002037
     11.93454      4.60361      0.92005         0.003899      0.000000      0.002037
      7.28185     13.81082      3.91558        -0.003899     -0.000000      0.002037
      1.39895      2.39040      1.24542        -0.000669     -0.001639      0.000601
      5.00651     16.02403      4.24095         0.000669      0.001639      0.000601
      5.00651     11.59761      4.24095         0.000669     -0.001639      0.000601
      1.39895      6.81681      1.24542        -0.000669      0.001639      0.000601
      7.80441      2.39040      1.75011        -0.000669     -0.001639     -0.000601
     11.41197     16.02403      4.74564         0.000669      0.001639     -0.000601
     11.41197     11.59761      4.74564         0.000669     -0.001639     -0.000601
      7.80441      6.81681      1.75011        -0.000669      0.001639     -0.000601
      3.03881      4.60361      4.96818         0.001627     -0.000000     -0.001563
      3.36665     13.81082      1.97266        -0.001627     -0.000000     -0.001563
      9.44427      4.60361      4.01840         0.001627     -0.000000      0.001563
      9.77211     13.81082      1.02287        -0.001627      0.000000      0.001563
      6.11638      2.52618      4.78961        -0.001063      0.002687      0.000667
      0.28908     15.88825      1.79408         0.001063     -0.002687      0.000667
      4.13556      1.51330      1.76418        -0.001039      0.001595      0.001133
      2.26990     16.90112      4.75971         0.001039     -0.001595      0.001133
      2.26990     10.72052      4.75971         0.001039      0.001595      0.001133
      4.13556      7.69391      1.76418        -0.001039     -0.001595      0.001133
      0.28908     11.73339      1.79408         0.001063      0.002687      0.000667
      6.11638      6.68103      4.78961        -0.001063     -0.002687      0.000667
     12.52184      2.52618      4.19697        -0.001063      0.002687     -0.000667
      6.69455     15.88825      1.20145         0.001063     -0.002687     -0.000667
     10.54103      1.51330      1.23135        -0.001039      0.001595     -0.001133
      8.67536     16.90112      4.22688         0.001039     -0.001595     -0.001133
      8.67536     10.72052      4.22688         0.001039      0.001595     -0.001133
     10.54103      7.69391      1.23135        -0.001039     -0.001595     -0.001133
      6.69455     11.73339      1.20145         0.001063      0.002687     -0.000667
     12.52184      6.68103      4.19697        -0.001063     -0.002687     -0.000667
 -----------------------------------------------------------------------------------
    total drift:                               -0.000000     -0.000000     -0.000000
```

The levels, in eV, are:

```
on the mesh  k = 0.3333 0.0000 0.0000  highest filled 0.7254  lowest empty 3.7695
on the mesh  k = 0.0000 0.0000 0.0000  highest filled 0.5785  lowest empty 3.6569
```

The gap is 3.6569 − 0.7254 = 2.9315 eV.

The table follows the longest of each kind of bond that the unstrained crystal has, which are the contacts within 1.2 times an atom's nearest distance and under 1 Å longer than the sum of the covalent radii, or else under 1.1 times that sum, counting only a cation's distances to anions. Together, the steps are:

| strain (%) | stress (GPa) | energy (meV/atom) | volume (Å³/atom) | space group | gap on the mesh (eV) | longest Ba–Br (Å) | longest Ba–O (Å) | longest Ca–Br (Å) | longest Ca–O (Å) | longest Pb–O (Å) |
| --- | --- | --- | --- | --- | --- | --- | --- | --- | --- | --- |
| 0.00 | -0.004 | 0.00 | 23.004 | Pnma | 2.917 | 3.574 | 2.789 | 3.109 | 2.559 | 2.260 |
| 4.00 | 0.618 | 1.83 | 23.659 | Pnma | 2.957 | 3.578 | 2.761 | 3.131 | 2.545 | 2.267 |
| 8.16 | 1.062 | 6.83 | 24.372 | Pnma | 2.988 | 3.579 | 2.739 | 3.161 | 2.528 | 2.273 |
| 12.49 | 1.340 | 14.38 | 25.197 | Pnma | 2.964 | 3.585 | 2.728 | 3.185 | 2.522 | 2.276 |
| 16.99 | 1.391 | 23.79 | 26.142 | Pnma | 2.945 | 3.575 | 2.724 | 3.192 | 2.519 | 2.277 |
| 21.67 | 1.263 | 31.81 | 27.179 | Pnma | 2.932 | 3.568 | 2.726 | 3.191 | 2.512 | 2.276 |

In the relaxed steps the other five stresses stay within 0.012 GPa of the unstrained cell's. The first step's rise in stress over its strain is 15.6 GPa, where the elastic tensor, calculated separately, gives 18.5 for a very small one. The work of a step is the mean of stress times volume at its two ends, times its logarithmic strain, summed over the components. Up to step 4 that comes to 22.6 meV per atom, against a rise in energy of 23.8.

The highest stress is 1.39 GPa, at step 4, so the peak lies at a strain between 12.5 and 21.7%. If the curve bends downwards, no step rises by more than the one before it, so the peak is at most 2 × 1.340 − 1.062 = 1.62 GPa. The strength is then 1.39 to 1.62 GPa. At step 5 the bond that has stretched most in proportion, which need not be the longest, is Ca–Br, from 3.11 Å at rest to 3.19.

### The shear on (0 −1 0) along [0 0 1]

In Cartesian axes the plane's normal is (0.00, -1.00, 0.00), and the side that it faces slides along (0.00, 0.00, 1.00). Each step adds a strain of 5.3% to the last cell. At step 4 the stress fell when the relaxation started from the guess, so that run is set aside, and from that step on the listings are of runs without one.

Step 1:

```
point 1
DAV:  11    -0.136066421053E+04    0.12776E-05   -0.46574E-06  1800   0.118E-02
   1 F= -.13606642E+04 E0= -.13606642E+04  d E =-.312300-137
  in kB      -1.08668    -1.38827    -0.14698     0.00000     6.13002     0.00000
  largest force 57.2 meV/Å
point 2
DAV:  11    -0.136067178636E+04   -0.73014E-07   -0.10390E-05  2288   0.205E-02
   1 F= -.13606718E+04 E0= -.13606718E+04  d E =-.156996E-83
  in kB      -1.16276    -0.81182    -0.62178     0.00000     6.55799     0.00000
  largest force 28.7 meV/Å
point 3
DAV:   8    -0.136067295412E+04    0.14882E-05   -0.70095E-06  1880   0.179E-02
   1 F= -.13606730E+04 E0= -.13606730E+04  d E =-.135893E-72
  in kB      -1.16667    -0.88923    -0.75868     0.00000     6.43790     0.00000
  largest force 22.7 meV/Å
point 4
DAV:   9    -0.136067408582E+04    0.31526E-06   -0.37801E-06  1584   0.130E-02
   1 F= -.13606741E+04 E0= -.13606741E+04  d E =-.198156E-67
  in kB      -1.10995    -1.03111    -0.85951     0.00000     6.33697     0.00000
  largest force 20.3 meV/Å
point 5
DAV:   9    -0.136067611362E+04   -0.10921E-05   -0.68080E-06  2048   0.164E-02
   1 F= -.13606761E+04 E0= -.13606761E+04  d E =-.963883E-65
  in kB      -0.93148    -1.27226    -0.96649     0.00000     6.21023     0.00000
  largest force 15.5 meV/Å
point 6
DAV:  10    -0.136067765783E+04   -0.30122E-06   -0.39923E-06  1672   0.117E-02
   1 F= -.13606777E+04 E0= -.13606777E+04  d E =-.232062E-62
  in kB      -0.96545    -1.14224    -0.92397     0.00000     6.17417     0.00000
  largest force 8.8 meV/Å
```

The last point's cell, positions and forces are:

```
  volume of cell :     1202.67
      direct lattice vectors                 reciprocal lattice vectors
     0.000000000 -0.000000000  5.968396398    -0.000000000  0.008889399  0.167549193
    13.234811411  0.000000000  0.000000000     0.075558311  0.000000000  0.000000000
    -0.000000000 15.225535096 -0.807797714    -0.000000000  0.065679137  0.000000000

 POSITION                                       TOTAL-FORCE (eV/Angst)
 -----------------------------------------------------------------------------------
      4.64212      2.19882      3.08284        -0.000490     -0.001275      0.000048
      0.36137      3.79800      4.54818        -0.001197     -0.005941     -0.002155
      1.73355     12.85223      2.67537        -0.003329      0.005122     -0.000984
      4.86767      2.28229      0.17123         0.002155      0.000390      0.001171
      2.00953     13.01133     -0.39018        -0.002641      0.000194     -0.000825
      6.25604     11.41077      1.16009         0.001197     -0.005941     -0.002155
      1.74973      9.89506      2.75153        -0.002155      0.000390      0.001171
      4.60788      5.39856      2.99792         0.002641      0.000194     -0.000825
      1.97529      9.81158     -0.30526         0.000490     -0.001275      0.000048
      4.88385      5.23946      0.09507         0.003329      0.005122     -0.000984
     11.50126      2.37331      2.48523         0.003329     -0.005122      0.000984
      6.97877      3.81476      4.00051        -0.001197      0.005941      0.002155
      8.59269     13.02672      2.07776         0.000490      0.001275     -0.000048
     11.22528      2.21421      5.55078         0.002641     -0.000194      0.000825
      8.36714     12.94325      4.98936        -0.002155     -0.000390     -0.001171
     12.87344     11.42753      0.61242         0.001197      0.005941      0.002155
      8.62693      9.82697      2.16268        -0.002641     -0.000194      0.000825
     11.48508      5.33048      2.40907         0.002155     -0.000390     -0.001171
      8.35096      9.98607      5.06553        -0.003329     -0.005122      0.000984
     11.25952      5.41395      5.46586        -0.000490      0.001275     -0.000048
      5.73805      3.78297      1.76275        -0.004633     -0.003390      0.003131
      0.87936     11.39573      4.34305         0.004633     -0.003390      0.003131
     12.35545      3.82980      0.81755        -0.004633      0.003390     -0.003131
      7.49676     11.44257      3.39785         0.004633      0.003390     -0.003131
      1.51162      1.91679      1.27339        -0.005692      0.003859      0.001469
      5.12031     13.45304      3.69044        -0.002134     -0.004531     -0.001704
      5.10579      9.52956      3.85368         0.005692      0.003859      0.001469
      1.49710      5.84027      1.11014         0.002134     -0.004531     -0.001704
      8.11450      1.77250      1.47015         0.002134      0.004531      0.001704
     11.72319     13.30874      3.88721         0.005692     -0.003859     -0.001469
     11.73771      9.38527      4.05045        -0.002134      0.004531      0.001704
      8.12902      5.69598      1.30691        -0.005692     -0.003859     -0.001469
      3.14008      3.77920      4.64098         0.000441      0.002937      0.002128
      3.47733     11.39197      1.25289        -0.000441      0.002937      0.002128
      9.75748      3.83357      3.90771         0.000441     -0.002937     -0.002128
     10.09474     11.44634      0.51961        -0.000441     -0.002937     -0.002128
      6.31376      1.75882      4.52604        -0.001990     -0.002012     -0.002253
      0.33377     13.47097      1.06447         0.004092     -0.005635      0.001899
      4.19562      0.74635      1.55417         0.005329      0.000382      0.000579
      2.38729     14.44012      3.99711         0.005139     -0.006121     -0.003552
      2.42178      8.35912      4.13447        -0.005329      0.000382      0.000579
      4.23011      6.82735      1.41681        -0.005139     -0.006121     -0.003552
      0.30365      9.37159      1.13794         0.001990     -0.002012     -0.002253
      6.28363      5.85820      4.45256        -0.004092     -0.005635      0.001899
     12.90104      1.75457      4.09613        -0.004092      0.005635     -0.001899
      6.92105     13.46671      0.63456         0.001990      0.002012      0.002253
     10.84752      0.78542      1.16349        -0.005139      0.006121      0.003552
      9.03919     14.47918      3.60643        -0.005329     -0.000382     -0.000579
      9.00470      8.39819      3.74379         0.005139      0.006121      0.003552
     10.81303      6.86641      1.02613         0.005329     -0.000382     -0.000579
      6.95118      9.36733      0.70804         0.004092      0.005635     -0.001899
     12.93116      5.85395      4.02266        -0.001990      0.002012      0.002253
 -----------------------------------------------------------------------------------
    total drift:                               -0.000000      0.000000      0.000000
```

The levels, in eV, are:

```
on the mesh  k = 0.3333 0.0000 0.0000  highest filled 1.9414  lowest empty 4.9698
on the mesh  k = 0.3333 0.5000 0.0000  highest filled 1.9269  lowest empty 4.8490
```

The gap is 4.8490 − 1.9414 = 2.9076 eV.

Step 2:

```
point 1
DAV:  11    -0.136031122970E+04   -0.19513E-06   -0.67736E-06  1968   0.117E-02
   1 F= -.13603112E+04 E0= -.13603112E+04  d E =-.571274E-93
  in kB      -0.92761    -0.58823    -0.26460     0.00000    11.69627     0.00000
  largest force 38.3 meV/Å
point 2
DAV:   9    -0.136031724130E+04   -0.15610E-05   -0.16521E-05  2488   0.360E-02
   1 F= -.13603172E+04 E0= -.13603172E+04  d E =-.569000E-68
  in kB      -1.11354    -0.59648    -0.83604     0.00000    11.58155     0.00000
  largest force 8.5 meV/Å
point 3
DAV:   9    -0.136031828804E+04   -0.13578E-05   -0.55170E-06  1824   0.159E-02
   1 F= -.13603183E+04 E0= -.13603183E+04  d E =-.216790E-61
  in kB      -1.14307    -0.86320    -0.94502     0.00000    11.34748     0.00000
  largest force 5.9 meV/Å
```

The last point's cell, positions and forces are:

```
  volume of cell :     1222.83
      direct lattice vectors                 reciprocal lattice vectors
    -0.000000000  0.000000000  5.982357991    -0.000000000  0.017524637  0.167158168
    13.198722404  0.000000000  0.000000000     0.075764909  0.000000000  0.000000000
     0.000000000 15.486801483 -1.623615408     0.000000000  0.064571112 -0.000000000

 POSITION                                       TOTAL-FORCE (eV/Angst)
 -----------------------------------------------------------------------------------
      4.67031      2.24745      2.93241         0.000048      0.001407     -0.000397
      0.39086      3.87113      4.35726         0.001879      0.005162      0.000062
      1.68713     12.99471      2.04719         0.000382     -0.003758      0.001033
      4.88177      2.30552      0.01001         0.000066      0.000160     -0.003263
      1.99485     13.18118     -1.02945         0.001116     -0.001985      0.003962
      6.20851     11.61454      0.55427        -0.001879      0.005162      0.000062
      1.71759     10.04892      2.18938        -0.000066      0.000160     -0.003263
      4.60451      5.43778      2.77354        -0.001116     -0.001985      0.003962
      1.92905      9.99085     -0.87057        -0.000048      0.001407     -0.000397
      4.91223      5.25131     -0.13218        -0.000382     -0.003758      0.001033
     11.51159      2.49209      2.31156        -0.000382      0.003758     -0.001033
      6.99022      3.87227      3.80447         0.001879     -0.005162     -0.000062
      8.52841     13.23935      1.42633        -0.000048     -0.001407      0.000397
     11.20388      2.30562      5.38819        -0.001116      0.001985     -0.003962
      8.31695     13.18129      4.34874        -0.000066     -0.000160      0.003263
     12.80787     11.61567      0.00149        -0.001879     -0.005162     -0.000062
      8.59421     10.04902      1.58520         0.001116      0.001985     -0.003962
     11.48113      5.43789      2.16936         0.000066     -0.000160      0.003263
      8.28649     10.23549      4.49093         0.000382      0.003758     -0.001033
     11.26968      5.49595      5.22932         0.000048     -0.001407      0.000397
      5.75459      3.81302      1.57599        -0.001736      0.002037     -0.001940
      0.84477     11.55642      3.75536         0.001736      0.002037     -0.001940
     12.35396      3.93038      0.60338        -0.001736     -0.002037      0.001940
      7.44413     11.67378      2.78275         0.001736     -0.002037      0.001940
      1.53548      2.04228      1.14270         0.000907     -0.000518     -0.002155
      5.09095     13.75470      3.00003         0.002921      0.000081     -0.000695
      5.06388      9.78568      3.32207        -0.000907     -0.000518     -0.002155
      1.50841      6.01130      0.82066        -0.002921      0.000081     -0.000695
      8.10778      1.73210      1.35871        -0.002921     -0.000081      0.000695
     11.66324     13.44453      3.21605        -0.000907      0.000518      0.002155
     11.69031      9.47550      3.53808         0.002921     -0.000081      0.000695
      8.13485      5.70112      1.03667         0.000907      0.000518      0.002155
      3.15687      3.81605      4.46179        -0.000234      0.000474     -0.000875
      3.44249     11.55946      0.65880         0.000234      0.000474     -0.000875
      9.75623      3.92735      3.69994        -0.000234     -0.000474      0.000875
     10.04185     11.67075     -0.10304         0.000234     -0.000474      0.000875
      6.33769      1.81159      4.37060         0.000764      0.002939      0.004560
      0.31679     13.65288      0.42923         0.000648      0.004589     -0.002403
      4.20520      0.79257      1.41579        -0.002938     -0.000846     -0.001467
      2.31795     14.60241      3.34909        -0.004803      0.002680      0.002065
      2.39416      8.53597      3.59517         0.002938     -0.000846     -0.001467
      4.28141      6.85901      1.16972         0.004803      0.002680      0.002065
      0.26167      9.55499      0.56761        -0.000764      0.002939      0.004560
      6.28257      5.90948      4.23221        -0.000648      0.004589     -0.002403
     12.88193      1.83392      3.92952        -0.000648     -0.004589      0.002403
      6.86103     13.67521     -0.01185        -0.000764     -0.002939     -0.004560
     10.88077      0.88439      1.00965         0.004803     -0.002680     -0.002065
      8.99352     14.69423      2.94295         0.002938      0.000846      0.001467
      8.91731      8.62779      3.18902        -0.004803     -0.002680     -0.002065
     10.80456      6.95083      0.76358        -0.002938      0.000846      0.001467
      6.91615      9.57732      0.12653         0.000648     -0.004589      0.002403
     12.93706      5.93181      3.79113         0.000764     -0.002939     -0.004560
 -----------------------------------------------------------------------------------
    total drift:                               -0.000000      0.000000     -0.000000
```

The levels, in eV, are:

```
on the mesh  k = 0.3333 0.0000 0.0000  highest filled 1.8226  lowest empty 4.7942
on the mesh  k = 0.0000 0.5000 0.0000  highest filled 1.7376  lowest empty 4.6808
```

The gap is 4.6808 − 1.8226 = 2.8582 eV.

Step 3:

```
point 1
DAV:  10    -0.135982192574E+04    0.24112E-05   -0.33612E-06  1744   0.147E-02
   1 F= -.13598219E+04 E0= -.13598219E+04  d E =-.680593-104
  in kB      -0.12512    -0.00182     0.33236     0.00000    13.28619     0.00000
  largest force 36.8 meV/Å
point 2
DAV:  11    -0.135982736842E+04   -0.75139E-06   -0.25570E-06  1600   0.134E-02
   1 F= -.13598274E+04 E0= -.13598274E+04  d E =-.346494E-59
  in kB      -0.97907    -0.71637    -0.80073     0.00000    12.38036     0.00000
  largest force 6.5 meV/Å
point 3
DAV:  10    -0.135982803343E+04   -0.10891E-05   -0.12802E-05  2336   0.224E-02
   1 F= -.13598280E+04 E0= -.13598280E+04  d E =-.238090E-52
  in kB      -1.09667    -0.92925    -1.01073     0.00000    11.81199     0.00000
  largest force 4.6 meV/Å
```

The last point's cell, positions and forces are:

```
  volume of cell :     1264.10
      direct lattice vectors                 reciprocal lattice vectors
    -0.000000000  0.000000000  5.997598341    -0.000000000  0.025472276  0.166733406
    13.111498422  0.000000000  0.000000000     0.076268933  0.000000000  0.000000000
     0.000000000 16.075006293 -2.455818591     0.000000000  0.062208374 -0.000000000

 POSITION                                       TOTAL-FORCE (eV/Angst)
 -----------------------------------------------------------------------------------
      4.72586      2.34163      2.77607         0.000648      0.001340      0.000196
      0.48454      4.08289      4.13107         0.001212      0.001831     -0.000080
      1.56857     13.37442      1.45943        -0.002397      0.000363      0.000704
      4.94217      2.39528     -0.15501         0.002358      0.001158     -0.002051
      1.89267     13.56415     -1.62682        -0.002109     -0.002048      0.000827
      6.07121     12.12040     -0.09564        -0.001212      0.001831     -0.000080
      1.61358     10.43278      1.61588        -0.002358      0.001158     -0.002051
      4.66308      5.52665      2.59989         0.002109     -0.002048      0.000827
      1.82989     10.37913     -1.45064        -0.000648      0.001340      0.000196
      4.98718      5.33692     -0.31146         0.002397      0.000363      0.000704
     11.54293      2.70059      2.08235         0.002397     -0.000363     -0.000704
      7.04029      3.95461      3.63742         0.001212     -0.001831      0.000080
      8.38564     13.73338      0.76571        -0.000648     -0.001340     -0.000196
     11.21883      2.51086      5.16860         0.002109      0.002048     -0.000827
      8.16933     13.67972      3.69679        -0.002358     -0.001158      0.002051
     12.62696     11.99211     -0.58929        -0.001212     -0.001831      0.000080
      8.44842     10.54836      0.94189        -0.002109      0.002048     -0.000827
     11.49791      5.64222      1.92590         0.002358     -0.001158      0.002051
      8.12432     10.73809      3.85324        -0.002397     -0.000363     -0.000704
     11.28161      5.69588      4.99242         0.000648     -0.001340     -0.000196
      5.81293      3.88853      1.40831        -0.000267      0.001394     -0.002049
      0.74282     11.92604      3.17920         0.000267      0.001394     -0.002049
     12.36868      4.14897      0.36258        -0.000267     -0.001394      0.002049
      7.29856     12.18647      2.13347         0.000267     -0.001394      0.002049
      1.61581      2.27919      0.93032         0.000963     -0.002088      0.001793
      4.95722     14.34705      2.29320        -0.000675      0.000469      0.001219
      4.93994     10.31670      2.70121        -0.000963     -0.002088      0.001793
      1.59853      6.30954      0.52231         0.000675      0.000469      0.001219
      8.15428      1.72796      1.24858         0.000675     -0.000469     -0.001219
     11.49568     13.79581      2.61145        -0.000963      0.002088     -0.001793
     11.51297      9.76546      3.01947        -0.000675     -0.000469     -0.001219
      8.17156      5.75831      0.84056         0.000963      0.002088     -0.001793
      3.23141      3.94317      4.29203        -0.001126     -0.001555      0.000913
      3.32434     11.98067      0.06532         0.001126     -0.001555      0.000913
      9.78716      4.09433      3.47646        -0.001126      0.001555     -0.000913
      9.88009     12.13183     -0.75025         0.001126      0.001555     -0.000913
      6.38692      1.89182      4.21414        -0.003188     -0.002175      0.002587
      0.20831     14.03261     -0.16708         0.000129      0.000045      0.001336
      4.22339      0.90593      1.24983        -0.002169     -0.001370     -0.000301
      2.13923     14.99856      2.76747         0.000531      0.003427     -0.000252
      2.33236      8.94344      3.02072         0.002169     -0.001370     -0.000301
      4.41652      6.96105      0.99658        -0.000531      0.003427     -0.000252
      0.16883      9.92932     -0.01256         0.003188     -0.002175      0.002587
      6.34744      5.99510      4.05962        -0.000129      0.000045      0.001336
     12.90319      2.04240      3.70886        -0.000129     -0.000045     -0.001336
      6.72457     14.18319     -0.67236         0.003188      0.002175     -0.002587
     10.97227      1.07645      0.77431        -0.000531     -0.003427      0.000252
      8.88811     15.16907      2.29195         0.002169      0.001370      0.000301
      8.69498      9.11395      2.54520         0.000531     -0.003427      0.000252
     10.77914      7.13157      0.52106        -0.002169      0.001370      0.000301
      6.76406     10.07990     -0.51784         0.000129     -0.000045     -0.001336
     12.94267      6.14569      3.55434        -0.003188      0.002175     -0.002587
 -----------------------------------------------------------------------------------
    total drift:                                0.000000     -0.000000     -0.000000
```

The levels, in eV, are:

```
on the mesh  k = 0.3333 0.0000 0.0000  highest filled 1.5691  lowest empty 4.4566
on the mesh  k = 0.0000 0.5000 0.0000  highest filled 1.4774  lowest empty 4.3131
```

The gap is 4.3131 − 1.5691 = 2.7440 eV.

Step 4:

```
point 1
DAV:  11    -0.135887961229E+04   -0.51127E-06   -0.92318E-06  2336   0.104E-02
   1 F= -.13588796E+04 E0= -.13588796E+04  d E =-.293234E-82
  in kB       0.09731     4.10382     0.97487     0.00000    33.31376     0.00000
  largest force 626.4 meV/Å
point 2
DAV:  11    -0.135923296966E+04   -0.12877E-05   -0.13983E-05  2600   0.190E-02
   1 F= -.13592330E+04 E0= -.13592330E+04  d E =-.128180E-35
  in kB      -0.69666     2.84547     0.58230     0.00000    19.41016     0.00000
  largest force 105.3 meV/Å
point 3
DAV:  11    -0.135930168818E+04   -0.40828E-06   -0.46293E-06  1840   0.204E-02
   1 F= -.13593017E+04 E0= -.13593017E+04  d E =-.119183E-24
  in kB      -1.07796     1.33003    -0.46032     0.00000    15.47586     0.00000
  largest force 28.9 meV/Å
point 4
DAV:  11    -0.135934427733E+04    0.13214E-05   -0.85407E-06  2160   0.216E-02
   1 F= -.13593443E+04 E0= -.13593443E+04  d E =-.438933E-23
  in kB      -1.10497     0.44275    -0.86725     0.00000    12.83373     0.00000
  largest force 23.6 meV/Å
point 5
DAV:  11    -0.135937117608E+04    0.20185E-05   -0.12598E-05  2416   0.255E-02
   1 F= -.13593712E+04 E0= -.13593712E+04  d E =-.669231E-23
  in kB      -0.96615    -0.28720    -0.80186     0.00000    10.75127     0.00000
  largest force 12.9 meV/Å
point 6
DAV:  12    -0.135938643984E+04   -0.49076E-06   -0.21381E-06  1616   0.152E-02
   1 F= -.13593864E+04 E0= -.13593864E+04  d E =-.386359E-23
  in kB      -1.02217    -0.95602    -0.93482     0.00000     8.54948     0.00000
  largest force 19.0 meV/Å
point 7
DAV:  11    -0.135938841480E+04    0.18797E-06   -0.17810E-06  1584   0.133E-02
   1 F= -.13593884E+04 E0= -.13593884E+04  d E =-.167559E-23
  in kB      -0.99583    -1.09102    -0.77942     0.00000     8.34617     0.00000
  largest force 10.4 meV/Å
point 8
DAV:   9    -0.135938915304E+04    0.20744E-06   -0.52088E-06  1752   0.144E-02
   1 F= -.13593892E+04 E0= -.13593892E+04  d E =-.188681E-23
  in kB      -0.96932    -0.93811    -0.87159     0.00000     8.45531     0.00000
  largest force 5.6 meV/Å
```

The last point's cell, positions and forces are:

```
  volume of cell :     1318.26
      direct lattice vectors                 reciprocal lattice vectors
     0.000000000  0.000000000  6.002491985    -0.000000000  0.032789739  0.166597474
    13.035943360  0.000000000  0.000000000     0.076710981  0.000000000 -0.000000000
    -0.000000000 16.847135555 -3.315855636     0.000000000  0.059357272 -0.000000000

 POSITION                                       TOTAL-FORCE (eV/Angst)
 -----------------------------------------------------------------------------------
      4.83024      2.53456      2.56462        -0.000091      0.000795      0.001182
      0.63077      4.29442      3.88712        -0.000062      0.001669     -0.002448
      1.40759     13.98265      0.86006        -0.002282      0.001861      0.001302
      5.06910      2.60758     -0.36815         0.001139     -0.000240      0.000170
      1.72316     14.14702     -2.22821         0.000291      0.003477     -0.003192
      5.88720     12.71799     -0.77206         0.000062      0.001669     -0.002448
      1.44887     11.03115      0.97517        -0.001139     -0.000240      0.000170
      4.79482      5.72345      2.43097        -0.000291      0.003477     -0.003192
      1.68773     10.95813     -2.09455         0.000091      0.000795      0.001182
      5.11039      5.55908     -0.48326         0.002282      0.001861      0.001302
     11.62836      2.86449      1.82657         0.002282     -0.001861     -0.001302
      7.14874      4.12914      3.45869        -0.000062     -0.001669      0.002448
      8.20570     14.31257      0.12202         0.000091     -0.000795     -0.001182
     11.31279      2.70012      4.91484        -0.000291     -0.003477      0.003192
      7.96685     14.23955      3.05479        -0.001139      0.000240     -0.000170
     12.40517     12.55271     -1.20048         0.000062     -0.001669      0.002448
      8.24113     11.12368      0.25567         0.000291     -0.003477      0.003192
     11.58707      5.81599      1.71147         0.001139      0.000240     -0.000170
      7.92556     11.28806      3.16989        -0.002282     -0.001861     -0.001302
     11.34821      5.88901      4.78119        -0.000091     -0.000795     -0.001182
      5.92662      4.08463      1.21500        -0.000039      0.001381     -0.002287
      0.59135     12.50819      2.55832         0.000039      0.001381     -0.002287
     12.44459      4.33894      0.12831        -0.000039     -0.001381      0.002287
      7.10932     12.76251      1.47163         0.000039     -0.001381      0.002287
      1.75292      2.46315      0.65302        -0.001558      0.000913      0.000431
      4.77788     14.93546      1.64514         0.000670      0.000854     -0.000380
      4.76505     10.88671      1.99634         0.001558      0.000913      0.000431
      1.74009      6.51189      0.30182        -0.000670      0.000854     -0.000380
      8.25807      1.91167      1.04150        -0.000670     -0.000854      0.000380
     11.28303     14.38399      2.03362         0.001558     -0.000913     -0.000431
     11.29585     10.33524      2.38481         0.000670     -0.000854      0.000380
      8.27089      5.96042      0.69030        -0.001558     -0.000913     -0.000431
      3.36958      4.15805      4.09968         0.001945     -0.001643      0.001556
      3.14839     12.58162     -0.55949        -0.001945     -0.001643      0.001556
      9.88755      4.26551      3.24613         0.001945      0.001643     -0.001556
      9.66636     12.68908     -1.41304        -0.001945      0.001643     -0.001556
      6.49317      2.06723      4.00296        -0.002854      0.001510     -0.001233
      0.03317     14.60552     -0.76981         0.002881     -0.002866      0.003835
      4.33826      1.11127      1.01831        -0.001123     -0.000725      0.000279
      1.97008     15.59398      2.18852         0.000863     -0.004321      0.000201
      2.17971      9.53484      2.36163         0.001123     -0.000725      0.000279
      4.54789      7.17041      0.84521        -0.000863     -0.004321      0.000201
      0.02481     10.49080     -0.65621         0.002854      0.001510     -0.001233
      6.48480      6.18195      3.88936        -0.002881     -0.002866      0.003835
     13.00277      2.24161      3.45645        -0.002881      0.002866     -0.003835
      6.54278     14.77991     -1.31633         0.002854     -0.001510      0.001233
     11.06587      1.25316      0.49811        -0.000863      0.004321     -0.000201
      8.69768     15.73586      1.66833         0.001123      0.000725     -0.000279
      8.48805      9.67673      1.84143         0.000863      0.004321     -0.000201
     10.85623      7.31230      0.32501        -0.001123      0.000725     -0.000279
      6.55114     10.66518     -1.20273         0.002881      0.002866     -0.003835
     13.01114      6.35634      3.34285        -0.002854     -0.001510      0.001233
 -----------------------------------------------------------------------------------
    total drift:                                0.000000     -0.000000      0.000000
```

The levels, in eV, are:

```
on the mesh  k = 0.3333 0.0000 0.0000  highest filled 1.2504  lowest empty 4.1594
on the mesh  k = 0.0000 0.5000 0.0000  highest filled 1.1588  lowest empty 3.9158
```

The gap is 3.9158 − 1.2504 = 2.6654 eV.

The table follows the longest of each kind of bond that the unstrained crystal has, which are the contacts within 1.2 times an atom's nearest distance and under 1 Å longer than the sum of the covalent radii, or else under 1.1 times that sum, counting only a cation's distances to anions. Together, the steps are:

| strain (%) | stress (GPa) | energy (meV/atom) | volume (Å³/atom) | space group | gap on the mesh (eV) | longest Ba–Br (Å) | longest Ba–O (Å) | longest Ca–Br (Å) | longest Ca–O (Å) | longest Pb–O (Å) |
| --- | --- | --- | --- | --- | --- | --- | --- | --- | --- | --- |
| 0.00 | 0.000 | 0.00 | 23.004 | Pnma | 2.917 | 3.574 | 2.789 | 3.109 | 2.559 | 2.260 |
| 5.34 | 0.617 | 2.44 | 23.128 | P21/c | 2.908 | 3.590 | 2.780 | 3.127 | 2.559 | 2.266 |
| 10.73 | 1.135 | 9.35 | 23.516 | P21/c | 2.858 | 3.608 | 2.769 | 3.149 | 2.549 | 2.273 |
| 16.23 | 1.181 | 18.78 | 24.310 | P21/c | 2.744 | 3.637 | 2.780 | 3.190 | 2.546 | 2.278 |
| 21.91 | 0.846 | 27.22 | 25.351 | P21/c | 2.665 | 3.613 | 2.765 | 3.192 | 2.555 | 2.279 |

In the relaxed steps the other five stresses stay within 0.018 GPa of the unstrained cell's. The first step's rise in stress over its strain is 11.6 GPa, where the elastic tensor, calculated separately, gives 12.4 for a very small one. The work of a step is the mean of stress times volume at its two ends, times its logarithmic strain, summed over the components. Up to step 3 that comes to 18.2 meV per atom, against a rise in energy of 18.8.

The highest stress is 1.18 GPa, at step 3, so the peak lies at a strain between 10.7 and 21.9%. If the curve bends downwards, no step rises by more than the one before it, so the peak is at most 2 × 1.135 − 0.617 = 1.65 GPa. The strength is then 1.18 to 1.65 GPa. At step 4 the bond that has stretched most in proportion, which need not be the longest, is Ca–Br, from 3.11 Å at rest to 3.19.

### All the loads

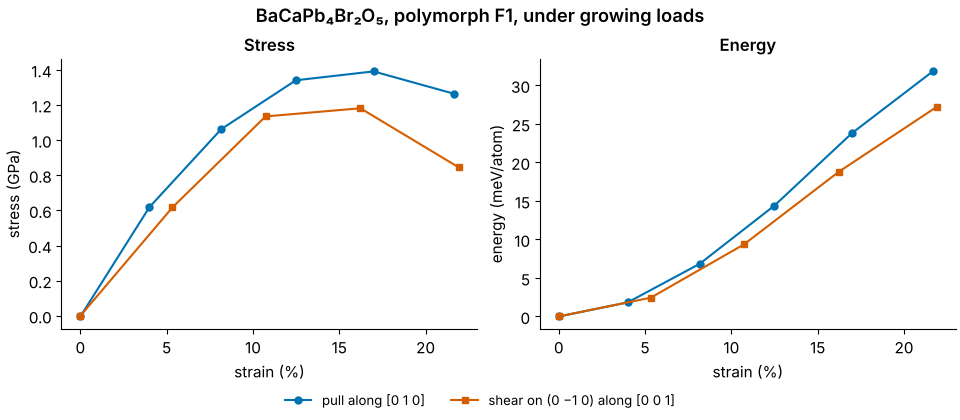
The stress (left) and the energy (right) of polymorph F1 along each load, with the other strains and the atoms relaxed at every step. A curve's peak, which lies near its highest point, is its ideal strength.

These strengths are for a perfect crystal at 0 K, with its symmetry kept, and along these loads alone. The weakest direction may be another, and vibrations and flaws would lower them all. Their ranges come from the steps' size alone, and leave out the k-mesh and the functional's error.

## Vibrations at the zone centre, in DFT: polymorph F1 of BaCaPb4Br2O5

The state of this polymorph that was run is F1-1.

### The relaxed cell

Frequencies are curvatures of the energy at its minimum, and a low one moves a lot with a small error in the structure. So the cell and the atoms were relaxed again with the settings that give the forces: r²SCAN+rVV10 in our DFT code, with projector-augmented waves up to 500 eV and a mesh of 4×2×2 k-points through Γ. All the runs here are without spin polarisation or spin–orbit coupling. Our DFT code's steps follow, between which the energy can also shift slightly as the basis follows the cell. The aim was forces under 0.004 eV/Å and stresses under 0.01 GPa.

| Step | Energy above the lowest (meV/atom) | Largest force component (eV/Å) | Pressure (GPa) |
| --- | --- | --- | --- |
| 1 | 0.283 | 0.0609 | -0.282 |
| 2 | 0.151 | 0.0718 | 0.050 |
| 3 | 0.101 | 0.0402 | -0.046 |
| 4 | 0.037 | 0.0146 | 0.067 |
| 5 | 0.003 | 0.0086 | 0.001 |
| 6 | 0.000 | 0.0020 | -0.002 |

The volume went from 23.042 to 22.806 Å³ per atom. The total energy at rest is -4914.5147 eV per atom, which compares only with runs of the same build and settings. The space group is Pnma and the point group mmm. The gap on this mesh is 2.91 eV. The primitive cell that it returned, averaged over that symmetry, has these vectors, as rows in Å. They fix the Cartesian axes x, y and z of every tensor below:

```
 0.0000   0.0000   5.9528
13.2687   0.0000   0.0000
 0.0000  15.0142   0.0000
```

The conventional cell, to whose axes a, b and c the modes' labels refer, is:

```
13.2687   0.0000   0.0000
 0.0000  15.0142   0.0000
 0.0000   0.0000   5.9528
```

| Atom | Fractional coordinates in the primitive cell |
| --- | --- |
| O1 | 0.54187 0.34943 0.14340 |
| O2 | 0.79394 0.02615 0.25000 |
| O3 | 0.55439 0.13241 0.84886 |
| O4 | 0.05439 0.36759 0.15114 |
| O5 | 0.04187 0.15057 0.85660 |
| O6 | 0.29394 0.47385 0.75000 |
| O7 | 0.55439 0.13241 0.65114 |
| O8 | 0.54187 0.34943 0.35660 |
| O9 | 0.04187 0.15057 0.64340 |
| O10 | 0.05439 0.36759 0.34886 |
| O11 | 0.44561 0.86759 0.15114 |
| O12 | 0.70606 0.52615 0.25000 |
| O13 | 0.45813 0.65057 0.85660 |
| O14 | 0.95813 0.84943 0.14340 |
| O15 | 0.94561 0.63241 0.84886 |
| O16 | 0.20606 0.97385 0.75000 |
| O17 | 0.45813 0.65057 0.64340 |
| O18 | 0.44561 0.86759 0.34886 |
| O19 | 0.94561 0.63241 0.65114 |
| O20 | 0.95813 0.84943 0.35660 |
| Ca1 | 0.32708 0.43309 0.25000 |
| Ca2 | 0.82708 0.06691 0.75000 |
| Ca3 | 0.17292 0.93309 0.25000 |
| Ca4 | 0.67292 0.56691 0.75000 |
| Br1 | 0.23656 0.11419 0.12223 |
| Br2 | 0.73656 0.38581 0.87777 |
| Br3 | 0.73656 0.38581 0.62223 |
| Br4 | 0.23656 0.11419 0.37777 |
| Br5 | 0.26344 0.61419 0.12223 |
| Br6 | 0.76344 0.88581 0.87777 |
| Br7 | 0.76344 0.88581 0.62223 |
| Br8 | 0.26344 0.61419 0.37777 |
| Ba1 | 0.80866 0.23657 0.25000 |
| Ba2 | 0.30866 0.26343 0.75000 |
| Ba3 | 0.69134 0.73657 0.25000 |
| Ba4 | 0.19134 0.76343 0.75000 |
| Pb1 | 0.78502 0.47506 0.11357 |
| Pb2 | 0.28502 0.02494 0.88643 |
| Pb3 | 0.28176 0.31709 0.04764 |
| Pb4 | 0.78176 0.18291 0.95236 |
| Pb5 | 0.78176 0.18291 0.54764 |
| Pb6 | 0.28176 0.31709 0.45236 |
| Pb7 | 0.28502 0.02494 0.61357 |
| Pb8 | 0.78502 0.47506 0.38643 |
| Pb9 | 0.71498 0.97506 0.11357 |
| Pb10 | 0.21498 0.52494 0.88643 |
| Pb11 | 0.21824 0.81709 0.04764 |
| Pb12 | 0.71824 0.68291 0.95236 |
| Pb13 | 0.71824 0.68291 0.54764 |
| Pb14 | 0.21824 0.81709 0.45236 |
| Pb15 | 0.21498 0.52494 0.61357 |
| Pb16 | 0.71498 0.97506 0.38643 |

### Displaced cells and force constants

Each atom that symmetry doesn't relate to an earlier one was moved by 0.015 Å, in as many directions as its site's symmetry needs, and in both senses unless symmetry turns one into the other. That takes 42 cells, where there would be 312 without symmetry. Our DFT code returned these energies in eV (at zero smearing) and forces along x, y and z in eV/Å, with the shifts in Å:

```
at rest; energy -255554.764480
O1 0.00127 0.00058 0.00110
O2 -0.00191 0.00000 0.00013
O3 -0.00123 -0.00201 -0.00127
O4 0.00123 0.00201 -0.00127
O5 -0.00127 -0.00058 0.00110
O6 0.00191 0.00000 0.00013
O7 -0.00123 0.00201 -0.00127
O8 0.00127 -0.00058 0.00110
O9 -0.00127 0.00058 0.00110
O10 0.00123 -0.00201 -0.00127
O11 0.00123 0.00201 0.00127
O12 -0.00191 0.00000 -0.00013
O13 -0.00127 -0.00058 -0.00110
O14 0.00127 0.00058 -0.00110
O15 -0.00123 -0.00201 0.00127
O16 0.00191 0.00000 -0.00013
O17 -0.00127 0.00058 -0.00110
O18 0.00123 -0.00201 0.00127
O19 -0.00123 0.00201 0.00127
O20 0.00127 -0.00058 -0.00110
Ca1 0.00017 0.00000 0.00002
Ca2 -0.00017 0.00000 0.00002
Ca3 0.00017 0.00000 -0.00002
Ca4 -0.00017 0.00000 -0.00002
Br1 -0.00010 -0.00011 -0.00021
Br2 0.00010 0.00011 -0.00021
Br3 0.00010 -0.00011 -0.00021
Br4 -0.00010 0.00011 -0.00021
Br5 -0.00010 -0.00011 0.00021
Br6 0.00010 0.00011 0.00021
Br7 0.00010 -0.00011 0.00021
Br8 -0.00010 0.00011 0.00021
Ba1 0.00048 0.00000 0.00019
Ba2 -0.00048 0.00000 0.00019
Ba3 0.00048 0.00000 -0.00019
Ba4 -0.00048 0.00000 -0.00019
Pb1 -0.00079 0.00114 -0.00002
Pb2 0.00079 -0.00114 -0.00002
Pb3 -0.00089 -0.00172 0.00037
Pb4 0.00089 0.00172 0.00037
Pb5 0.00089 -0.00172 0.00037
Pb6 -0.00089 0.00172 0.00037
Pb7 0.00079 0.00114 -0.00002
Pb8 -0.00079 -0.00114 -0.00002
Pb9 -0.00079 0.00114 0.00002
Pb10 0.00079 -0.00114 0.00002
Pb11 -0.00089 -0.00172 -0.00037
Pb12 0.00089 0.00172 -0.00037
Pb13 0.00089 -0.00172 -0.00037
Pb14 -0.00089 0.00172 -0.00037
Pb15 0.00079 0.00114 0.00002
Pb16 -0.00079 -0.00114 0.00002

O1 moved by 0.00000 0.00000 0.01500; energy -255554.763316
O1 -0.03683 -0.04095 -0.15595
O2 -0.00418 -0.00141 0.00007
O3 0.00015 -0.00066 -0.00132
O4 -0.00479 -0.00282 0.05088
O5 0.00100 0.00033 0.00308
O6 0.00140 0.00112 0.00014
O7 -0.00122 0.00282 -0.00153
O8 0.00167 -0.00031 -0.00334
O9 -0.00130 0.00136 0.00140
O10 0.00302 -0.00341 0.00248
O11 0.00312 0.00163 0.00112
O12 0.00326 0.01027 -0.00112
O13 -0.00354 -0.00138 -0.00351
O14 0.00263 0.00021 -0.00088
O15 -0.00345 -0.00246 0.00361
O16 0.00232 0.00120 0.00001
O17 -0.00136 0.00088 -0.00119
O18 0.00144 -0.00183 0.00082
O19 -0.00127 0.00232 0.00136
O20 0.00148 -0.00037 -0.00054
Ca1 -0.00839 -0.00876 0.01616
Ca2 -0.00083 -0.00082 -0.00003
Ca3 -0.00099 0.00159 -0.00044
Ca4 0.00014 -0.00046 -0.00002
Br1 0.00654 -0.00203 0.00177
Br2 -0.00109 0.00013 -0.00011
Br3 -0.00003 0.00038 -0.00029
Br4 -0.00060 0.00036 0.00058
Br5 0.00061 0.00025 0.00461
Br6 0.00206 -0.00092 0.00031
Br7 0.00038 0.00010 0.00024
Br8 -0.00096 -0.00025 0.00026
Ba1 -0.00440 0.00625 0.00611
Ba2 -0.00053 -0.00270 0.00047
Ba3 -0.00251 -0.00085 0.00014
Ba4 -0.00064 -0.00016 -0.00019
Pb1 0.03304 -0.01426 0.02019
Pb2 -0.00135 -0.00208 0.00007
Pb3 0.01497 0.05742 0.05691
Pb4 -0.00041 0.00163 -0.00174
Pb5 0.00115 -0.00249 0.00039
Pb6 -0.00094 0.00171 0.00060
Pb7 0.00084 0.00063 0.00008
Pb8 0.00114 -0.00452 -0.00102
Pb9 -0.00193 0.00244 0.00036
Pb10 0.00283 -0.00197 -0.00005
Pb11 -0.00253 -0.00194 -0.00036
Pb12 0.00050 0.00664 0.00017
Pb13 0.00065 -0.00230 -0.00033
Pb14 -0.00077 0.00133 -0.00042
Pb15 0.00104 0.00050 -0.00013
Pb16 -0.00051 -0.00137 0.00011

O1 moved by 0.00000 0.00000 -0.01500; energy -255554.763271
O1 0.03809 0.04556 0.16047
O2 0.00035 0.00140 0.00018
O3 -0.00261 -0.00338 -0.00121
O4 0.00739 0.00666 -0.05369
O5 -0.00355 -0.00151 -0.00090
O6 0.00243 -0.00112 0.00015
O7 -0.00123 0.00121 -0.00101
O8 0.00085 -0.00094 0.00553
O9 -0.00123 -0.00020 0.00080
O10 -0.00055 -0.00064 -0.00501
O11 -0.00067 0.00240 0.00142
O12 -0.00707 -0.01026 0.00076
O13 0.00101 0.00020 0.00129
O14 -0.00009 0.00096 -0.00131
O15 0.00100 -0.00155 -0.00105
O16 0.00149 -0.00120 -0.00026
O17 -0.00117 0.00026 -0.00100
O18 0.00102 -0.00220 0.00171
O19 -0.00118 0.00171 0.00118
O20 0.00105 -0.00079 -0.00166
Ca1 0.00935 0.00967 -0.01660
Ca2 0.00047 0.00082 0.00010
Ca3 0.00135 -0.00159 0.00037
Ca4 -0.00048 0.00047 0.00001
Br1 -0.00677 0.00182 -0.00219
Br2 0.00128 0.00008 -0.00031
Br3 0.00023 -0.00060 -0.00014
Br4 0.00042 -0.00013 -0.00100
Br5 -0.00083 -0.00046 -0.00422
Br6 -0.00184 0.00114 0.00012
Br7 -0.00020 -0.00032 0.00018
Br8 0.00077 0.00047 0.00017
Ba1 0.00498 -0.00582 -0.00540
Ba2 -0.00043 0.00272 -0.00008
Ba3 0.00348 0.00084 -0.00053
Ba4 -0.00033 0.00017 -0.00020
Pb1 -0.03250 0.01599 -0.01867
Pb2 0.00294 -0.00021 -0.00011
Pb3 -0.01795 -0.06486 -0.05961
Pb4 0.00222 0.00182 0.00251
Pb5 0.00063 -0.00096 0.00035
Pb6 -0.00085 0.00174 0.00013
Pb7 0.00074 0.00166 -0.00012
Pb8 -0.00272 0.00224 0.00100
Pb9 0.00034 -0.00015 -0.00032
Pb10 -0.00126 -0.00031 0.00008
Pb11 0.00074 -0.00152 -0.00038
Pb12 0.00128 -0.00315 -0.00090
Pb13 0.00114 -0.00114 -0.00041
Pb14 -0.00101 0.00212 -0.00032
Pb15 0.00055 0.00179 0.00016
Pb16 -0.00107 -0.00092 -0.00007

O1 moved by 0.01500 0.00000 0.00000; energy -255554.763762
O1 -0.09750 -0.01496 -0.03775
O2 0.00208 -0.00121 0.00051
O3 0.00052 0.00059 0.00086
O4 -0.01892 -0.00099 0.00342
O5 0.00075 0.00262 -0.00117
O6 0.00108 -0.00018 0.00031
O7 -0.00112 0.00251 -0.00125
O8 -0.00565 -0.00221 0.00151
O9 -0.00122 0.00104 0.00114
O10 -0.00543 -0.00163 -0.00330
O11 0.00571 0.00208 0.00284
O12 0.00568 0.01501 0.00498
O13 -0.00319 -0.00209 -0.00339
O14 0.00537 0.00078 -0.00246
O15 -0.00326 -0.00308 0.00347
O16 0.00295 0.00110 0.00014
O17 -0.00128 0.00073 -0.00119
O18 0.00315 -0.00184 0.00150
O19 -0.00126 0.00217 0.00139
O20 0.00332 -0.00037 -0.00132
Ca1 0.02278 0.00897 -0.00866
Ca2 -0.00129 -0.00099 -0.00025
Ca3 -0.00268 0.00100 0.00018
Ca4 0.00037 0.00008 -0.00013
Br1 0.00435 0.00276 0.00366
Br2 -0.00238 0.00015 -0.00031
Br3 -0.00076 0.00030 -0.00028
Br4 0.00001 -0.00147 -0.00110
Br5 0.00756 -0.00146 0.00424
Br6 0.00320 -0.00118 0.00021
Br7 0.00093 0.00004 0.00020
Br8 0.00137 0.00174 0.00002
Ba1 0.01138 0.00028 -0.00071
Ba2 0.00089 -0.00166 0.00054
Ba3 -0.00556 -0.00176 -0.00015
Ba4 -0.00148 0.00028 -0.00014
Pb1 0.05997 -0.01863 0.02519
Pb2 -0.00190 -0.00184 0.00024
Pb3 0.01880 0.01486 0.00921
Pb4 0.00077 -0.00352 -0.00054
Pb5 0.00155 -0.00137 0.00029
Pb6 0.00092 0.00165 0.00010
Pb7 0.00059 0.00098 0.00009
Pb8 0.00467 -0.00663 -0.00106
Pb9 -0.00626 0.00130 -0.00002
Pb10 0.00217 0.00015 -0.00012
Pb11 -0.00649 -0.00193 -0.00014
Pb12 -0.00054 0.00794 0.00012
Pb13 0.00018 -0.00260 -0.00039
Pb14 -0.00249 0.00174 -0.00032
Pb15 0.00095 0.00064 0.00001
Pb16 -0.00338 0.00006 -0.00020

O1 moved by -0.01500 0.00000 0.00000; energy -255554.763739
O1 0.09716 0.01576 0.03717
O2 -0.00590 0.00123 -0.00026
O3 -0.00294 -0.00460 -0.00340
O4 0.02118 0.00498 -0.00578
O5 -0.00326 -0.00380 0.00339
O6 0.00274 0.00018 -0.00003
O7 -0.00134 0.00153 -0.00129
O8 0.00819 0.00097 0.00069
O9 -0.00131 0.00013 0.00107
O10 0.00789 -0.00240 0.00076
O11 -0.00325 0.00196 -0.00029
O12 -0.00938 -0.01485 -0.00513
O13 0.00064 0.00092 0.00116
O14 -0.00282 0.00040 0.00026
O15 0.00080 -0.00094 -0.00090
O16 0.00087 -0.00110 -0.00039
O17 -0.00126 0.00043 -0.00100
O18 -0.00069 -0.00219 0.00103
O19 -0.00120 0.00187 0.00116
O20 -0.00079 -0.00078 -0.00089
Ca1 -0.02218 -0.00828 0.00816
Ca2 0.00092 0.00098 0.00032
Ca3 0.00305 -0.00102 -0.00025
Ca4 -0.00069 -0.00008 0.00012
Br1 -0.00464 -0.00303 -0.00420
Br2 0.00256 0.00007 -0.00012
Br3 0.00095 -0.00052 -0.00015
Br4 -0.00019 0.00170 0.00068
Br5 -0.00766 0.00123 -0.00381
Br6 -0.00299 0.00139 0.00022
Br7 -0.00074 -0.00026 0.00022
Br8 -0.00157 -0.00152 0.00041
Ba1 -0.01071 0.00006 0.00140
Ba2 -0.00185 0.00163 -0.00015
Ba3 0.00652 0.00174 -0.00024
Ba4 0.00052 -0.00028 -0.00025
Pb1 -0.05885 0.01999 -0.02261
Pb2 0.00344 -0.00044 -0.00028
Pb3 -0.02034 -0.01813 -0.00834
Pb4 0.00098 0.00698 0.00126
Pb5 0.00024 -0.00209 0.00045
Pb6 -0.00271 0.00180 0.00062
Pb7 0.00099 0.00130 -0.00012
Pb8 -0.00622 0.00435 0.00104
Pb9 0.00470 0.00099 0.00007
Pb10 -0.00057 -0.00243 0.00015
Pb11 0.00468 -0.00150 -0.00060
Pb12 0.00231 -0.00445 -0.00085
Pb13 0.00161 -0.00085 -0.00034
Pb14 0.00071 0.00170 -0.00042
Pb15 0.00064 0.00164 0.00003
Pb16 0.00180 -0.00236 0.00023

O1 moved by 0.00000 0.01500 0.00000; energy -255554.763527
O1 -0.01391 -0.12761 -0.03990
O2 -0.00602 -0.00335 -0.00019
O3 0.00110 0.00194 0.00100
O4 -0.00001 -0.01965 0.00081
O5 0.00193 0.00344 0.00018
O6 0.00137 0.00453 0.00024
O7 -0.00150 0.00485 -0.00199
O8 0.00287 0.01508 0.00078
O9 -0.00172 0.00350 0.00188
O10 0.00118 0.00239 -0.00343
O11 0.00176 0.00035 0.00093
O12 0.01247 -0.00328 0.00891
O13 -0.00276 0.00094 -0.00189
O14 0.00145 -0.00125 -0.00071
O15 -0.00275 -0.00075 0.00232
O16 0.00237 0.00345 -0.00024
O17 -0.00142 0.00244 -0.00141
O18 0.00105 -0.00267 0.00112
O19 -0.00122 0.00378 0.00144
O20 0.00105 -0.00122 -0.00090
Ca1 0.00795 0.01990 -0.00518
Ca2 -0.00095 -0.00356 0.00000
Ca3 0.00025 0.00298 -0.00044
Ca4 0.00031 -0.00308 0.00002
Br1 0.00430 -0.00569 -0.00041
Br2 -0.00078 0.00088 0.00017
Br3 0.00050 0.00143 -0.00025
Br4 -0.00210 0.00082 0.00051
Br5 -0.00032 -0.00208 -0.00181
Br6 -0.00016 0.00035 0.00004
Br7 0.00087 0.00087 0.00032
Br8 0.00276 0.00166 0.00046
Ba1 0.00060 0.01014 -0.00051
Ba2 -0.00048 -0.00518 0.00041
Ba3 -0.00121 0.00271 -0.00007
Ba4 -0.00030 -0.00207 -0.00023
Pb1 -0.02258 0.02896 -0.02031
Pb2 -0.00309 -0.00189 -0.00007
Pb3 0.01674 0.08585 0.05917
Pb4 -0.00172 -0.00168 -0.00155
Pb5 0.00170 -0.00468 0.00053
Pb6 0.00099 -0.00374 0.00238
Pb7 0.00156 -0.00098 0.00025
Pb8 -0.00505 -0.00448 -0.00142
Pb9 -0.00022 0.00407 0.00064
Pb10 0.00243 -0.00391 0.00057
Pb11 -0.00071 -0.00075 -0.00050
Pb12 0.00147 0.00196 -0.00057
Pb13 0.00062 -0.00387 -0.00034
Pb14 -0.00198 0.00093 -0.00023
Pb15 0.00122 -0.00164 -0.00043
Pb16 0.00009 -0.00116 -0.00010

O1 moved by 0.00000 -0.01500 0.00000; energy -255554.763506
O1 0.01686 0.12945 0.04659
O2 0.00217 0.00333 0.00043
O3 -0.00357 -0.00599 -0.00356
O4 0.00256 0.02371 -0.00341
O5 -0.00449 -0.00463 0.00202
O6 0.00248 -0.00449 0.00004
O7 -0.00096 -0.00080 -0.00055
O8 -0.00031 -0.01597 0.00141
O9 -0.00081 -0.00232 0.00033
O10 0.00127 -0.00640 0.00086
O11 0.00066 0.00366 0.00159
O12 -0.01615 0.00320 -0.00915
O13 0.00025 -0.00208 -0.00030
O14 0.00106 0.00241 -0.00146
O15 0.00033 -0.00324 0.00022
O16 0.00143 -0.00343 -0.00001
O17 -0.00111 -0.00127 -0.00079
O18 0.00140 -0.00137 0.00142
O19 -0.00123 0.00027 0.00111
O20 0.00147 0.00005 -0.00131
Ca1 -0.00670 -0.01878 0.00416
Ca2 0.00060 0.00355 0.00006
Ca3 0.00013 -0.00296 0.00037
Ca4 -0.00066 0.00306 -0.00002
Br1 -0.00453 0.00550 0.00000
Br2 0.00099 -0.00070 -0.00060
Br3 -0.00030 -0.00165 -0.00018
Br4 0.00190 -0.00060 -0.00093
Br5 0.00006 0.00186 0.00218
Br6 0.00031 -0.00011 0.00038
Br7 -0.00067 -0.00109 0.00011
Br8 -0.00294 -0.00144 -0.00002
Ba1 0.00004 -0.00980 0.00124
Ba2 -0.00049 0.00518 -0.00003
Ba3 0.00221 -0.00267 -0.00032
Ba4 -0.00066 0.00205 -0.00016
Pb1 0.02103 -0.02626 0.02042
Pb2 0.00470 -0.00041 0.00003
Pb3 -0.01974 -0.09210 -0.06237
Pb4 0.00352 0.00518 0.00235
Pb5 0.00009 0.00121 0.00021
Pb6 -0.00276 0.00717 -0.00162
Pb7 0.00004 0.00326 -0.00028
Pb8 0.00339 0.00221 0.00137
Pb9 -0.00134 -0.00177 -0.00060
Pb10 -0.00088 0.00159 -0.00053
Pb11 -0.00104 -0.00270 -0.00023
Pb12 0.00033 0.00141 -0.00017
Pb13 0.00117 0.00041 -0.00040
Pb14 0.00019 0.00252 -0.00050
Pb15 0.00036 0.00391 0.00046
Pb16 -0.00166 -0.00112 0.00013

O2 moved by 0.00000 0.01394 0.00553; energy -255554.763105
O1 0.00026 -0.00261 -0.00021
O2 -0.00304 -0.19068 -0.01562
O3 -0.00173 0.00181 -0.00060
O4 0.00078 -0.00102 -0.00014
O5 -0.00150 0.00357 0.00005
O6 0.00190 0.00509 0.00017
O7 -0.00082 0.00588 -0.00189
O8 0.00253 -0.00359 0.00240
O9 -0.00115 0.00481 0.00214
O10 0.00171 -0.00531 -0.00272
O11 0.01173 -0.00652 0.01391
O12 -0.00184 -0.00490 -0.00014
O13 -0.00015 0.00257 0.00005
O14 0.01329 -0.00564 -0.01097
O15 -0.00032 0.00096 0.00013
O16 0.00184 0.01160 -0.00017
O17 -0.00219 0.00381 -0.00216
O18 -0.00732 -0.01320 -0.00686
O19 -0.00190 0.00506 0.00231
O20 -0.01453 -0.00028 0.00809
Ca1 0.00008 0.00478 0.00002
Ca2 -0.00005 -0.00731 0.00007
Ca3 0.00136 0.02243 -0.00359
Ca4 -0.00018 -0.00495 -0.00002
Br1 -0.00442 0.00087 -0.00064
Br2 -0.00336 0.00249 0.00024
Br3 0.00334 0.00221 -0.00061
Br4 0.00641 0.00353 0.00435
Br5 0.00276 -0.00149 -0.00019
Br6 0.00344 0.00747 -0.00032
Br7 -0.00278 0.00666 0.00083
Br8 -0.00281 -0.00121 0.00074
Ba1 0.00026 0.01104 0.00207
Ba2 -0.00043 -0.00489 0.00019
Ba3 0.00009 0.01137 0.00026
Ba4 -0.00063 -0.00605 -0.00015
Pb1 0.00012 0.00350 -0.00044
Pb2 0.00101 -0.00788 -0.00143
Pb3 0.00271 -0.00118 0.00049
Pb4 0.00500 -0.00514 0.00095
Pb5 -0.00289 -0.00850 -0.00025
Pb6 -0.00529 0.00220 0.00045
Pb7 0.00083 -0.00577 0.00140
Pb8 -0.00194 0.00111 0.00035
Pb9 0.00651 0.09510 0.01723
Pb10 -0.00074 -0.00333 0.00050
Pb11 -0.00594 -0.00682 -0.00040
Pb12 -0.00256 -0.00006 -0.00051
Pb13 0.00399 -0.00368 -0.00033
Pb14 0.00409 -0.00366 -0.00196
Pb15 0.00219 -0.00115 -0.00047
Pb16 -0.00772 0.08693 -0.00663

O2 moved by 0.00000 -0.01394 -0.00553; energy -255554.763088
O1 0.00225 0.00383 0.00244
O2 0.00386 0.19294 0.01852
O3 -0.00070 -0.00585 -0.00194
O4 0.00163 0.00508 -0.00244
O5 -0.00103 -0.00475 0.00214
O6 0.00193 -0.00509 0.00011
O7 -0.00163 -0.00186 -0.00065
O8 -0.00002 0.00239 -0.00017
O9 -0.00137 -0.00365 0.00007
O10 0.00071 0.00123 0.00015
O11 -0.00932 0.01067 -0.01146
O12 -0.00200 0.00490 -0.00014
O13 -0.00239 -0.00374 -0.00227
O14 -0.01074 0.00704 0.00880
O15 -0.00214 -0.00497 0.00244
O16 0.00197 -0.01161 -0.00008
O17 -0.00034 -0.00267 -0.00004
O18 0.00981 0.00895 0.00938
O19 -0.00056 -0.00104 0.00024
O20 0.01696 -0.00092 -0.01030
Ca1 0.00028 -0.00478 -0.00001
Ca2 -0.00032 0.00733 -0.00001
Ca3 -0.00121 -0.02243 0.00380
Ca4 -0.00015 0.00496 0.00001
Br1 0.00422 -0.00103 0.00018
Br2 0.00358 -0.00228 -0.00067
Br3 -0.00314 -0.00243 0.00017
Br4 -0.00653 -0.00329 -0.00465
Br5 -0.00298 0.00128 0.00062
Br6 -0.00328 -0.00730 0.00075
Br7 0.00296 -0.00688 -0.00040
Br8 0.00260 0.00143 -0.00030
Ba1 0.00081 -0.01105 -0.00167
Ba2 -0.00055 0.00489 0.00020
Ba3 0.00078 -0.01139 -0.00065
Ba4 -0.00032 0.00607 -0.00025
Pb1 -0.00168 -0.00123 0.00040
Pb2 0.00055 0.00562 0.00141
Pb3 -0.00449 -0.00231 0.00024
Pb4 -0.00331 0.00863 -0.00023
Pb5 0.00462 0.00504 0.00098
Pb6 0.00349 0.00129 0.00030
Pb7 0.00074 0.00805 -0.00142
Pb8 0.00038 -0.00339 -0.00039
Pb9 -0.01057 -0.10047 -0.01866
Pb10 0.00234 0.00104 -0.00047
Pb11 0.00418 0.00335 -0.00031
Pb12 0.00438 0.00351 -0.00023
Pb13 -0.00218 0.00025 -0.00041
Pb14 -0.00588 0.00715 0.00123
Pb15 -0.00060 0.00344 0.00050
Pb16 0.00441 -0.08395 0.00516

O2 moved by 0.01500 0.00000 0.00000; energy -255554.763894
O1 0.00528 -0.00356 -0.00119
O2 -0.07649 0.00000 -0.00934
O3 -0.00215 -0.00258 -0.00198
O4 0.00569 -0.00232 0.00107
O5 -0.00210 -0.00115 0.00161
O6 0.00240 0.00000 0.00018
O7 -0.00215 0.00258 -0.00198
O8 0.00528 0.00356 -0.00119
O9 -0.00210 0.00115 0.00161
O10 0.00569 0.00232 0.00107
O11 0.00271 0.00923 0.00288
O12 0.00100 0.00000 -0.00035
O13 -0.00022 -0.00012 -0.00068
O14 0.00876 0.01478 -0.00622
O15 -0.00026 -0.00167 0.00065
O16 0.00136 0.00000 -0.00029
O17 -0.00022 0.00012 -0.00068
O18 0.00271 -0.00923 0.00288
O19 -0.00026 0.00167 0.00065
O20 0.00876 -0.01478 -0.00622
Ca1 -0.00292 0.00000 0.00008
Ca2 0.00056 0.00000 0.00006
Ca3 0.00843 0.00000 0.00302
Ca4 -0.00075 0.00000 0.00002
Br1 -0.00098 -0.00391 0.00198
Br2 -0.00002 0.00000 -0.00003
Br3 -0.00002 0.00000 -0.00003
Br4 -0.00098 0.00391 0.00198
Br5 0.00222 -0.00040 0.00019
Br6 0.00015 0.00036 0.00036
Br7 0.00015 -0.00036 0.00036
Br8 0.00222 0.00040 0.00019
Ba1 0.00480 0.00000 -0.00070
Ba2 -0.00053 0.00000 0.00017
Ba3 -0.00888 0.00000 -0.00173
Ba4 -0.00063 0.00000 -0.00023
Pb1 -0.00485 0.00218 0.00003
Pb2 0.00225 -0.00097 -0.00005
Pb3 -0.00132 0.00096 0.00047
Pb4 0.00136 0.00312 0.00055
Pb5 0.00136 -0.00312 0.00055
Pb6 -0.00132 -0.00096 0.00047
Pb7 0.00225 0.00097 -0.00005
Pb8 -0.00485 -0.00218 0.00003
Pb9 0.02183 0.01557 0.00398
Pb10 -0.00052 -0.00080 -0.00004
Pb11 -0.00184 -0.00462 0.00119
Pb12 -0.00018 0.00100 -0.00019
Pb13 -0.00018 -0.00100 -0.00019
Pb14 -0.00184 0.00462 0.00119
Pb15 -0.00052 0.00080 -0.00004
Pb16 0.02183 -0.01557 0.00398

O2 moved by -0.01500 0.00000 0.00000; energy -255554.763959
O1 -0.00270 0.00463 0.00334
O2 0.07114 0.00000 0.00929
O3 -0.00032 -0.00146 -0.00056
O4 -0.00318 0.00625 -0.00356
O5 -0.00045 -0.00003 0.00059
O6 0.00143 0.00000 0.00010
O7 -0.00032 0.00146 -0.00056
O8 -0.00270 -0.00463 0.00334
O9 -0.00045 0.00003 0.00059
O10 -0.00318 -0.00625 -0.00356
O11 -0.00023 -0.00526 -0.00037
O12 -0.00481 0.00000 0.00007
O13 -0.00231 -0.00105 -0.00152
O14 -0.00630 -0.01384 0.00412
O15 -0.00218 -0.00235 0.00190
O16 0.00245 0.00000 0.00004
O17 -0.00231 0.00105 -0.00152
O18 -0.00023 0.00526 -0.00037
O19 -0.00218 0.00235 0.00190
O20 -0.00630 0.01384 0.00412
Ca1 0.00322 0.00000 -0.00006
Ca2 -0.00091 0.00000 0.00000
Ca3 -0.00822 0.00000 -0.00275
Ca4 0.00042 0.00000 -0.00003
Br1 0.00071 0.00369 -0.00240
Br2 0.00019 0.00023 -0.00039
Br3 0.00019 -0.00023 -0.00039
Br4 0.00071 -0.00369 -0.00240
Br5 -0.00239 0.00017 0.00024
Br6 0.00007 -0.00012 0.00006
Br7 0.00007 0.00012 0.00006
Br8 -0.00239 -0.00017 0.00024
Ba1 -0.00255 0.00000 0.00111
Ba2 -0.00042 0.00000 0.00021
Ba3 0.00990 0.00000 0.00136
Ba4 -0.00035 0.00000 -0.00015
Pb1 0.00321 0.00014 -0.00006
Pb2 -0.00065 -0.00133 0.00002
Pb3 -0.00043 -0.00435 0.00027
Pb4 0.00046 0.00033 0.00019
Pb5 0.00046 -0.00033 0.00019
Pb6 -0.00043 0.00435 0.00027
Pb7 -0.00065 0.00133 0.00002
Pb8 0.00321 -0.00014 -0.00006
Pb9 -0.02322 -0.01359 -0.00405
Pb10 0.00210 -0.00148 0.00008
Pb11 0.00000 0.00115 -0.00194
Pb12 0.00195 0.00247 -0.00055
Pb13 0.00195 -0.00247 -0.00055
Pb14 0.00000 -0.00115 -0.00194
Pb15 0.00210 0.00148 0.00008
Pb16 -0.02322 0.01359 -0.00405

O3 moved by 0.00000 0.00000 0.01500; energy -255554.763287
O1 0.00340 0.00287 0.00105
O2 -0.00261 0.00069 0.00019
O3 -0.04959 -0.02945 -0.15787
O4 0.00260 0.00281 -0.00055
O5 -0.00584 -0.00256 0.05351
O6 -0.00039 -0.00138 -0.00025
O7 -0.00171 0.00218 -0.00693
O8 0.00128 0.00014 0.00084
O9 0.00078 -0.00157 0.00486
O10 0.00128 -0.00138 -0.00108
O11 -0.00093 0.00119 -0.00085
O12 -0.00129 0.00118 -0.00029
O13 0.00029 -0.00091 -0.00126
O14 -0.00091 -0.00046 0.00123
O15 0.00030 -0.00221 0.00156
O16 0.00349 0.01116 0.00605
O17 -0.00103 0.00073 -0.00154
O18 0.00116 -0.00189 0.00118
O19 -0.00096 0.00214 0.00166
O20 0.00115 -0.00042 -0.00101
Ca1 -0.00071 -0.00077 0.00032
Ca2 -0.00648 -0.00844 0.01336
Ca3 0.00071 -0.00017 0.00005
Ca4 -0.00133 0.00138 0.00050
Br1 -0.00227 0.00022 0.00139
Br2 0.00653 -0.00170 -0.00044
Br3 -0.00011 -0.00024 -0.00031
Br4 -0.00032 0.00061 -0.00019
Br5 0.00260 -0.00146 0.00003
Br6 -0.00149 0.00096 0.00309
Br7 -0.00047 -0.00023 0.00029
Br8 0.00023 0.00027 0.00019
Ba1 0.00067 -0.00270 -0.00009
Ba2 -0.00495 0.00582 0.00718
Ba3 0.00013 0.00008 -0.00018
Ba4 -0.00353 -0.00093 -0.00051
Pb1 -0.00331 0.00018 -0.00035
Pb2 0.04342 -0.02608 0.03461
Pb3 -0.00196 -0.00275 -0.00036
Pb4 0.02077 0.05312 0.04096
Pb5 0.00091 -0.00129 0.00092
Pb6 -0.00063 0.00116 0.00044
Pb7 0.00307 -0.00263 0.00040
Pb8 -0.00082 -0.00157 -0.00015
Pb9 0.00147 0.00057 -0.00004
Pb10 -0.00055 0.00005 -0.00060
Pb11 -0.00186 0.00403 -0.00037
Pb12 -0.00035 0.00117 0.00007
Pb13 0.00089 -0.00199 -0.00033
Pb14 -0.00119 0.00124 -0.00041
Pb15 0.00098 0.00085 -0.00007
Pb16 -0.00054 -0.00162 0.00013

O3 moved by 0.00000 0.00000 -0.01500; energy -255554.763326
O1 -0.00086 -0.00170 0.00115
O2 -0.00119 -0.00069 0.00006
O3 0.04902 0.02261 0.15517
O4 -0.00015 0.00119 -0.00200
O5 0.00336 0.00166 -0.05105
O6 0.00424 0.00140 0.00053
O7 -0.00073 0.00200 0.00440
O8 0.00125 -0.00130 0.00136
O9 -0.00328 0.00271 -0.00264
O10 0.00117 -0.00266 -0.00147
O11 0.00340 0.00285 0.00340
O12 -0.00254 -0.00118 0.00001
O13 -0.00284 -0.00025 -0.00095
O14 0.00346 0.00164 -0.00343
O15 -0.00276 -0.00180 0.00099
O16 0.00025 -0.01122 -0.00634
O17 -0.00150 0.00043 -0.00065
O18 0.00130 -0.00215 0.00136
O19 -0.00150 0.00189 0.00088
O20 0.00138 -0.00074 -0.00119
Ca1 0.00105 0.00077 -0.00031
Ca2 0.00540 0.00732 -0.01232
Ca3 -0.00035 0.00017 -0.00011
Ca4 0.00101 -0.00139 -0.00052
Br1 0.00208 -0.00045 -0.00184
Br2 -0.00634 0.00192 -0.00001
Br3 0.00030 0.00002 -0.00012
Br4 0.00013 -0.00039 -0.00024
Br5 -0.00281 0.00125 0.00040
Br6 0.00171 -0.00075 -0.00267
Br7 0.00064 -0.00001 0.00013
Br8 -0.00042 -0.00005 0.00024
Ba1 0.00029 0.00269 0.00047
Ba2 0.00434 -0.00620 -0.00705
Ba3 0.00083 -0.00008 -0.00020
Ba4 0.00259 0.00094 0.00013
Pb1 0.00173 0.00211 0.00031
Pb2 -0.04473 0.02492 -0.03730
Pb3 0.00017 -0.00069 0.00108
Pb4 -0.01771 -0.04683 -0.03829
Pb5 0.00087 -0.00215 -0.00015
Pb6 -0.00115 0.00229 0.00030
Pb7 -0.00150 0.00494 -0.00047
Pb8 -0.00076 -0.00071 0.00011
Pb9 -0.00307 0.00173 0.00008
Pb10 0.00215 -0.00235 0.00064
Pb11 0.00010 -0.00754 -0.00036
Pb12 0.00214 0.00229 -0.00081
Pb13 0.00091 -0.00145 -0.00041
Pb14 -0.00060 0.00221 -0.00033
Pb15 0.00060 0.00144 0.00010
Pb16 -0.00105 -0.00067 -0.00009

O3 moved by 0.01500 0.00000 0.00000; energy -255554.763760
O1 0.00298 0.00290 0.00249
O2 -0.00282 -0.00049 -0.00002
O3 -0.09460 -0.01271 -0.04937
O4 0.00328 0.00412 -0.00265
O5 -0.02130 -0.00187 0.00711
O6 0.00636 -0.00050 0.00004
O7 -0.00854 0.00116 -0.00175
O8 0.00138 -0.00031 0.00110
O9 -0.00794 0.00062 -0.00069
O10 0.00141 -0.00168 -0.00133
O11 -0.00095 0.00060 -0.00089
O12 -0.00096 0.00085 -0.00046
O13 0.00321 -0.00004 0.00078
O14 -0.00075 -0.00095 0.00113
O15 0.00376 -0.00139 -0.00024
O16 0.00337 0.01027 0.00250
O17 0.00066 0.00075 -0.00089
O18 0.00117 -0.00205 0.00120
O19 0.00058 0.00221 0.00100
O20 0.00124 -0.00058 -0.00106
Ca1 -0.00089 -0.00058 0.00012
Ca2 0.01723 0.00337 -0.00698
Ca3 0.00090 0.00027 0.00013
Ca4 -0.00317 0.00098 0.00007
Br1 -0.00315 0.00009 0.00115
Br2 0.00763 0.00269 0.00326
Br3 0.00000 -0.00137 0.00002
Br4 -0.00089 0.00041 -0.00017
Br5 0.00323 -0.00155 0.00009
Br6 0.01137 -0.00274 0.00149
Br7 0.00119 0.00136 0.00051
Br8 0.00062 0.00014 0.00024
Ba1 0.00154 -0.00181 0.00009
Ba2 0.01106 -0.00015 -0.00194
Ba3 -0.00045 0.00053 -0.00023
Ba4 -0.00578 -0.00211 0.00010
Pb1 -0.00339 0.00027 0.00008
Pb2 0.05820 -0.02550 0.03097
Pb3 -0.00166 -0.00618 0.00007
Pb4 0.02442 0.02755 0.01340
Pb5 0.00234 -0.00134 0.00026
Pb6 -0.00034 0.00221 0.00043
Pb7 0.00533 -0.00404 0.00092
Pb8 -0.00107 -0.00115 -0.00008
Pb9 0.00123 0.00235 -0.00012
Pb10 -0.00454 -0.00126 -0.00038
Pb11 -0.00238 0.00491 -0.00006
Pb12 -0.00568 0.00141 -0.00087
Pb13 -0.00055 -0.00164 -0.00042
Pb14 -0.00152 0.00110 -0.00035
Pb15 -0.00175 0.00238 0.00020
Pb16 -0.00063 -0.00148 -0.00001

O3 moved by -0.01500 0.00000 0.00000; energy -255554.763788
O1 -0.00048 -0.00176 -0.00028
O2 -0.00098 0.00050 0.00028
O3 0.09375 0.00799 0.04921
O4 -0.00085 -0.00012 0.00009
O5 0.01879 0.00070 -0.00506
O6 -0.00251 0.00049 0.00025
O7 0.00607 0.00299 -0.00078
O8 0.00115 -0.00085 0.00109
O9 0.00538 0.00053 0.00288
O10 0.00104 -0.00236 -0.00122
O11 0.00341 0.00343 0.00344
O12 -0.00288 -0.00085 0.00018
O13 -0.00574 -0.00114 -0.00301
O14 0.00330 0.00213 -0.00332
O15 -0.00621 -0.00262 0.00282
O16 0.00043 -0.01026 -0.00283
O17 -0.00318 0.00040 -0.00131
O18 0.00129 -0.00199 0.00134
O19 -0.00303 0.00181 0.00155
O20 0.00129 -0.00058 -0.00115
Ca1 0.00124 0.00059 -0.00011
Ca2 -0.01762 -0.00368 0.00734
Ca3 -0.00055 -0.00027 -0.00019
Ca4 0.00283 -0.00095 -0.00008
Br1 0.00297 -0.00031 -0.00159
Br2 -0.00728 -0.00240 -0.00358
Br3 0.00018 0.00115 -0.00045
Br4 0.00069 -0.00019 -0.00025
Br5 -0.00344 0.00134 0.00033
Br6 -0.01139 0.00301 -0.00101
Br7 -0.00099 -0.00158 -0.00009
Br8 -0.00082 0.00007 0.00019
Ba1 -0.00057 0.00184 0.00030
Ba2 -0.01155 -0.00028 0.00196
Ba3 0.00141 -0.00053 -0.00016
Ba4 0.00480 0.00213 -0.00050
Pb1 0.00185 0.00201 -0.00011
Pb2 -0.05842 0.02415 -0.03359
Pb3 -0.00010 0.00273 0.00067
Pb4 -0.02286 -0.02381 -0.01232
Pb5 -0.00053 -0.00211 0.00049
Pb6 -0.00144 0.00125 0.00031
Pb7 -0.00376 0.00632 -0.00096
Pb8 -0.00051 -0.00113 0.00005
Pb9 -0.00284 -0.00006 0.00016
Pb10 0.00612 -0.00103 0.00040
Pb11 0.00061 -0.00840 -0.00069
Pb12 0.00750 0.00202 0.00015
Pb13 0.00233 -0.00180 -0.00032
Pb14 -0.00027 0.00235 -0.00039
Pb15 0.00333 -0.00008 -0.00016
Pb16 -0.00096 -0.00081 0.00005

O3 moved by 0.00000 0.01500 0.00000; energy -255554.763440
O1 0.00387 0.00456 0.00248
O2 -0.00247 0.00413 0.00007
O3 -0.01237 -0.13700 -0.02943
O4 0.00336 0.00470 -0.00209
O5 -0.00434 -0.02234 0.00589
O6 -0.00235 -0.00339 -0.00016
O7 -0.00032 0.02469 -0.00135
O8 0.00078 0.00225 0.00030
O9 -0.00165 0.00497 -0.00028
O10 0.00089 0.00057 -0.00063
O11 -0.00020 0.00344 0.00043
O12 -0.00157 0.00323 -0.00003
O13 -0.00119 -0.00224 -0.00148
O14 0.00019 0.00182 -0.00063
O15 -0.00059 -0.00343 0.00147
O16 0.00911 -0.01056 0.00323
O17 -0.00144 -0.00006 -0.00128
O18 0.00126 -0.00033 0.00114
O19 -0.00142 0.00133 0.00140
O20 0.00111 0.00117 -0.00080
Ca1 -0.00044 -0.00328 0.00008
Ca2 0.00374 0.01555 -0.00114
Ca3 0.00066 -0.00295 0.00007
Ca4 -0.00028 0.00292 0.00040
Br1 -0.00131 0.00129 0.00197
Br2 0.00485 -0.00519 -0.00133
Br3 -0.00170 -0.00006 -0.00021
Br4 0.00041 0.00150 -0.00045
Br5 -0.00051 0.00024 0.00042
Br6 -0.00002 -0.00217 -0.00062
Br7 0.00255 0.00117 0.00041
Br8 0.00064 0.00103 0.00010
Ba1 0.00031 -0.00521 0.00010
Ba2 0.00117 0.00962 -0.00013
Ba3 0.00067 -0.00195 -0.00022
Ba4 -0.00199 0.00254 -0.00015
Pb1 -0.00435 0.00015 0.00011
Pb2 -0.02417 0.03289 -0.02891
Pb3 -0.00345 -0.00453 -0.00065
Pb4 0.03136 0.09680 0.05369
Pb5 0.00318 -0.00665 0.00260
Pb6 -0.00007 -0.00108 0.00046
Pb7 -0.00454 -0.00252 -0.00256
Pb8 0.00008 -0.00306 -0.00029
Pb9 0.00094 -0.00142 -0.00039
Pb10 0.00114 0.00165 -0.00056
Pb11 -0.00033 -0.00184 -0.00035
Pb12 0.00088 0.00244 -0.00038
Pb13 -0.00016 -0.00242 -0.00049
Pb14 -0.00112 -0.00030 -0.00036
Pb15 0.00167 0.00110 0.00013
Pb16 -0.00045 -0.00379 0.00042

O3 moved by 0.00000 -0.01500 0.00000; energy -255554.763508
O1 -0.00132 -0.00336 -0.00024
O2 -0.00135 -0.00415 0.00018
O3 0.00839 0.13148 0.02268
O4 -0.00088 -0.00068 -0.00047
O5 0.00163 0.02102 -0.00359
O6 0.00622 0.00341 0.00045
O7 -0.00215 -0.02108 -0.00118
O8 0.00176 -0.00341 0.00190
O9 -0.00088 -0.00381 0.00249
O10 0.00157 -0.00461 -0.00192
O11 0.00263 0.00056 0.00209
O12 -0.00225 -0.00324 -0.00025
O13 -0.00131 0.00108 -0.00072
O14 0.00232 -0.00067 -0.00153
O15 -0.00182 -0.00057 0.00107
O16 -0.00539 0.01060 -0.00349
O17 -0.00108 0.00123 -0.00092
O18 0.00120 -0.00371 0.00140
O19 -0.00102 0.00271 0.00115
O20 0.00141 -0.00234 -0.00141
Ca1 0.00076 0.00329 -0.00007
Ca2 -0.00461 -0.01633 0.00217
Ca3 -0.00029 0.00298 -0.00014
Ca4 -0.00007 -0.00293 -0.00041
Br1 0.00109 -0.00151 -0.00239
Br2 -0.00462 0.00536 0.00088
Br3 0.00191 -0.00016 -0.00022
Br4 -0.00061 -0.00128 0.00003
Br5 0.00036 -0.00048 0.00000
Br6 0.00031 0.00238 0.00107
Br7 -0.00237 -0.00139 0.00002
Br8 -0.00083 -0.00081 0.00033
Ba1 0.00066 0.00521 0.00029
Ba2 -0.00180 -0.00989 0.00022
Ba3 0.00029 0.00197 -0.00017
Ba4 0.00100 -0.00258 -0.00024
Pb1 0.00273 0.00214 -0.00014
Pb2 0.02558 -0.03563 0.02857
Pb3 0.00164 0.00104 0.00133
Pb4 -0.02753 -0.08980 -0.04919
Pb5 -0.00140 0.00319 -0.00188
Pb6 -0.00172 0.00454 0.00027
Pb7 0.00617 0.00479 0.00255
Pb8 -0.00168 0.00078 0.00025
Pb9 -0.00249 0.00373 0.00043
Pb10 0.00042 -0.00395 0.00060
Pb11 -0.00147 -0.00152 -0.00039
Pb12 0.00086 0.00101 -0.00036
Pb13 0.00195 -0.00103 -0.00025
Pb14 -0.00066 0.00376 -0.00037
Pb15 -0.00010 0.00118 -0.00009
Pb16 -0.00112 0.00151 -0.00039

Ca1 moved by 0.00000 0.01394 0.00553; energy -255554.763440
O1 0.00604 0.01665 -0.00126
O2 -0.00188 0.00478 0.00014
O3 -0.00172 -0.00505 -0.00187
O4 0.00668 0.01672 0.00999
O5 -0.00207 -0.00388 0.00183
O6 0.00191 -0.00731 0.00018
O7 -0.00064 -0.00106 -0.00044
O8 -0.01060 0.02004 0.01646
O9 -0.00024 -0.00273 0.00032
O10 0.00055 0.01229 -0.00398
O11 0.00215 0.00488 0.00274
O12 -0.00292 0.02246 -0.00367
O13 -0.00124 -0.00343 -0.00155
O14 0.00213 0.00350 -0.00272
O15 -0.00104 -0.00480 0.00147
O16 0.00192 -0.00495 -0.00014
O17 -0.00139 -0.00228 -0.00067
O18 0.00036 0.00055 0.00017
O19 -0.00154 -0.00070 0.00115
O20 0.00025 0.00203 0.00022
Ca1 0.00312 -0.13454 -0.03710
Ca2 -0.00021 0.00408 0.00002
Ca3 0.00017 -0.00527 0.00000
Ca4 -0.00011 0.00435 0.00001
Br1 -0.00334 0.00138 -0.00058
Br2 0.00059 -0.00137 0.00008
Br3 -0.00017 -0.00176 -0.00018
Br4 0.00307 0.00162 0.00046
Br5 0.00083 0.00263 0.00100
Br6 0.00147 -0.00123 0.00032
Br7 -0.00131 -0.00144 0.00009
Br8 -0.00062 0.00307 -0.00080
Ba1 -0.00042 -0.01548 0.00620
Ba2 -0.00054 0.00494 0.00020
Ba3 0.00156 -0.00669 -0.00015
Ba4 -0.00045 0.00356 -0.00020
Pb1 -0.01307 -0.00139 0.00458
Pb2 0.00238 0.00120 0.00040
Pb3 0.01506 0.02367 -0.00115
Pb4 0.00234 0.00461 0.00032
Pb5 -0.00074 0.00126 0.00008
Pb6 -0.01589 0.02550 -0.00770
Pb7 -0.00089 0.00340 -0.00040
Pb8 0.01075 0.00391 0.01740
Pb9 -0.00171 -0.00103 -0.00055
Pb10 0.00115 0.00331 -0.00060
Pb11 -0.00622 -0.00129 0.00031
Pb12 0.00039 0.00512 -0.00054
Pb13 0.00165 0.00162 -0.00037
Pb14 0.00381 0.00222 -0.00073
Pb15 0.00057 0.00559 0.00069
Pb16 0.00011 -0.00327 0.00052

Ca1 moved by 0.00000 -0.01394 -0.00553; energy -255554.763442
O1 -0.00380 -0.01586 0.00380
O2 -0.00193 -0.00478 0.00011
O3 -0.00072 0.00101 -0.00067
O4 -0.00517 -0.01414 -0.01414
O5 -0.00046 0.00271 0.00036
O6 0.00193 0.00732 0.00010
O7 -0.00181 0.00510 -0.00210
O8 0.01167 -0.01938 -0.01277
O9 -0.00228 0.00390 0.00189
O10 0.00182 -0.01612 0.00119
O11 0.00030 -0.00085 -0.00020
O12 -0.00081 -0.02241 0.00370
O13 -0.00130 0.00226 -0.00067
O14 0.00041 -0.00232 0.00053
O15 -0.00142 0.00079 0.00110
O16 0.00189 0.00496 -0.00011
O17 -0.00115 0.00344 -0.00153
O18 0.00210 -0.00459 0.00237
O19 -0.00092 0.00474 0.00140
O20 0.00228 -0.00319 -0.00243
Ca1 -0.00016 0.13429 0.03675
Ca2 -0.00015 -0.00408 0.00004
Ca3 0.00018 0.00527 -0.00007
Ca4 -0.00022 -0.00435 -0.00002
Br1 0.00316 -0.00160 0.00015
Br2 -0.00039 0.00159 -0.00051
Br3 0.00037 0.00154 -0.00025
Br4 -0.00325 -0.00140 -0.00088
Br5 -0.00075 -0.00307 -0.00060
Br6 -0.00128 0.00145 0.00011
Br7 0.00150 0.00122 0.00033
Br8 0.00063 -0.00271 0.00118
Ba1 0.00141 0.01548 -0.00583
Ba2 -0.00044 -0.00494 0.00018
Ba3 -0.00063 0.00670 -0.00024
Ba4 -0.00051 -0.00356 -0.00018
Pb1 0.01157 0.00377 -0.00487
Pb2 -0.00080 -0.00349 -0.00044
Pb3 -0.01721 -0.02755 0.00198
Pb4 -0.00056 -0.00116 0.00042
Pb5 0.00253 -0.00472 0.00066
Pb6 0.01382 -0.02172 0.00825
Pb7 0.00247 -0.00111 0.00037
Pb8 -0.01221 -0.00612 -0.01693
Pb9 0.00013 0.00332 0.00058
Pb10 0.00045 -0.00561 0.00064
Pb11 0.00443 -0.00218 -0.00105
Pb12 0.00141 -0.00166 -0.00020
Pb13 0.00015 -0.00508 -0.00037
Pb14 -0.00561 0.00124 0.00000
Pb15 0.00102 -0.00331 -0.00065
Pb16 -0.00170 0.00099 -0.00049

Ca1 moved by 0.01500 0.00000 0.00000; energy -255554.763812
O1 0.02359 0.00751 -0.00748
O2 -0.00498 0.00000 -0.00014
O3 -0.00230 -0.00262 -0.00215
O4 0.01862 0.00600 0.00448
O5 -0.00238 -0.00136 0.00175
O6 0.00266 0.00000 -0.00024
O7 -0.00230 0.00262 -0.00215
O8 0.02359 -0.00751 -0.00748
O9 -0.00238 0.00136 0.00175
O10 0.01862 -0.00600 0.00448
O11 -0.00178 0.00192 0.00010
O12 0.00652 0.00000 -0.00355
O13 -0.00073 -0.00009 -0.00079
O14 -0.00160 0.00065 0.00008
O15 -0.00050 -0.00153 0.00074
O16 0.00132 0.00000 -0.00018
O17 -0.00073 0.00009 -0.00079
O18 -0.00178 -0.00192 0.00010
O19 -0.00050 0.00153 0.00074
O20 -0.00160 -0.00065 0.00008
Ca1 -0.08927 0.00000 0.00423
Ca2 0.00044 0.00000 0.00011
Ca3 0.00324 0.00000 -0.00002
Ca4 -0.00080 0.00000 0.00013
Br1 -0.00219 -0.00092 -0.00026
Br2 0.00088 0.00003 0.00006
Br3 0.00088 -0.00003 0.00006
Br4 -0.00219 0.00092 -0.00026
Br5 0.00448 -0.00266 -0.00039
Br6 -0.00037 0.00029 0.00041
Br7 -0.00037 -0.00029 0.00041
Br8 0.00448 0.00266 -0.00039
Ba1 0.01039 0.00000 -0.00266
Ba2 -0.00101 0.00000 0.00009
Ba3 0.00638 0.00000 0.00147
Ba4 0.00002 0.00000 -0.00025
Pb1 -0.01579 -0.00750 0.00142
Pb2 0.00207 -0.00109 -0.00009
Pb3 0.00170 0.01255 0.00280
Pb4 0.00151 0.00352 0.00060
Pb5 0.00151 -0.00352 0.00060
Pb6 0.00170 -0.01255 0.00280
Pb7 0.00207 0.00109 -0.00009
Pb8 -0.01579 0.00750 0.00142
Pb9 0.00257 0.00130 -0.00002
Pb10 -0.00036 -0.00203 -0.00007
Pb11 0.00439 -0.00225 -0.00070
Pb12 0.00074 0.00046 0.00001
Pb13 0.00074 -0.00046 0.00001
Pb14 0.00439 0.00225 -0.00070
Pb15 -0.00036 0.00203 -0.00007
Pb16 0.00257 -0.00130 -0.00002

Ca1 moved by -0.01500 0.00000 0.00000; energy -255554.763808
O1 -0.02138 -0.00713 0.01026
O2 0.00116 0.00000 0.00039
O3 -0.00017 -0.00142 -0.00040
O4 -0.01623 -0.00234 -0.00740
O5 -0.00017 0.00018 0.00045
O6 0.00118 0.00000 0.00051
O7 -0.00017 0.00142 -0.00040
O8 -0.02138 0.00713 0.01026
O9 -0.00017 -0.00018 0.00045
O10 -0.01623 0.00234 -0.00740
O11 0.00422 0.00212 0.00244
O12 -0.01014 0.00000 0.00340
O13 -0.00179 -0.00107 -0.00141
O14 0.00413 0.00053 -0.00227
O15 -0.00194 -0.00248 0.00180
O16 0.00249 0.00000 -0.00007
O17 -0.00179 0.00107 -0.00141
O18 0.00422 -0.00212 0.00244
O19 -0.00194 0.00248 0.00180
O20 0.00413 -0.00053 -0.00227
Ca1 0.08944 0.00000 -0.00466
Ca2 -0.00079 0.00000 -0.00005
Ca3 -0.00287 0.00000 -0.00004
Ca4 0.00046 0.00000 -0.00014
Br1 0.00199 0.00073 -0.00016
Br2 -0.00069 0.00018 -0.00048
Br3 -0.00069 -0.00018 -0.00048
Br4 0.00199 -0.00073 -0.00016
Br5 -0.00426 0.00209 0.00075
Br6 0.00056 -0.00007 0.00002
Br7 0.00056 0.00007 0.00002
Br8 -0.00426 -0.00209 0.00075
Ba1 -0.00943 0.00000 0.00310
Ba2 0.00004 0.00000 0.00030
Ba3 -0.00534 0.00000 -0.00181
Ba4 -0.00098 0.00000 -0.00013
Pb1 0.01401 0.00985 -0.00149
Pb2 -0.00047 -0.00120 0.00005
Pb3 -0.00338 -0.01604 -0.00206
Pb4 0.00029 -0.00006 0.00013
Pb5 0.00029 0.00006 0.00013
Pb6 -0.00338 0.01604 -0.00206
Pb7 -0.00047 0.00120 0.00005
Pb8 0.01401 -0.00985 -0.00149
Pb9 -0.00414 0.00098 0.00005
Pb10 0.00194 -0.00026 0.00011
Pb11 -0.00615 -0.00123 -0.00004
Pb12 0.00105 0.00297 -0.00075
Pb13 0.00105 -0.00297 -0.00075
Pb14 -0.00615 0.00123 -0.00004
Pb15 0.00194 0.00026 0.00011
Pb16 -0.00414 -0.00098 0.00005

Br1 moved by 0.00000 0.00000 0.01500; energy -255554.764299
O1 0.00522 0.00037 0.00307
O2 0.00026 -0.00258 0.00566
O3 0.00013 0.00015 0.00033
O4 -0.00221 0.00310 -0.00147
O5 -0.00117 -0.00098 0.00121
O6 0.00173 -0.00045 0.00023
O7 -0.00119 0.00226 -0.00124
O8 0.00038 -0.00129 0.00187
O9 -0.00120 0.00054 0.00103
O10 0.00099 -0.00201 -0.00136
O11 0.00245 0.00119 0.00410
O12 -0.00189 0.00049 0.00001
O13 -0.00128 -0.00075 -0.00102
O14 -0.00281 0.00261 0.00337
O15 -0.00111 -0.00221 0.00110
O16 0.00206 -0.00060 -0.00001
O17 -0.00128 0.00047 -0.00107
O18 0.00153 -0.00221 0.00134
O19 -0.00125 0.00190 0.00125
O20 0.00146 -0.00034 -0.00105
Ca1 0.00013 -0.00055 0.00041
Ca2 -0.00045 -0.00013 0.00048
Ca3 0.00075 -0.00098 -0.00029
Ca4 0.00003 0.00012 -0.00003
Br1 0.00231 0.00726 -0.02397
Br2 -0.00071 0.00041 -0.00003
Br3 0.00000 -0.00014 -0.00021
Br4 -0.00006 0.00038 -0.00080
Br5 -0.00014 -0.00009 0.00042
Br6 0.00008 -0.00036 0.00006
Br7 0.00017 -0.00023 0.00021
Br8 -0.00010 0.00016 0.00019
Ba1 -0.00065 -0.00230 0.00032
Ba2 -0.00012 -0.00006 -0.00006
Ba3 0.00042 -0.00047 0.00032
Ba4 -0.00057 0.00023 -0.00021
Pb1 -0.00094 0.00093 -0.00132
Pb2 -0.00012 -0.00109 -0.00098
Pb3 0.00107 -0.00300 0.00171
Pb4 -0.00032 0.00138 0.00163
Pb5 0.00094 -0.00163 0.00042
Pb6 -0.00099 0.00185 0.00024
Pb7 0.00060 0.00119 -0.00010
Pb8 -0.00038 -0.00126 0.00005
Pb9 -0.00196 -0.00134 0.00692
Pb10 0.00103 -0.00087 -0.00011
Pb11 -0.00141 -0.00144 -0.00174
Pb12 0.00096 0.00180 -0.00037
Pb13 0.00085 -0.00166 -0.00037
Pb14 -0.00097 0.00181 -0.00045
Pb15 0.00079 0.00126 0.00006
Pb16 -0.00102 -0.00082 0.00024

Br1 moved by 0.00000 0.00000 -0.01500; energy -255554.764305
O1 -0.00264 0.00077 -0.00089
O2 -0.00412 0.00270 -0.00544
O3 -0.00261 -0.00422 -0.00290
O4 0.00462 0.00089 -0.00103
O5 -0.00137 -0.00021 0.00101
O6 0.00210 0.00047 0.00005
O7 -0.00127 0.00177 -0.00130
O8 0.00216 0.00015 0.00030
O9 -0.00133 0.00062 0.00118
O10 0.00146 -0.00202 -0.00118
O11 -0.00005 0.00288 -0.00165
O12 -0.00195 -0.00051 -0.00029
O13 -0.00127 -0.00042 -0.00121
O14 0.00524 -0.00138 -0.00546
O15 -0.00135 -0.00180 0.00147
O16 0.00175 0.00063 -0.00023
O17 -0.00126 0.00068 -0.00113
O18 0.00093 -0.00182 0.00119
O19 -0.00121 0.00213 0.00130
O20 0.00107 -0.00082 -0.00114
Ca1 0.00022 0.00056 -0.00039
Ca2 0.00009 0.00014 -0.00042
Ca3 -0.00039 0.00095 0.00023
Ca4 -0.00036 -0.00012 0.00002
Br1 -0.00219 -0.00759 0.02365
Br2 0.00093 -0.00019 -0.00041
Br3 0.00019 -0.00008 -0.00022
Br4 -0.00013 -0.00020 0.00038
Br5 -0.00007 -0.00013 0.00001
Br6 0.00010 0.00057 0.00036
Br7 0.00002 0.00001 0.00021
Br8 -0.00009 0.00006 0.00024
Ba1 0.00171 0.00247 -0.00010
Ba2 -0.00086 0.00007 0.00044
Ba3 0.00057 0.00046 -0.00070
Ba4 -0.00039 -0.00023 -0.00018
Pb1 -0.00063 0.00136 0.00127
Pb2 0.00173 -0.00121 0.00094
Pb3 -0.00295 -0.00039 -0.00098
Pb4 0.00212 0.00206 -0.00093
Pb5 0.00084 -0.00182 0.00032
Pb6 -0.00078 0.00160 0.00050
Pb7 0.00099 0.00111 0.00006
Pb8 -0.00121 -0.00103 -0.00009
Pb9 0.00018 0.00344 -0.00675
Pb10 0.00056 -0.00143 0.00015
Pb11 -0.00037 -0.00198 0.00099
Pb12 0.00085 0.00166 -0.00037
Pb13 0.00094 -0.00179 -0.00037
Pb14 -0.00081 0.00163 -0.00029
Pb15 0.00080 0.00102 -0.00003
Pb16 -0.00056 -0.00149 -0.00020

Br1 moved by 0.01500 0.00000 0.00000; energy -255554.764033
O1 0.00578 0.00503 0.00781
O2 -0.00272 -0.00582 0.00304
O3 -0.00428 -0.00320 -0.00344
O4 0.00874 0.00677 -0.00776
O5 -0.00374 -0.00146 0.00227
O6 0.00181 -0.00363 0.00046
O7 -0.00202 0.00151 -0.00149
O8 0.00136 0.00142 0.00059
O9 -0.00212 0.00018 0.00123
O10 0.00113 -0.00021 -0.00107
O11 0.01251 0.00187 -0.00027
O12 0.00039 0.00302 -0.00037
O13 0.00184 -0.00083 0.00085
O14 0.00886 0.00041 -0.00185
O15 0.00213 -0.00244 -0.00144
O16 0.00195 0.00336 0.00054
O17 -0.00043 -0.00020 -0.00081
O18 0.00233 -0.00447 0.00072
O19 -0.00051 0.00128 0.00095
O20 0.00274 -0.00342 -0.00025
Ca1 -0.00191 -0.00346 -0.00012
Ca2 0.00060 0.00041 -0.00027
Ca3 0.00431 0.00095 -0.00029
Ca4 -0.00063 0.00150 -0.00005
Br1 -0.05973 0.01817 0.00195
Br2 -0.00057 -0.00080 0.00061
Br3 -0.00069 -0.00066 -0.00012
Br4 -0.00289 -0.00102 -0.00018
Br5 0.00317 -0.00039 0.00025
Br6 0.00186 0.00043 0.00020
Br7 0.00069 -0.00024 0.00028
Br8 0.00127 0.00033 0.00022
Ba1 0.00698 -0.00105 -0.00222
Ba2 0.00136 0.00158 0.00019
Ba3 -0.00397 0.00117 -0.00026
Ba4 -0.00257 0.00048 -0.00019
Pb1 -0.00601 0.00005 0.00052
Pb2 0.00504 -0.00236 -0.00046
Pb3 0.02573 -0.01934 0.00249
Pb4 0.00534 0.00161 -0.00031
Pb5 0.00191 -0.00119 0.00036
Pb6 0.00077 0.00100 0.00054
Pb7 0.00203 0.00127 0.00030
Pb8 -0.00099 -0.00227 -0.00029
Pb9 -0.00241 0.00455 -0.00149
Pb10 -0.00089 0.00116 -0.00043
Pb11 -0.00734 -0.00699 -0.00035
Pb12 -0.00196 0.00001 -0.00026
Pb13 -0.00013 -0.00110 -0.00036
Pb14 -0.00242 0.00334 -0.00021
Pb15 -0.00045 0.00213 0.00035
Pb16 -0.00124 0.00158 -0.00015

Br1 moved by -0.01500 0.00000 0.00000; energy -255554.764042
O1 -0.00321 -0.00380 -0.00550
O2 -0.00103 0.00579 -0.00279
O3 0.00184 -0.00081 0.00092
O4 -0.00616 -0.00270 0.00511
O5 0.00120 0.00031 -0.00010
O6 0.00201 0.00359 -0.00017
O7 -0.00044 0.00252 -0.00104
O8 0.00115 -0.00258 0.00161
O9 -0.00042 0.00098 0.00097
O10 0.00130 -0.00382 -0.00148
O11 -0.01024 0.00220 0.00293
O12 -0.00422 -0.00298 0.00008
O13 -0.00435 -0.00035 -0.00305
O14 -0.00637 0.00078 -0.00041
O15 -0.00454 -0.00158 0.00397
O16 0.00187 -0.00334 -0.00079
O17 -0.00210 0.00134 -0.00139
O18 0.00015 0.00045 0.00183
O19 -0.00195 0.00275 0.00160
O20 -0.00020 0.00228 -0.00198
Ca1 0.00226 0.00344 0.00013
Ca2 -0.00097 -0.00042 0.00033
Ca3 -0.00443 -0.00057 0.00015
Ca4 0.00030 -0.00149 0.00004
Br1 0.05828 -0.01795 -0.00253
Br2 0.00074 0.00102 -0.00103
Br3 0.00087 0.00043 -0.00031
Br4 0.00269 0.00118 -0.00025
Br5 -0.00335 0.00017 0.00017
Br6 -0.00164 -0.00021 0.00022
Br7 -0.00049 0.00002 0.00014
Br8 -0.00146 -0.00011 0.00021
Ba1 -0.00590 0.00116 0.00252
Ba2 -0.00230 -0.00157 0.00020
Ba3 0.00492 -0.00119 -0.00013
Ba4 0.00158 -0.00047 -0.00020
Pb1 0.00443 0.00223 -0.00054
Pb2 -0.00347 0.00000 0.00043
Pb3 -0.02579 0.01495 -0.00158
Pb4 -0.00353 0.00176 0.00103
Pb5 -0.00011 -0.00225 0.00038
Pb6 -0.00254 0.00246 0.00020
Pb7 -0.00045 0.00102 -0.00033
Pb8 -0.00057 -0.00003 0.00025
Pb9 0.00070 -0.00227 0.00160
Pb10 0.00246 -0.00341 0.00046
Pb11 0.00554 0.00355 -0.00039
Pb12 0.00373 0.00345 -0.00047
Pb13 0.00192 -0.00235 -0.00038
Pb14 0.00063 0.00011 -0.00053
Pb15 0.00203 0.00017 -0.00031
Pb16 -0.00038 -0.00385 0.00019

Br1 moved by 0.00000 0.01500 0.00000; energy -255554.764251
O1 0.00413 -0.00501 -0.00083
O2 -0.00572 0.00234 -0.00323
O3 -0.00102 -0.00062 -0.00093
O4 0.00373 -0.00327 0.00054
O5 -0.00122 0.00020 0.00106
O6 0.00180 0.00254 0.00006
O7 -0.00152 0.00341 -0.00176
O8 0.00285 0.00013 0.00086
O9 -0.00167 0.00213 0.00159
O10 0.00249 -0.00197 -0.00141
O11 -0.00162 -0.00028 0.00213
O12 -0.00220 -0.00147 -0.00005
O13 -0.00255 -0.00035 -0.00214
O14 -0.00005 -0.00140 -0.00147
O15 -0.00267 -0.00164 0.00263
O16 0.00214 0.00757 0.00070
O17 -0.00141 0.00156 -0.00131
O18 -0.00025 -0.00073 0.00138
O19 -0.00126 0.00294 0.00143
O20 -0.00037 0.00097 -0.00147
Ca1 -0.00066 0.00162 -0.00002
Ca2 -0.00026 -0.00169 -0.00020
Ca3 -0.00234 0.00318 0.00000
Ca4 0.00001 -0.00144 -0.00002
Br1 0.01799 -0.03051 0.00733
Br2 -0.00081 0.00099 -0.00051
Br3 0.00064 0.00061 -0.00024
Br4 0.00101 0.00943 -0.00050
Br5 -0.00037 -0.00049 0.00019
Br6 0.00041 -0.00042 -0.00025
Br7 0.00022 0.00063 0.00033
Br8 -0.00032 0.00018 0.00027
Ba1 -0.00309 0.00200 -0.00187
Ba2 -0.00040 -0.00194 0.00017
Ba3 0.00193 0.00058 -0.00018
Ba4 -0.00087 -0.00116 -0.00023
Pb1 0.00035 0.00236 -0.00022
Pb2 0.00310 -0.00050 -0.00127
Pb3 -0.01581 0.01226 -0.00069
Pb4 -0.00050 0.00198 0.00130
Pb5 0.00077 -0.00382 0.00055
Pb6 -0.00257 0.00069 0.00032
Pb7 0.00183 -0.00160 0.00068
Pb8 -0.00182 -0.00095 0.00002
Pb9 0.00191 0.00508 -0.00137
Pb10 0.00129 -0.00228 0.00033
Pb11 0.00029 0.00109 -0.00013
Pb12 0.00128 0.00328 -0.00044
Pb13 0.00114 -0.00264 -0.00036
Pb14 -0.00001 -0.00003 -0.00047
Pb15 0.00126 -0.00001 -0.00023
Pb16 0.00080 -0.00353 -0.00007

Br1 moved by 0.00000 -0.01500 0.00000; energy -255554.764255
O1 -0.00166 0.00618 0.00303
O2 0.00188 -0.00235 0.00344
O3 -0.00142 -0.00341 -0.00160
O4 -0.00136 0.00728 -0.00308
O5 -0.00131 -0.00138 0.00111
O6 0.00203 -0.00252 0.00022
O7 -0.00093 0.00063 -0.00077
O8 -0.00031 -0.00129 0.00135
O9 -0.00085 -0.00096 0.00061
O10 -0.00003 -0.00207 -0.00114
O11 0.00412 0.00427 0.00043
O12 -0.00163 0.00144 -0.00023
O13 0.00002 -0.00081 -0.00008
O14 0.00264 0.00254 -0.00075
O15 0.00022 -0.00236 -0.00008
O16 0.00166 -0.00765 -0.00097
O17 -0.00112 -0.00040 -0.00089
O18 0.00270 -0.00330 0.00116
O19 -0.00119 0.00110 0.00111
O20 0.00289 -0.00213 -0.00075
Ca1 0.00099 -0.00160 0.00003
Ca2 -0.00010 0.00168 0.00027
Ca3 0.00240 -0.00299 -0.00011
Ca4 -0.00034 0.00143 0.00001
Br1 -0.01811 0.03007 -0.00753
Br2 0.00101 -0.00077 0.00009
Br3 -0.00044 -0.00083 -0.00018
Br4 -0.00119 -0.00894 0.00007
Br5 0.00019 0.00027 0.00024
Br6 -0.00022 0.00066 0.00068
Br7 -0.00003 -0.00085 0.00009
Br8 0.00012 0.00004 0.00016
Ba1 0.00412 -0.00191 0.00215
Ba2 -0.00058 0.00193 0.00022
Ba3 -0.00097 -0.00056 -0.00021
Ba4 -0.00008 0.00115 -0.00015
Pb1 -0.00192 -0.00008 0.00018
Pb2 -0.00163 -0.00193 0.00126
Pb3 0.01440 -0.01577 0.00147
Pb4 0.00232 0.00142 -0.00060
Pb5 0.00101 0.00037 0.00019
Pb6 0.00076 0.00277 0.00042
Pb7 -0.00025 0.00389 -0.00072
Pb8 0.00023 -0.00133 -0.00005
Pb9 -0.00352 -0.00269 0.00138
Pb10 0.00029 -0.00002 -0.00029
Pb11 -0.00211 -0.00458 -0.00060
Pb12 0.00051 0.00016 -0.00030
Pb13 0.00065 -0.00081 -0.00038
Pb14 -0.00177 0.00348 -0.00027
Pb15 0.00033 0.00229 0.00026
Pb16 -0.00238 0.00125 0.00010

Ba1 moved by 0.00000 0.01394 0.00553; energy -255554.763993
O1 0.00130 0.00922 0.00851
O2 -0.00233 0.01104 0.00199
O3 -0.00295 -0.00688 -0.00386
O4 0.00206 0.01111 -0.00420
O5 -0.00291 -0.00547 0.00370
O6 0.00192 -0.00489 0.00013
O7 0.00044 -0.00280 0.00115
O8 0.00084 0.00906 -0.00245
O9 0.00014 -0.00416 -0.00133
O10 0.00221 0.00723 0.00721
O11 -0.00064 0.00440 0.00028
O12 -0.00134 0.01137 0.00032
O13 -0.00099 -0.00251 -0.00126
O14 -0.00039 0.00303 -0.00018
O15 -0.00072 -0.00382 0.00121
O16 0.00189 -0.00606 -0.00008
O17 -0.00151 -0.00132 -0.00094
O18 0.00330 0.00036 0.00201
O19 -0.00171 0.00019 0.00136
O20 0.00286 0.00198 -0.00176
Ca1 -0.00090 -0.01547 0.00603
Ca2 -0.00015 0.00494 0.00004
Ca3 -0.00041 -0.00670 0.00000
Ca4 -0.00019 0.00356 -0.00002
Br1 -0.00199 0.00095 -0.00234
Br2 0.00156 -0.00168 -0.00024
Br3 -0.00137 -0.00192 -0.00037
Br4 0.00000 0.00276 0.00218
Br5 0.00103 0.00041 0.00083
Br6 0.00055 -0.00099 0.00042
Br7 -0.00035 -0.00117 -0.00001
Br8 -0.00117 0.00064 -0.00003
Ba1 0.00143 -0.06222 -0.01966
Ba2 -0.00046 0.00520 0.00016
Ba3 0.00041 -0.00404 -0.00016
Ba4 -0.00053 0.00273 -0.00019
Pb1 -0.01874 0.00120 -0.00210
Pb2 0.00349 0.00154 0.00051
Pb3 -0.00218 0.00733 0.00414
Pb4 0.00232 0.00921 0.00054
Pb5 -0.00037 0.00552 0.00025
Pb6 0.00123 0.01146 0.00532
Pb7 -0.00173 0.00411 -0.00061
Pb8 0.01625 -0.00158 -0.00480
Pb9 0.00579 -0.00177 -0.00051
Pb10 0.00066 0.00157 -0.00050
Pb11 -0.00074 -0.00099 -0.00030
Pb12 0.00066 0.00331 -0.00024
Pb13 0.00112 -0.00013 -0.00044
Pb14 -0.00122 0.00241 -0.00054
Pb15 0.00088 0.00382 0.00051
Pb16 -0.00636 -0.00508 0.00030

Ba1 moved by 0.00000 -0.01394 -0.00553; energy -255554.763991
O1 0.00189 -0.00868 -0.00696
O2 -0.00166 -0.01104 -0.00175
O3 0.00052 0.00287 0.00135
O4 0.00051 -0.00716 0.00173
O5 0.00039 0.00432 -0.00154
O6 0.00190 0.00489 0.00015
O7 -0.00288 0.00681 -0.00366
O8 0.00182 -0.01013 0.00452
O9 -0.00266 0.00531 0.00351
O10 0.00089 -0.01078 -0.00922
O11 0.00308 -0.00040 0.00225
O12 -0.00248 -0.01138 -0.00060
O13 -0.00155 0.00134 -0.00096
O14 0.00290 -0.00188 -0.00200
O15 -0.00173 -0.00019 0.00135
O16 0.00192 0.00606 -0.00018
O17 -0.00103 0.00248 -0.00126
O18 -0.00086 -0.00437 0.00051
O19 -0.00075 0.00385 0.00120
O20 -0.00036 -0.00312 -0.00043
Ca1 0.00122 0.01549 -0.00601
Ca2 -0.00023 -0.00494 0.00002
Ca3 0.00080 0.00669 -0.00010
Ca4 -0.00014 -0.00356 0.00000
Br1 0.00182 -0.00120 0.00194
Br2 -0.00138 0.00190 -0.00018
Br3 0.00156 0.00170 -0.00006
Br4 -0.00031 -0.00236 -0.00241
Br5 -0.00122 -0.00063 -0.00041
Br6 -0.00035 0.00120 0.00001
Br7 0.00054 0.00095 0.00043
Br8 0.00098 -0.00042 0.00046
Ba1 -0.00209 0.06217 0.01996
Ba2 -0.00049 -0.00520 0.00022
Ba3 0.00058 0.00404 -0.00022
Ba4 -0.00044 -0.00273 -0.00020
Pb1 0.01729 0.00111 0.00214
Pb2 -0.00194 -0.00381 -0.00054
Pb3 0.00042 -0.01085 -0.00352
Pb4 -0.00054 -0.00581 0.00020
Pb5 0.00214 -0.00893 0.00049
Pb6 -0.00298 -0.00792 -0.00442
Pb7 0.00329 -0.00184 0.00057
Pb8 -0.01774 -0.00073 0.00468
Pb9 -0.00735 0.00418 0.00056
Pb10 0.00093 -0.00386 0.00054
Pb11 -0.00103 -0.00244 -0.00044
Pb12 0.00114 0.00015 -0.00051
Pb13 0.00067 -0.00332 -0.00030
Pb14 -0.00056 0.00102 -0.00021
Pb15 0.00071 -0.00154 -0.00047
Pb16 0.00482 0.00267 -0.00026

Ba1 moved by 0.01500 0.00000 0.00000; energy -255554.763776
O1 0.01253 0.00061 -0.00381
O2 0.00111 0.00000 -0.00063
O3 -0.00018 -0.00220 -0.00108
O4 0.01285 0.00323 0.00362
O5 0.00009 -0.00059 0.00116
O6 0.00186 0.00000 -0.00003
O7 -0.00018 0.00220 -0.00108
O8 0.01253 -0.00061 -0.00381
O9 0.00009 0.00059 0.00116
O10 0.01285 -0.00323 0.00362
O11 -0.00404 0.00053 -0.00177
O12 -0.01136 0.00000 0.00081
O13 -0.00226 -0.00040 -0.00125
O14 -0.00475 -0.00112 0.00188
O15 -0.00215 -0.00181 0.00162
O16 0.00176 0.00000 -0.00054
O17 -0.00226 0.00040 -0.00125
O18 -0.00404 -0.00053 -0.00177
O19 -0.00215 0.00181 0.00162
O20 -0.00475 0.00112 0.00188
Ca1 0.01007 0.00000 -0.00250
Ca2 -0.00070 0.00000 0.00017
Ca3 0.00601 0.00000 -0.00297
Ca4 0.00033 0.00000 0.00007
Br1 0.00630 -0.00372 -0.00138
Br2 0.00192 0.00020 -0.00059
Br3 0.00192 -0.00020 -0.00059
Br4 0.00630 0.00372 -0.00138
Br5 -0.00453 0.00134 0.00029
Br6 -0.00197 -0.00028 0.00012
Br7 -0.00197 0.00028 0.00012
Br8 -0.00453 -0.00134 0.00029
Ba1 -0.09454 0.00000 0.00490
Ba2 -0.00235 0.00000 0.00015
Ba3 0.00914 0.00000 0.00004
Ba4 0.00130 0.00000 -0.00031
Pb1 0.01608 -0.01209 -0.00099
Pb2 -0.00073 0.00052 0.00006
Pb3 -0.01051 -0.00893 0.00063
Pb4 -0.00231 0.00356 0.00042
Pb5 -0.00231 -0.00356 0.00042
Pb6 -0.01051 0.00893 0.00063
Pb7 -0.00073 -0.00052 0.00006
Pb8 0.01608 0.01209 -0.00099
Pb9 0.01336 0.01262 0.00255
Pb10 0.00223 -0.00225 0.00006
Pb11 0.00354 0.00121 -0.00070
Pb12 0.00321 0.00046 -0.00042
Pb13 0.00321 -0.00046 -0.00042
Pb14 0.00354 -0.00121 -0.00070
Pb15 0.00223 0.00225 0.00006
Pb16 0.01336 -0.01262 0.00255

Ba1 moved by -0.01500 0.00000 0.00000; energy -255554.763764
O1 -0.00956 0.00005 0.00557
O2 -0.00625 0.00000 0.00087
O3 -0.00229 -0.00185 -0.00147
O4 -0.00975 0.00026 -0.00567
O5 -0.00265 -0.00060 0.00105
O6 0.00197 0.00000 0.00031
O7 -0.00229 0.00185 -0.00147
O8 -0.00956 -0.00005 0.00557
O9 -0.00265 0.00060 0.00105
O10 -0.00975 -0.00026 -0.00567
O11 0.00654 0.00352 0.00435
O12 0.00742 0.00000 -0.00107
O13 -0.00026 -0.00076 -0.00095
O14 0.00733 0.00231 -0.00411
O15 -0.00029 -0.00220 0.00092
O16 0.00204 0.00000 0.00028
O17 -0.00026 0.00076 -0.00095
O18 0.00654 -0.00352 0.00435
O19 -0.00029 0.00220 0.00092
O20 0.00733 -0.00231 -0.00411
Ca1 -0.00975 0.00000 0.00246
Ca2 0.00035 0.00000 -0.00010
Ca3 -0.00571 0.00000 0.00297
Ca4 -0.00067 0.00000 -0.00008
Br1 -0.00658 0.00349 0.00098
Br2 -0.00173 0.00002 0.00016
Br3 -0.00173 -0.00002 0.00016
Br4 -0.00658 -0.00349 0.00098
Br5 0.00437 -0.00156 0.00014
Br6 0.00217 0.00051 0.00030
Br7 0.00217 -0.00051 0.00030
Br8 0.00437 0.00156 0.00014
Ba1 0.09490 0.00000 -0.00463
Ba2 0.00138 0.00000 0.00024
Ba3 -0.00821 0.00000 -0.00043
Ba4 -0.00227 0.00000 -0.00007
Pb1 -0.01753 0.01410 0.00093
Pb2 0.00235 -0.00282 -0.00010
Pb3 0.00875 0.00552 0.00013
Pb4 0.00413 -0.00009 0.00032
Pb5 0.00413 0.00009 0.00032
Pb6 0.00875 -0.00552 0.00013
Pb7 0.00235 0.00282 -0.00010
Pb8 -0.01753 -0.01410 0.00093
Pb9 -0.01514 -0.01056 -0.00257
Pb10 -0.00066 -0.00004 -0.00002
Pb11 -0.00536 -0.00470 -0.00003
Pb12 -0.00144 0.00298 -0.00032
Pb13 -0.00144 -0.00298 -0.00032
Pb14 -0.00536 0.00470 -0.00003
Pb15 -0.00066 0.00004 -0.00002
Pb16 -0.01514 0.01056 -0.00257

Pb1 moved by 0.00000 0.00000 0.01500; energy -255554.763469
O1 0.02400 -0.01943 0.01971
O2 -0.00186 -0.00044 0.00006
O3 -0.00114 -0.00189 -0.00161
O4 -0.03257 0.03139 0.03605
O5 -0.00154 -0.00054 0.00119
O6 0.00195 0.00154 0.00012
O7 -0.00130 0.00229 -0.00140
O8 0.00020 0.00081 0.00006
O9 -0.00137 0.00085 0.00120
O10 0.00028 -0.00460 -0.00082
O11 0.00082 0.00142 0.00063
O12 -0.00596 -0.01276 0.01631
O13 -0.00141 -0.00003 -0.00118
O14 0.00131 -0.00005 -0.00073
O15 -0.00108 -0.00158 0.00123
O16 0.00185 0.00053 -0.00012
O17 -0.00128 0.00102 -0.00124
O18 0.00141 -0.00213 0.00118
O19 -0.00120 0.00242 0.00138
O20 0.00148 -0.00070 -0.00101
Ca1 0.00152 -0.00645 0.02967
Ca2 -0.00011 -0.00044 0.00008
Ca3 0.00022 0.00059 -0.00012
Ca4 -0.00026 -0.00069 0.00006
Br1 0.00042 -0.00032 -0.00151
Br2 0.00054 0.00137 -0.00116
Br3 -0.00022 0.00059 -0.00030
Br4 -0.00037 0.00007 -0.00015
Br5 0.00149 0.00134 0.00711
Br6 -0.00034 0.00042 0.00009
Br7 0.00043 0.00014 0.00026
Br8 0.00007 0.00002 0.00044
Ba1 -0.00044 0.00140 -0.00912
Ba2 -0.00056 -0.00060 0.00011
Ba3 -0.00213 0.00045 -0.00051
Ba4 -0.00044 -0.00055 -0.00023
Pb1 0.01523 0.01233 -0.13504
Pb2 0.00077 -0.00148 -0.00017
Pb3 -0.00345 -0.00294 0.04096
Pb4 0.00079 0.00198 0.00098
Pb5 0.00120 -0.00190 0.00041
Pb6 -0.00049 0.00117 0.00121
Pb7 0.00093 0.00092 0.00003
Pb8 0.00246 -0.00304 -0.00199
Pb9 -0.00047 0.00138 0.00025
Pb10 0.00086 -0.00263 0.00032
Pb11 0.00041 -0.00179 -0.00106
Pb12 0.00008 0.00178 -0.00076
Pb13 0.00045 -0.00248 -0.00029
Pb14 -0.00110 0.00170 -0.00037
Pb15 0.00089 0.00045 -0.00016
Pb16 -0.00100 -0.00094 -0.00003

Pb1 moved by 0.00000 0.00000 -0.01500; energy -255554.763477
O1 -0.02378 0.02132 -0.01914
O2 -0.00195 0.00041 0.00019
O3 -0.00133 -0.00213 -0.00095
O4 0.03201 -0.02611 -0.03586
O5 -0.00101 -0.00063 0.00101
O6 0.00188 -0.00150 0.00015
O7 -0.00117 0.00175 -0.00114
O8 0.00230 -0.00198 0.00209
O9 -0.00116 0.00031 0.00100
O10 0.00216 0.00051 -0.00168
O11 0.00160 0.00258 0.00187
O12 0.00207 0.01285 -0.01640
O13 -0.00113 -0.00113 -0.00105
O14 0.00121 0.00120 -0.00142
O15 -0.00137 -0.00241 0.00134
O16 0.00197 -0.00051 -0.00013
O17 -0.00125 0.00014 -0.00095
O18 0.00105 -0.00191 0.00135
O19 -0.00125 0.00161 0.00117
O20 0.00105 -0.00047 -0.00119
Ca1 -0.00139 0.00694 -0.02971
Ca2 -0.00025 0.00043 -0.00002
Ca3 0.00015 -0.00056 0.00005
Ca4 -0.00008 0.00069 -0.00007
Br1 -0.00064 0.00008 0.00108
Br2 -0.00036 -0.00115 0.00076
Br3 0.00041 -0.00080 -0.00014
Br4 0.00017 0.00015 -0.00028
Br5 -0.00160 -0.00141 -0.00656
Br6 0.00056 -0.00021 0.00034
Br7 -0.00023 -0.00036 0.00017
Br8 -0.00026 0.00019 -0.00001
Ba1 0.00148 -0.00142 0.00948
Ba2 -0.00040 0.00060 0.00028
Ba3 0.00299 -0.00043 0.00017
Ba4 -0.00052 0.00054 -0.00015
Pb1 -0.01100 -0.01243 0.13356
Pb2 0.00081 -0.00082 0.00013
Pb3 0.00127 -0.00059 -0.04013
Pb4 0.00102 0.00147 -0.00024
Pb5 0.00060 -0.00155 0.00033
Pb6 -0.00129 0.00227 -0.00046
Pb7 0.00066 0.00136 -0.00006
Pb8 -0.00396 0.00064 0.00190
Pb9 -0.00109 0.00092 -0.00022
Pb10 0.00072 0.00028 -0.00027
Pb11 -0.00207 -0.00169 0.00031
Pb12 0.00166 0.00172 0.00004
Pb13 0.00133 -0.00098 -0.00044
Pb14 -0.00069 0.00176 -0.00037
Pb15 0.00070 0.00182 0.00019
Pb16 -0.00058 -0.00134 0.00006

Pb1 moved by 0.01500 0.00000 0.00000; energy -255554.763219
O1 0.05915 -0.02065 0.03241
O2 -0.00593 0.00110 -0.00022
O3 -0.00385 -0.00554 -0.00378
O4 0.05851 -0.02229 -0.04389
O5 -0.00394 -0.00447 0.00323
O6 0.00337 0.00010 -0.00024
O7 -0.00152 0.00114 -0.00130
O8 0.00670 0.00364 0.00303
O9 -0.00147 -0.00018 0.00105
O10 0.00575 0.00334 -0.00356
O11 -0.00411 0.00237 -0.00008
O12 0.02058 0.00794 -0.00351
O13 0.00011 0.00108 0.00095
O14 -0.00423 0.00115 0.00004
O15 0.00083 -0.00027 -0.00101
O16 0.00060 -0.00157 -0.00032
O17 -0.00110 0.00014 -0.00085
O18 -0.00131 -0.00291 0.00146
O19 -0.00105 0.00169 0.00102
O20 -0.00133 -0.00146 -0.00139
Ca1 -0.01472 -0.01285 -0.00112
Ca2 0.00109 0.00175 0.00016
Ca3 0.00354 -0.00098 -0.00001
Ca4 -0.00133 0.00031 0.00016
Br1 -0.00534 0.00103 -0.00037
Br2 0.00435 0.00243 0.00071
Br3 0.00133 -0.00115 -0.00002
Br4 -0.00031 0.00113 0.00020
Br5 -0.00164 0.00260 0.00129
Br6 -0.00157 0.00061 0.00045
Br7 -0.00114 -0.00058 0.00021
Br8 -0.00052 -0.00148 0.00044
Ba1 0.01718 -0.01870 -0.00117
Ba2 -0.00201 0.00281 -0.00008
Ba3 0.01480 0.00662 -0.00154
Ba4 0.00096 -0.00013 -0.00027
Pb1 -0.16655 0.03547 0.01314
Pb2 0.00470 -0.00050 0.00000
Pb3 0.00831 0.01473 0.00237
Pb4 0.00371 0.00872 0.00073
Pb5 0.00020 -0.00192 0.00044
Pb6 -0.00185 0.00108 0.00028
Pb7 0.00131 0.00174 -0.00016
Pb8 -0.01176 0.00514 0.00319
Pb9 0.00461 0.00060 -0.00029
Pb10 -0.00237 -0.00286 0.00009
Pb11 0.00607 -0.00311 -0.00034
Pb12 0.00829 -0.00897 -0.00109
Pb13 0.00200 -0.00014 -0.00042
Pb14 0.00048 0.00225 -0.00037
Pb15 0.00035 0.00206 0.00011
Pb16 0.00208 -0.00207 0.00023

Pb1 moved by -0.01500 0.00000 0.00000; energy -255554.763218
O1 -0.05967 0.02300 -0.03315
O2 0.00213 -0.00112 0.00048
O3 0.00139 0.00154 0.00125
O4 -0.05811 0.02748 0.04425
O5 0.00139 0.00332 -0.00105
O6 0.00047 -0.00010 0.00052
O7 -0.00095 0.00290 -0.00124
O8 -0.00419 -0.00480 -0.00083
O9 -0.00107 0.00135 0.00115
O10 -0.00333 -0.00737 0.00101
O11 0.00654 0.00165 0.00262
O12 -0.02447 -0.00770 0.00316
O13 -0.00262 -0.00223 -0.00314
O14 0.00673 0.00003 -0.00223
O15 -0.00324 -0.00371 0.00353
O16 0.00321 0.00159 0.00007
O17 -0.00142 0.00101 -0.00134
O18 0.00376 -0.00114 0.00108
O19 -0.00139 0.00235 0.00153
O20 0.00386 0.00028 -0.00083
Ca1 0.01508 0.01275 0.00117
Ca2 -0.00145 -0.00177 -0.00009
Ca3 -0.00317 0.00099 -0.00005
Ca4 0.00097 -0.00031 -0.00017
Br1 0.00510 -0.00125 -0.00006
Br2 -0.00417 -0.00230 -0.00114
Br3 -0.00115 0.00093 -0.00041
Br4 0.00010 -0.00092 -0.00063
Br5 0.00147 -0.00283 -0.00085
Br6 0.00178 -0.00039 -0.00002
Br7 0.00134 0.00036 0.00022
Br8 0.00035 0.00170 -0.00002
Ba1 -0.01643 0.01896 0.00159
Ba2 0.00107 -0.00281 0.00047
Ba3 -0.01370 -0.00646 0.00112
Ba4 -0.00193 0.00012 -0.00012
Pb1 0.17002 -0.03572 -0.01306
Pb2 -0.00312 -0.00179 -0.00004
Pb3 -0.01009 -0.01819 -0.00164
Pb4 -0.00189 -0.00530 0.00001
Pb5 0.00159 -0.00153 0.00029
Pb6 0.00007 0.00236 0.00046
Pb7 0.00028 0.00054 0.00012
Pb8 0.01023 -0.00748 -0.00323
Pb9 -0.00617 0.00168 0.00033
Pb10 0.00389 0.00059 -0.00005
Pb11 -0.00782 -0.00036 -0.00038
Pb12 -0.00635 0.01220 0.00032
Pb13 -0.00022 -0.00332 -0.00032
Pb14 -0.00229 0.00121 -0.00037
Pb15 0.00122 0.00022 -0.00008
Pb16 -0.00366 -0.00021 -0.00019

Pb1 moved by 0.00000 0.01500 0.00000; energy -255554.763082
O1 -0.01803 0.02807 -0.01405
O2 -0.00089 0.00249 0.00028
O3 -0.00209 -0.00302 -0.00223
O4 -0.02378 0.03616 0.02442
O5 -0.00197 -0.00134 0.00203
O6 0.00209 -0.00733 -0.00007
O7 -0.00121 0.00010 -0.00084
O8 0.00677 -0.00394 0.00450
O9 -0.00110 -0.00153 0.00058
O10 0.00643 -0.00571 -0.00508
O11 0.00111 0.00482 0.00247
O12 0.01395 0.10261 -0.01784
O13 0.00001 -0.00333 -0.00194
O14 0.00142 0.00351 -0.00239
O15 -0.00003 -0.00458 0.00186
O16 0.00224 -0.00241 0.00002
O17 -0.00077 -0.00219 -0.00045
O18 0.00000 -0.00205 0.00156
O19 -0.00090 -0.00063 0.00080
O20 0.00005 -0.00060 -0.00132
Ca1 -0.00857 0.00124 -0.01038
Ca2 -0.00013 0.00247 -0.00009
Ca3 0.00035 -0.00233 0.00003
Ca4 -0.00104 0.00478 0.00001
Br1 -0.00122 0.00111 -0.00043
Br2 -0.00108 0.00079 -0.00027
Br3 -0.00003 -0.00284 -0.00018
Br4 0.00103 0.00031 -0.00010
Br5 0.00331 0.00374 0.00261
Br6 0.00238 -0.00102 0.00049
Br7 -0.00089 -0.00126 0.00009
Br8 -0.00281 -0.00228 0.00054
Ba1 -0.01267 -0.00026 0.00084
Ba2 0.00117 0.00303 0.00060
Ba3 0.01209 -0.00371 -0.00141
Ba4 -0.00158 0.00290 -0.00015
Pb1 0.03365 -0.18900 0.01334
Pb2 0.00144 -0.00063 0.00031
Pb3 0.00608 -0.00581 0.00070
Pb4 0.00504 0.00122 0.00004
Pb5 0.00026 0.00023 0.00035
Pb6 -0.00297 0.00587 0.00038
Pb7 0.00019 0.00268 -0.00024
Pb8 -0.00707 0.02231 0.00180
Pb9 -0.00132 -0.00079 -0.00021
Pb10 -0.00091 0.00424 -0.00142
Pb11 -0.00319 -0.00308 -0.00034
Pb12 -0.00729 0.00861 0.00079
Pb13 0.00142 0.00183 -0.00042
Pb14 0.00101 0.00284 -0.00048
Pb15 -0.00013 0.00511 0.00070
Pb16 0.00015 -0.00142 0.00021

Pb1 moved by 0.00000 -0.01500 0.00000; energy -255554.763087
O1 0.02056 -0.02715 0.01619
O2 -0.00293 -0.00248 -0.00004
O3 -0.00035 -0.00104 -0.00031
O4 0.02586 -0.03236 -0.02656
O5 -0.00057 0.00014 0.00016
O6 0.00173 0.00737 0.00036
O7 -0.00124 0.00393 -0.00170
O8 -0.00420 0.00275 -0.00227
O9 -0.00142 0.00270 0.00162
O10 -0.00393 0.00161 0.00249
O11 0.00134 -0.00078 0.00007
O12 -0.01528 -0.09451 0.01558
O13 -0.00257 0.00217 -0.00028
O14 0.00111 -0.00233 0.00020
O15 -0.00244 0.00057 0.00070
O16 0.00156 0.00240 -0.00028
O17 -0.00177 0.00336 -0.00175
O18 0.00245 -0.00197 0.00097
O19 -0.00156 0.00468 0.00175
O20 0.00248 -0.00056 -0.00088
Ca1 0.00878 -0.00138 0.01022
Ca2 -0.00024 -0.00247 0.00016
Ca3 0.00003 0.00230 -0.00009
Ca4 0.00073 -0.00481 -0.00002
Br1 0.00096 -0.00133 0.00000
Br2 0.00128 -0.00064 -0.00016
Br3 0.00022 0.00265 -0.00026
Br4 -0.00121 -0.00007 -0.00033
Br5 -0.00350 -0.00403 -0.00217
Br6 -0.00220 0.00124 -0.00006
Br7 0.00108 0.00104 0.00033
Br8 0.00261 0.00250 -0.00013
Ba1 0.01352 0.00014 -0.00044
Ba2 -0.00217 -0.00304 -0.00022
Ba3 -0.01108 0.00366 0.00102
Ba4 0.00063 -0.00290 -0.00023
Pb1 -0.03741 0.18342 -0.01149
Pb2 0.00015 -0.00164 -0.00035
Pb3 -0.00777 0.00268 0.00001
Pb4 -0.00331 0.00231 0.00071
Pb5 0.00152 -0.00369 0.00039
Pb6 0.00117 -0.00242 0.00037
Pb7 0.00139 -0.00039 0.00020
Pb8 0.00556 -0.02421 -0.00188
Pb9 -0.00024 0.00308 0.00025
Pb10 0.00254 -0.00656 0.00148
Pb11 0.00138 -0.00034 -0.00039
Pb12 0.00922 -0.00516 -0.00155
Pb13 0.00036 -0.00531 -0.00031
Pb14 -0.00279 0.00060 -0.00026
Pb15 0.00172 -0.00285 -0.00067
Pb16 -0.00172 -0.00088 -0.00018

Pb3 moved by 0.00000 0.00000 0.01500; energy -255554.763400
O1 0.01067 0.06348 0.06110
O2 -0.00181 0.00003 0.00039
O3 -0.00151 -0.00298 -0.00195
O4 -0.01098 -0.04786 0.03738
O5 -0.00038 0.00137 -0.00108
O6 0.00173 -0.00066 0.00011
O7 -0.00117 0.00193 -0.00120
O8 0.00101 -0.00258 0.00134
O9 -0.00118 0.00075 0.00112
O10 0.00134 0.00023 -0.00074
O11 0.00071 0.00200 0.00172
O12 -0.00346 -0.00087 -0.00237
O13 -0.00077 -0.00079 -0.00056
O14 0.00103 0.00072 -0.00109
O15 -0.00153 -0.00202 0.00126
O16 0.00209 -0.00010 -0.00027
O17 -0.00129 0.00055 -0.00106
O18 0.00118 -0.00189 0.00131
O19 -0.00125 0.00202 0.00123
O20 0.00121 -0.00044 -0.00116
Ca1 0.00258 0.00340 -0.01296
Ca2 -0.00042 -0.00014 -0.00043
Ca3 0.00053 -0.00058 0.00040
Ca4 0.00022 -0.00009 -0.00023
Br1 0.00198 -0.00120 0.00115
Br2 0.00077 -0.00087 0.00109
Br3 0.00011 0.00007 -0.00017
Br4 0.00008 0.00017 -0.00034
Br5 -0.00012 -0.00034 -0.00116
Br6 0.00020 0.00004 0.00021
Br7 0.00011 -0.00012 0.00021
Br8 -0.00026 0.00001 0.00014
Ba1 0.00072 -0.00050 0.01200
Ba2 -0.00052 -0.00014 0.00025
Ba3 0.00083 -0.00013 -0.00032
Ba4 -0.00053 0.00011 -0.00011
Pb1 0.00137 0.00164 0.04056
Pb2 0.00043 -0.00079 0.00059
Pb3 -0.00285 -0.01550 -0.14471
Pb4 -0.00012 0.00069 0.01021
Pb5 0.00082 -0.00177 0.00029
Pb6 -0.00095 0.00190 -0.00039
Pb7 0.00071 0.00112 0.00002
Pb8 -0.00089 -0.00115 0.00082
Pb9 -0.00080 0.00113 -0.00067
Pb10 0.00006 0.00005 -0.00038
Pb11 -0.00071 -0.00152 -0.00016
Pb12 0.00099 0.00169 -0.00077
Pb13 0.00091 -0.00170 -0.00038
Pb14 -0.00082 0.00167 -0.00038
Pb15 0.00075 0.00120 0.00009
Pb16 -0.00079 -0.00126 0.00002

Pb3 moved by 0.00000 0.00000 -0.01500; energy -255554.763397
O1 -0.00691 -0.05807 -0.05542
O2 -0.00201 -0.00003 -0.00015
O3 -0.00092 -0.00101 -0.00051
O4 0.01477 0.05500 -0.04186
O5 -0.00218 -0.00253 0.00317
O6 0.00209 0.00063 0.00018
O7 -0.00129 0.00211 -0.00134
O8 0.00153 0.00141 0.00086
O9 -0.00135 0.00042 0.00108
O10 0.00112 -0.00426 -0.00181
O11 0.00173 0.00202 0.00084
O12 -0.00033 0.00080 0.00207
O13 -0.00175 -0.00038 -0.00163
O14 0.00150 0.00045 -0.00111
O15 -0.00090 -0.00199 0.00127
O16 0.00173 0.00010 0.00001
O17 -0.00124 0.00060 -0.00114
O18 0.00127 -0.00213 0.00123
O19 -0.00120 0.00201 0.00131
O20 0.00131 -0.00071 -0.00105
Ca1 -0.00229 -0.00349 0.01293
Ca2 0.00005 0.00012 0.00050
Ca3 -0.00013 0.00054 -0.00045
Ca4 -0.00054 0.00009 0.00022
Br1 -0.00209 0.00097 -0.00155
Br2 -0.00056 0.00103 -0.00147
Br3 0.00008 -0.00029 -0.00026
Br4 -0.00026 0.00007 -0.00009
Br5 -0.00007 0.00013 0.00158
Br6 -0.00001 0.00018 0.00022
Br7 0.00008 -0.00010 0.00022
Br8 0.00006 0.00021 0.00029
Ba1 0.00021 0.00062 -0.01159
Ba2 -0.00043 0.00018 0.00012
Ba3 0.00016 0.00013 -0.00007
Ba4 -0.00044 -0.00011 -0.00028
Pb1 -0.00265 0.00095 -0.04054
Pb2 0.00115 -0.00146 -0.00063
Pb3 -0.00172 0.00452 0.14381
Pb4 0.00172 0.00256 -0.00944
Pb5 0.00096 -0.00169 0.00045
Pb6 -0.00084 0.00156 0.00113
Pb7 0.00087 0.00116 -0.00005
Pb8 -0.00071 -0.00114 -0.00085
Pb9 -0.00076 0.00117 0.00070
Pb10 0.00148 -0.00228 0.00043
Pb11 -0.00106 -0.00192 -0.00058
Pb12 0.00080 0.00173 0.00003
Pb13 0.00088 -0.00175 -0.00036
Pb14 -0.00096 0.00177 -0.00036
Pb15 0.00084 0.00109 -0.00005
Pb16 -0.00079 -0.00104 0.00002

Pb3 moved by 0.01500 0.00000 0.00000; energy -255554.763837
O1 0.02061 0.01879 0.01752
O2 -0.00236 0.00427 -0.00095
O3 -0.00201 -0.00455 -0.00233
O4 0.02466 0.03165 -0.02072
O5 -0.00137 -0.00320 0.00242
O6 0.00235 0.00423 -0.00040
O7 -0.00068 0.00120 -0.00101
O8 0.00308 -0.00243 0.00105
O9 -0.00062 -0.00022 0.00085
O10 0.00266 -0.00428 -0.00129
O11 -0.00535 0.00202 0.00003
O12 -0.00280 -0.00538 -0.00004
O13 -0.00266 -0.00002 -0.00147
O14 -0.00429 0.00075 0.00053
O15 -0.00268 -0.00144 0.00222
O16 0.00085 -0.00350 -0.00065
O17 -0.00198 0.00085 -0.00135
O18 -0.00020 -0.00097 0.00126
O19 -0.00185 0.00224 0.00157
O20 -0.00033 0.00050 -0.00122
Ca1 0.00263 0.01667 0.00175
Ca2 0.00043 0.00164 0.00028
Ca3 0.00543 -0.00537 0.00080
Ca4 -0.00032 -0.00066 0.00032
Br1 0.02477 -0.01473 0.00170
Br2 0.00450 -0.00131 0.00103
Br3 0.00110 0.00001 -0.00026
Br4 0.00155 0.00177 -0.00032
Br5 -0.00655 0.00109 0.00074
Br6 -0.00273 0.00049 0.00027
Br7 -0.00092 -0.00035 0.00016
Br8 -0.00161 -0.00077 0.00029
Ba1 -0.00906 -0.00185 0.00128
Ba2 -0.00368 0.00143 -0.00004
Ba3 0.00491 0.00027 0.00006
Ba4 0.00182 -0.00024 -0.00022
Pb1 0.00828 0.00810 -0.00239
Pb2 0.00356 0.00300 0.00010
Pb3 -0.08450 -0.04976 0.00016
Pb4 0.00046 0.00930 0.00127
Pb5 -0.00027 -0.00150 0.00044
Pb6 -0.00301 0.00261 0.00032
Pb7 0.00010 0.00176 -0.00032
Pb8 -0.00176 0.00091 0.00038
Pb9 0.00612 -0.00112 -0.00122
Pb10 0.00820 -0.00946 -0.00079
Pb11 0.00641 -0.00019 -0.00054
Pb12 0.00386 0.00061 -0.00028
Pb13 0.00199 -0.00163 -0.00036
Pb14 0.00073 0.00120 -0.00044
Pb15 0.00190 0.00061 -0.00042
Pb16 0.00059 -0.00304 0.00022

Pb3 moved by -0.01500 0.00000 0.00000; energy -255554.763850
O1 -0.01853 -0.01767 -0.01537
O2 -0.00146 -0.00433 0.00121
O3 -0.00044 0.00054 -0.00021
O4 -0.02261 -0.02719 0.01774
O5 -0.00116 0.00204 -0.00022
O6 0.00145 -0.00428 0.00069
O7 -0.00178 0.00285 -0.00153
O8 -0.00055 0.00132 0.00114
O9 -0.00192 0.00140 0.00136
O10 -0.00021 0.00029 -0.00125
O11 0.00784 0.00200 0.00252
O12 -0.00097 0.00543 -0.00025
O13 0.00019 -0.00116 -0.00069
O14 0.00687 0.00042 -0.00274
O15 0.00031 -0.00259 0.00025
O16 0.00298 0.00356 0.00040
O17 -0.00055 0.00030 -0.00085
O18 0.00267 -0.00308 0.00128
O19 -0.00060 0.00178 0.00098
O20 0.00287 -0.00167 -0.00098
Ca1 -0.00244 -0.01666 -0.00172
Ca2 -0.00080 -0.00167 -0.00022
Ca3 -0.00511 0.00543 -0.00087
Ca4 0.00000 0.00069 -0.00033
Br1 -0.02675 0.01550 -0.00232
Br2 -0.00437 0.00152 -0.00142
Br3 -0.00092 -0.00023 -0.00017
Br4 -0.00177 -0.00156 -0.00011
Br5 0.00634 -0.00131 -0.00030
Br6 0.00297 -0.00028 0.00016
Br7 0.00113 0.00013 0.00026
Br8 0.00144 0.00099 0.00013
Ba1 0.01020 0.00181 -0.00091
Ba2 0.00276 -0.00146 0.00043
Ba3 -0.00398 -0.00025 -0.00045
Ba4 -0.00283 0.00026 -0.00017
Pb1 -0.01011 -0.00575 0.00233
Pb2 -0.00203 -0.00536 -0.00013
Pb3 0.08532 0.04513 0.00129
Pb4 0.00139 -0.00591 -0.00057
Pb5 0.00207 -0.00196 0.00030
Pb6 0.00124 0.00082 0.00042
Pb7 0.00149 0.00051 0.00029
Pb8 0.00016 -0.00322 -0.00042
Pb9 -0.00777 0.00345 0.00127
Pb10 -0.00644 0.00705 0.00079
Pb11 -0.00822 -0.00330 -0.00019
Pb12 -0.00211 0.00281 -0.00046
Pb13 -0.00022 -0.00182 -0.00038
Pb14 -0.00254 0.00226 -0.00030
Pb15 -0.00032 0.00168 0.00046
Pb16 -0.00218 0.00077 -0.00019

Pb3 moved by 0.00000 0.01500 0.00000; energy -255554.762779
O1 0.01846 0.09118 0.06436
O2 0.00074 0.00057 0.00027
O3 -0.00567 -0.00483 -0.00232
O4 0.02803 0.09732 -0.05327
O5 -0.00650 -0.00405 0.00123
O6 0.00331 -0.00730 0.00030
O7 -0.00171 -0.00079 -0.00070
O8 0.00134 -0.00603 0.00110
O9 -0.00162 -0.00236 0.00034
O10 0.00084 -0.00695 -0.00083
O11 0.00089 0.00273 0.00071
O12 -0.00477 -0.00561 -0.00059
O13 0.00489 -0.00031 0.00376
O14 0.00104 0.00156 -0.00089
O15 0.00539 -0.00216 -0.00447
O16 0.00117 -0.00203 0.00011
O17 -0.00039 -0.00156 -0.00052
O18 0.00114 -0.00270 0.00154
O19 -0.00061 0.00000 0.00079
O20 0.00124 -0.00136 -0.00150
Ca1 0.01464 0.02669 0.00276
Ca2 0.00160 0.00315 0.00017
Ca3 -0.00030 0.00047 0.00003
Ca4 -0.00142 0.00361 0.00004
Br1 -0.01751 0.01398 -0.00155
Br2 0.00004 0.00037 0.00012
Br3 -0.00043 -0.00220 -0.00012
Br4 0.00065 -0.00092 -0.00034
Br5 -0.00537 0.00272 -0.00006
Br6 -0.00163 0.00167 0.00028
Br7 -0.00054 -0.00103 0.00015
Br8 -0.00172 -0.00164 0.00031
Ba1 -0.00677 0.01010 -0.00064
Ba2 0.00131 0.00788 -0.00018
Ba3 0.00344 0.00075 -0.00024
Ba4 -0.00173 0.00170 -0.00021
Pb1 0.01561 -0.00310 -0.00120
Pb2 0.00779 -0.00167 -0.00027
Pb3 -0.05006 -0.22647 -0.00972
Pb4 0.00849 0.00288 0.00129
Pb5 0.00066 0.00109 0.00033
Pb6 -0.00180 0.00646 0.00020
Pb7 0.00099 0.00310 -0.00020
Pb8 -0.00014 0.00298 0.00053
Pb9 -0.00214 -0.00023 0.00006
Pb10 -0.00974 0.00571 0.00004
Pb11 0.00068 -0.00478 -0.00057
Pb12 -0.00019 -0.00757 -0.00039
Pb13 0.00080 0.00104 -0.00039
Pb14 -0.00036 0.00329 -0.00042
Pb15 -0.00079 0.00470 0.00077
Pb16 -0.00131 -0.00004 -0.00001

Pb3 moved by 0.00000 -0.01500 0.00000; energy -255554.762871
O1 -0.01456 -0.08677 -0.05791
O2 -0.00457 -0.00053 -0.00004
O3 0.00324 0.00074 -0.00026
O4 -0.02337 -0.08929 0.04672
O5 0.00400 0.00281 0.00104
O6 0.00051 0.00738 -0.00002
O7 -0.00074 0.00483 -0.00184
O8 0.00119 0.00487 0.00107
O9 -0.00090 0.00353 0.00187
O10 0.00160 0.00290 -0.00169
O11 0.00150 0.00129 0.00183
O12 0.00100 0.00568 0.00028
O13 -0.00750 -0.00086 -0.00604
O14 0.00146 -0.00039 -0.00130
O15 -0.00792 -0.00184 0.00710
O16 0.00263 0.00201 -0.00037
O17 -0.00215 0.00273 -0.00168
O18 0.00131 -0.00131 0.00100
O19 -0.00186 0.00405 0.00177
O20 0.00128 0.00023 -0.00071
Ca1 -0.01395 -0.02626 -0.00267
Ca2 -0.00197 -0.00316 -0.00011
Ca3 0.00072 -0.00054 -0.00008
Ca4 0.00109 -0.00365 -0.00005
Br1 0.01677 -0.01404 0.00107
Br2 0.00019 -0.00018 -0.00056
Br3 0.00063 0.00199 -0.00031
Br4 -0.00081 0.00116 -0.00009
Br5 0.00517 -0.00295 0.00048
Br6 0.00182 -0.00146 0.00015
Br7 0.00072 0.00081 0.00027
Br8 0.00151 0.00187 0.00012
Ba1 0.00769 -0.01011 0.00100
Ba2 -0.00234 -0.00798 0.00058
Ba3 -0.00246 -0.00077 -0.00015
Ba4 0.00080 -0.00172 -0.00018
Pb1 -0.01732 0.00539 0.00116
Pb2 -0.00623 -0.00058 0.00024
Pb3 0.04493 0.21505 0.01026
Pb4 -0.00672 0.00085 -0.00058
Pb5 0.00112 -0.00455 0.00041
Pb6 -0.00001 -0.00301 0.00054
Pb7 0.00059 -0.00082 0.00016
Pb8 -0.00142 -0.00531 -0.00057
Pb9 0.00062 0.00251 -0.00004
Pb10 0.01144 -0.00806 -0.00001
Pb11 -0.00243 0.00138 -0.00017
Pb12 0.00200 0.01113 -0.00035
Pb13 0.00100 -0.00451 -0.00035
Pb14 -0.00142 0.00014 -0.00032
Pb15 0.00239 -0.00244 -0.00074
Pb16 -0.00026 -0.00228 0.00005
```

The force constants are Φ(iα, jβ) = −ΔF(jβ)/Δu(iα), with the forces at rest taken off. In the first cell the force on O1 changes by -0.15705 eV/Å along its shift, so its spring that way is 0.15705/0.015 = 10.470 eV/Å² from this one sense. The two senses are averaged, and symmetry supplies the other atoms.

An exact Φ is symmetric, and each row sums to zero over the atoms, since moving the whole crystal costs nothing. The raw one is asymmetric by 0.00026 eV/Å² in root mean square and 0.0041 at most, and its sums miss zero by up to 0.002. Both faults were taken out. That repair, weighted by the masses and applied to a mode's eigenvector, measures the mode's noise, which is taken as no less than the root-mean-square asymmetry divided by the mode's mean mass, weighted by the squared displacements. For the lowest mode its size is 7.43e-06 eV/Å²/amu, which is worth 521.47 × √7.43e-06 = 1.4 cm⁻¹. A mode whose frequency is under its own noise can't be told from zero.

Each site's own block of Φ gives the springs that hold it when all other atoms stand still, and the frequencies at which it would rattle alone:

| Site | Atoms | Principal springs (eV/Å²) | Lone frequencies (cm⁻¹) |
| --- | --- | --- | --- |
| O1 | 8 | 5.25 6.77 13.59 | 299 339 481 |
| O2 | 4 | 2.90 5.11 13.76 | 222 295 484 |
| O3 | 8 | 4.45 8.13 13.08 | 275 372 471 |
| Ca1 | 4 | 5.85 6.78 9.64 | 199 215 256 |
| Br1 | 8 | 1.00 2.03 4.52 | 58 83 124 |
| Ba1 | 4 | 3.55 4.46 6.35 | 84 94 112 |
| Pb1 | 8 | 7.95 10.38 14.26 | 102 117 137 |
| Pb3 | 8 | 4.66 9.55 15.78 | 78 112 144 |

### The modes

Dividing Φ by the square roots of the two masses gives the dynamical matrix, whose eigenvalues are the squared frequencies. Three are the crystal's rigid translations, which leaves 153 optical modes. The matrix was first split by the point group's representations, so that each mode has a label however close two frequencies lie. By symmetry the optical modes are 21Ag + 18B1g + 21B2g + 18B3g, allowed in Raman spectra alone; 20B1u + 17B2u + 20B3u, allowed in infrared spectra alone; 18Au, allowed in neither.

For the highest mode the eigenvalue is 1.1908 eV/Å²/amu, and 521.47 × √1.1908 = 569.1 cm⁻¹. These are transverse frequencies, without the field of a long polar wave. The number of atoms that take part is the inverse of the sum of the squares of their shares of the kinetic energy.

| Mode | cm⁻¹ | THz | Symmetry | Allowed in | Atoms taking part | Kinetic energy and motion |
| --- | --- | --- | --- | --- | --- | --- |
| 1 | 19.8 | 0.59 | B3g | Raman | 25.4 | Pb 78% |
| 2 | 19.9 | 0.60 | B1g | Raman | 31.7 | Pb 63%, Br 16% |
| 3 | 23.9 | 0.72 | B2g | Raman | 29.4 | Pb 65% |
| 4 | 24.9 | 0.75 | Ag | Raman | 26.8 | Pb 72% |
| 5 | 28.7 | 0.86 | Au | silent | 30.8 | Pb 64%, Br 19% |
| 6 | 29.2 | 0.88 | B3u | infrared | 29.4 | Pb 67% |
| 7 | 29.4 | 0.88 | B2u | infrared | 28.3 | Pb 56%, Br 35% |
| 8 | 31.8 | 0.95 | Au | silent | 28.3 | Pb 62%, Br 17%, Ba 17% |
| 9 | 32.1 | 0.96 | B3g | Raman | 17.8 | Br 63%, Pb 23% |
| 10 | 33.0 | 0.99 | Ag | Raman | 30.2 | Pb 63%, Ba 16% |
| 11 | 41.5 | 1.24 | B1g | Raman | 14.6 | Br 71%, Pb 24% |
| 12 | 42.2 | 1.27 | Au | silent | 25.3 | Pb 63%, Br 34% |
| 13 | 44.9 | 1.34 | B2u | infrared | 17.6 | Br 60%, Pb 38% |
| 14 | 45.5 | 1.36 | B3g | Raman | 25.9 | Pb 59%, Br 22%, Ba 17% |
| 15 | 48.4 | 1.45 | B1g | Raman | 17.8 | Pb 89% |
| 16 | 50.0 | 1.50 | B1g | Raman | 21.6 | Pb 82% |
| 17 | 50.1 | 1.50 | Au | silent | 19.9 | Br 50%, Pb 46% |
| 18 | 51.2 | 1.54 | B1u | infrared | 20.2 | Pb 76%, Br 18% |
| 19 | 52.3 | 1.57 | B2g | Raman | 28.3 | Pb 45%, Br 41% |
| 20 | 52.6 | 1.58 | B2u | infrared | 20.3 | Pb 85% |
| 21 | 55.8 | 1.67 | B3g | Raman | 21.0 | Pb 84% |
| 22 | 58.3 | 1.75 | B2g | Raman | 13.3 | Pb 75%, Br 22% |
| 23 | 60.0 | 1.80 | B1u | infrared | 17.2 | Br 61%, Ba 19%, Pb 18% |
| 24 | 60.4 | 1.81 | Ag | Raman | 12.5 | Br 79% |
| 25 | 64.1 | 1.92 | B3u | infrared | 13.8 | Br 73%, Pb 23% |
| 26 | 64.2 | 1.93 | Ag | Raman | 21.4 | Pb 68%, Br 19% |
| 27 | 66.5 | 1.99 | B2g | Raman | 31.2 | Pb 52%, Br 32% |
| 28 | 67.5 | 2.02 | Au | silent | 20.5 | Pb 80% |
| 29 | 67.6 | 2.03 | B3g | Raman | 25.4 | Pb 72%, Br 22% |
| 30 | 67.6 | 2.03 | B3u | infrared | 15.5 | Ba 46%, Pb 28%, Br 22% |
| 31 | 70.0 | 2.10 | Ag | Raman | 15.6 | Ba 45%, Pb 34%, Br 19% |
| 32 | 70.3 | 2.11 | B1u | infrared | 25.1 | Pb 78% |
| 33 | 71.9 | 2.16 | B1g | Raman | 26.7 | Pb 56%, Br 37% |
| 34 | 74.4 | 2.23 | B2u | infrared | 24.6 | Pb 56%, Br 38% |
| 35 | 74.9 | 2.25 | B3g | Raman | 14.9 | Br 69%, Pb 29% |
| 36 | 75.0 | 2.25 | B3u | infrared | 21.8 | Pb 48%, Ba 33%, Br 18% |
| 37 | 75.9 | 2.27 | B1g | Raman | 23.3 | Br 49%, Pb 41% |
| 38 | 76.0 | 2.28 | B2g | Raman | 14.9 | Ba 47%, Pb 36% |
| 39 | 76.4 | 2.29 | B1u | infrared | 22.9 | Pb 37%, Br 30%, Ba 29% |
| 40 | 77.1 | 2.31 | Au | silent | 21.3 | Br 55%, Pb 35% |
| 41 | 80.9 | 2.43 | B1u | infrared | 17.6 | Pb 54%, Ba 39% |
| 42 | 81.0 | 2.43 | B2u | infrared | 22.7 | Br 46%, Pb 41% |
| 43 | 81.9 | 2.46 | B2g | Raman | 17.8 | Pb 47%, Ba 40% |
| 44 | 82.2 | 2.47 | Ag | Raman | 24.4 | Pb 43%, Br 35%, Ba 15% |
| 45 | 84.3 | 2.53 | B3u | infrared | 19.6 | Pb 62%, Br 26% |
| 46 | 84.4 | 2.53 | B3g | Raman | 17.8 | Pb 92% |
| 47 | 85.2 | 2.55 | B1u | infrared | 20.3 | Br 39%, Pb 31%, Ba 28% |
| 48 | 86.1 | 2.58 | B1g | Raman | 21.8 | Pb 84% |
| 49 | 87.1 | 2.61 | B2g | Raman | 17.9 | Br 62%, Pb 28% |
| 50 | 87.1 | 2.61 | Ag | Raman | 19.8 | Pb 61%, Ba 20% |
| 51 | 88.4 | 2.65 | B3u | infrared | 20.9 | Pb 54%, Ba 22%, Br 17% |
| 52 | 89.6 | 2.69 | Au | silent | 20.1 | Pb 88% |
| 53 | 91.0 | 2.73 | B1u | infrared | 31.8 | Pb 53%, Br 31% |
| 54 | 92.3 | 2.77 | B2u | infrared | 25.1 | Pb 73% |
| 55 | 92.7 | 2.78 | Ag | Raman | 28.7 | Pb 54%, Br 35% |
| 56 | 93.2 | 2.79 | B3u | infrared | 29.0 | Pb 52%, Br 36% |
| 57 | 93.6 | 2.81 | B2u | infrared | 18.9 | Pb 85% |
| 58 | 93.8 | 2.81 | B2g | Raman | 32.0 | Pb 57%, Br 23% |
| 59 | 94.6 | 2.84 | Au | silent | 20.9 | Pb 73%, Br 21% |
| 60 | 95.0 | 2.85 | B1g | Raman | 20.0 | Pb 79% |
| 61 | 96.8 | 2.90 | B3g | Raman | 23.7 | Pb 71%, Br 19% |
| 62 | 100.0 | 3.00 | B2u | infrared | 13.2 | Ba 50%, Pb 38% |
| 63 | 102.5 | 3.07 | B2g | Raman | 24.1 | Pb 61%, Ba 26% |
| 64 | 103.4 | 3.10 | B1g | Raman | 9.0 | Ba 64%, Pb 28% |
| 65 | 103.9 | 3.11 | B1u | infrared | 27.3 | Pb 64%, Ba 19% |
| 66 | 104.7 | 3.14 | B3g | Raman | 10.4 | Ba 59%, Pb 33% |
| 67 | 105.8 | 3.17 | Au | silent | 10.1 | Ba 60%, Pb 32% |
| 68 | 111.6 | 3.35 | Ag | Raman | 19.8 | Pb 49%, Ba 30% |
| 69 | 111.7 | 3.35 | B3u | infrared | 23.1 | Pb 49%, Ba 24% |
| 70 | 121.4 | 3.64 | B3u | infrared | 12.9 | Pb 80% |
| 71 | 122.2 | 3.66 | B2u | infrared | 13.6 | Br 73%, Pb 23% |
| 72 | 122.5 | 3.67 | Ag | Raman | 14.6 | Pb 76% |
| 73 | 122.8 | 3.68 | B1g | Raman | 11.1 | Br 83%, Pb 16% |
| 74 | 125.6 | 3.76 | B1u | infrared | 22.0 | Br 53%, Pb 28% |
| 75 | 126.3 | 3.79 | B3g | Raman | 12.6 | Br 78%, Pb 20% |
| 76 | 126.9 | 3.81 | Au | silent | 12.2 | Br 80%, Pb 18% |
| 77 | 127.2 | 3.81 | Ag | Raman | 18.7 | Br 58%, Pb 20%, Ba 19% |
| 78 | 128.9 | 3.87 | B2g | Raman | 27.1 | Pb 50%, Br 27%, Ba 15% |
| 79 | 128.9 | 3.87 | B3u | infrared | 20.7 | Br 53%, Pb 25%, Ba 18% |
| 80 | 138.2 | 4.14 | B2g | Raman | 29.2 | Pb 37%, Br 36%, Ba 16% |
| 81 | 138.7 | 4.16 | B1u | infrared | 22.7 | Pb 50%, Ba 23%, Br 21% |
| 82 | 153.6 | 4.60 | B2g | Raman | 22.2 | O 52%, Ca 32% |
| 83 | 154.1 | 4.62 | B1u | infrared | 21.2 | O 47%, Ca 36% |
| 84 | 156.4 | 4.69 | Ag | Raman | 20.3 | O 45%, Ca 37% |
| 85 | 158.0 | 4.74 | B3u | infrared | 20.8 | O 47%, Ca 35% |
| 86 | 182.3 | 5.47 | Ag | Raman | 7.8 | Ca 71% |
| 87 | 183.7 | 5.51 | B1u | infrared | 7.3 | Ca 73% |
| 88 | 183.7 | 5.51 | B3u | infrared | 7.9 | Ca 71% |
| 89 | 186.4 | 5.59 | B2g | Raman | 7.9 | Ca 70% |
| 90 | 223.9 | 6.71 | Ag | Raman | 7.3 | O 87% |
| 91 | 224.0 | 6.72 | B3u | infrared | 7.5 | O 86% |
| 92 | 229.5 | 6.88 | B2g | Raman | 7.8 | O 82% |
| 93 | 229.5 | 6.88 | Au | silent | 17.2 | O 59%, Ca 36% |
| 94 | 229.6 | 6.88 | B1u | infrared | 7.5 | O 84% |
| 95 | 229.6 | 6.88 | B3g | Raman | 17.0 | O 58%, Ca 37% |
| 96 | 230.5 | 6.91 | B1g | Raman | 19.4 | O 67%, Ca 28% |
| 97 | 230.9 | 6.92 | B2u | infrared | 20.6 | O 73%, Ca 24% |
| 98 | 241.7 | 7.24 | B2u | infrared | 12.7 | Ca 46%, O 44% |
| 99 | 241.7 | 7.25 | B1g | Raman | 14.1 | O 53%, Ca 39% |
| 100 | 242.5 | 7.27 | B3g | Raman | 14.6 | O 57%, Ca 36% |
| 101 | 243.8 | 7.31 | Au | silent | 14.2 | O 54%, Ca 39% |
| 102 | 265.8 | 7.97 | B2g | Raman | 17.1 | O 59%, Ca 39% |
| 103 | 266.8 | 8.00 | B3u | infrared | 15.3 | O 56%, Ca 42% |
| 104 | 267.2 | 8.01 | B1u | infrared | 16.5 | O 58%, Ca 40% |
| 105 | 268.4 | 8.05 | Ag | Raman | 15.3 | O 55%, Ca 43% |
| 106 | 290.2 | 8.70 | Ag | Raman | 5.3 | O 90% |
| 107 | 291.3 | 8.73 | B3u | infrared | 5.5 | O 89% |
| 108 | 293.2 | 8.79 | B2g | Raman | 5.9 | O 91% |
| 109 | 295.6 | 8.86 | B1u | infrared | 6.0 | O 93% |
| 110 | 301.9 | 9.05 | Au | silent | 17.0 | O 92%; stretches Pb–O |
| 111 | 302.6 | 9.07 | B2u | infrared | 16.8 | O 92%; stretches Pb–O |
| 112 | 303.6 | 9.10 | B3g | Raman | 17.5 | O 91%; stretches Pb–O |
| 113 | 304.2 | 9.12 | B1g | Raman | 16.4 | O 93%; stretches Pb–O |
| 114 | 312.4 | 9.37 | B1g | Raman | 22.3 | O 80% |
| 115 | 314.0 | 9.41 | B2u | infrared | 19.7 | O 81% |
| 116 | 316.2 | 9.48 | B3g | Raman | 19.2 | O 84% |
| 117 | 319.7 | 9.59 | Au | silent | 20.1 | O 86% |
| 118 | 335.6 | 10.06 | B1u | infrared | 16.3 | O 95%; stretches Pb–O |
| 119 | 335.9 | 10.07 | B3u | infrared | 15.8 | O 95%; stretches Pb–O |
| 120 | 336.4 | 10.08 | B2g | Raman | 16.5 | O 95%; stretches Pb–O |
| 121 | 336.8 | 10.10 | Ag | Raman | 15.5 | O 95%; stretches Pb–O |
| 122 | 356.2 | 10.68 | B2u | infrared | 18.2 | O 88% |
| 123 | 360.7 | 10.81 | B3g | Raman | 18.7 | O 89%; stretches Pb–O |
| 124 | 363.7 | 10.90 | Ag | Raman | 20.7 | O 90% |
| 125 | 364.4 | 10.92 | B3u | infrared | 20.6 | O 91% |
| 126 | 366.4 | 10.98 | Au | silent | 20.0 | O 89% |
| 127 | 374.1 | 11.22 | B1g | Raman | 22.9 | O 89%; stretches Pb–O |
| 128 | 384.7 | 11.53 | B2g | Raman | 19.3 | O 88% |
| 129 | 389.0 | 11.66 | B1u | infrared | 20.7 | O 88% |
| 130 | 416.0 | 12.47 | Au | silent | 17.3 | O 96%; stretches Pb–O |
| 131 | 416.9 | 12.50 | B1g | Raman | 17.4 | O 96%; stretches Pb–O |
| 132 | 420.2 | 12.60 | B2u | infrared | 17.4 | O 96%; stretches Pb–O |
| 133 | 420.4 | 12.60 | B3g | Raman | 17.4 | O 96%; stretches Pb–O |
| 134 | 432.8 | 12.98 | Ag | Raman | 15.1 | O 96%; stretches Pb–O |
| 135 | 433.8 | 13.00 | B1u | infrared | 15.6 | O 96%; stretches Pb–O |
| 136 | 436.2 | 13.08 | B3u | infrared | 14.3 | O 95%; stretches Pb–O |
| 137 | 437.3 | 13.11 | B2g | Raman | 15.7 | O 96%; stretches Pb–O |
| 138 | 444.2 | 13.32 | Ag | Raman | 18.0 | O 96%; stretches Pb–O |
| 139 | 447.0 | 13.40 | B3u | infrared | 18.2 | O 96%; stretches Pb–O |
| 140 | 448.5 | 13.45 | B1u | infrared | 19.6 | O 95%; stretches Pb–O |
| 141 | 452.2 | 13.56 | B2g | Raman | 19.2 | O 95%; stretches Pb–O |
| 142 | 466.4 | 13.98 | B2u | infrared | 8.0 | O 96%; stretches Pb–O |
| 143 | 472.3 | 14.16 | Au | silent | 6.7 | O 95%; stretches Pb–O |
| 144 | 476.7 | 14.29 | B3g | Raman | 13.9 | O 96%; stretches Pb–O |
| 145 | 531.4 | 15.93 | B1g | Raman | 17.6 | O 96%; stretches Pb–O |
| 146 | 540.3 | 16.20 | B2g | Raman | 17.6 | O 97%; stretches Pb–O |
| 147 | 542.1 | 16.25 | B2u | infrared | 21.2 | O 97%; stretches Pb–O |
| 148 | 542.4 | 16.26 | B3g | Raman | 16.9 | O 96%; stretches Pb–O |
| 149 | 542.6 | 16.27 | Ag | Raman | 17.1 | O 97%; stretches Pb–O |
| 150 | 546.5 | 16.38 | B1g | Raman | 6.6 | O 92%; stretches Pb–O |
| 151 | 554.0 | 16.61 | B3u | infrared | 17.1 | O 97%; stretches Pb–O |
| 152 | 561.6 | 16.84 | Au | silent | 20.8 | O 96%; stretches Pb–O |
| 153 | 569.1 | 17.06 | B1u | infrared | 17.4 | O 96%; stretches Pb–O |

The eigenvectors of the lowest and highest modes follow, weighted by mass and of unit length, with one partner of any degenerate set:

| Atom | 20 cm⁻¹ (B3g) | 20 cm⁻¹ (B1g) | 24 cm⁻¹ (B2g) | 562 cm⁻¹ (Au) | 569 cm⁻¹ (B1u) |
| --- | --- | --- | --- | --- | --- |
| O1 | 0.010 0.054 0.001 | 0.011 -0.057 -0.002 | 0.002 -0.005 0.056 | -0.104 -0.095 -0.192 | -0.109 -0.116 -0.192 |
| O2 | 0.000 -0.059 0.000 | 0.000 -0.055 0.000 | 0.000 0.000 0.058 | 0.000 -0.178 0.000 | -0.040 0.000 -0.002 |
| O3 | 0.003 0.065 0.000 | -0.011 0.065 -0.003 | 0.001 0.005 -0.056 | 0.102 0.064 0.182 | 0.114 0.100 0.185 |
| O4 | 0.003 0.065 0.000 | 0.011 -0.065 -0.003 | 0.001 0.005 0.056 | -0.102 -0.064 0.182 | -0.114 -0.100 0.185 |
| O5 | 0.010 0.054 -0.001 | -0.011 0.057 -0.002 | 0.002 -0.005 -0.056 | 0.104 0.095 -0.192 | 0.109 0.116 -0.192 |
| O6 | 0.000 -0.059 0.000 | 0.000 0.055 0.000 | 0.000 0.000 -0.058 | 0.000 0.178 0.000 | 0.040 0.000 -0.002 |
| O7 | -0.003 0.065 0.000 | 0.011 0.065 0.003 | 0.001 -0.005 -0.056 | -0.102 0.064 -0.182 | 0.114 -0.100 0.185 |
| O8 | -0.010 0.054 -0.001 | -0.011 -0.057 0.002 | 0.002 0.005 0.056 | 0.104 -0.095 0.192 | -0.109 0.116 -0.192 |
| O9 | -0.010 0.054 0.001 | 0.011 0.057 0.002 | 0.002 0.005 -0.056 | -0.104 0.095 0.192 | 0.109 -0.116 -0.192 |
| O10 | -0.003 0.065 0.000 | -0.011 -0.065 0.003 | 0.001 -0.005 0.056 | 0.102 -0.064 -0.182 | -0.114 0.100 0.185 |
| O11 | -0.003 -0.065 0.000 | 0.011 -0.065 0.003 | -0.001 -0.005 0.056 | 0.102 0.064 0.182 | 0.114 0.100 0.185 |
| O12 | 0.000 0.059 0.000 | 0.000 -0.055 0.000 | 0.000 0.000 0.058 | 0.000 0.178 0.000 | 0.040 0.000 -0.002 |
| O13 | -0.010 -0.054 -0.001 | -0.011 0.057 0.002 | -0.002 0.005 -0.056 | -0.104 -0.095 -0.192 | -0.109 -0.116 -0.192 |
| O14 | -0.010 -0.054 0.001 | 0.011 -0.057 0.002 | -0.002 0.005 0.056 | 0.104 0.095 -0.192 | 0.109 0.116 -0.192 |
| O15 | -0.003 -0.065 0.000 | -0.011 0.065 0.003 | -0.001 -0.005 -0.056 | -0.102 -0.064 0.182 | -0.114 -0.100 0.185 |
| O16 | 0.000 0.059 0.000 | 0.000 0.055 0.000 | 0.000 0.000 -0.058 | 0.000 -0.178 0.000 | -0.040 0.000 -0.002 |
| O17 | 0.010 -0.054 0.001 | 0.011 0.057 -0.002 | -0.002 -0.005 -0.056 | 0.104 -0.095 0.192 | -0.109 0.116 -0.192 |
| O18 | 0.003 -0.065 0.000 | -0.011 -0.065 -0.003 | -0.001 0.005 0.056 | -0.102 0.064 -0.182 | 0.114 -0.100 0.185 |
| O19 | 0.003 -0.065 0.000 | 0.011 0.065 -0.003 | -0.001 0.005 -0.056 | 0.102 -0.064 -0.182 | -0.114 0.100 0.185 |
| O20 | 0.010 -0.054 -0.001 | -0.011 -0.057 -0.002 | -0.002 -0.005 0.056 | -0.104 0.095 0.192 | 0.109 -0.116 -0.192 |
| Ca1 | 0.000 0.097 0.000 | 0.000 -0.080 0.000 | 0.000 0.000 0.099 | 0.000 -0.009 0.000 | 0.025 0.000 -0.001 |
| Ca2 | 0.000 0.097 0.000 | 0.000 0.080 0.000 | 0.000 0.000 -0.099 | 0.000 0.009 0.000 | -0.025 0.000 -0.001 |
| Ca3 | 0.000 -0.097 0.000 | 0.000 -0.080 0.000 | 0.000 0.000 0.099 | 0.000 0.009 0.000 | -0.025 0.000 -0.001 |
| Ca4 | 0.000 -0.097 0.000 | 0.000 0.080 0.000 | 0.000 0.000 -0.099 | 0.000 -0.009 0.000 | 0.025 0.000 -0.001 |
| Br1 | 0.069 0.037 0.061 | 0.071 0.079 0.095 | 0.003 -0.005 0.123 | 0.009 -0.002 0.000 | 0.009 -0.001 0.001 |
| Br2 | 0.069 0.037 -0.061 | -0.071 -0.079 0.095 | 0.003 -0.005 -0.123 | -0.009 0.002 0.000 | -0.009 0.001 0.001 |
| Br3 | -0.069 0.037 0.061 | 0.071 -0.079 -0.095 | 0.003 0.005 -0.123 | 0.009 0.002 0.000 | -0.009 -0.001 0.001 |
| Br4 | -0.069 0.037 -0.061 | -0.071 0.079 -0.095 | 0.003 0.005 0.123 | -0.009 -0.002 0.000 | 0.009 0.001 0.001 |
| Br5 | -0.069 -0.037 0.061 | 0.071 0.079 -0.095 | -0.003 0.005 0.123 | -0.009 0.002 0.000 | -0.009 0.001 0.001 |
| Br6 | -0.069 -0.037 -0.061 | -0.071 -0.079 -0.095 | -0.003 0.005 -0.123 | 0.009 -0.002 0.000 | 0.009 -0.001 0.001 |
| Br7 | 0.069 -0.037 0.061 | 0.071 -0.079 0.095 | -0.003 -0.005 -0.123 | -0.009 -0.002 0.000 | 0.009 0.001 0.001 |
| Br8 | 0.069 -0.037 -0.061 | -0.071 0.079 0.095 | -0.003 -0.005 0.123 | 0.009 0.002 0.000 | -0.009 -0.001 0.001 |
| Ba1 | 0.000 0.095 0.000 | 0.000 -0.163 0.000 | 0.005 0.000 0.174 | 0.000 0.016 0.000 | 0.009 0.000 0.000 |
| Ba2 | 0.000 0.095 0.000 | 0.000 0.163 0.000 | 0.005 0.000 -0.174 | 0.000 -0.016 0.000 | -0.009 0.000 0.000 |
| Ba3 | 0.000 -0.095 0.000 | 0.000 -0.163 0.000 | -0.005 0.000 0.174 | 0.000 -0.016 0.000 | -0.009 0.000 0.000 |
| Ba4 | 0.000 -0.095 0.000 | 0.000 0.163 0.000 | -0.005 0.000 -0.174 | 0.000 0.016 0.000 | 0.009 0.000 0.000 |
| Pb1 | 0.029 0.212 0.011 | 0.018 -0.199 -0.019 | 0.005 0.000 0.223 | 0.026 -0.029 -0.001 | 0.029 -0.004 -0.003 |
| Pb2 | 0.029 0.212 -0.011 | -0.018 0.199 -0.019 | 0.005 0.000 -0.223 | -0.026 0.029 -0.001 | -0.029 0.004 -0.003 |
| Pb3 | 0.138 0.179 -0.004 | -0.016 -0.196 0.000 | 0.004 0.003 0.179 | 0.018 0.050 0.006 | 0.020 0.054 0.005 |
| Pb4 | 0.138 0.179 0.004 | 0.016 0.196 0.000 | 0.004 0.003 -0.179 | -0.018 -0.050 0.006 | -0.020 -0.054 0.005 |
| Pb5 | -0.138 0.179 -0.004 | -0.016 0.196 0.000 | 0.004 -0.003 -0.179 | 0.018 -0.050 -0.006 | -0.020 0.054 0.005 |
| Pb6 | -0.138 0.179 0.004 | 0.016 -0.196 0.000 | 0.004 -0.003 0.179 | -0.018 0.050 -0.006 | 0.020 -0.054 0.005 |
| Pb7 | -0.029 0.212 0.011 | 0.018 0.199 0.019 | 0.005 0.000 -0.223 | 0.026 0.029 0.001 | -0.029 -0.004 -0.003 |
| Pb8 | -0.029 0.212 -0.011 | -0.018 -0.199 0.019 | 0.005 0.000 0.223 | -0.026 -0.029 0.001 | 0.029 0.004 -0.003 |
| Pb9 | -0.029 -0.212 0.011 | 0.018 -0.199 0.019 | -0.005 0.000 0.223 | -0.026 0.029 -0.001 | -0.029 0.004 -0.003 |
| Pb10 | -0.029 -0.212 -0.011 | -0.018 0.199 0.019 | -0.005 0.000 -0.223 | 0.026 -0.029 -0.001 | 0.029 -0.004 -0.003 |
| Pb11 | -0.138 -0.179 -0.004 | -0.016 -0.196 0.000 | -0.004 -0.003 0.179 | -0.018 -0.050 0.006 | -0.020 -0.054 0.005 |
| Pb12 | -0.138 -0.179 0.004 | 0.016 0.196 0.000 | -0.004 -0.003 -0.179 | 0.018 0.050 0.006 | 0.020 0.054 0.005 |
| Pb13 | 0.138 -0.179 -0.004 | -0.016 0.196 0.000 | -0.004 0.003 -0.179 | -0.018 0.050 -0.006 | 0.020 -0.054 0.005 |
| Pb14 | 0.138 -0.179 0.004 | 0.016 -0.196 0.000 | -0.004 0.003 0.179 | 0.018 -0.050 -0.006 | -0.020 0.054 0.005 |
| Pb15 | 0.029 -0.212 0.011 | 0.018 0.199 -0.019 | -0.005 0.000 -0.223 | -0.026 -0.029 0.001 | 0.029 0.004 -0.003 |
| Pb16 | 0.029 -0.212 -0.011 | -0.018 -0.199 -0.019 | -0.005 0.000 0.223 | 0.026 0.029 0.001 | -0.029 -0.004 -0.003 |

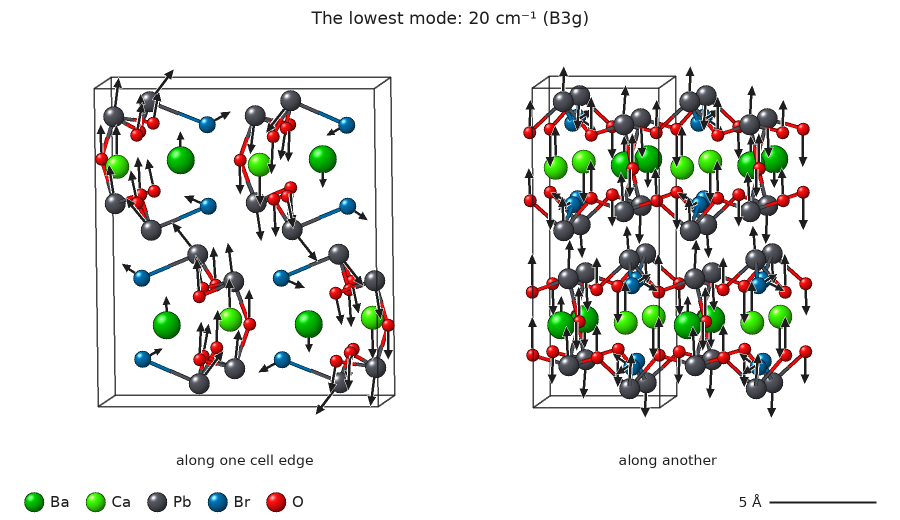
The lowest mode of polymorph F1 of BaCaPb4Br2O5, at 20 cm⁻¹ (B3g). Its kinetic energy and motion: Pb 78%. The arrows give the atoms' displacements, much enlarged and seen along two edges of the cell. Those under 15% of the largest are left out.

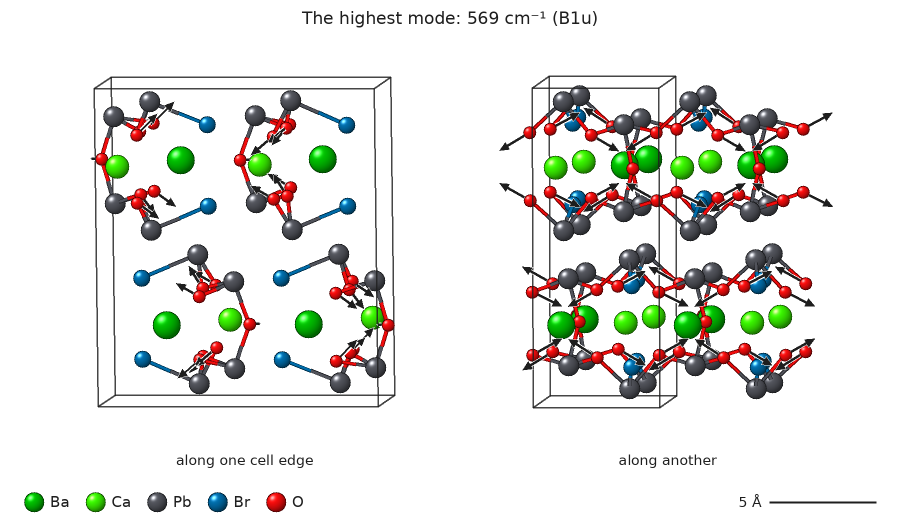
The highest mode of polymorph F1 of BaCaPb4Br2O5, at 569 cm⁻¹ (B1u). Its kinetic energy and motion: O 96%; stretches Pb–O. The arrows give the atoms' displacements, much enlarged and seen along two edges of the cell. Those under 15% of the largest are left out.

### Convergence and error bars

To test the settings, a mode was frozen in, by 0.03 Å for the atom that moves most, in both senses. The table has its normal coordinate Q in Å √amu, and the returned forces projected on it, in eV/(Å √amu). The frequency is 521.47 times the root of (F₋ − F₊)/2Q.

| Mode | k-mesh | Cutoff (eV) | Q | F₊ | F₋ | cm⁻¹ |
| --- | --- | --- | --- | --- | --- | --- |
| 129 cm⁻¹ (B3u) | 4×2×2 | 500 | 1.04385 | -0.063956 | 0.063956 | 129.08 |
| 129 cm⁻¹ (B3u) | 6×3×3 | 500 | 1.04385 | -0.063955 | 0.063955 | 129.08 |
| 129 cm⁻¹ (B3u) | 4×2×2 | 650 | 1.04385 | -0.063926 | 0.063926 | 129.05 |
| 569 cm⁻¹ (B1u) | 4×2×2 | 500 | 0.48099 | -0.573640 | 0.573640 | 569.48 |
| 569 cm⁻¹ (B1u) | 6×3×3 | 500 | 0.48099 | -0.573627 | 0.573627 | 569.48 |
| 569 cm⁻¹ (B1u) | 4×2×2 | 650 | 0.48099 | -0.573723 | 0.573723 | 569.52 |

So the mode at 129 cm⁻¹ (B3u) moves by 0.00 for the finer mesh, 0.03 for the higher cutoff, 0.14 for freezing the mode in place of single atoms and 0.02 for the noise in the force constants, which add in quadrature to ±0.2 cm⁻¹.

So the mode at 569 cm⁻¹ (B1u) moves by 0.01 for the finer mesh, 0.04 for the higher cutoff, 0.43 for freezing the mode in place of single atoms and 0.02 for the noise in the force constants, which add in quadrature to ±0.5 cm⁻¹.

The error bars are numerical, and rounded up. They leave out the functional's own error, which is usually the larger, and all effects of temperature.

### Against the learned potential

The search for structures calculated the same modes in its learned interatomic potential, which is neither PET-MAD nor PET-OMat, and returned the frequencies in the last column.

| Place | DFT (cm⁻¹) | Potential (cm⁻¹) |
| --- | --- | --- |
| 1 | 20 | 19 |
| 2 | 20 | 20 |
| 3 | 24 | 24 |
| 4 | 25 | 26 |
| 5 | 29 | 29 |
| 6 | 29 | 30 |
| 7 | 29 | 31 |
| 8 | 32 | 33 |
| 9 | 32 | 33 |
| 10 | 33 | 36 |
| 11 | 41 | 44 |
| 12 | 42 | 44 |
| 13 | 45 | 46 |
| 14 | 46 | 47 |
| 15 | 48 | 49 |
| 16 | 50 | 52 |
| 17 | 50 | 52 |
| 18 | 51 | 52 |
| 19 | 52 | 54 |
| 20 | 53 | 54 |
| 21 | 56 | 57 |
| 22 | 58 | 60 |
| 23 | 60 | 61 |
| 24 | 60 | 63 |
| 25 | 64 | 65 |
| 26 | 64 | 66 |
| 27 | 66 | 68 |
| 28 | 67 | 69 |
| 29 | 68 | 69 |
| 30 | 68 | 69 |
| 31 | 70 | 71 |
| 32 | 70 | 72 |
| 33 | 72 | 74 |
| 34 | 74 | 76 |
| 35 | 75 | 77 |
| 36 | 75 | 77 |
| 37 | 76 | 77 |
| 38 | 76 | 78 |
| 39 | 76 | 78 |
| 40 | 77 | 79 |
| 41 | 81 | 82 |
| 42 | 81 | 82 |
| 43 | 82 | 82 |
| 44 | 82 | 83 |
| 45 | 84 | 85 |
| 46 | 84 | 85 |
| 47 | 85 | 87 |
| 48 | 86 | 87 |
| 49 | 87 | 89 |
| 50 | 87 | 89 |
| 51 | 88 | 90 |
| 52 | 90 | 91 |
| 53 | 91 | 93 |
| 54 | 92 | 94 |
| 55 | 93 | 94 |
| 56 | 93 | 94 |
| 57 | 94 | 95 |
| 58 | 94 | 96 |
| 59 | 95 | 96 |
| 60 | 95 | 96 |
| 61 | 97 | 97 |
| 62 | 100 | 102 |
| 63 | 102 | 103 |
| 64 | 103 | 105 |
| 65 | 104 | 106 |
| 66 | 105 | 107 |
| 67 | 106 | 107 |
| 68 | 112 | 112 |
| 69 | 112 | 112 |
| 70 | 121 | 121 |
| 71 | 122 | 122 |
| 72 | 122 | 123 |
| 73 | 123 | 123 |
| 74 | 126 | 125 |
| 75 | 126 | 125 |
| 76 | 127 | 127 |
| 77 | 127 | 127 |
| 78 | 129 | 128 |
| 79 | 129 | 129 |
| 80 | 138 | 140 |
| 81 | 139 | 141 |
| 82 | 154 | 159 |
| 83 | 154 | 159 |
| 84 | 156 | 161 |
| 85 | 158 | 163 |
| 86 | 182 | 185 |
| 87 | 184 | 187 |
| 88 | 184 | 187 |
| 89 | 186 | 189 |
| 90 | 224 | 231 |
| 91 | 224 | 231 |
| 92 | 230 | 233 |
| 93 | 230 | 234 |
| 94 | 230 | 235 |
| 95 | 230 | 235 |
| 96 | 230 | 235 |
| 97 | 231 | 235 |
| 98 | 242 | 245 |
| 99 | 242 | 245 |
| 100 | 242 | 246 |
| 101 | 244 | 247 |
| 102 | 266 | 273 |
| 103 | 267 | 274 |
| 104 | 267 | 274 |
| 105 | 268 | 275 |
| 106 | 290 | 296 |
| 107 | 291 | 297 |
| 108 | 293 | 300 |
| 109 | 296 | 302 |
| 110 | 302 | 309 |
| 111 | 303 | 309 |
| 112 | 304 | 310 |
| 113 | 304 | 310 |
| 114 | 312 | 318 |
| 115 | 314 | 320 |
| 116 | 316 | 322 |
| 117 | 320 | 326 |
| 118 | 336 | 342 |
| 119 | 336 | 342 |
| 120 | 336 | 342 |
| 121 | 337 | 343 |
| 122 | 356 | 365 |
| 123 | 361 | 365 |
| 124 | 364 | 365 |
| 125 | 364 | 368 |
| 126 | 366 | 373 |
| 127 | 374 | 379 |
| 128 | 385 | 385 |
| 129 | 389 | 390 |
| 130 | 416 | 421 |
| 131 | 417 | 422 |
| 132 | 420 | 425 |
| 133 | 420 | 425 |
| 134 | 433 | 437 |
| 135 | 434 | 439 |
| 136 | 436 | 441 |
| 137 | 437 | 442 |
| 138 | 444 | 449 |
| 139 | 447 | 452 |
| 140 | 449 | 453 |
| 141 | 452 | 457 |
| 142 | 466 | 470 |
| 143 | 472 | 475 |
| 144 | 477 | 482 |
| 145 | 531 | 542 |
| 146 | 540 | 549 |
| 147 | 542 | 550 |
| 148 | 542 | 550 |
| 149 | 543 | 552 |
| 150 | 547 | 552 |
| 151 | 554 | 564 |
| 152 | 562 | 571 |
| 153 | 569 | 579 |

Paired in order of frequency, the learned potential's 153 optical modes differ from DFT's by 4 cm⁻¹ in root mean square, and by 10 at most. Above 100 cm⁻¹ the potential is 1.6% higher at the median. Its lowest is 19 cm⁻¹ and its highest 579. Each method is on its own relaxed cell.

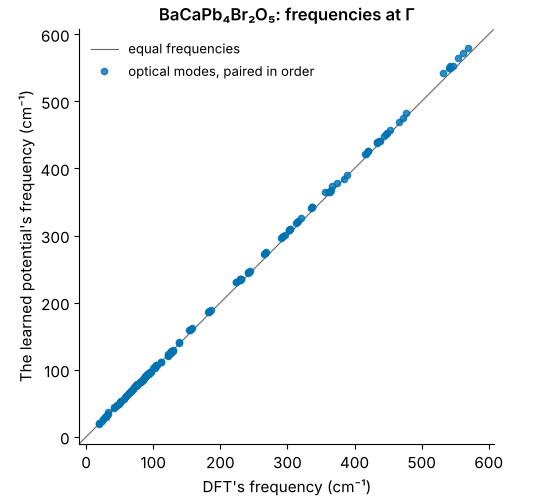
The optical frequencies at Γ of polymorph F1 of BaCaPb4Br2O5, in the learned potential against DFT, paired in order of frequency and not by symmetry. An imaginary frequency is drawn as negative.

```
Our DFT code, r²SCAN+rVV10, a relaxation of the cell and the atoms: 52 atoms (Pnma at rest), 4×2×2 k-points, 500 eV, 9 s on one NVIDIA H100 GPU
Our DFT code, r²SCAN+rVV10, the forces and stress at rest: 52 atoms (Pnma at rest), 4×2×2 k-points, 500 eV, 5 s on one NVIDIA H100 GPU
Our DFT code, r²SCAN+rVV10, the forces of a displaced cell: 52 atoms (Pnma at rest), 4×2×2 k-points, 500 eV, 5 s (median of 42 runs) on one NVIDIA H100 GPU
Our DFT code, r²SCAN+rVV10, the forces of a frozen mode: 52 atoms (Pnma at rest), 4×2×2 k-points, 500 eV, 4 s (median of 4 runs) on one NVIDIA H100 GPU
Our DFT code, r²SCAN+rVV10, the forces of a frozen mode: 52 atoms (Pnma at rest), 6×3×3 k-points, 500 eV, 5 s (median of 4 runs) on one NVIDIA H100 GPU
Our DFT code, r²SCAN+rVV10, the forces of a frozen mode: 52 atoms (Pnma at rest), 4×2×2 k-points, 650 eV, 5 s (median of 4 runs) on one NVIDIA H100 GPU
```

### Limits

Only Γ was calculated, so these modes say nothing of distortions that enlarge the cell. They are harmonic, at 0 K.

## The vibrations under pressure: polymorph F1 of BaCaPb4Br2O5

The state of this polymorph that was run is F1-1.

The modes are from r²SCAN+rVV10, in our DFT code.

Pressure shortens bonds and usually raises their frequencies, and a mode that falls instead may point to a coming distortion. The elastic constants and the atoms' shifts under strain, from strained cells, gave the cell and the atoms for a small pressure of each sign. Each of those cells then had its force constants calculated as the relaxed one had, by displacements of 0.015 Å in r²SCAN+rVV10, in our DFT code.

### The squeezed cell

Its vectors, as rows in Å, are:

```
 0.0000   0.0000   5.9385
13.2691   0.0000   0.0000
 0.0000  14.8696   0.0000
```

It returned this stress in GPa, positive in tension:

```
-0.2669   0.0000   0.0000
 0.0000  -0.2725   0.0000
 0.0000   0.0000  -0.2662
```

So its pressure is +0.2707 GPa from the relaxed cell's -0.0022, at a volume -1.20% from it. The largest force left on an atom is 3.5 meV/Å. Its displaced cells returned these forces in eV/Å, with the shifts in Å:

```
at rest
O1 0.00188 0.00103 0.00128
O2 -0.00209 0.00000 0.00022
O3 -0.00143 -0.00216 -0.00137
O4 0.00143 0.00216 -0.00137
O5 -0.00188 -0.00103 0.00128
O6 0.00209 0.00000 0.00022
O7 -0.00143 0.00216 -0.00137
O8 0.00188 -0.00103 0.00128
O9 -0.00188 0.00103 0.00128
O10 0.00143 -0.00216 -0.00137
O11 0.00143 0.00216 0.00137
O12 -0.00209 0.00000 -0.00022
O13 -0.00188 -0.00103 -0.00128
O14 0.00188 0.00103 -0.00128
O15 -0.00143 -0.00216 0.00137
O16 0.00209 0.00000 -0.00022
O17 -0.00188 0.00103 -0.00128
O18 0.00143 -0.00216 0.00137
O19 -0.00143 0.00216 0.00137
O20 0.00188 -0.00103 -0.00128
Ca1 -0.00015 0.00000 0.00019
Ca2 0.00015 0.00000 0.00019
Ca3 -0.00015 0.00000 -0.00019
Ca4 0.00015 0.00000 -0.00019
Br1 0.00029 -0.00008 -0.00025
Br2 -0.00029 0.00008 -0.00025
Br3 -0.00029 -0.00008 -0.00025
Br4 0.00029 0.00008 -0.00025
Br5 0.00029 -0.00008 0.00025
Br6 -0.00029 0.00008 0.00025
Br7 -0.00029 -0.00008 0.00025
Br8 0.00029 0.00008 0.00025
Ba1 0.00060 0.00000 0.00020
Ba2 -0.00060 0.00000 0.00020
Ba3 0.00060 0.00000 -0.00020
Ba4 -0.00060 0.00000 -0.00020
Pb1 -0.00198 0.00284 -0.00026
Pb2 0.00198 -0.00284 -0.00026
Pb3 -0.00106 -0.00155 0.00038
Pb4 0.00106 0.00155 0.00038
Pb5 0.00106 -0.00155 0.00038
Pb6 -0.00106 0.00155 0.00038
Pb7 0.00198 0.00284 -0.00026
Pb8 -0.00198 -0.00284 -0.00026
Pb9 -0.00198 0.00284 0.00026
Pb10 0.00198 -0.00284 0.00026
Pb11 -0.00106 -0.00155 -0.00038
Pb12 0.00106 0.00155 -0.00038
Pb13 0.00106 -0.00155 -0.00038
Pb14 -0.00106 0.00155 -0.00038
Pb15 0.00198 0.00284 0.00026
Pb16 -0.00198 -0.00284 0.00026

O1 moved by 0.00000 0.00000 0.01500
O1 -0.03730 -0.04016 -0.15700
O2 -0.00437 -0.00138 0.00017
O3 0.00000 -0.00086 -0.00150
O4 -0.00442 -0.00259 0.05107
O5 0.00053 -0.00016 0.00345
O6 0.00157 0.00111 0.00023
O7 -0.00142 0.00295 -0.00163
O8 0.00230 -0.00077 -0.00313
O9 -0.00190 0.00180 0.00158
O10 0.00322 -0.00356 0.00236
O11 0.00332 0.00183 0.00122
O12 0.00307 0.01014 -0.00115
O13 -0.00424 -0.00185 -0.00375
O14 0.00323 0.00070 -0.00107
O15 -0.00374 -0.00265 0.00380
O16 0.00251 0.00117 -0.00008
O17 -0.00198 0.00133 -0.00137
O18 0.00165 -0.00197 0.00093
O19 -0.00148 0.00246 0.00146
O20 0.00208 -0.00081 -0.00072
Ca1 -0.00892 -0.00902 0.01643
Ca2 -0.00054 -0.00079 0.00013
Ca3 -0.00130 0.00154 -0.00061
Ca4 0.00050 -0.00046 -0.00017
Br1 0.00691 -0.00192 0.00168
Br2 -0.00148 0.00008 -0.00004
Br3 -0.00043 0.00040 -0.00033
Br4 -0.00020 0.00031 0.00052
Br5 0.00103 0.00028 0.00463
Br6 0.00177 -0.00101 0.00034
Br7 -0.00001 0.00011 0.00028
Br8 -0.00062 -0.00029 0.00030
Ba1 -0.00442 0.00642 0.00624
Ba2 -0.00071 -0.00281 0.00049
Ba3 -0.00234 -0.00086 0.00010
Ba4 -0.00074 -0.00014 -0.00019
Pb1 0.03270 -0.01278 0.02065
Pb2 -0.00021 -0.00379 -0.00013
Pb3 0.01520 0.05744 0.05673
Pb4 -0.00030 0.00166 -0.00182
Pb5 0.00131 -0.00231 0.00040
Pb6 -0.00113 0.00155 0.00061
Pb7 0.00202 0.00234 -0.00016
Pb8 -0.00003 -0.00621 -0.00125
Pb9 -0.00313 0.00410 0.00061
Pb10 0.00411 -0.00365 0.00018
Pb11 -0.00267 -0.00179 -0.00037
Pb12 0.00057 0.00668 0.00022
Pb13 0.00080 -0.00212 -0.00034
Pb14 -0.00093 0.00117 -0.00043
Pb15 0.00224 0.00220 0.00011
Pb16 -0.00169 -0.00308 0.00035

O1 moved by 0.00000 0.00000 -0.01500
O1 0.03975 0.04565 0.16186
O2 0.00017 0.00136 0.00025
O3 -0.00286 -0.00348 -0.00122
O4 0.00743 0.00674 -0.05407
O5 -0.00431 -0.00190 -0.00092
O6 0.00265 -0.00111 0.00023
O7 -0.00145 0.00136 -0.00110
O8 0.00145 -0.00139 0.00568
O9 -0.00185 0.00025 0.00097
O10 -0.00035 -0.00078 -0.00508
O11 -0.00046 0.00251 0.00151
O12 -0.00727 -0.01013 0.00061
O13 0.00048 -0.00023 0.00120
O14 0.00054 0.00136 -0.00148
O15 0.00087 -0.00167 -0.00104
O16 0.00166 -0.00116 -0.00034
O17 -0.00178 0.00074 -0.00118
O18 0.00123 -0.00235 0.00181
O19 -0.00137 0.00186 0.00128
O20 0.00167 -0.00124 -0.00184
Ca1 0.00920 0.00998 -0.01655
Ca2 0.00079 0.00079 0.00028
Ca3 0.00105 -0.00154 0.00020
Ca4 -0.00015 0.00043 -0.00017
Br1 -0.00637 0.00175 -0.00219
Br2 0.00092 0.00006 -0.00047
Br3 -0.00016 -0.00058 -0.00018
Br4 0.00079 -0.00014 -0.00102
Br5 -0.00050 -0.00043 -0.00415
Br6 -0.00233 0.00118 0.00017
Br7 -0.00057 -0.00028 0.00023
Br8 0.00121 0.00046 0.00020
Ba1 0.00523 -0.00599 -0.00551
Ba2 -0.00049 0.00283 -0.00008
Ba3 0.00354 0.00085 -0.00050
Ba4 -0.00046 0.00014 -0.00021
Pb1 -0.03449 0.01788 -0.01959
Pb2 0.00416 -0.00189 -0.00039
Pb3 -0.01852 -0.06452 -0.05938
Pb4 0.00245 0.00143 0.00261
Pb5 0.00081 -0.00078 0.00036
Pb6 -0.00100 0.00155 0.00013
Pb7 0.00194 0.00334 -0.00036
Pb8 -0.00392 0.00054 0.00074
Pb9 -0.00083 0.00159 -0.00008
Pb10 -0.00016 -0.00202 0.00033
Pb11 0.00056 -0.00132 -0.00039
Pb12 0.00154 -0.00355 -0.00097
Pb13 0.00133 -0.00097 -0.00042
Pb14 -0.00119 0.00193 -0.00033
Pb15 0.00172 0.00349 0.00041
Pb16 -0.00226 -0.00260 0.00017

O1 moved by 0.01500 0.00000 0.00000
O1 -0.09824 -0.01479 -0.03865
O2 0.00192 -0.00124 0.00060
O3 0.00040 0.00052 0.00086
O4 -0.01871 -0.00078 0.00318
O5 0.00030 0.00238 -0.00113
O6 0.00125 -0.00024 0.00041
O7 -0.00131 0.00266 -0.00133
O8 -0.00502 -0.00263 0.00170
O9 -0.00182 0.00149 0.00130
O10 -0.00521 -0.00173 -0.00340
O11 0.00595 0.00223 0.00292
O12 0.00552 0.01495 0.00493
O13 -0.00388 -0.00259 -0.00364
O14 0.00602 0.00124 -0.00262
O15 -0.00354 -0.00328 0.00366
O16 0.00318 0.00113 0.00005
O17 -0.00189 0.00119 -0.00138
O18 0.00336 -0.00199 0.00160
O19 -0.00146 0.00231 0.00149
O20 0.00394 -0.00083 -0.00148
Ca1 0.02250 0.00919 -0.00870
Ca2 -0.00104 -0.00101 -0.00011
Ca3 -0.00302 0.00103 0.00000
Ca4 0.00073 0.00008 -0.00029
Br1 0.00494 0.00278 0.00368
Br2 -0.00283 0.00012 -0.00033
Br3 -0.00118 0.00034 -0.00032
Br4 0.00038 -0.00149 -0.00114
Br5 0.00793 -0.00143 0.00434
Br6 0.00296 -0.00128 0.00022
Br7 0.00056 0.00006 0.00024
Br8 0.00178 0.00172 0.00007
Ba1 0.01154 0.00008 -0.00086
Ba2 0.00081 -0.00174 0.00057
Ba3 -0.00544 -0.00175 -0.00017
Ba4 -0.00163 0.00031 -0.00014
Pb1 0.05969 -0.01722 0.02583
Pb2 -0.00085 -0.00357 0.00005
Pb3 0.01888 0.01532 0.00973
Pb4 0.00091 -0.00385 -0.00059
Pb5 0.00174 -0.00116 0.00030
Pb6 0.00077 0.00149 0.00010
Pb7 0.00175 0.00269 -0.00015
Pb8 0.00351 -0.00838 -0.00129
Pb9 -0.00745 0.00295 0.00023
Pb10 0.00339 -0.00141 0.00010
Pb11 -0.00668 -0.00172 -0.00019
Pb12 -0.00058 0.00805 0.00020
Pb13 0.00030 -0.00245 -0.00040
Pb14 -0.00269 0.00154 -0.00034
Pb15 0.00215 0.00232 0.00025
Pb16 -0.00460 -0.00161 0.00005

O1 moved by -0.01500 0.00000 0.00000
O1 0.09910 0.01651 0.03838
O2 -0.00609 0.00125 -0.00018
O3 -0.00323 -0.00483 -0.00358
O4 0.02139 0.00508 -0.00573
O5 -0.00403 -0.00444 0.00371
O6 0.00296 0.00024 0.00006
O7 -0.00157 0.00167 -0.00140
O8 0.00878 0.00047 0.00085
O9 -0.00193 0.00057 0.00125
O10 0.00807 -0.00260 0.00067
O11 -0.00308 0.00210 -0.00019
O12 -0.00961 -0.01479 -0.00527
O13 0.00011 0.00051 0.00108
O14 -0.00225 0.00082 0.00007
O15 0.00067 -0.00104 -0.00090
O16 0.00099 -0.00112 -0.00048
O17 -0.00187 0.00089 -0.00118
O18 -0.00048 -0.00232 0.00113
O19 -0.00139 0.00201 0.00125
O20 -0.00019 -0.00122 -0.00107
Ca1 -0.02259 -0.00846 0.00852
Ca2 0.00128 0.00101 0.00052
Ca3 0.00277 -0.00105 -0.00042
Ca4 -0.00038 -0.00012 -0.00004
Br1 -0.00446 -0.00301 -0.00430
Br2 0.00227 0.00003 -0.00019
Br3 0.00059 -0.00050 -0.00019
Br4 0.00021 0.00167 0.00063
Br5 -0.00728 0.00127 -0.00382
Br6 -0.00353 0.00145 0.00028
Br7 -0.00115 -0.00022 0.00027
Br8 -0.00120 -0.00156 0.00043
Ba1 -0.01064 0.00028 0.00156
Ba2 -0.00201 0.00171 -0.00016
Ba3 0.00664 0.00173 -0.00023
Ba4 0.00043 -0.00030 -0.00026
Pb1 -0.06089 0.02194 -0.02368
Pb2 0.00476 -0.00210 -0.00057
Pb3 -0.02075 -0.01824 -0.00886
Pb4 0.00118 0.00696 0.00132
Pb5 0.00038 -0.00195 0.00046
Pb6 -0.00290 0.00161 0.00064
Pb7 0.00220 0.00299 -0.00037
Pb8 -0.00743 0.00271 0.00078
Pb9 0.00352 0.00273 0.00030
Pb10 0.00059 -0.00425 0.00042
Pb11 0.00454 -0.00136 -0.00057
Pb12 0.00267 -0.00491 -0.00094
Pb13 0.00182 -0.00065 -0.00036
Pb14 0.00057 0.00155 -0.00042
Pb15 0.00181 0.00335 0.00027
Pb16 0.00065 -0.00408 0.00047

O1 moved by 0.00000 0.01500 0.00000
O1 -0.01358 -0.12782 -0.03937
O2 -0.00625 -0.00338 -0.00011
O3 0.00095 0.00179 0.00090
O4 0.00020 -0.01934 0.00071
O5 0.00151 0.00309 0.00041
O6 0.00153 0.00460 0.00034
O7 -0.00171 0.00502 -0.00209
O8 0.00344 0.01466 0.00097
O9 -0.00234 0.00400 0.00205
O10 0.00134 0.00234 -0.00352
O11 0.00196 0.00048 0.00108
O12 0.01234 -0.00307 0.00883
O13 -0.00342 0.00053 -0.00208
O14 0.00208 -0.00083 -0.00094
O15 -0.00299 -0.00088 0.00243
O16 0.00256 0.00345 -0.00034
O17 -0.00202 0.00293 -0.00158
O18 0.00127 -0.00280 0.00121
O19 -0.00142 0.00395 0.00152
O20 0.00167 -0.00166 -0.00107
Ca1 0.00783 0.02011 -0.00531
Ca2 -0.00065 -0.00360 0.00016
Ca3 -0.00003 0.00293 -0.00061
Ca4 0.00068 -0.00315 -0.00014
Br1 0.00448 -0.00558 -0.00054
Br2 -0.00117 0.00088 0.00022
Br3 0.00012 0.00150 -0.00029
Br4 -0.00169 0.00079 0.00047
Br5 0.00013 -0.00208 -0.00179
Br6 -0.00059 0.00035 0.00009
Br7 0.00051 0.00092 0.00036
Br8 0.00316 0.00166 0.00050
Ba1 0.00072 0.01016 -0.00037
Ba2 -0.00064 -0.00534 0.00044
Ba3 -0.00113 0.00270 -0.00009
Ba4 -0.00040 -0.00209 -0.00024
Pb1 -0.02404 0.03078 -0.02077
Pb2 -0.00200 -0.00354 -0.00025
Pb3 0.01702 0.08584 0.05932
Pb4 -0.00170 -0.00168 -0.00169
Pb5 0.00190 -0.00452 0.00053
Pb6 0.00082 -0.00398 0.00238
Pb7 0.00277 0.00069 0.00001
Pb8 -0.00622 -0.00629 -0.00170
Pb9 -0.00133 0.00580 0.00089
Pb10 0.00368 -0.00563 0.00083
Pb11 -0.00089 -0.00054 -0.00052
Pb12 0.00166 0.00177 -0.00060
Pb13 0.00073 -0.00374 -0.00034
Pb14 -0.00218 0.00073 -0.00026
Pb15 0.00244 -0.00002 -0.00019
Pb16 -0.00110 -0.00288 0.00014

O1 moved by 0.00000 -0.01500 0.00000
O1 0.01777 0.13054 0.04643
O2 0.00206 0.00335 0.00052
O3 -0.00383 -0.00614 -0.00365
O4 0.00277 0.02372 -0.00350
O5 -0.00530 -0.00517 0.00215
O6 0.00270 -0.00456 0.00012
O7 -0.00118 -0.00069 -0.00065
O8 0.00034 -0.01647 0.00158
O9 -0.00142 -0.00193 0.00050
O10 0.00151 -0.00663 0.00076
O11 0.00087 0.00383 0.00163
O12 -0.01639 0.00299 -0.00926
O13 -0.00032 -0.00257 -0.00045
O14 0.00167 0.00287 -0.00160
O15 0.00015 -0.00341 0.00030
O16 0.00160 -0.00342 -0.00008
O17 -0.00173 -0.00084 -0.00098
O18 0.00160 -0.00153 0.00152
O19 -0.00143 0.00038 0.00122
O20 0.00207 -0.00041 -0.00149
Ca1 -0.00725 -0.01894 0.00460
Ca2 0.00092 0.00359 0.00026
Ca3 -0.00021 -0.00291 0.00020
Ca4 -0.00035 0.00309 -0.00019
Br1 -0.00394 0.00544 0.00005
Br2 0.00063 -0.00076 -0.00072
Br3 -0.00070 -0.00167 -0.00021
Br4 0.00225 -0.00062 -0.00098
Br5 0.00036 0.00193 0.00225
Br6 -0.00003 -0.00015 0.00042
Br7 -0.00109 -0.00108 0.00015
Br8 -0.00255 -0.00148 0.00000
Ba1 0.00014 -0.00982 0.00111
Ba2 -0.00057 0.00533 -0.00004
Ba3 0.00236 -0.00266 -0.00032
Ba4 -0.00080 0.00207 -0.00016
Pb1 0.02012 -0.02468 0.02039
Pb2 0.00598 -0.00215 -0.00027
Pb3 -0.02038 -0.09175 -0.06250
Pb4 0.00383 0.00482 0.00250
Pb5 0.00023 0.00141 0.00023
Pb6 -0.00293 0.00706 -0.00160
Pb7 0.00120 0.00497 -0.00053
Pb8 0.00219 0.00063 0.00117
Pb9 -0.00260 -0.00010 -0.00037
Pb10 0.00024 -0.00008 -0.00031
Pb11 -0.00118 -0.00255 -0.00024
Pb12 0.00048 0.00125 -0.00016
Pb13 0.00139 0.00063 -0.00042
Pb14 0.00006 0.00236 -0.00049
Pb15 0.00152 0.00569 0.00071
Pb16 -0.00284 -0.00279 0.00038

O2 moved by 0.00000 0.01393 0.00556
O1 0.00085 -0.00218 0.00000
O2 -0.00325 -0.19173 -0.01561
O3 -0.00198 0.00175 -0.00067
O4 0.00096 -0.00085 -0.00028
O5 -0.00216 0.00318 0.00025
O6 0.00209 0.00510 0.00026
O7 -0.00098 0.00612 -0.00200
O8 0.00317 -0.00407 0.00255
O9 -0.00172 0.00532 0.00231
O10 0.00192 -0.00545 -0.00278
O11 0.01188 -0.00614 0.01383
O12 -0.00204 -0.00489 -0.00023
O13 -0.00074 0.00211 -0.00015
O14 0.01380 -0.00503 -0.01101
O15 -0.00053 0.00078 0.00026
O16 0.00202 0.01179 -0.00025
O17 -0.00282 0.00427 -0.00231
O18 -0.00705 -0.01314 -0.00661
O19 -0.00209 0.00518 0.00237
O20 -0.01387 -0.00051 0.00781
Ca1 -0.00026 0.00476 0.00018
Ca2 0.00026 -0.00747 0.00024
Ca3 0.00102 0.02221 -0.00379
Ca4 0.00016 -0.00500 -0.00018
Br1 -0.00394 0.00095 -0.00064
Br2 -0.00388 0.00254 0.00017
Br3 0.00308 0.00232 -0.00062
Br4 0.00674 0.00355 0.00442
Br5 0.00308 -0.00143 -0.00012
Br6 0.00332 0.00777 -0.00028
Br7 -0.00341 0.00698 0.00089
Br8 -0.00237 -0.00121 0.00074
Ba1 0.00037 0.01100 0.00208
Ba2 -0.00054 -0.00497 0.00019
Ba3 0.00023 0.01117 0.00025
Ba4 -0.00075 -0.00613 -0.00015
Pb1 -0.00100 0.00520 -0.00068
Pb2 0.00219 -0.00974 -0.00170
Pb3 0.00254 -0.00101 0.00049
Pb4 0.00561 -0.00553 0.00100
Pb5 -0.00315 -0.00853 -0.00030
Pb6 -0.00548 0.00198 0.00049
Pb7 0.00204 -0.00425 0.00120
Pb8 -0.00317 -0.00057 0.00011
Pb9 0.00519 0.09695 0.01751
Pb10 0.00043 -0.00503 0.00075
Pb11 -0.00607 -0.00663 -0.00042
Pb12 -0.00250 -0.00011 -0.00052
Pb13 0.00425 -0.00340 -0.00034
Pb14 0.00389 -0.00384 -0.00197
Pb15 0.00339 0.00055 -0.00023
Pb16 -0.00876 0.08530 -0.00650

O2 moved by 0.00000 -0.01393 -0.00556
O1 0.00287 0.00430 0.00257
O2 0.00374 0.19401 0.01867
O3 -0.00085 -0.00610 -0.00206
O4 0.00187 0.00522 -0.00249
O5 -0.00159 -0.00524 0.00230
O6 0.00212 -0.00510 0.00020
O7 -0.00188 -0.00181 -0.00073
O8 0.00056 0.00194 0.00004
O9 -0.00202 -0.00326 0.00025
O10 0.00090 0.00108 0.00002
O11 -0.00907 0.01058 -0.01120
O12 -0.00218 0.00490 -0.00024
O13 -0.00302 -0.00418 -0.00241
O14 -0.01003 0.00731 0.00848
O15 -0.00235 -0.00509 0.00250
O16 0.00215 -0.01180 -0.00017
O17 -0.00094 -0.00221 -0.00025
O18 0.00996 0.00860 0.00934
O19 -0.00076 -0.00087 0.00036
O20 0.01752 -0.00158 -0.01037
Ca1 -0.00007 -0.00472 0.00015
Ca2 -0.00002 0.00749 0.00017
Ca3 -0.00149 -0.02222 0.00365
Ca4 0.00019 0.00497 -0.00015
Br1 0.00452 -0.00106 0.00009
Br2 0.00335 -0.00240 -0.00069
Br3 -0.00366 -0.00249 0.00012
Br4 -0.00608 -0.00337 -0.00480
Br5 -0.00254 0.00129 0.00063
Br6 -0.00394 -0.00764 0.00079
Br7 0.00281 -0.00715 -0.00038
Br8 0.00295 0.00138 -0.00023
Ba1 0.00093 -0.01101 -0.00166
Ba2 -0.00067 0.00497 0.00021
Ba3 0.00087 -0.01119 -0.00067
Ba4 -0.00043 0.00614 -0.00025
Pb1 -0.00293 0.00046 0.00016
Pb2 0.00175 0.00409 0.00121
Pb3 -0.00466 -0.00213 0.00026
Pb4 -0.00359 0.00867 -0.00026
Pb5 0.00520 0.00542 0.00104
Pb6 0.00335 0.00115 0.00027
Pb7 0.00190 0.00992 -0.00170
Pb8 -0.00076 -0.00509 -0.00063
Pb9 -0.01162 -0.09897 -0.01844
Pb10 0.00353 -0.00066 -0.00023
Pb11 0.00397 0.00351 -0.00030
Pb12 0.00466 0.00320 -0.00024
Pb13 -0.00211 0.00031 -0.00041
Pb14 -0.00601 0.00699 0.00121
Pb15 0.00056 0.00514 0.00075
Pb16 0.00307 -0.08569 0.00551

O2 moved by 0.01500 0.00000 0.00000
O1 0.00591 -0.00316 -0.00102
O2 -0.07728 0.00000 -0.00931
O3 -0.00239 -0.00275 -0.00210
O4 0.00590 -0.00218 0.00094
O5 -0.00274 -0.00162 0.00182
O6 0.00260 0.00000 0.00028
O7 -0.00239 0.00275 -0.00210
O8 0.00591 0.00316 -0.00102
O9 -0.00274 0.00162 0.00182
O10 0.00590 0.00218 0.00094
O11 0.00295 0.00945 0.00299
O12 0.00079 0.00000 -0.00043
O13 -0.00078 -0.00056 -0.00085
O14 0.00940 0.01528 -0.00639
O15 -0.00043 -0.00183 0.00073
O16 0.00151 0.00000 -0.00038
O17 -0.00078 0.00056 -0.00085
O18 0.00295 -0.00945 0.00299
O19 -0.00043 0.00183 0.00073
O20 0.00940 -0.01528 -0.00639
Ca1 -0.00325 0.00000 0.00024
Ca2 0.00089 0.00000 0.00024
Ca3 0.00810 0.00000 0.00281
Ca4 -0.00041 0.00000 -0.00014
Br1 -0.00051 -0.00395 0.00195
Br2 -0.00043 -0.00001 -0.00007
Br3 -0.00043 0.00001 -0.00007
Br4 -0.00051 0.00395 0.00195
Br5 0.00254 -0.00035 0.00024
Br6 -0.00022 0.00033 0.00040
Br7 -0.00022 -0.00033 0.00040
Br8 0.00254 0.00035 0.00024
Ba1 0.00536 0.00000 -0.00063
Ba2 -0.00065 0.00000 0.00018
Ba3 -0.00872 0.00000 -0.00172
Ba4 -0.00077 0.00000 -0.00025
Pb1 -0.00603 0.00388 -0.00023
Pb2 0.00351 -0.00264 -0.00030
Pb3 -0.00152 0.00119 0.00049
Pb4 0.00154 0.00299 0.00056
Pb5 0.00154 -0.00299 0.00056
Pb6 -0.00152 -0.00119 0.00049
Pb7 0.00351 0.00264 -0.00030
Pb8 -0.00603 -0.00388 -0.00023
Pb9 0.02067 0.01748 0.00420
Pb10 0.00063 -0.00249 0.00019
Pb11 -0.00200 -0.00451 0.00117
Pb12 -0.00008 0.00084 -0.00019
Pb13 -0.00008 -0.00084 -0.00019
Pb14 -0.00200 0.00451 0.00117
Pb15 0.00063 0.00249 0.00019
Pb16 0.02067 -0.01748 0.00420

O2 moved by -0.01500 0.00000 0.00000
O1 -0.00210 0.00515 0.00351
O2 0.07154 0.00000 0.00944
O3 -0.00049 -0.00159 -0.00064
O4 -0.00298 0.00641 -0.00363
O5 -0.00103 -0.00044 0.00074
O6 0.00161 0.00000 0.00019
O7 -0.00049 0.00159 -0.00064
O8 -0.00210 -0.00515 0.00351
O9 -0.00103 0.00044 0.00074
O10 -0.00298 -0.00641 -0.00363
O11 -0.00005 -0.00519 -0.00029
O12 -0.00498 0.00000 -0.00004
O13 -0.00297 -0.00152 -0.00170
O14 -0.00572 -0.01345 0.00394
O15 -0.00242 -0.00250 0.00201
O16 0.00265 0.00000 -0.00005
O17 -0.00297 0.00152 -0.00170
O18 -0.00005 0.00519 -0.00029
O19 -0.00242 0.00250 0.00201
O20 -0.00572 0.01345 0.00394
Ca1 0.00287 0.00000 0.00009
Ca2 -0.00063 0.00000 0.00018
Ca3 -0.00851 0.00000 -0.00288
Ca4 0.00076 0.00000 -0.00019
Br1 0.00103 0.00377 -0.00245
Br2 -0.00016 0.00017 -0.00043
Br3 -0.00016 -0.00017 -0.00043
Br4 0.00103 -0.00377 -0.00245
Br5 -0.00195 0.00018 0.00027
Br6 -0.00033 -0.00013 0.00010
Br7 -0.00033 0.00013 0.00010
Br8 -0.00195 -0.00018 0.00027
Ba1 -0.00286 0.00000 0.00105
Ba2 -0.00054 0.00000 0.00023
Ba3 0.00997 0.00000 0.00134
Ba4 -0.00045 0.00000 -0.00015
Pb1 0.00202 0.00183 -0.00029
Pb2 0.00047 -0.00305 -0.00022
Pb3 -0.00056 -0.00423 0.00027
Pb4 0.00061 0.00011 0.00020
Pb5 0.00061 -0.00011 0.00020
Pb6 -0.00056 0.00423 0.00027
Pb7 0.00047 0.00305 -0.00022
Pb8 0.00202 -0.00183 -0.00029
Pb9 -0.02443 -0.01212 -0.00379
Pb10 0.00332 -0.00318 0.00032
Pb11 -0.00017 0.00139 -0.00194
Pb12 0.00218 0.00228 -0.00057
Pb13 0.00218 -0.00228 -0.00057
Pb14 -0.00017 -0.00139 -0.00194
Pb15 0.00332 0.00318 0.00032
Pb16 -0.02443 0.01212 -0.00379

O3 moved by 0.00000 0.00000 0.01500
O1 0.00409 0.00331 0.00113
O2 -0.00281 0.00071 0.00029
O3 -0.05049 -0.02928 -0.15919
O4 0.00288 0.00291 -0.00052
O5 -0.00631 -0.00299 0.05397
O6 -0.00017 -0.00134 -0.00017
O7 -0.00190 0.00232 -0.00697
O8 0.00191 -0.00032 0.00101
O9 0.00018 -0.00112 0.00500
O10 0.00149 -0.00153 -0.00117
O11 -0.00082 0.00129 -0.00085
O12 -0.00147 0.00114 -0.00039
O13 -0.00033 -0.00131 -0.00142
O14 -0.00039 -0.00003 0.00114
O15 0.00010 -0.00230 0.00165
O16 0.00369 0.01101 0.00589
O17 -0.00165 0.00119 -0.00172
O18 0.00136 -0.00204 0.00127
O19 -0.00116 0.00229 0.00175
O20 0.00176 -0.00088 -0.00119
Ca1 -0.00108 -0.00072 0.00049
Ca2 -0.00637 -0.00869 0.01372
Ca3 0.00041 -0.00014 -0.00014
Ca4 -0.00099 0.00131 0.00034
Br1 -0.00190 0.00023 0.00140
Br2 0.00609 -0.00169 -0.00035
Br3 -0.00050 -0.00022 -0.00032
Br4 0.00007 0.00058 -0.00023
Br5 0.00310 -0.00151 0.00009
Br6 -0.00188 0.00092 0.00306
Br7 -0.00088 -0.00021 0.00033
Br8 0.00061 0.00023 0.00023
Ba1 0.00073 -0.00282 -0.00007
Ba2 -0.00514 0.00586 0.00718
Ba3 0.00027 0.00011 -0.00019
Ba4 -0.00359 -0.00094 -0.00049
Pb1 -0.00455 0.00187 -0.00061
Pb2 0.04531 -0.02788 0.03511
Pb3 -0.00216 -0.00241 -0.00042
Pb4 0.02113 0.05294 0.04096
Pb5 0.00106 -0.00110 0.00092
Pb6 -0.00081 0.00099 0.00046
Pb7 0.00427 -0.00093 0.00013
Pb8 -0.00202 -0.00325 -0.00039
Pb9 0.00038 0.00225 0.00020
Pb10 0.00060 -0.00170 -0.00036
Pb11 -0.00216 0.00446 -0.00038
Pb12 -0.00013 0.00093 0.00004
Pb13 0.00106 -0.00180 -0.00034
Pb14 -0.00137 0.00107 -0.00042
Pb15 0.00217 0.00254 0.00017
Pb16 -0.00170 -0.00332 0.00037

O3 moved by 0.00000 0.00000 -0.01500
O1 -0.00034 -0.00124 0.00141
O2 -0.00135 -0.00072 0.00014
O3 0.04955 0.02214 0.15631
O4 -0.00002 0.00140 -0.00222
O5 0.00260 0.00121 -0.05116
O6 0.00440 0.00136 0.00063
O7 -0.00095 0.00214 0.00423
O8 0.00184 -0.00176 0.00154
O9 -0.00390 0.00316 -0.00243
O10 0.00136 -0.00280 -0.00156
O11 0.00369 0.00305 0.00359
O12 -0.00274 -0.00115 -0.00008
O13 -0.00344 -0.00076 -0.00113
O14 0.00417 0.00210 -0.00370
O15 -0.00297 -0.00201 0.00110
O16 0.00040 -0.01106 -0.00635
O17 -0.00211 0.00088 -0.00084
O18 0.00152 -0.00228 0.00147
O19 -0.00170 0.00203 0.00099
O20 0.00200 -0.00118 -0.00137
Ca1 0.00073 0.00076 -0.00016
Ca2 0.00591 0.00757 -0.01234
Ca3 -0.00067 0.00014 -0.00027
Ca4 0.00135 -0.00136 -0.00068
Br1 0.00249 -0.00041 -0.00193
Br2 -0.00665 0.00184 -0.00018
Br3 -0.00009 0.00005 -0.00018
Br4 0.00052 -0.00041 -0.00028
Br5 -0.00257 0.00137 0.00042
Br6 0.00132 -0.00076 -0.00256
Br7 0.00029 0.00002 0.00018
Br8 -0.00002 -0.00006 0.00027
Ba1 0.00046 0.00281 0.00047
Ba2 0.00430 -0.00624 -0.00703
Ba3 0.00093 -0.00011 -0.00022
Ba4 0.00241 0.00095 0.00009
Pb1 0.00060 0.00381 0.00009
Pb2 -0.04428 0.02334 -0.03828
Pb3 0.00003 -0.00068 0.00117
Pb4 -0.01773 -0.04700 -0.03828
Pb5 0.00106 -0.00199 -0.00014
Pb6 -0.00131 0.00211 0.00030
Pb7 -0.00033 0.00663 -0.00069
Pb8 -0.00193 -0.00243 -0.00013
Pb9 -0.00435 0.00343 0.00032
Pb10 0.00337 -0.00399 0.00089
Pb11 0.00008 -0.00762 -0.00037
Pb12 0.00226 0.00218 -0.00080
Pb13 0.00106 -0.00129 -0.00042
Pb14 -0.00075 0.00203 -0.00034
Pb15 0.00179 0.00314 0.00035
Pb16 -0.00226 -0.00236 0.00015

O3 moved by 0.01500 0.00000 0.00000
O1 0.00367 0.00341 0.00270
O2 -0.00303 -0.00055 0.00006
O3 -0.09555 -0.01294 -0.05015
O4 0.00365 0.00439 -0.00283
O5 -0.02192 -0.00231 0.00713
O6 0.00655 -0.00052 0.00015
O7 -0.00871 0.00131 -0.00184
O8 0.00201 -0.00077 0.00129
O9 -0.00853 0.00111 -0.00052
O10 0.00164 -0.00182 -0.00143
O11 -0.00082 0.00071 -0.00089
O12 -0.00112 0.00085 -0.00056
O13 0.00264 -0.00049 0.00061
O14 -0.00021 -0.00054 0.00103
O15 0.00354 -0.00154 -0.00015
O16 0.00358 0.01023 0.00240
O17 0.00005 0.00120 -0.00107
O18 0.00138 -0.00219 0.00129
O19 0.00038 0.00235 0.00110
O20 0.00185 -0.00103 -0.00123
Ca1 -0.00128 -0.00057 0.00027
Ca2 0.01761 0.00350 -0.00697
Ca3 0.00062 0.00029 -0.00005
Ca4 -0.00283 0.00095 -0.00008
Br1 -0.00285 0.00009 0.00115
Br2 0.00715 0.00261 0.00322
Br3 -0.00039 -0.00136 -0.00005
Br4 -0.00053 0.00039 -0.00021
Br5 0.00378 -0.00159 0.00015
Br6 0.01085 -0.00275 0.00148
Br7 0.00082 0.00139 0.00055
Br8 0.00103 0.00011 0.00028
Ba1 0.00167 -0.00192 0.00012
Ba2 0.01089 -0.00020 -0.00195
Ba3 -0.00034 0.00055 -0.00024
Ba4 -0.00589 -0.00209 0.00010
Pb1 -0.00470 0.00193 -0.00014
Pb2 0.06019 -0.02736 0.03159
Pb3 -0.00190 -0.00613 0.00000
Pb4 0.02483 0.02749 0.01369
Pb5 0.00253 -0.00115 0.00027
Pb6 -0.00049 0.00207 0.00043
Pb7 0.00654 -0.00239 0.00068
Pb8 -0.00229 -0.00283 -0.00032
Pb9 0.00011 0.00415 0.00008
Pb10 -0.00339 -0.00300 -0.00016
Pb11 -0.00275 0.00536 -0.00006
Pb12 -0.00549 0.00128 -0.00082
Pb13 -0.00040 -0.00148 -0.00042
Pb14 -0.00173 0.00090 -0.00036
Pb15 -0.00059 0.00410 0.00044
Pb16 -0.00180 -0.00319 0.00023

O3 moved by -0.01500 0.00000 0.00000
O1 0.00004 -0.00137 -0.00016
O2 -0.00113 0.00055 0.00037
O3 0.09434 0.00792 0.04984
O4 -0.00081 -0.00008 0.00007
O5 0.01818 0.00026 -0.00472
O6 -0.00232 0.00052 0.00032
O7 0.00581 0.00311 -0.00089
O8 0.00175 -0.00131 0.00126
O9 0.00474 0.00094 0.00305
O10 0.00121 -0.00251 -0.00130
O11 0.00369 0.00363 0.00362
O12 -0.00310 -0.00085 0.00009
O13 -0.00639 -0.00159 -0.00317
O14 0.00399 0.00261 -0.00358
O15 -0.00641 -0.00278 0.00292
O16 0.00057 -0.01021 -0.00291
O17 -0.00380 0.00087 -0.00148
O18 0.00150 -0.00213 0.00145
O19 -0.00323 0.00197 0.00164
O20 0.00191 -0.00103 -0.00133
Ca1 0.00094 0.00062 0.00006
Ca2 -0.01739 -0.00381 0.00768
Ca3 -0.00088 -0.00029 -0.00037
Ca4 0.00317 -0.00097 -0.00025
Br1 0.00345 -0.00027 -0.00167
Br2 -0.00754 -0.00239 -0.00363
Br3 -0.00020 0.00118 -0.00046
Br4 0.00111 -0.00022 -0.00030
Br5 -0.00323 0.00145 0.00036
Br6 -0.01165 0.00297 -0.00093
Br7 -0.00139 -0.00156 -0.00004
Br8 -0.00044 0.00006 0.00023
Ba1 -0.00047 0.00195 0.00029
Ba2 -0.01161 -0.00023 0.00199
Ba3 0.00154 -0.00056 -0.00017
Ba4 0.00468 0.00211 -0.00050
Pb1 0.00079 0.00374 -0.00037
Pb2 -0.05809 0.02264 -0.03474
Pb3 -0.00019 0.00303 0.00076
Pb4 -0.02293 -0.02410 -0.01259
Pb5 -0.00038 -0.00194 0.00050
Pb6 -0.00163 0.00104 0.00033
Pb7 -0.00260 0.00807 -0.00120
Pb8 -0.00166 -0.00284 -0.00020
Pb9 -0.00408 0.00152 0.00044
Pb10 0.00733 -0.00268 0.00066
Pb11 0.00066 -0.00850 -0.00070
Pb12 0.00765 0.00178 0.00008
Pb13 0.00252 -0.00161 -0.00034
Pb14 -0.00040 0.00219 -0.00040
Pb15 0.00454 0.00159 0.00008
Pb16 -0.00216 -0.00249 0.00029

O3 moved by 0.00000 0.01500 0.00000
O1 0.00456 0.00501 0.00260
O2 -0.00267 0.00423 0.00016
O3 -0.01266 -0.13739 -0.02921
O4 0.00368 0.00487 -0.00213
O5 -0.00490 -0.02263 0.00599
O6 -0.00217 -0.00338 -0.00008
O7 -0.00054 0.02476 -0.00145
O8 0.00139 0.00181 0.00048
O9 -0.00231 0.00551 -0.00011
O10 0.00108 0.00046 -0.00073
O11 -0.00005 0.00364 0.00047
O12 -0.00177 0.00320 -0.00011
O13 -0.00180 -0.00270 -0.00161
O14 0.00075 0.00228 -0.00077
O15 -0.00080 -0.00359 0.00152
O16 0.00936 -0.01032 0.00317
O17 -0.00204 0.00041 -0.00147
O18 0.00147 -0.00044 0.00125
O19 -0.00161 0.00149 0.00150
O20 0.00173 0.00075 -0.00098
Ca1 -0.00078 -0.00329 0.00022
Ca2 0.00418 0.01564 -0.00127
Ca3 0.00036 -0.00301 -0.00010
Ca4 0.00009 0.00284 0.00023
Br1 -0.00092 0.00124 0.00202
Br2 0.00427 -0.00515 -0.00131
Br3 -0.00206 -0.00002 -0.00024
Br4 0.00081 0.00149 -0.00050
Br5 -0.00019 0.00030 0.00046
Br6 -0.00024 -0.00221 -0.00059
Br7 0.00215 0.00121 0.00045
Br8 0.00106 0.00103 0.00014
Ba1 0.00038 -0.00538 0.00012
Ba2 0.00108 0.00952 -0.00008
Ba3 0.00082 -0.00198 -0.00023
Ba4 -0.00214 0.00252 -0.00015
Pb1 -0.00561 0.00189 -0.00011
Pb2 -0.02325 0.03129 -0.02936
Pb3 -0.00373 -0.00420 -0.00076
Pb4 0.03170 0.09649 0.05381
Pb5 0.00333 -0.00654 0.00259
Pb6 -0.00021 -0.00127 0.00049
Pb7 -0.00333 -0.00091 -0.00274
Pb8 -0.00109 -0.00476 -0.00053
Pb9 -0.00018 0.00025 -0.00015
Pb10 0.00239 -0.00004 -0.00032
Pb11 -0.00047 -0.00167 -0.00037
Pb12 0.00101 0.00232 -0.00039
Pb13 -0.00001 -0.00226 -0.00048
Pb14 -0.00133 -0.00052 -0.00038
Pb15 0.00285 0.00278 0.00037
Pb16 -0.00161 -0.00557 0.00067

O3 moved by 0.00000 -0.01500 0.00000
O1 -0.00079 -0.00291 -0.00002
O2 -0.00151 -0.00426 0.00026
O3 0.00827 0.13158 0.02226
O4 -0.00079 -0.00054 -0.00062
O5 0.00096 0.02043 -0.00334
O6 0.00641 0.00340 0.00055
O7 -0.00234 -0.02087 -0.00127
O8 0.00238 -0.00390 0.00208
O9 -0.00144 -0.00346 0.00267
O10 0.00178 -0.00479 -0.00200
O11 0.00288 0.00066 0.00223
O12 -0.00244 -0.00322 -0.00035
O13 -0.00193 0.00065 -0.00093
O14 0.00299 -0.00025 -0.00175
O15 -0.00203 -0.00071 0.00122
O16 -0.00528 0.01038 -0.00360
O17 -0.00171 0.00168 -0.00109
O18 0.00140 -0.00389 0.00149
O19 -0.00123 0.00284 0.00124
O20 0.00202 -0.00282 -0.00157
Ca1 0.00042 0.00334 0.00011
Ca2 -0.00445 -0.01642 0.00265
Ca3 -0.00060 0.00302 -0.00031
Ca4 0.00024 -0.00289 -0.00056
Br1 0.00147 -0.00142 -0.00252
Br2 -0.00479 0.00525 0.00078
Br3 0.00148 -0.00015 -0.00027
Br4 -0.00023 -0.00132 0.00000
Br5 0.00079 -0.00047 0.00005
Br6 -0.00025 0.00238 0.00111
Br7 -0.00274 -0.00138 0.00006
Br8 -0.00047 -0.00086 0.00036
Ba1 0.00083 0.00538 0.00028
Ba2 -0.00195 -0.00979 0.00020
Ba3 0.00037 0.00200 -0.00018
Ba4 0.00091 -0.00256 -0.00025
Pb1 0.00162 0.00379 -0.00040
Pb2 0.02702 -0.03742 0.02854
Pb3 0.00160 0.00106 0.00146
Pb4 -0.02752 -0.08984 -0.04930
Pb5 -0.00122 0.00343 -0.00185
Pb6 -0.00192 0.00438 0.00027
Pb7 0.00733 0.00658 0.00224
Pb8 -0.00288 -0.00091 0.00001
Pb9 -0.00374 0.00546 0.00067
Pb10 0.00154 -0.00565 0.00084
Pb11 -0.00167 -0.00134 -0.00039
Pb12 0.00107 0.00077 -0.00037
Pb13 0.00214 -0.00084 -0.00028
Pb14 -0.00079 0.00362 -0.00038
Pb15 0.00110 0.00290 0.00015
Pb16 -0.00234 -0.00010 -0.00016

Ca1 moved by 0.00000 0.01393 0.00556
O1 0.00673 0.01715 -0.00127
O2 -0.00205 0.00473 0.00023
O3 -0.00194 -0.00523 -0.00193
O4 0.00708 0.01705 0.01021
O5 -0.00270 -0.00436 0.00198
O6 0.00210 -0.00747 0.00027
O7 -0.00084 -0.00094 -0.00056
O8 -0.01026 0.01986 0.01699
O9 -0.00082 -0.00233 0.00052
O10 0.00070 0.01210 -0.00420
O11 0.00235 0.00498 0.00279
O12 -0.00312 0.02224 -0.00380
O13 -0.00183 -0.00393 -0.00169
O14 0.00277 0.00389 -0.00286
O15 -0.00122 -0.00500 0.00153
O16 0.00209 -0.00498 -0.00023
O17 -0.00202 -0.00187 -0.00087
O18 0.00058 0.00036 0.00032
O19 -0.00176 -0.00060 0.00127
O20 0.00084 0.00153 0.00000
Ca1 0.00293 -0.13554 -0.03754
Ca2 0.00010 0.00412 0.00019
Ca3 -0.00014 -0.00520 -0.00017
Ca4 0.00023 0.00441 -0.00015
Br1 -0.00289 0.00137 -0.00059
Br2 0.00022 -0.00141 0.00004
Br3 -0.00056 -0.00175 -0.00020
Br4 0.00341 0.00157 0.00038
Br5 0.00083 0.00278 0.00112
Br6 0.00115 -0.00128 0.00035
Br7 -0.00176 -0.00144 0.00014
Br8 0.00012 0.00313 -0.00088
Ba1 -0.00034 -0.01535 0.00624
Ba2 -0.00066 0.00505 0.00022
Ba3 0.00167 -0.00663 -0.00015
Ba4 -0.00057 0.00361 -0.00021
Pb1 -0.01433 0.00041 0.00441
Pb2 0.00361 -0.00049 0.00017
Pb3 0.01486 0.02381 -0.00120
Pb4 0.00258 0.00441 0.00031
Pb5 -0.00066 0.00141 0.00009
Pb6 -0.01603 0.02533 -0.00765
Pb7 0.00024 0.00510 -0.00064
Pb8 0.00963 0.00238 0.01735
Pb9 -0.00292 0.00068 -0.00030
Pb10 0.00235 0.00178 -0.00037
Pb11 -0.00641 -0.00100 0.00023
Pb12 0.00047 0.00500 -0.00053
Pb13 0.00192 0.00187 -0.00040
Pb14 0.00364 0.00214 -0.00068
Pb15 0.00175 0.00744 0.00094
Pb16 -0.00106 -0.00495 0.00075

Ca1 moved by 0.00000 -0.01393 -0.00556
O1 -0.00327 -0.01545 0.00414
O2 -0.00211 -0.00475 0.00019
O3 -0.00091 0.00089 -0.00080
O4 -0.00517 -0.01418 -0.01457
O5 -0.00106 0.00229 0.00057
O6 0.00212 0.00748 0.00019
O7 -0.00203 0.00526 -0.00218
O8 0.01254 -0.02010 -0.01291
O9 -0.00293 0.00439 0.00204
O10 0.00206 -0.01622 0.00122
O11 0.00050 -0.00064 -0.00007
O12 -0.00099 -0.02219 0.00365
O13 -0.00193 0.00185 -0.00086
O14 0.00100 -0.00183 0.00031
O15 -0.00165 0.00068 0.00123
O16 0.00207 0.00499 -0.00019
O17 -0.00174 0.00395 -0.00170
O18 0.00230 -0.00468 0.00242
O19 -0.00110 0.00493 0.00148
O20 0.00292 -0.00359 -0.00256
Ca1 -0.00060 0.13530 0.03749
Ca2 0.00016 -0.00412 0.00022
Ca3 -0.00012 0.00520 -0.00024
Ca4 0.00012 -0.00445 -0.00018
Br1 0.00349 -0.00155 0.00007
Br2 -0.00078 0.00156 -0.00055
Br3 -0.00002 0.00158 -0.00030
Br4 -0.00281 -0.00139 -0.00088
Br5 0.00004 -0.00316 -0.00064
Br6 -0.00173 0.00146 0.00016
Br7 0.00118 0.00127 0.00037
Br8 0.00067 -0.00281 0.00133
Ba1 0.00155 0.01535 -0.00585
Ba2 -0.00055 -0.00505 0.00019
Ba3 -0.00050 0.00664 -0.00026
Ba4 -0.00063 -0.00361 -0.00019
Pb1 0.01045 0.00536 -0.00520
Pb2 0.00034 -0.00520 -0.00069
Pb3 -0.01733 -0.02734 0.00205
Pb4 -0.00047 -0.00131 0.00045
Pb5 0.00278 -0.00452 0.00066
Pb6 0.01363 -0.02191 0.00822
Pb7 0.00371 0.00058 0.00012
Pb8 -0.01346 -0.00798 -0.01736
Pb9 -0.00104 0.00500 0.00082
Pb10 0.00162 -0.00746 0.00088
Pb11 0.00429 -0.00212 -0.00099
Pb12 0.00166 -0.00190 -0.00022
Pb13 0.00021 -0.00498 -0.00036
Pb14 -0.00578 0.00097 -0.00007
Pb15 0.00222 -0.00176 -0.00042
Pb16 -0.00291 -0.00072 -0.00024

Ca1 moved by 0.01500 0.00000 0.00000
O1 0.02426 0.00818 -0.00749
O2 -0.00514 0.00000 -0.00004
O3 -0.00255 -0.00277 -0.00227
O4 0.01889 0.00629 0.00458
O5 -0.00304 -0.00182 0.00195
O6 0.00287 0.00000 -0.00015
O7 -0.00255 0.00277 -0.00227
O8 0.02426 -0.00818 -0.00749
O9 -0.00304 0.00182 0.00195
O10 0.01889 -0.00629 0.00458
O11 -0.00157 0.00209 0.00020
O12 0.00629 0.00000 -0.00357
O13 -0.00132 -0.00052 -0.00095
O14 -0.00102 0.00113 -0.00010
O15 -0.00067 -0.00168 0.00083
O16 0.00149 0.00000 -0.00026
O17 -0.00132 0.00052 -0.00095
O18 -0.00157 -0.00209 0.00020
O19 -0.00067 0.00168 0.00083
O20 -0.00102 -0.00113 -0.00010
Ca1 -0.09086 0.00000 0.00466
Ca2 0.00074 0.00000 0.00029
Ca3 0.00293 0.00000 -0.00019
Ca4 -0.00046 0.00000 -0.00002
Br1 -0.00175 -0.00092 -0.00028
Br2 0.00052 0.00003 0.00002
Br3 0.00052 -0.00003 0.00002
Br4 -0.00175 0.00092 -0.00028
Br5 0.00532 -0.00298 -0.00047
Br6 -0.00073 0.00024 0.00045
Br7 -0.00073 -0.00024 0.00045
Br8 0.00532 0.00298 -0.00047
Ba1 0.01060 0.00000 -0.00270
Ba2 -0.00111 0.00000 0.00009
Ba3 0.00650 0.00000 0.00139
Ba4 -0.00010 0.00000 -0.00027
Pb1 -0.01709 -0.00592 0.00116
Pb2 0.00327 -0.00277 -0.00033
Pb3 0.00156 0.01276 0.00277
Pb4 0.00173 0.00337 0.00061
Pb5 0.00173 -0.00337 0.00061
Pb6 0.00156 -0.01276 0.00277
Pb7 0.00327 0.00277 -0.00033
Pb8 -0.01709 0.00592 0.00116
Pb9 0.00137 0.00301 0.00021
Pb10 0.00076 -0.00380 0.00016
Pb11 0.00431 -0.00222 -0.00065
Pb12 0.00088 0.00028 0.00000
Pb13 0.00088 -0.00028 0.00000
Pb14 0.00431 0.00222 -0.00065
Pb15 0.00076 0.00380 0.00016
Pb16 0.00137 -0.00301 0.00021

Ca1 moved by -0.01500 0.00000 0.00000
O1 -0.02083 -0.00689 0.01063
O2 0.00097 0.00000 0.00047
O3 -0.00033 -0.00156 -0.00047
O4 -0.01610 -0.00233 -0.00769
O5 -0.00073 -0.00025 0.00061
O6 0.00135 0.00000 0.00061
O7 -0.00033 0.00156 -0.00047
O8 -0.02083 0.00689 0.01063
O9 -0.00073 0.00025 0.00061
O10 -0.01610 0.00233 -0.00769
O11 0.00443 0.00225 0.00253
O12 -0.01029 0.00000 0.00323
O13 -0.00243 -0.00155 -0.00160
O14 0.00477 0.00094 -0.00245
O15 -0.00218 -0.00263 0.00191
O16 0.00266 0.00000 -0.00017
O17 -0.00243 0.00155 -0.00160
O18 0.00443 -0.00225 0.00253
O19 -0.00218 0.00263 0.00191
O20 0.00477 -0.00094 -0.00245
Ca1 0.09035 0.00000 -0.00478
Ca2 -0.00048 0.00000 0.00013
Ca3 -0.00317 0.00000 -0.00023
Ca4 0.00080 0.00000 -0.00031
Br1 0.00232 0.00078 -0.00022
Br2 -0.00108 0.00013 -0.00053
Br3 -0.00108 -0.00013 -0.00053
Br4 0.00232 -0.00078 -0.00022
Br5 -0.00430 0.00243 0.00091
Br6 0.00015 -0.00007 0.00006
Br7 0.00015 0.00007 0.00006
Br8 -0.00430 -0.00243 0.00091
Ba1 -0.00941 0.00000 0.00315
Ba2 -0.00010 0.00000 0.00032
Ba3 -0.00522 0.00000 -0.00175
Ba4 -0.00109 0.00000 -0.00013
Pb1 0.01294 0.01165 -0.00171
Pb2 0.00070 -0.00291 -0.00018
Pb3 -0.00358 -0.01590 -0.00202
Pb4 0.00040 -0.00025 0.00015
Pb5 0.00040 0.00025 0.00015
Pb6 -0.00358 0.01590 -0.00202
Pb7 0.00070 0.00291 -0.00018
Pb8 0.01294 -0.01165 -0.00171
Pb9 -0.00532 0.00266 0.00031
Pb10 0.00318 -0.00189 0.00035
Pb11 -0.00641 -0.00090 -0.00011
Pb12 0.00124 0.00281 -0.00075
Pb13 0.00124 -0.00281 -0.00075
Pb14 -0.00641 0.00090 -0.00011
Pb15 0.00318 0.00189 0.00035
Pb16 -0.00532 -0.00266 0.00031

Br1 moved by 0.00000 0.00000 0.01500
O1 0.00589 0.00072 0.00320
O2 0.00009 -0.00261 0.00592
O3 -0.00004 0.00008 0.00028
O4 -0.00201 0.00319 -0.00143
O5 -0.00182 -0.00151 0.00151
O6 0.00193 -0.00042 0.00032
O7 -0.00140 0.00241 -0.00134
O8 0.00100 -0.00175 0.00204
O9 -0.00181 0.00099 0.00120
O10 0.00122 -0.00215 -0.00144
O11 0.00261 0.00133 0.00413
O12 -0.00209 0.00046 -0.00008
O13 -0.00192 -0.00120 -0.00120
O14 -0.00225 0.00307 0.00316
O15 -0.00134 -0.00236 0.00122
O16 0.00223 -0.00061 -0.00008
O17 -0.00190 0.00094 -0.00125
O18 0.00174 -0.00235 0.00144
O19 -0.00145 0.00205 0.00135
O20 0.00206 -0.00078 -0.00123
Ca1 -0.00020 -0.00049 0.00057
Ca2 -0.00015 -0.00013 0.00068
Ca3 0.00056 -0.00109 -0.00050
Ca4 0.00037 0.00010 -0.00019
Br1 0.00290 0.00740 -0.02440
Br2 -0.00106 0.00038 -0.00007
Br3 -0.00039 -0.00011 -0.00025
Br4 0.00033 0.00037 -0.00092
Br5 0.00020 -0.00005 0.00046
Br6 -0.00034 -0.00041 0.00008
Br7 -0.00022 -0.00021 0.00026
Br8 0.00028 0.00014 0.00023
Ba1 -0.00062 -0.00231 0.00041
Ba2 -0.00024 -0.00007 -0.00006
Ba3 0.00056 -0.00048 0.00031
Ba4 -0.00068 0.00023 -0.00022
Pb1 -0.00209 0.00264 -0.00157
Pb2 0.00105 -0.00280 -0.00135
Pb3 0.00073 -0.00266 0.00152
Pb4 -0.00025 0.00126 0.00182
Pb5 0.00111 -0.00146 0.00043
Pb6 -0.00116 0.00167 0.00025
Pb7 0.00178 0.00288 -0.00034
Pb8 -0.00158 -0.00295 -0.00019
Pb9 -0.00318 0.00027 0.00736
Pb10 0.00224 -0.00259 0.00013
Pb11 -0.00153 -0.00124 -0.00175
Pb12 0.00115 0.00163 -0.00038
Pb13 0.00102 -0.00149 -0.00038
Pb14 -0.00114 0.00163 -0.00046
Pb15 0.00199 0.00295 0.00030
Pb16 -0.00221 -0.00252 0.00050

Br1 moved by 0.00000 0.00000 -0.01500
O1 -0.00209 0.00132 -0.00068
O2 -0.00431 0.00274 -0.00552
O3 -0.00286 -0.00446 -0.00305
O4 0.00484 0.00110 -0.00127
O5 -0.00196 -0.00057 0.00108
O6 0.00229 0.00044 0.00015
O7 -0.00148 0.00191 -0.00139
O8 0.00277 -0.00031 0.00050
O9 -0.00194 0.00106 0.00135
O10 0.00163 -0.00218 -0.00129
O11 0.00020 0.00303 -0.00149
O12 -0.00212 -0.00047 -0.00039
O13 -0.00185 -0.00087 -0.00136
O14 0.00591 -0.00096 -0.00562
O15 -0.00154 -0.00195 0.00155
O16 0.00193 0.00065 -0.00034
O17 -0.00186 0.00114 -0.00131
O18 0.00114 -0.00196 0.00129
O19 -0.00140 0.00228 0.00139
O20 0.00170 -0.00128 -0.00132
Ca1 -0.00013 0.00054 -0.00023
Ca2 0.00040 0.00014 -0.00027
Ca3 -0.00082 0.00105 0.00009
Ca4 -0.00002 -0.00013 -0.00014
Br1 -0.00201 -0.00767 0.02399
Br2 0.00053 -0.00023 -0.00044
Br3 -0.00020 -0.00006 -0.00025
Br4 0.00025 -0.00025 0.00041
Br5 0.00034 -0.00010 0.00005
Br6 -0.00026 0.00057 0.00042
Br7 -0.00036 0.00004 0.00025
Br8 0.00030 0.00004 0.00027
Ba1 0.00193 0.00248 -0.00018
Ba2 -0.00097 0.00007 0.00046
Ba3 0.00065 0.00046 -0.00071
Ba4 -0.00052 -0.00023 -0.00019
Pb1 -0.00185 0.00304 0.00104
Pb2 0.00293 -0.00289 0.00083
Pb3 -0.00295 -0.00037 -0.00077
Pb4 0.00239 0.00182 -0.00111
Pb5 0.00101 -0.00164 0.00032
Pb6 -0.00095 0.00142 0.00051
Pb7 0.00218 0.00280 -0.00018
Pb8 -0.00238 -0.00273 -0.00034
Pb9 -0.00097 0.00522 -0.00669
Pb10 0.00172 -0.00310 0.00039
Pb11 -0.00058 -0.00183 0.00098
Pb12 0.00099 0.00148 -0.00038
Pb13 0.00111 -0.00161 -0.00037
Pb14 -0.00099 0.00146 -0.00030
Pb15 0.00198 0.00272 0.00022
Pb16 -0.00174 -0.00318 0.00003

Br1 moved by 0.01500 0.00000 0.00000
O1 0.00660 0.00527 0.00797
O2 -0.00282 -0.00574 0.00315
O3 -0.00457 -0.00335 -0.00355
O4 0.00884 0.00672 -0.00779
O5 -0.00443 -0.00191 0.00246
O6 0.00197 -0.00378 0.00056
O7 -0.00226 0.00164 -0.00159
O8 0.00195 0.00093 0.00079
O9 -0.00276 0.00062 0.00141
O10 0.00132 -0.00039 -0.00117
O11 0.01259 0.00218 -0.00018
O12 0.00014 0.00296 -0.00044
O13 0.00139 -0.00132 0.00079
O14 0.00946 0.00092 -0.00207
O15 0.00209 -0.00265 -0.00148
O16 0.00214 0.00364 0.00050
O17 -0.00102 0.00023 -0.00100
O18 0.00255 -0.00460 0.00079
O19 -0.00069 0.00139 0.00105
O20 0.00337 -0.00387 -0.00038
Ca1 -0.00220 -0.00339 0.00006
Ca2 0.00092 0.00041 -0.00011
Ca3 0.00444 0.00055 -0.00039
Ca4 -0.00027 0.00156 -0.00021
Br1 -0.06024 0.01864 0.00213
Br2 -0.00096 -0.00080 0.00055
Br3 -0.00111 -0.00066 -0.00016
Br4 -0.00261 -0.00107 -0.00021
Br5 0.00342 -0.00029 0.00032
Br6 0.00160 0.00040 0.00021
Br7 0.00033 -0.00020 0.00033
Br8 0.00164 0.00030 0.00026
Ba1 0.00702 -0.00102 -0.00223
Ba2 0.00133 0.00164 0.00020
Ba3 -0.00380 0.00112 -0.00028
Ba4 -0.00279 0.00052 -0.00019
Pb1 -0.00707 0.00173 0.00021
Pb2 0.00645 -0.00396 -0.00075
Pb3 0.02537 -0.01920 0.00240
Pb4 0.00572 0.00130 -0.00030
Pb5 0.00213 -0.00099 0.00037
Pb6 0.00065 0.00086 0.00054
Pb7 0.00327 0.00294 0.00008
Pb8 -0.00214 -0.00394 -0.00052
Pb9 -0.00366 0.00620 -0.00136
Pb10 0.00040 -0.00049 -0.00022
Pb11 -0.00735 -0.00681 -0.00037
Pb12 -0.00195 -0.00022 -0.00027
Pb13 -0.00001 -0.00092 -0.00037
Pb14 -0.00261 0.00313 -0.00022
Pb15 0.00069 0.00388 0.00060
Pb16 -0.00246 -0.00011 0.00009

Br1 moved by -0.01500 0.00000 0.00000
O1 -0.00280 -0.00315 -0.00532
O2 -0.00128 0.00571 -0.00272
O3 0.00173 -0.00096 0.00084
O4 -0.00585 -0.00235 0.00495
O5 0.00067 -0.00012 0.00007
O6 0.00223 0.00374 -0.00009
O7 -0.00062 0.00268 -0.00114
O8 0.00178 -0.00301 0.00177
O9 -0.00099 0.00144 0.00114
O10 0.00151 -0.00393 -0.00157
O11 -0.00991 0.00218 0.00302
O12 -0.00435 -0.00293 -0.00003
O13 -0.00511 -0.00076 -0.00331
O14 -0.00574 0.00115 -0.00054
O15 -0.00492 -0.00167 0.00420
O16 0.00203 -0.00362 -0.00092
O17 -0.00273 0.00183 -0.00156
O18 0.00034 0.00030 0.00196
O19 -0.00216 0.00292 0.00169
O20 0.00039 0.00184 -0.00220
Ca1 0.00187 0.00340 0.00027
Ca2 -0.00068 -0.00041 0.00052
Ca3 -0.00520 -0.00015 -0.00010
Ca4 0.00062 -0.00158 -0.00012
Br1 0.05959 -0.01837 -0.00277
Br2 0.00037 0.00095 -0.00104
Br3 0.00051 0.00048 -0.00034
Br4 0.00318 0.00116 -0.00029
Br5 -0.00285 0.00013 0.00018
Br6 -0.00216 -0.00023 0.00029
Br7 -0.00090 0.00003 0.00018
Br8 -0.00105 -0.00012 0.00024
Ba1 -0.00571 0.00112 0.00255
Ba2 -0.00250 -0.00163 0.00021
Ba3 0.00499 -0.00113 -0.00013
Ba4 0.00157 -0.00051 -0.00021
Pb1 0.00311 0.00394 -0.00072
Pb2 -0.00250 -0.00179 0.00024
Pb3 -0.02578 0.01515 -0.00148
Pb4 -0.00358 0.00172 0.00104
Pb5 0.00000 -0.00210 0.00039
Pb6 -0.00275 0.00224 0.00022
Pb7 0.00068 0.00274 -0.00059
Pb8 -0.00179 -0.00175 0.00000
Pb9 -0.00041 -0.00053 0.00196
Pb10 0.00354 -0.00516 0.00074
Pb11 0.00521 0.00373 -0.00039
Pb12 0.00405 0.00332 -0.00049
Pb13 0.00213 -0.00217 -0.00039
Pb14 0.00048 -0.00004 -0.00053
Pb15 0.00326 0.00181 -0.00008
Pb16 -0.00154 -0.00555 0.00043

Br1 moved by 0.00000 0.01500 0.00000
O1 0.00475 -0.00447 -0.00057
O2 -0.00596 0.00239 -0.00311
O3 -0.00125 -0.00083 -0.00104
O4 0.00389 -0.00304 0.00039
O5 -0.00184 -0.00022 0.00126
O6 0.00202 0.00263 0.00014
O7 -0.00174 0.00356 -0.00186
O8 0.00347 -0.00033 0.00106
O9 -0.00229 0.00262 0.00176
O10 0.00270 -0.00210 -0.00151
O11 -0.00140 -0.00015 0.00222
O12 -0.00237 -0.00144 -0.00014
O13 -0.00324 -0.00078 -0.00236
O14 0.00056 -0.00099 -0.00165
O15 -0.00295 -0.00177 0.00281
O16 0.00231 0.00791 0.00064
O17 -0.00202 0.00204 -0.00148
O18 -0.00004 -0.00087 0.00149
O19 -0.00145 0.00311 0.00151
O20 0.00023 0.00054 -0.00166
Ca1 -0.00103 0.00161 0.00015
Ca2 0.00007 -0.00170 -0.00004
Ca3 -0.00299 0.00329 -0.00024
Ca4 0.00033 -0.00149 -0.00018
Br1 0.01882 -0.03257 0.00739
Br2 -0.00115 0.00094 -0.00056
Br3 0.00028 0.00065 -0.00028
Br4 0.00141 0.01037 -0.00057
Br5 0.00007 -0.00049 0.00022
Br6 0.00002 -0.00043 -0.00023
Br7 -0.00018 0.00066 0.00038
Br8 0.00008 0.00015 0.00030
Ba1 -0.00295 0.00195 -0.00191
Ba2 -0.00055 -0.00197 0.00019
Ba3 0.00204 0.00059 -0.00019
Ba4 -0.00097 -0.00120 -0.00024
Pb1 -0.00088 0.00406 -0.00047
Pb2 0.00464 -0.00181 -0.00155
Pb3 -0.01622 0.01237 -0.00065
Pb4 -0.00043 0.00200 0.00134
Pb5 0.00090 -0.00368 0.00056
Pb6 -0.00280 0.00050 0.00034
Pb7 0.00309 -0.00005 0.00046
Pb8 -0.00303 -0.00265 -0.00023
Pb9 0.00084 0.00684 -0.00123
Pb10 0.00239 -0.00399 0.00060
Pb11 0.00015 0.00133 -0.00015
Pb12 0.00146 0.00317 -0.00045
Pb13 0.00131 -0.00246 -0.00036
Pb14 -0.00020 -0.00021 -0.00049
Pb15 0.00246 0.00166 0.00000
Pb16 -0.00034 -0.00526 0.00019

Br1 moved by 0.00000 -0.01500 0.00000
O1 -0.00105 0.00655 0.00310
O2 0.00176 -0.00242 0.00350
O3 -0.00161 -0.00349 -0.00168
O4 -0.00111 0.00736 -0.00313
O5 -0.00193 -0.00185 0.00128
O6 0.00220 -0.00261 0.00032
O7 -0.00113 0.00076 -0.00087
O8 0.00030 -0.00175 0.00151
O9 -0.00145 -0.00056 0.00079
O10 0.00016 -0.00224 -0.00123
O11 0.00431 0.00445 0.00053
O12 -0.00184 0.00142 -0.00032
O13 -0.00051 -0.00128 -0.00018
O14 0.00326 0.00302 -0.00094
O15 0.00009 -0.00254 -0.00007
O16 0.00185 -0.00799 -0.00109
O17 -0.00174 0.00004 -0.00108
O18 0.00291 -0.00346 0.00126
O19 -0.00140 0.00122 0.00122
O20 0.00351 -0.00260 -0.00091
Ca1 0.00068 -0.00156 0.00019
Ca2 0.00018 0.00169 0.00046
Ca3 0.00242 -0.00311 -0.00022
Ca4 0.00002 0.00145 -0.00015
Br1 -0.01816 0.03218 -0.00768
Br2 0.00060 -0.00079 0.00005
Br3 -0.00086 -0.00082 -0.00023
Br4 -0.00082 -0.00991 0.00005
Br5 0.00049 0.00034 0.00028
Br6 -0.00061 0.00063 0.00075
Br7 -0.00041 -0.00084 0.00013
Br8 0.00051 0.00002 0.00020
Ba1 0.00422 -0.00186 0.00222
Ba2 -0.00066 0.00196 0.00022
Ba3 -0.00084 -0.00057 -0.00021
Ba4 -0.00021 0.00119 -0.00017
Pb1 -0.00306 0.00161 -0.00005
Pb2 -0.00081 -0.00403 0.00107
Pb3 0.01449 -0.01554 0.00145
Pb4 0.00258 0.00104 -0.00062
Pb5 0.00122 0.00058 0.00020
Pb6 0.00066 0.00261 0.00041
Pb7 0.00086 0.00572 -0.00098
Pb8 -0.00094 -0.00302 -0.00029
Pb9 -0.00483 -0.00106 0.00173
Pb10 0.00156 -0.00169 -0.00008
Pb11 -0.00231 -0.00447 -0.00061
Pb12 0.00066 -0.00009 -0.00031
Pb13 0.00082 -0.00064 -0.00039
Pb14 -0.00192 0.00331 -0.00027
Pb15 0.00150 0.00402 0.00052
Pb16 -0.00361 -0.00041 0.00033

Ba1 moved by 0.00000 0.01393 0.00556
O1 0.00166 0.00973 0.00888
O2 -0.00248 0.01100 0.00208
O3 -0.00325 -0.00718 -0.00406
O4 0.00224 0.01115 -0.00431
O5 -0.00361 -0.00607 0.00398
O6 0.00211 -0.00497 0.00023
O7 0.00033 -0.00281 0.00116
O8 0.00159 0.00855 -0.00237
O9 -0.00041 -0.00384 -0.00125
O10 0.00247 0.00699 0.00716
O11 -0.00042 0.00453 0.00038
O12 -0.00153 0.01117 0.00022
O13 -0.00157 -0.00299 -0.00140
O14 0.00025 0.00346 -0.00036
O15 -0.00091 -0.00399 0.00128
O16 0.00207 -0.00613 -0.00016
O17 -0.00214 -0.00088 -0.00115
O18 0.00349 0.00019 0.00213
O19 -0.00193 0.00031 0.00147
O20 0.00347 0.00151 -0.00195
Ca1 -0.00127 -0.01533 0.00622
Ca2 0.00016 0.00505 0.00023
Ca3 -0.00069 -0.00664 -0.00017
Ca4 0.00015 0.00360 -0.00018
Br1 -0.00158 0.00090 -0.00236
Br2 0.00124 -0.00175 -0.00028
Br3 -0.00181 -0.00192 -0.00042
Br4 0.00034 0.00270 0.00218
Br5 0.00135 0.00046 0.00088
Br6 0.00019 -0.00104 0.00046
Br7 -0.00077 -0.00118 0.00003
Br8 -0.00072 0.00063 0.00001
Ba1 0.00167 -0.06245 -0.01983
Ba2 -0.00058 0.00532 0.00017
Ba3 0.00052 -0.00400 -0.00017
Ba4 -0.00064 0.00277 -0.00020
Pb1 -0.01983 0.00290 -0.00242
Pb2 0.00479 -0.00012 0.00027
Pb3 -0.00237 0.00756 0.00416
Pb4 0.00263 0.00944 0.00052
Pb5 -0.00034 0.00609 0.00028
Pb6 0.00108 0.01134 0.00529
Pb7 -0.00066 0.00585 -0.00087
Pb8 0.01498 -0.00326 -0.00498
Pb9 0.00458 -0.00005 -0.00029
Pb10 0.00185 -0.00008 -0.00027
Pb11 -0.00092 -0.00085 -0.00031
Pb12 0.00078 0.00315 -0.00023
Pb13 0.00134 0.00006 -0.00046
Pb14 -0.00137 0.00221 -0.00054
Pb15 0.00206 0.00557 0.00076
Pb16 -0.00757 -0.00670 0.00056

Ba1 moved by 0.00000 -0.01393 -0.00556
O1 0.00276 -0.00828 -0.00701
O2 -0.00186 -0.01101 -0.00166
O3 0.00041 0.00287 0.00136
O4 0.00074 -0.00689 0.00165
O5 -0.00014 0.00403 -0.00147
O6 0.00209 0.00497 0.00024
O7 -0.00319 0.00712 -0.00387
O8 0.00230 -0.01055 0.00480
O9 -0.00333 0.00589 0.00378
O10 0.00103 -0.01084 -0.00936
O11 0.00326 -0.00022 0.00234
O12 -0.00267 -0.01119 -0.00069
O13 -0.00218 0.00091 -0.00115
O14 0.00350 -0.00143 -0.00218
O15 -0.00196 -0.00032 0.00147
O16 0.00211 0.00614 -0.00026
O17 -0.00162 0.00296 -0.00141
O18 -0.00063 -0.00449 0.00060
O19 -0.00092 0.00402 0.00127
O20 0.00026 -0.00355 -0.00059
Ca1 0.00090 0.01538 -0.00588
Ca2 0.00008 -0.00505 0.00019
Ca3 0.00047 0.00663 -0.00028
Ca4 0.00020 -0.00363 -0.00016
Br1 0.00218 -0.00110 0.00187
Br2 -0.00180 0.00190 -0.00022
Br3 0.00122 0.00175 -0.00009
Br4 0.00013 -0.00236 -0.00249
Br5 -0.00079 -0.00061 -0.00037
Br6 -0.00077 0.00121 0.00004
Br7 0.00018 0.00101 0.00047
Br8 0.00131 -0.00046 0.00050
Ba1 -0.00210 0.06241 0.02015
Ba2 -0.00061 -0.00532 0.00024
Ba3 0.00071 0.00400 -0.00023
Ba4 -0.00055 -0.00277 -0.00021
Pb1 0.01601 0.00279 0.00199
Pb2 -0.00086 -0.00554 -0.00079
Pb3 0.00028 -0.01073 -0.00353
Pb4 -0.00053 -0.00640 0.00024
Pb5 0.00245 -0.00914 0.00048
Pb6 -0.00316 -0.00815 -0.00438
Pb7 0.00459 -0.00019 0.00035
Pb8 -0.01884 -0.00244 0.00438
Pb9 -0.00852 0.00585 0.00083
Pb10 0.00212 -0.00560 0.00079
Pb11 -0.00119 -0.00223 -0.00045
Pb12 0.00135 -0.00005 -0.00053
Pb13 0.00079 -0.00317 -0.00030
Pb14 -0.00074 0.00087 -0.00022
Pb15 0.00191 0.00010 -0.00024
Pb16 0.00366 0.00090 -0.00003

Ba1 moved by 0.01500 0.00000 0.00000
O1 0.01319 0.00107 -0.00378
O2 0.00136 0.00000 -0.00055
O3 -0.00038 -0.00239 -0.00124
O4 0.01301 0.00341 0.00360
O5 -0.00048 -0.00107 0.00139
O6 0.00205 0.00000 0.00006
O7 -0.00038 0.00239 -0.00124
O8 0.01319 -0.00107 -0.00378
O9 -0.00048 0.00107 0.00139
O10 0.01301 -0.00341 0.00360
O11 -0.00383 0.00065 -0.00161
O12 -0.01150 0.00000 0.00065
O13 -0.00290 -0.00083 -0.00141
O14 -0.00413 -0.00070 0.00165
O15 -0.00237 -0.00193 0.00170
O16 0.00192 0.00000 -0.00064
O17 -0.00290 0.00083 -0.00141
O18 -0.00383 -0.00065 -0.00161
O19 -0.00237 0.00193 0.00170
O20 -0.00413 0.00070 0.00165
Ca1 0.00983 0.00000 -0.00241
Ca2 -0.00037 0.00000 0.00034
Ca3 0.00570 0.00000 -0.00310
Ca4 0.00066 0.00000 -0.00008
Br1 0.00661 -0.00368 -0.00151
Br2 0.00163 0.00013 -0.00061
Br3 0.00163 -0.00013 -0.00061
Br4 0.00661 0.00368 -0.00151
Br5 -0.00409 0.00136 0.00030
Br6 -0.00247 -0.00029 0.00018
Br7 -0.00247 0.00029 0.00018
Br8 -0.00409 -0.00136 0.00030
Ba1 -0.09501 0.00000 0.00522
Ba2 -0.00255 0.00000 0.00016
Ba3 0.00918 0.00000 0.00005
Ba4 0.00124 0.00000 -0.00032
Pb1 0.01490 -0.01037 -0.00114
Pb2 0.00046 -0.00110 -0.00018
Pb3 -0.01075 -0.00878 0.00063
Pb4 -0.00236 0.00360 0.00041
Pb5 -0.00236 -0.00360 0.00041
Pb6 -0.01075 0.00878 0.00063
Pb7 0.00046 0.00110 -0.00018
Pb8 0.01490 0.01037 -0.00114
Pb9 0.01238 0.01449 0.00276
Pb10 0.00345 -0.00399 0.00030
Pb11 0.00337 0.00134 -0.00069
Pb12 0.00351 0.00017 -0.00044
Pb13 0.00351 -0.00017 -0.00044
Pb14 0.00337 -0.00134 -0.00069
Pb15 0.00345 0.00399 0.00030
Pb16 0.01238 -0.01449 0.00276

Ba1 moved by -0.01500 0.00000 0.00000
O1 -0.00899 0.00049 0.00588
O2 -0.00687 0.00000 0.00097
O3 -0.00251 -0.00195 -0.00151
O4 -0.00950 0.00038 -0.00584
O5 -0.00330 -0.00100 0.00117
O6 0.00217 0.00000 0.00041
O7 -0.00251 0.00195 -0.00151
O8 -0.00899 -0.00049 0.00588
O9 -0.00330 0.00100 0.00117
O10 -0.00950 -0.00038 -0.00584
O11 0.00673 0.00370 0.00439
O12 0.00718 0.00000 -0.00109
O13 -0.00085 -0.00123 -0.00113
O14 0.00794 0.00278 -0.00423
O15 -0.00048 -0.00238 0.00104
O16 0.00224 0.00000 0.00021
O17 -0.00085 0.00123 -0.00113
O18 0.00673 -0.00370 0.00439
O19 -0.00048 0.00238 0.00104
O20 0.00794 -0.00278 -0.00423
Ca1 -0.01018 0.00000 0.00269
Ca2 0.00064 0.00000 0.00007
Ca3 -0.00602 0.00000 0.00275
Ca4 -0.00032 0.00000 -0.00025
Br1 -0.00612 0.00349 0.00103
Br2 -0.00220 0.00003 0.00011
Br3 -0.00220 -0.00003 0.00011
Br4 -0.00612 -0.00349 0.00103
Br5 0.00470 -0.00152 0.00021
Br6 0.00190 0.00048 0.00033
Br7 0.00190 -0.00048 0.00033
Br8 0.00470 0.00152 0.00021
Ba1 0.09562 0.00000 -0.00493
Ba2 0.00135 0.00000 0.00025
Ba3 -0.00801 0.00000 -0.00046
Ba4 -0.00245 0.00000 -0.00008
Pb1 -0.01873 0.01577 0.00060
Pb2 0.00352 -0.00459 -0.00034
Pb3 0.00866 0.00572 0.00014
Pb4 0.00451 -0.00047 0.00035
Pb5 0.00451 0.00047 0.00035
Pb6 0.00866 -0.00572 0.00014
Pb7 0.00352 0.00459 -0.00034
Pb8 -0.01873 -0.01577 0.00060
Pb9 -0.01653 -0.00904 -0.00230
Pb10 0.00048 -0.00169 0.00022
Pb11 -0.00552 -0.00448 -0.00006
Pb12 -0.00141 0.00292 -0.00032
Pb13 -0.00141 -0.00292 -0.00032
Pb14 -0.00552 0.00448 -0.00006
Pb15 0.00048 0.00169 0.00022
Pb16 -0.01653 0.00904 -0.00230

Pb1 moved by 0.00000 0.00000 0.01500
O1 0.02545 -0.01919 0.02057
O2 -0.00205 -0.00044 0.00014
O3 -0.00132 -0.00202 -0.00172
O4 -0.03326 0.03176 0.03669
O5 -0.00220 -0.00104 0.00141
O6 0.00215 0.00158 0.00022
O7 -0.00151 0.00243 -0.00150
O8 0.00083 0.00039 0.00026
O9 -0.00199 0.00130 0.00138
O10 0.00048 -0.00468 -0.00094
O11 0.00100 0.00157 0.00072
O12 -0.00614 -0.01285 0.01602
O13 -0.00204 -0.00047 -0.00136
O14 0.00191 0.00039 -0.00091
O15 -0.00125 -0.00174 0.00132
O16 0.00202 0.00054 -0.00021
O17 -0.00188 0.00149 -0.00143
O18 0.00162 -0.00227 0.00128
O19 -0.00139 0.00258 0.00148
O20 0.00209 -0.00115 -0.00118
Ca1 0.00116 -0.00649 0.03001
Ca2 0.00020 -0.00044 0.00027
Ca3 -0.00007 0.00058 -0.00029
Ca4 0.00008 -0.00072 -0.00009
Br1 0.00074 -0.00031 -0.00156
Br2 0.00021 0.00139 -0.00133
Br3 -0.00063 0.00064 -0.00033
Br4 0.00002 0.00005 -0.00018
Br5 0.00199 0.00148 0.00734
Br6 -0.00076 0.00042 0.00013
Br7 0.00006 0.00017 0.00030
Br8 0.00047 0.00001 0.00049
Ba1 -0.00023 0.00132 -0.00909
Ba2 -0.00068 -0.00062 0.00010
Ba3 -0.00198 0.00047 -0.00054
Ba4 -0.00057 -0.00056 -0.00025
Pb1 0.01392 0.01396 -0.13671
Pb2 0.00197 -0.00318 -0.00043
Pb3 -0.00354 -0.00262 0.04094
Pb4 0.00097 0.00185 0.00101
Pb5 0.00138 -0.00172 0.00042
Pb6 -0.00066 0.00098 0.00121
Pb7 0.00212 0.00261 -0.00022
Pb8 0.00129 -0.00481 -0.00223
Pb9 -0.00164 0.00308 0.00050
Pb10 0.00205 -0.00444 0.00061
Pb11 0.00030 -0.00163 -0.00105
Pb12 0.00014 0.00164 -0.00086
Pb13 0.00057 -0.00233 -0.00030
Pb14 -0.00127 0.00152 -0.00038
Pb15 0.00208 0.00213 0.00007
Pb16 -0.00219 -0.00264 0.00022

Pb1 moved by 0.00000 0.00000 -0.01500
O1 -0.02405 0.02199 -0.01967
O2 -0.00212 0.00041 0.00029
O3 -0.00155 -0.00231 -0.00102
O4 0.03308 -0.02617 -0.03669
O5 -0.00158 -0.00101 0.00115
O6 0.00207 -0.00154 0.00024
O7 -0.00138 0.00189 -0.00124
O8 0.00290 -0.00248 0.00225
O9 -0.00177 0.00076 0.00118
O10 0.00236 0.00030 -0.00175
O11 0.00182 0.00273 0.00197
O12 0.00186 0.01292 -0.01628
O13 -0.00172 -0.00160 -0.00121
O14 0.00184 0.00165 -0.00160
O15 -0.00161 -0.00256 0.00144
O16 0.00215 -0.00051 -0.00021
O17 -0.00187 0.00059 -0.00113
O18 0.00126 -0.00205 0.00145
O19 -0.00146 0.00175 0.00126
O20 0.00166 -0.00092 -0.00137
Ca1 -0.00171 0.00702 -0.02973
Ca2 0.00005 0.00043 0.00014
Ca3 -0.00017 -0.00055 -0.00012
Ca4 0.00027 0.00068 -0.00024
Br1 -0.00018 0.00011 0.00105
Br2 -0.00078 -0.00123 0.00085
Br3 0.00003 -0.00080 -0.00017
Br4 0.00055 0.00012 -0.00033
Br5 -0.00134 -0.00147 -0.00671
Br6 0.00020 -0.00025 0.00039
Br7 -0.00063 -0.00034 0.00021
Br8 0.00013 0.00015 0.00001
Ba1 0.00151 -0.00135 0.00947
Ba2 -0.00051 0.00061 0.00031
Ba3 0.00308 -0.00045 0.00018
Ba4 -0.00064 0.00055 -0.00016
Pb1 -0.01197 -0.01069 0.13474
Pb2 0.00199 -0.00252 -0.00009
Pb3 0.00103 -0.00055 -0.04010
Pb4 0.00117 0.00125 -0.00025
Pb5 0.00076 -0.00138 0.00034
Pb6 -0.00145 0.00211 -0.00045
Pb7 0.00184 0.00306 -0.00030
Pb8 -0.00516 -0.00097 0.00166
Pb9 -0.00229 0.00260 0.00003
Pb10 0.00191 -0.00130 -0.00008
Pb11 -0.00229 -0.00150 0.00028
Pb12 0.00193 0.00151 0.00012
Pb13 0.00154 -0.00078 -0.00046
Pb14 -0.00086 0.00158 -0.00038
Pb15 0.00188 0.00354 0.00044
Pb16 -0.00177 -0.00303 0.00030

Pb1 moved by 0.01500 0.00000 0.00000
O1 0.06061 -0.02046 0.03338
O2 -0.00610 0.00116 -0.00011
O3 -0.00417 -0.00577 -0.00393
O4 0.05952 -0.02239 -0.04468
O5 -0.00470 -0.00501 0.00345
O6 0.00363 0.00008 -0.00016
O7 -0.00175 0.00127 -0.00141
O8 0.00733 0.00316 0.00323
O9 -0.00210 0.00025 0.00124
O10 0.00597 0.00317 -0.00367
O11 -0.00394 0.00259 -0.00002
O12 0.02041 0.00780 -0.00360
O13 -0.00047 0.00070 0.00087
O14 -0.00362 0.00166 -0.00012
O15 0.00068 -0.00036 -0.00100
O16 0.00074 -0.00159 -0.00039
O17 -0.00171 0.00058 -0.00102
O18 -0.00113 -0.00304 0.00156
O19 -0.00124 0.00180 0.00109
O20 -0.00075 -0.00191 -0.00156
Ca1 -0.01518 -0.01292 -0.00095
Ca2 0.00141 0.00181 0.00033
Ca3 0.00323 -0.00100 -0.00019
Ca4 -0.00105 0.00030 0.00000
Br1 -0.00482 0.00100 -0.00038
Br2 0.00419 0.00275 0.00068
Br3 0.00100 -0.00120 -0.00005
Br4 0.00011 0.00112 0.00015
Br5 -0.00133 0.00276 0.00137
Br6 -0.00186 0.00051 0.00051
Br7 -0.00158 -0.00057 0.00026
Br8 -0.00015 -0.00155 0.00048
Ba1 0.01731 -0.01862 -0.00116
Ba2 -0.00212 0.00293 -0.00007
Ba3 0.01512 0.00663 -0.00148
Ba4 0.00089 -0.00012 -0.00028
Pb1 -0.17116 0.03785 0.01273
Pb2 0.00599 -0.00219 -0.00025
Pb3 0.00828 0.01518 0.00239
Pb4 0.00422 0.00868 0.00071
Pb5 0.00036 -0.00177 0.00045
Pb6 -0.00204 0.00090 0.00029
Pb7 0.00252 0.00345 -0.00040
Pb8 -0.01320 0.00364 0.00296
Pb9 0.00339 0.00229 -0.00007
Pb10 -0.00138 -0.00474 0.00033
Pb11 0.00598 -0.00310 -0.00033
Pb12 0.00958 -0.00996 -0.00122
Pb13 0.00227 0.00012 -0.00044
Pb14 0.00037 0.00210 -0.00037
Pb15 0.00150 0.00383 0.00036
Pb16 0.00094 -0.00380 0.00047

Pb1 moved by -0.01500 0.00000 0.00000
O1 -0.05997 0.02373 -0.03384
O2 0.00195 -0.00118 0.00053
O3 0.00131 0.00146 0.00122
O4 -0.05876 0.02791 0.04490
O5 0.00092 0.00297 -0.00092
O6 0.00059 -0.00008 0.00062
O7 -0.00113 0.00306 -0.00132
O8 -0.00361 -0.00525 -0.00066
O9 -0.00166 0.00181 0.00132
O10 -0.00316 -0.00750 0.00093
O11 0.00678 0.00174 0.00274
O12 -0.02468 -0.00756 0.00307
O13 -0.00327 -0.00274 -0.00340
O14 0.00735 0.00040 -0.00243
O15 -0.00351 -0.00392 0.00373
O16 0.00342 0.00161 -0.00003
O17 -0.00204 0.00150 -0.00154
O18 0.00400 -0.00129 0.00119
O19 -0.00160 0.00253 0.00165
O20 0.00450 -0.00017 -0.00100
Ca1 0.01486 0.01285 0.00132
Ca2 -0.00116 -0.00182 0.00008
Ca3 -0.00347 0.00101 -0.00022
Ca4 0.00137 -0.00035 -0.00033
Br1 0.00536 -0.00118 -0.00014
Br2 -0.00476 -0.00269 -0.00120
Br3 -0.00159 0.00103 -0.00046
Br4 0.00046 -0.00096 -0.00066
Br5 0.00192 -0.00291 -0.00084
Br6 0.00129 -0.00033 0.00000
Br7 0.00100 0.00040 0.00025
Br8 0.00076 0.00173 0.00002
Ba1 -0.01632 0.01888 0.00158
Ba2 0.00094 -0.00293 0.00048
Ba3 -0.01379 -0.00647 0.00104
Ba4 -0.00208 0.00011 -0.00012
Pb1 0.17235 -0.03473 -0.01313
Pb2 -0.00204 -0.00349 -0.00027
Pb3 -0.01039 -0.01828 -0.00164
Pb4 -0.00208 -0.00561 0.00004
Pb5 0.00178 -0.00133 0.00031
Pb6 -0.00007 0.00219 0.00046
Pb7 0.00144 0.00223 -0.00012
Pb8 0.00930 -0.00937 -0.00349
Pb9 -0.00732 0.00338 0.00058
Pb10 0.00527 -0.00091 0.00019
Pb11 -0.00807 -0.00002 -0.00041
Pb12 -0.00728 0.01281 0.00043
Pb13 -0.00016 -0.00322 -0.00032
Pb14 -0.00251 0.00100 -0.00039
Pb15 0.00245 0.00184 0.00015
Pb16 -0.00490 -0.00187 0.00005

Pb1 moved by 0.00000 0.01500 0.00000
O1 -0.01770 0.02865 -0.01408
O2 -0.00106 0.00249 0.00037
O3 -0.00233 -0.00313 -0.00234
O4 -0.02375 0.03641 0.02443
O5 -0.00262 -0.00174 0.00222
O6 0.00231 -0.00752 0.00001
O7 -0.00144 0.00023 -0.00096
O8 0.00744 -0.00451 0.00467
O9 -0.00172 -0.00111 0.00078
O10 0.00668 -0.00594 -0.00517
O11 0.00127 0.00497 0.00251
O12 0.01399 0.10286 -0.01799
O13 -0.00048 -0.00381 -0.00209
O14 0.00199 0.00398 -0.00253
O15 -0.00013 -0.00477 0.00197
O16 0.00243 -0.00242 -0.00007
O17 -0.00137 -0.00181 -0.00063
O18 0.00018 -0.00222 0.00167
O19 -0.00108 -0.00056 0.00089
O20 0.00063 -0.00107 -0.00151
Ca1 -0.00902 0.00140 -0.01023
Ca2 0.00019 0.00249 0.00008
Ca3 0.00005 -0.00232 -0.00014
Ca4 -0.00077 0.00493 -0.00014
Br1 -0.00085 0.00113 -0.00046
Br2 -0.00136 0.00114 -0.00030
Br3 -0.00039 -0.00296 -0.00022
Br4 0.00139 0.00027 -0.00015
Br5 0.00365 0.00384 0.00274
Br6 0.00204 -0.00106 0.00051
Br7 -0.00133 -0.00127 0.00014
Br8 -0.00243 -0.00234 0.00057
Ba1 -0.01253 -0.00025 0.00083
Ba2 0.00113 0.00308 0.00061
Ba3 0.01238 -0.00366 -0.00134
Ba4 -0.00174 0.00296 -0.00016
Pb1 0.03315 -0.18886 0.01304
Pb2 0.00263 -0.00233 0.00007
Pb3 0.00602 -0.00579 0.00068
Pb4 0.00546 0.00091 0.00007
Pb5 0.00042 0.00040 0.00037
Pb6 -0.00312 0.00577 0.00038
Pb7 0.00136 0.00439 -0.00048
Pb8 -0.00844 0.02094 0.00163
Pb9 -0.00251 0.00088 0.00002
Pb10 0.00009 0.00285 -0.00130
Pb11 -0.00327 -0.00295 -0.00034
Pb12 -0.00804 0.00873 0.00088
Pb13 0.00170 0.00213 -0.00045
Pb14 0.00089 0.00270 -0.00047
Pb15 0.00099 0.00696 0.00096
Pb16 -0.00101 -0.00311 0.00045

Pb1 moved by 0.00000 -0.01500 0.00000
O1 0.02144 -0.02682 0.01656
O2 -0.00311 -0.00249 0.00005
O3 -0.00052 -0.00123 -0.00039
O4 0.02623 -0.03231 -0.02677
O5 -0.00114 -0.00035 0.00033
O6 0.00190 0.00756 0.00046
O7 -0.00143 0.00409 -0.00178
O8 -0.00365 0.00241 -0.00208
O9 -0.00202 0.00317 0.00178
O10 -0.00378 0.00155 0.00239
O11 0.00159 -0.00064 0.00022
O12 -0.01568 -0.09470 0.01555
O13 -0.00331 0.00174 -0.00046
O14 0.00178 -0.00192 -0.00002
O15 -0.00276 0.00045 0.00079
O16 0.00173 0.00241 -0.00036
O17 -0.00240 0.00390 -0.00193
O18 0.00269 -0.00210 0.00107
O19 -0.00177 0.00490 0.00185
O20 0.00311 -0.00098 -0.00104
Ca1 0.00855 -0.00151 0.01040
Ca2 0.00006 -0.00248 0.00033
Ca3 -0.00030 0.00229 -0.00027
Ca4 0.00115 -0.00500 -0.00019
Br1 0.00137 -0.00132 -0.00006
Br2 0.00080 -0.00107 -0.00021
Br3 -0.00020 0.00282 -0.00029
Br4 -0.00080 -0.00009 -0.00036
Br5 -0.00308 -0.00406 -0.00221
Br6 -0.00263 0.00124 0.00000
Br7 0.00075 0.00110 0.00037
Br8 0.00301 0.00251 -0.00008
Ba1 0.01362 0.00013 -0.00041
Ba2 -0.00237 -0.00309 -0.00021
Ba3 -0.01114 0.00361 0.00093
Ba4 0.00056 -0.00296 -0.00024
Pb1 -0.03931 0.18663 -0.01168
Pb2 0.00133 -0.00333 -0.00059
Pb3 -0.00805 0.00302 0.00004
Pb4 -0.00340 0.00227 0.00069
Pb5 0.00169 -0.00350 0.00039
Pb6 0.00099 -0.00267 0.00038
Pb7 0.00258 0.00129 -0.00003
Pb8 0.00456 -0.02622 -0.00221
Pb9 -0.00143 0.00480 0.00050
Pb10 0.00392 -0.00856 0.00184
Pb11 0.00112 -0.00012 -0.00040
Pb12 0.01031 -0.00563 -0.00165
Pb13 0.00042 -0.00525 -0.00030
Pb14 -0.00300 0.00039 -0.00029
Pb15 0.00298 -0.00131 -0.00044
Pb16 -0.00294 -0.00258 0.00007

Pb3 moved by 0.00000 0.00000 0.01500
O1 0.01181 0.06407 0.06105
O2 -0.00197 0.00000 0.00050
O3 -0.00179 -0.00326 -0.00212
O4 -0.01104 -0.04782 0.03728
O5 -0.00094 0.00107 -0.00099
O6 0.00192 -0.00071 0.00019
O7 -0.00139 0.00205 -0.00129
O8 0.00161 -0.00303 0.00152
O9 -0.00180 0.00118 0.00130
O10 0.00154 0.00006 -0.00084
O11 0.00097 0.00216 0.00179
O12 -0.00364 -0.00085 -0.00246
O13 -0.00130 -0.00125 -0.00067
O14 0.00169 0.00117 -0.00127
O15 -0.00174 -0.00217 0.00136
O16 0.00228 -0.00009 -0.00035
O17 -0.00190 0.00099 -0.00123
O18 0.00140 -0.00205 0.00141
O19 -0.00144 0.00216 0.00133
O20 0.00184 -0.00091 -0.00133
Ca1 0.00220 0.00337 -0.01274
Ca2 -0.00011 -0.00012 -0.00028
Ca3 0.00016 -0.00051 0.00021
Ca4 0.00056 -0.00009 -0.00041
Br1 0.00228 -0.00115 0.00091
Br2 0.00041 -0.00093 0.00123
Br3 -0.00028 0.00009 -0.00020
Br4 0.00045 0.00013 -0.00039
Br5 0.00026 -0.00030 -0.00112
Br6 -0.00018 0.00002 0.00025
Br7 -0.00028 -0.00010 0.00025
Br8 0.00014 -0.00002 0.00017
Ba1 0.00083 -0.00047 0.01192
Ba2 -0.00062 -0.00011 0.00025
Ba3 0.00092 -0.00012 -0.00032
Ba4 -0.00066 0.00013 -0.00010
Pb1 0.00019 0.00332 0.04029
Pb2 0.00164 -0.00250 0.00036
Pb3 -0.00305 -0.01532 -0.14518
Pb4 0.00001 0.00043 0.01127
Pb5 0.00099 -0.00158 0.00030
Pb6 -0.00111 0.00173 -0.00038
Pb7 0.00190 0.00283 -0.00022
Pb8 -0.00207 -0.00284 0.00058
Pb9 -0.00201 0.00282 -0.00041
Pb10 0.00113 -0.00154 -0.00022
Pb11 -0.00093 -0.00138 -0.00018
Pb12 0.00113 0.00148 -0.00083
Pb13 0.00107 -0.00151 -0.00039
Pb14 -0.00100 0.00151 -0.00038
Pb15 0.00192 0.00292 0.00034
Pb16 -0.00199 -0.00293 0.00026

Pb3 moved by 0.00000 0.00000 -0.01500
O1 -0.00681 -0.05776 -0.05506
O2 -0.00220 -0.00001 -0.00010
O3 -0.00104 -0.00104 -0.00053
O4 0.01526 0.05527 -0.04196
O5 -0.00285 -0.00312 0.00344
O6 0.00228 0.00068 0.00029
O7 -0.00149 0.00227 -0.00144
O8 0.00215 0.00095 0.00104
O9 -0.00195 0.00088 0.00126
O10 0.00131 -0.00438 -0.00190
O11 0.00187 0.00217 0.00095
O12 -0.00053 0.00079 0.00198
O13 -0.00244 -0.00082 -0.00186
O14 0.00207 0.00088 -0.00129
O15 -0.00110 -0.00215 0.00137
O16 0.00190 0.00010 -0.00007
O17 -0.00186 0.00108 -0.00132
O18 0.00147 -0.00226 0.00133
O19 -0.00141 0.00216 0.00141
O20 0.00191 -0.00114 -0.00123
Ca1 -0.00260 -0.00342 0.01303
Ca2 0.00035 0.00011 0.00070
Ca3 -0.00038 0.00047 -0.00061
Ca4 -0.00019 0.00005 0.00007
Br1 -0.00160 0.00095 -0.00138
Br2 -0.00094 0.00102 -0.00169
Br3 -0.00030 -0.00026 -0.00030
Br4 0.00014 0.00006 -0.00012
Br5 0.00029 0.00016 0.00162
Br6 -0.00040 0.00016 0.00026
Br7 -0.00030 -0.00007 0.00026
Br8 0.00045 0.00019 0.00033
Ba1 0.00034 0.00059 -0.01149
Ba2 -0.00056 0.00015 0.00014
Ba3 0.00029 0.00012 -0.00009
Ba4 -0.00054 -0.00012 -0.00030
Pb1 -0.00384 0.00267 -0.04076
Pb2 0.00231 -0.00313 -0.00090
Pb3 -0.00188 0.00472 0.14432
Pb4 0.00190 0.00246 -0.01047
Pb5 0.00113 -0.00152 0.00046
Pb6 -0.00102 0.00137 0.00113
Pb7 0.00205 0.00284 -0.00030
Pb8 -0.00190 -0.00284 -0.00109
Pb9 -0.00193 0.00288 0.00092
Pb10 0.00277 -0.00407 0.00076
Pb11 -0.00117 -0.00170 -0.00057
Pb12 0.00099 0.00159 0.00007
Pb13 0.00106 -0.00158 -0.00037
Pb14 -0.00112 0.00158 -0.00037
Pb15 0.00204 0.00277 0.00018
Pb16 -0.00196 -0.00276 0.00026

Pb3 moved by 0.01500 0.00000 0.00000
O1 0.02146 0.01971 0.01809
O2 -0.00257 0.00428 -0.00088
O3 -0.00229 -0.00482 -0.00246
O4 0.02512 0.03198 -0.02101
O5 -0.00202 -0.00378 0.00265
O6 0.00255 0.00471 -0.00034
O7 -0.00088 0.00131 -0.00112
O8 0.00371 -0.00289 0.00122
O9 -0.00120 0.00020 0.00103
O10 0.00288 -0.00441 -0.00137
O11 -0.00512 0.00213 0.00017
O12 -0.00299 -0.00535 -0.00014
O13 -0.00346 -0.00045 -0.00173
O14 -0.00370 0.00117 0.00033
O15 -0.00309 -0.00157 0.00245
O16 0.00096 -0.00360 -0.00074
O17 -0.00264 0.00136 -0.00154
O18 -0.00002 -0.00109 0.00137
O19 -0.00208 0.00243 0.00168
O20 0.00025 0.00008 -0.00141
Ca1 0.00233 0.01667 0.00188
Ca2 0.00079 0.00173 0.00047
Ca3 0.00521 -0.00539 0.00065
Ca4 0.00000 -0.00079 0.00018
Br1 0.02498 -0.01495 0.00150
Br2 0.00434 -0.00143 0.00109
Br3 0.00076 0.00007 -0.00030
Br4 0.00198 0.00181 -0.00036
Br5 -0.00601 0.00115 0.00073
Br6 -0.00327 0.00049 0.00033
Br7 -0.00135 -0.00033 0.00021
Br8 -0.00124 -0.00077 0.00033
Ba1 -0.00902 -0.00188 0.00125
Ba2 -0.00401 0.00158 -0.00005
Ba3 0.00502 0.00025 0.00004
Ba4 0.00184 -0.00029 -0.00023
Pb1 0.00724 0.00991 -0.00256
Pb2 0.00510 0.00155 -0.00016
Pb3 -0.08667 -0.05005 0.00014
Pb4 0.00075 0.00952 0.00131
Pb5 -0.00018 -0.00135 0.00045
Pb6 -0.00326 0.00236 0.00033
Pb7 0.00127 0.00347 -0.00057
Pb8 -0.00297 -0.00080 0.00014
Pb9 0.00501 0.00067 -0.00103
Pb10 0.01052 -0.01209 -0.00066
Pb11 0.00618 -0.00002 -0.00050
Pb12 0.00428 0.00053 -0.00031
Pb13 0.00224 -0.00148 -0.00037
Pb14 0.00062 0.00102 -0.00044
Pb15 0.00319 0.00220 -0.00022
Pb16 -0.00055 -0.00477 0.00047

Pb3 moved by -0.01500 0.00000 0.00000
O1 -0.01816 -0.01767 -0.01560
O2 -0.00161 -0.00435 0.00131
O3 -0.00057 0.00051 -0.00026
O4 -0.02264 -0.02720 0.01782
O5 -0.00174 0.00174 -0.00010
O6 0.00163 -0.00475 0.00082
O7 -0.00201 0.00302 -0.00162
O8 0.00004 0.00086 0.00134
O9 -0.00256 0.00187 0.00153
O10 -0.00003 0.00014 -0.00136
O11 0.00802 0.00219 0.00256
O12 -0.00116 0.00539 -0.00033
O13 -0.00022 -0.00164 -0.00076
O14 0.00752 0.00088 -0.00290
O15 0.00031 -0.00277 0.00021
O16 0.00322 0.00367 0.00033
O17 -0.00111 0.00070 -0.00102
O18 0.00290 -0.00324 0.00137
O19 -0.00076 0.00188 0.00106
O20 0.00351 -0.00216 -0.00115
Ca1 -0.00281 -0.01662 -0.00153
Ca2 -0.00054 -0.00176 -0.00006
Ca3 -0.00551 0.00545 -0.00107
Ca4 0.00036 0.00078 -0.00051
Br1 -0.02616 0.01578 -0.00219
Br2 -0.00495 0.00158 -0.00155
Br3 -0.00137 -0.00025 -0.00020
Br4 -0.00142 -0.00166 -0.00014
Br5 0.00655 -0.00131 -0.00021
Br6 0.00273 -0.00031 0.00018
Br7 0.00078 0.00016 0.00030
Br8 0.00185 0.00095 0.00018
Ba1 0.01040 0.00183 -0.00087
Ba2 0.00286 -0.00162 0.00046
Ba3 -0.00386 -0.00024 -0.00044
Ba4 -0.00308 0.00031 -0.00018
Pb1 -0.01144 -0.00416 0.00201
Pb2 -0.00120 -0.00731 -0.00036
Pb3 0.08708 0.04576 0.00131
Pb4 0.00144 -0.00648 -0.00058
Pb5 0.00232 -0.00176 0.00031
Pb6 0.00116 0.00071 0.00042
Pb7 0.00269 0.00220 0.00005
Pb8 -0.00100 -0.00491 -0.00066
Pb9 -0.00904 0.00505 0.00156
Pb10 -0.00635 0.00626 0.00113
Pb11 -0.00832 -0.00311 -0.00026
Pb12 -0.00220 0.00253 -0.00044
Pb13 -0.00013 -0.00162 -0.00039
Pb14 -0.00276 0.00208 -0.00032
Pb15 0.00076 0.00348 0.00074
Pb16 -0.00342 -0.00088 0.00005

Pb3 moved by 0.00000 0.01500 0.00000
O1 0.01936 0.09146 0.06437
O2 0.00062 0.00054 0.00040
O3 -0.00600 -0.00483 -0.00225
O4 0.02836 0.09733 -0.05336
O5 -0.00726 -0.00431 0.00120
O6 0.00354 -0.00753 0.00040
O7 -0.00195 -0.00065 -0.00081
O8 0.00194 -0.00656 0.00126
O9 -0.00226 -0.00193 0.00051
O10 0.00103 -0.00715 -0.00091
O11 0.00115 0.00293 0.00074
O12 -0.00502 -0.00561 -0.00072
O13 0.00457 -0.00077 0.00381
O14 0.00169 0.00203 -0.00104
O15 0.00546 -0.00232 -0.00462
O16 0.00136 -0.00190 0.00005
O17 -0.00098 -0.00114 -0.00071
O18 0.00137 -0.00286 0.00163
O19 -0.00079 0.00010 0.00089
O20 0.00187 -0.00183 -0.00166
Ca1 0.01434 0.02672 0.00285
Ca2 0.00193 0.00313 0.00035
Ca3 -0.00076 0.00058 -0.00017
Ca4 -0.00109 0.00366 -0.00014
Br1 -0.01716 0.01395 -0.00143
Br2 -0.00046 0.00054 0.00002
Br3 -0.00084 -0.00221 -0.00016
Br4 0.00099 -0.00096 -0.00038
Br5 -0.00500 0.00281 -0.00004
Br6 -0.00206 0.00171 0.00033
Br7 -0.00092 -0.00099 0.00020
Br8 -0.00130 -0.00167 0.00034
Ba1 -0.00668 0.01016 -0.00062
Ba2 0.00140 0.00831 -0.00020
Ba3 0.00352 0.00073 -0.00024
Ba4 -0.00195 0.00172 -0.00022
Pb1 0.01469 -0.00157 -0.00130
Pb2 0.00911 -0.00349 -0.00056
Pb3 -0.05069 -0.22602 -0.00972
Pb4 0.00906 0.00203 0.00138
Pb5 0.00085 0.00127 0.00035
Pb6 -0.00190 0.00633 0.00020
Pb7 0.00219 0.00479 -0.00043
Pb8 -0.00132 0.00137 0.00030
Pb9 -0.00348 0.00143 0.00032
Pb10 -0.00935 0.00430 0.00032
Pb11 0.00050 -0.00467 -0.00054
Pb12 0.00007 -0.00815 -0.00043
Pb13 0.00100 0.00124 -0.00042
Pb14 -0.00052 0.00311 -0.00042
Pb15 0.00032 0.00651 0.00103
Pb16 -0.00252 -0.00170 0.00023

Pb3 moved by 0.00000 -0.01500 0.00000
O1 -0.01422 -0.08613 -0.05759
O2 -0.00480 -0.00051 0.00000
O3 0.00316 0.00043 -0.00052
O4 -0.02327 -0.08900 0.04661
O5 0.00354 0.00219 0.00142
O6 0.00066 0.00762 0.00006
O7 -0.00092 0.00498 -0.00193
O8 0.00182 0.00447 0.00127
O9 -0.00148 0.00400 0.00205
O10 0.00181 0.00281 -0.00180
O11 0.00165 0.00139 0.00199
O12 0.00087 0.00568 0.00022
O13 -0.00840 -0.00130 -0.00642
O14 0.00204 0.00002 -0.00151
O15 -0.00840 -0.00199 0.00745
O16 0.00280 0.00189 -0.00048
O17 -0.00279 0.00323 -0.00185
O18 0.00150 -0.00143 0.00111
O19 -0.00207 0.00425 0.00185
O20 0.00187 -0.00020 -0.00090
Ca1 -0.01433 -0.02626 -0.00243
Ca2 -0.00169 -0.00314 0.00006
Ca3 0.00056 -0.00066 -0.00023
Ca4 0.00144 -0.00374 -0.00020
Br1 0.01718 -0.01396 0.00087
Br2 -0.00005 -0.00042 -0.00054
Br3 0.00026 0.00206 -0.00034
Br4 -0.00039 0.00115 -0.00013
Br5 0.00555 -0.00298 0.00055
Br6 0.00148 -0.00155 0.00018
Br7 0.00033 0.00083 0.00031
Br8 0.00188 0.00185 0.00017
Ba1 0.00783 -0.01017 0.00099
Ba2 -0.00267 -0.00842 0.00061
Ba3 -0.00231 -0.00074 -0.00017
Ba4 0.00079 -0.00174 -0.00018
Pb1 -0.01877 0.00724 0.00077
Pb2 -0.00518 -0.00214 0.00005
Pb3 0.04521 0.21494 0.01028
Pb4 -0.00695 0.00137 -0.00065
Pb5 0.00126 -0.00439 0.00041
Pb6 -0.00024 -0.00323 0.00056
Pb7 0.00175 0.00089 -0.00009
Pb8 -0.00262 -0.00708 -0.00083
Pb9 -0.00041 0.00425 0.00019
Pb10 0.01343 -0.01005 0.00019
Pb11 -0.00259 0.00161 -0.00021
Pb12 0.00207 0.01136 -0.00032
Pb13 0.00114 -0.00436 -0.00034
Pb14 -0.00159 -0.00003 -0.00034
Pb15 0.00366 -0.00087 -0.00052
Pb16 -0.00142 -0.00401 0.00029
```

### The stretched cell

Its vectors, as rows in Å, are:

```
 0.0000   0.0000   5.9670
13.2684   0.0000   0.0000
 0.0000  15.1588   0.0000
```

It returned this stress in GPa, positive in tension:

```
0.2557  0.0000  0.0000
0.0000  0.2508  0.0000
0.0000  0.0000  0.2565
```

So its pressure is -0.2522 GPa from the relaxed cell's -0.0022, at a volume +1.20% from it. The largest force left on an atom is 3.2 meV/Å. Its displaced cells returned these forces in eV/Å, with the shifts in Å:

```
at rest
O1 0.00192 0.00097 0.00124
O2 -0.00181 0.00000 0.00028
O3 -0.00143 -0.00207 -0.00140
O4 0.00143 0.00207 -0.00140
O5 -0.00192 -0.00097 0.00124
O6 0.00181 0.00000 0.00028
O7 -0.00143 0.00207 -0.00140
O8 0.00192 -0.00097 0.00124
O9 -0.00192 0.00097 0.00124
O10 0.00143 -0.00207 -0.00140
O11 0.00143 0.00207 0.00140
O12 -0.00181 0.00000 -0.00028
O13 -0.00192 -0.00097 -0.00124
O14 0.00192 0.00097 -0.00124
O15 -0.00143 -0.00207 0.00140
O16 0.00181 0.00000 -0.00028
O17 -0.00192 0.00097 -0.00124
O18 0.00143 -0.00207 0.00140
O19 -0.00143 0.00207 0.00140
O20 0.00192 -0.00097 -0.00124
Ca1 -0.00012 0.00000 0.00017
Ca2 0.00012 0.00000 0.00017
Ca3 -0.00012 0.00000 -0.00017
Ca4 0.00012 0.00000 -0.00017
Br1 0.00032 -0.00001 -0.00025
Br2 -0.00032 0.00001 -0.00025
Br3 -0.00032 -0.00001 -0.00025
Br4 0.00032 0.00001 -0.00025
Br5 0.00032 -0.00001 0.00025
Br6 -0.00032 0.00001 0.00025
Br7 -0.00032 -0.00001 0.00025
Br8 0.00032 0.00001 0.00025
Ba1 0.00058 0.00000 0.00016
Ba2 -0.00058 0.00000 0.00016
Ba3 0.00058 0.00000 -0.00016
Ba4 -0.00058 0.00000 -0.00016
Pb1 -0.00195 0.00258 -0.00012
Pb2 0.00195 -0.00258 -0.00012
Pb3 -0.00113 -0.00163 0.00039
Pb4 0.00113 0.00163 0.00039
Pb5 0.00113 -0.00163 0.00039
Pb6 -0.00113 0.00163 0.00039
Pb7 0.00195 0.00258 -0.00012
Pb8 -0.00195 -0.00258 -0.00012
Pb9 -0.00195 0.00258 0.00012
Pb10 0.00195 -0.00258 0.00012
Pb11 -0.00113 -0.00163 -0.00039
Pb12 0.00113 0.00163 -0.00039
Pb13 0.00113 -0.00163 -0.00039
Pb14 -0.00113 0.00163 -0.00039
Pb15 0.00195 0.00258 0.00012
Pb16 -0.00195 -0.00258 0.00012

O1 moved by 0.00000 0.00000 0.01500
O1 -0.03511 -0.04090 -0.15456
O2 -0.00409 -0.00144 0.00020
O3 -0.00010 -0.00067 -0.00138
O4 -0.00473 -0.00283 0.05048
O5 0.00022 -0.00001 0.00305
O6 0.00132 0.00112 0.00027
O7 -0.00143 0.00289 -0.00166
O8 0.00231 -0.00070 -0.00324
O9 -0.00197 0.00174 0.00154
O10 0.00323 -0.00346 0.00239
O11 0.00333 0.00165 0.00124
O12 0.00336 0.01039 -0.00132
O13 -0.00410 -0.00174 -0.00357
O14 0.00329 0.00055 -0.00101
O15 -0.00358 -0.00249 0.00364
O16 0.00223 0.00123 -0.00014
O17 -0.00201 0.00129 -0.00134
O18 0.00164 -0.00190 0.00095
O19 -0.00148 0.00238 0.00149
O20 0.00214 -0.00076 -0.00068
Ca1 -0.00849 -0.00847 0.01621
Ca2 -0.00052 -0.00084 0.00011
Ca3 -0.00129 0.00163 -0.00058
Ca4 0.00041 -0.00049 -0.00019
Br1 0.00697 -0.00202 0.00177
Br2 -0.00149 0.00005 -0.00025
Br3 -0.00045 0.00048 -0.00032
Br4 -0.00020 0.00028 0.00055
Br5 0.00099 0.00035 0.00467
Br6 0.00154 -0.00096 0.00036
Br7 -0.00003 0.00021 0.00029
Br8 -0.00050 -0.00033 0.00029
Ba1 -0.00417 0.00608 0.00597
Ba2 -0.00058 -0.00260 0.00042
Ba3 -0.00247 -0.00084 0.00021
Ba4 -0.00074 -0.00019 -0.00015
Pb1 0.03104 -0.01262 0.01940
Pb2 -0.00015 -0.00350 -0.00007
Pb3 0.01434 0.05766 0.05709
Pb4 -0.00012 0.00134 -0.00163
Pb5 0.00139 -0.00240 0.00041
Pb6 -0.00116 0.00160 0.00061
Pb7 0.00201 0.00204 -0.00002
Pb8 -0.00004 -0.00596 -0.00114
Pb9 -0.00307 0.00391 0.00047
Pb10 0.00391 -0.00341 0.00007
Pb11 -0.00278 -0.00181 -0.00038
Pb12 0.00081 0.00633 0.00010
Pb13 0.00090 -0.00221 -0.00035
Pb14 -0.00102 0.00122 -0.00044
Pb15 0.00218 0.00193 -0.00002
Pb16 -0.00168 -0.00278 0.00021

O1 moved by 0.00000 0.00000 -0.01500
O1 0.03768 0.04628 0.15942
O2 0.00043 0.00143 0.00034
O3 -0.00277 -0.00348 -0.00144
O4 0.00776 0.00680 -0.05353
O5 -0.00406 -0.00193 -0.00057
O6 0.00230 -0.00113 0.00029
O7 -0.00143 0.00127 -0.00114
O8 0.00152 -0.00134 0.00571
O9 -0.00188 0.00019 0.00095
O10 -0.00035 -0.00070 -0.00518
O11 -0.00046 0.00249 0.00158
O12 -0.00697 -0.01037 0.00068
O13 0.00027 -0.00020 0.00107
O14 0.00055 0.00138 -0.00147
O15 0.00070 -0.00166 -0.00084
O16 0.00141 -0.00123 -0.00041
O17 -0.00183 0.00065 -0.00114
O18 0.00121 -0.00226 0.00185
O19 -0.00139 0.00176 0.00131
O20 0.00170 -0.00117 -0.00181
Ca1 0.00888 0.00939 -0.01633
Ca2 0.00075 0.00084 0.00022
Ca3 0.00106 -0.00163 0.00024
Ca4 -0.00018 0.00049 -0.00015
Br1 -0.00636 0.00200 -0.00227
Br2 0.00085 -0.00003 -0.00025
Br3 -0.00019 -0.00051 -0.00018
Br4 0.00085 -0.00025 -0.00105
Br5 -0.00036 -0.00036 -0.00419
Br6 -0.00217 0.00097 0.00015
Br7 -0.00062 -0.00023 0.00022
Br8 0.00115 0.00036 0.00021
Ba1 0.00495 -0.00564 -0.00531
Ba2 -0.00057 0.00262 -0.00010
Ba3 0.00362 0.00083 -0.00053
Ba4 -0.00041 0.00019 -0.00017
Pb1 -0.03285 0.01722 -0.01810
Pb2 0.00405 -0.00165 -0.00018
Pb3 -0.01776 -0.06491 -0.05978
Pb4 0.00240 0.00191 0.00243
Pb5 0.00086 -0.00086 0.00036
Pb6 -0.00110 0.00166 0.00015
Pb7 0.00189 0.00311 -0.00023
Pb8 -0.00386 0.00082 0.00091
Pb9 -0.00084 0.00125 -0.00021
Pb10 -0.00002 -0.00173 0.00017
Pb11 0.00053 -0.00146 -0.00040
Pb12 0.00143 -0.00304 -0.00087
Pb13 0.00136 -0.00104 -0.00042
Pb14 -0.00124 0.00204 -0.00033
Pb15 0.00172 0.00322 0.00027
Pb16 -0.00222 -0.00237 0.00004

O1 moved by 0.01500 0.00000 0.00000
O1 -0.09551 -0.01430 -0.03652
O2 0.00215 -0.00119 0.00065
O3 0.00023 0.00045 0.00063
O4 -0.01869 -0.00097 0.00344
O5 -0.00004 0.00206 -0.00088
O6 0.00101 -0.00015 0.00045
O7 -0.00133 0.00257 -0.00139
O8 -0.00502 -0.00264 0.00163
O9 -0.00189 0.00142 0.00129
O10 -0.00524 -0.00173 -0.00343
O11 0.00588 0.00213 0.00299
O12 0.00575 0.01508 0.00481
O13 -0.00376 -0.00243 -0.00344
O14 0.00597 0.00115 -0.00262
O15 -0.00339 -0.00309 0.00349
O16 0.00282 0.00108 -0.00001
O17 -0.00193 0.00112 -0.00134
O18 0.00334 -0.00189 0.00164
O19 -0.00146 0.00222 0.00151
O20 0.00396 -0.00075 -0.00146
Ca1 0.02243 0.00878 -0.00830
Ca2 -0.00094 -0.00096 -0.00009
Ca3 -0.00295 0.00098 0.00004
Ca4 0.00062 0.00005 -0.00030
Br1 0.00458 0.00285 0.00355
Br2 -0.00272 0.00006 -0.00038
Br3 -0.00114 0.00039 -0.00031
Br4 0.00044 -0.00157 -0.00114
Br5 0.00798 -0.00135 0.00422
Br6 0.00262 -0.00120 0.00027
Br7 0.00049 0.00014 0.00025
Br8 0.00177 0.00163 0.00004
Ba1 0.01144 0.00049 -0.00059
Ba2 0.00076 -0.00158 0.00048
Ba3 -0.00546 -0.00177 -0.00010
Ba4 -0.00155 0.00026 -0.00011
Pb1 0.05791 -0.01691 0.02420
Pb2 -0.00060 -0.00324 0.00009
Pb3 0.01833 0.01470 0.00872
Pb4 0.00103 -0.00346 -0.00048
Pb5 0.00175 -0.00131 0.00030
Pb6 0.00066 0.00154 0.00012
Pb7 0.00177 0.00240 -0.00002
Pb8 0.00349 -0.00801 -0.00118
Pb9 -0.00741 0.00278 0.00007
Pb10 0.00330 -0.00140 0.00000
Pb11 -0.00669 -0.00187 -0.00011
Pb12 -0.00013 0.00756 0.00003
Pb13 0.00046 -0.00248 -0.00042
Pb14 -0.00270 0.00167 -0.00033
Pb15 0.00211 0.00209 0.00011
Pb16 -0.00451 -0.00139 -0.00010

O1 moved by -0.01500 0.00000 0.00000
O1 0.09651 0.01587 0.03626
O2 -0.00579 0.00121 -0.00009
O3 -0.00307 -0.00458 -0.00345
O4 0.02138 0.00510 -0.00604
O5 -0.00376 -0.00399 0.00339
O6 0.00260 0.00014 0.00012
O7 -0.00152 0.00160 -0.00140
O8 0.00886 0.00061 0.00085
O9 -0.00195 0.00052 0.00120
O10 0.00811 -0.00241 0.00063
O11 -0.00300 0.00202 -0.00016
O12 -0.00925 -0.01491 -0.00524
O13 -0.00009 0.00049 0.00093
O14 -0.00214 0.00079 0.00012
O15 0.00050 -0.00106 -0.00068
O16 0.00083 -0.00108 -0.00054
O17 -0.00191 0.00082 -0.00115
O18 -0.00049 -0.00226 0.00116
O19 -0.00141 0.00192 0.00130
O20 -0.00012 -0.00118 -0.00102
Ca1 -0.02240 -0.00809 0.00813
Ca2 0.00116 0.00095 0.00043
Ca3 0.00272 -0.00099 -0.00038
Ca4 -0.00038 -0.00006 -0.00004
Br1 -0.00402 -0.00293 -0.00416
Br2 0.00206 -0.00003 -0.00014
Br3 0.00050 -0.00041 -0.00019
Br4 0.00021 0.00160 0.00064
Br5 -0.00724 0.00132 -0.00371
Br6 -0.00326 0.00122 0.00023
Br7 -0.00114 -0.00017 0.00026
Br8 -0.00114 -0.00161 0.00046
Ba1 -0.01058 -0.00015 0.00121
Ba2 -0.00191 0.00155 -0.00016
Ba3 0.00661 0.00175 -0.00023
Ba4 0.00040 -0.00026 -0.00022
Pb1 -0.05915 0.02115 -0.02189
Pb2 0.00447 -0.00191 -0.00034
Pb3 -0.02034 -0.01775 -0.00780
Pb4 0.00119 0.00672 0.00123
Pb5 0.00050 -0.00195 0.00047
Pb6 -0.00292 0.00171 0.00063
Pb7 0.00213 0.00274 -0.00022
Pb8 -0.00735 0.00286 0.00095
Pb9 0.00353 0.00237 0.00018
Pb10 0.00062 -0.00373 0.00024
Pb11 0.00442 -0.00137 -0.00066
Pb12 0.00236 -0.00426 -0.00079
Pb13 0.00179 -0.00078 -0.00036
Pb14 0.00045 0.00158 -0.00045
Pb15 0.00180 0.00306 0.00014
Pb16 0.00061 -0.00377 0.00034

O1 moved by 0.00000 0.01500 0.00000
O1 -0.01299 -0.12659 -0.04010
O2 -0.00587 -0.00333 -0.00003
O3 0.00083 0.00186 0.00086
O4 0.00021 -0.01972 0.00070
O5 0.00110 0.00296 0.00029
O6 0.00129 0.00446 0.00037
O7 -0.00170 0.00488 -0.00213
O8 0.00356 0.01464 0.00092
O9 -0.00237 0.00383 0.00202
O10 0.00142 0.00225 -0.00356
O11 0.00197 0.00042 0.00102
O12 0.01252 -0.00347 0.00876
O13 -0.00336 0.00051 -0.00200
O14 0.00208 -0.00084 -0.00082
O15 -0.00294 -0.00083 0.00242
O16 0.00227 0.00345 -0.00038
O17 -0.00207 0.00280 -0.00156
O18 0.00124 -0.00275 0.00125
O19 -0.00143 0.00380 0.00157
O20 0.00170 -0.00162 -0.00104
Ca1 0.00746 0.01972 -0.00474
Ca2 -0.00063 -0.00351 0.00016
Ca3 -0.00008 0.00302 -0.00057
Ca4 0.00057 -0.00302 -0.00015
Br1 0.00492 -0.00566 -0.00035
Br2 -0.00119 0.00077 0.00006
Br3 0.00008 0.00149 -0.00029
Br4 -0.00171 0.00073 0.00046
Br5 0.00003 -0.00195 -0.00174
Br6 -0.00054 0.00023 0.00008
Br7 0.00041 0.00095 0.00036
Br8 0.00317 0.00155 0.00048
Ba1 0.00069 0.01013 -0.00067
Ba2 -0.00054 -0.00503 0.00035
Ba3 -0.00109 0.00272 -0.00003
Ba4 -0.00041 -0.00204 -0.00020
Pb1 -0.02346 0.03027 -0.02020
Pb2 -0.00183 -0.00336 -0.00022
Pb3 0.01606 0.08610 0.05903
Pb4 -0.00135 -0.00194 -0.00140
Pb5 0.00191 -0.00456 0.00056
Pb6 0.00076 -0.00376 0.00240
Pb7 0.00270 0.00048 0.00014
Pb8 -0.00622 -0.00580 -0.00148
Pb9 -0.00144 0.00548 0.00073
Pb10 0.00353 -0.00530 0.00066
Pb11 -0.00092 -0.00069 -0.00052
Pb12 0.00168 0.00188 -0.00057
Pb13 0.00090 -0.00373 -0.00037
Pb14 -0.00218 0.00085 -0.00024
Pb15 0.00236 -0.00014 -0.00031
Pb16 -0.00107 -0.00257 0.00001

O1 moved by 0.00000 -0.01500 0.00000
O1 0.01722 0.12922 0.04707
O2 0.00220 0.00331 0.00057
O3 -0.00371 -0.00603 -0.00370
O4 0.00278 0.02392 -0.00353
O5 -0.00495 -0.00491 0.00221
O6 0.00235 -0.00443 0.00019
O7 -0.00116 -0.00071 -0.00067
O8 0.00031 -0.01632 0.00156
O9 -0.00148 -0.00188 0.00047
O10 0.00144 -0.00636 0.00073
O11 0.00087 0.00371 0.00179
O12 -0.01598 0.00340 -0.00928
O13 -0.00045 -0.00242 -0.00047
O14 0.00172 0.00276 -0.00166
O15 0.00008 -0.00328 0.00036
O16 0.00136 -0.00343 -0.00017
O17 -0.00176 -0.00085 -0.00092
O18 0.00161 -0.00142 0.00155
O19 -0.00143 0.00035 0.00123
O20 0.00213 -0.00033 -0.00145
Ca1 -0.00677 -0.01860 0.00405
Ca2 0.00088 0.00350 0.00018
Ca3 -0.00013 -0.00301 0.00024
Ca4 -0.00036 0.00300 -0.00018
Br1 -0.00431 0.00567 -0.00014
Br2 0.00056 -0.00077 -0.00057
Br3 -0.00071 -0.00151 -0.00022
Br4 0.00235 -0.00070 -0.00096
Br5 0.00055 0.00192 0.00220
Br6 -0.00015 -0.00019 0.00042
Br7 -0.00106 -0.00097 0.00014
Br8 -0.00251 -0.00152 0.00003
Ba1 0.00014 -0.00979 0.00134
Ba2 -0.00062 0.00502 -0.00003
Ba3 0.00228 -0.00268 -0.00030
Ba4 -0.00073 0.00202 -0.00013
Pb1 0.01959 -0.02471 0.02010
Pb2 0.00576 -0.00180 -0.00003
Pb3 -0.01950 -0.09215 -0.06219
Pb4 0.00362 0.00523 0.00223
Pb5 0.00035 0.00128 0.00022
Pb6 -0.00300 0.00700 -0.00161
Pb7 0.00122 0.00466 -0.00039
Pb8 0.00225 0.00067 0.00123
Pb9 -0.00243 -0.00032 -0.00048
Pb10 0.00033 0.00013 -0.00042
Pb11 -0.00129 -0.00257 -0.00026
Pb12 0.00058 0.00130 -0.00020
Pb13 0.00135 0.00047 -0.00040
Pb14 -0.00008 0.00241 -0.00054
Pb15 0.00154 0.00527 0.00056
Pb16 -0.00282 -0.00258 0.00024

O2 moved by 0.00000 0.01396 0.00549
O1 0.00092 -0.00221 -0.00011
O2 -0.00293 -0.18964 -0.01539
O3 -0.00190 0.00167 -0.00076
O4 0.00102 -0.00097 -0.00021
O5 -0.00210 0.00314 0.00019
O6 0.00180 0.00507 0.00031
O7 -0.00106 0.00586 -0.00201
O8 0.00316 -0.00397 0.00257
O9 -0.00185 0.00513 0.00229
O10 0.00191 -0.00537 -0.00289
O11 0.01198 -0.00669 0.01421
O12 -0.00173 -0.00490 -0.00028
O13 -0.00082 0.00220 -0.00006
O14 0.01403 -0.00542 -0.01126
O15 -0.00054 0.00092 0.00022
O16 0.00176 0.01140 -0.00032
O17 -0.00283 0.00421 -0.00234
O18 -0.00716 -0.01346 -0.00686
O19 -0.00211 0.00513 0.00247
O20 -0.01392 -0.00088 0.00805
Ca1 -0.00021 0.00482 0.00018
Ca2 0.00025 -0.00715 0.00020
Ca3 0.00108 0.02264 -0.00368
Ca4 0.00010 -0.00491 -0.00018
Br1 -0.00409 0.00091 -0.00071
Br2 -0.00364 0.00230 0.00022
Br3 0.00279 0.00223 -0.00066
Br4 0.00689 0.00338 0.00421
Br5 0.00325 -0.00142 -0.00019
Br6 0.00276 0.00706 -0.00027
Br7 -0.00298 0.00647 0.00085
Br8 -0.00243 -0.00133 0.00080
Ba1 0.00036 0.01108 0.00205
Ba2 -0.00052 -0.00481 0.00016
Ba3 0.00016 0.01156 0.00028
Ba4 -0.00071 -0.00597 -0.00012
Pb1 -0.00109 0.00493 -0.00054
Pb2 0.00218 -0.00915 -0.00150
Pb3 0.00248 -0.00107 0.00053
Pb4 0.00483 -0.00502 0.00092
Pb5 -0.00227 -0.00819 -0.00018
Pb6 -0.00550 0.00214 0.00043
Pb7 0.00197 -0.00417 0.00125
Pb8 -0.00305 -0.00032 0.00025
Pb9 0.00546 0.09633 0.01730
Pb10 0.00043 -0.00476 0.00060
Pb11 -0.00621 -0.00673 -0.00040
Pb12 -0.00223 -0.00029 -0.00053
Pb13 0.00412 -0.00369 -0.00034
Pb14 0.00389 -0.00374 -0.00199
Pb15 0.00333 0.00029 -0.00036
Pb16 -0.00900 0.08540 -0.00641

O2 moved by 0.00000 -0.01396 -0.00549
O1 0.00288 0.00419 0.00262
O2 0.00390 0.19188 0.01859
O3 -0.00095 -0.00582 -0.00206
O4 0.00182 0.00516 -0.00261
O5 -0.00172 -0.00508 0.00230
O6 0.00182 -0.00508 0.00025
O7 -0.00179 -0.00171 -0.00079
O8 0.00065 0.00198 -0.00005
O9 -0.00199 -0.00321 0.00020
O10 0.00093 0.00118 0.00006
O11 -0.00915 0.01096 -0.01148
O12 -0.00190 0.00491 -0.00028
O13 -0.00302 -0.00413 -0.00244
O14 -0.01019 0.00758 0.00879
O15 -0.00235 -0.00506 0.00259
O16 0.00188 -0.01141 -0.00023
O17 -0.00102 -0.00228 -0.00015
O18 0.01006 0.00908 0.00965
O19 -0.00076 -0.00100 0.00033
O20 0.01766 -0.00109 -0.01054
Ca1 0.00000 -0.00482 0.00015
Ca2 -0.00002 0.00717 0.00013
Ca3 -0.00152 -0.02265 0.00361
Ca4 0.00014 0.00492 -0.00015
Br1 0.00474 -0.00087 0.00018
Br2 0.00301 -0.00229 -0.00073
Br3 -0.00342 -0.00225 0.00016
Br4 -0.00617 -0.00334 -0.00458
Br5 -0.00262 0.00140 0.00069
Br6 -0.00344 -0.00708 0.00078
Br7 0.00231 -0.00649 -0.00034
Br8 0.00307 0.00135 -0.00030
Ba1 0.00090 -0.01109 -0.00171
Ba2 -0.00064 0.00481 0.00017
Ba3 0.00089 -0.01159 -0.00062
Ba4 -0.00042 0.00599 -0.00022
Pb1 -0.00278 0.00020 0.00029
Pb2 0.00170 0.00403 0.00127
Pb3 -0.00472 -0.00222 0.00025
Pb4 -0.00267 0.00831 -0.00016
Pb5 0.00446 0.00492 0.00094
Pb6 0.00324 0.00115 0.00035
Pb7 0.00191 0.00931 -0.00149
Pb8 -0.00082 -0.00481 -0.00050
Pb9 -0.01182 -0.09881 -0.01852
Pb10 0.00348 -0.00039 -0.00036
Pb11 0.00398 0.00345 -0.00035
Pb12 0.00451 0.00354 -0.00024
Pb13 -0.00186 0.00045 -0.00043
Pb14 -0.00614 0.00704 0.00122
Pb15 0.00057 0.00487 0.00061
Pb16 0.00337 -0.08530 0.00517

O2 moved by 0.01500 0.00000 0.00000
O1 0.00591 -0.00311 -0.00105
O2 -0.07577 0.00000 -0.00916
O3 -0.00232 -0.00262 -0.00209
O4 0.00590 -0.00225 0.00098
O5 -0.00272 -0.00150 0.00174
O6 0.00228 0.00000 0.00031
O7 -0.00232 0.00262 -0.00209
O8 0.00591 0.00311 -0.00105
O9 -0.00272 0.00150 0.00174
O10 0.00590 0.00225 0.00098
O11 0.00289 0.00922 0.00299
O12 0.00112 0.00000 -0.00051
O13 -0.00092 -0.00051 -0.00083
O14 0.00938 0.01511 -0.00636
O15 -0.00051 -0.00173 0.00078
O16 0.00129 0.00000 -0.00044
O17 -0.00092 0.00051 -0.00083
O18 0.00289 -0.00922 0.00299
O19 -0.00051 0.00173 0.00078
O20 0.00938 -0.01511 -0.00636
Ca1 -0.00321 0.00000 0.00023
Ca2 0.00084 0.00000 0.00020
Ca3 0.00818 0.00000 0.00287
Ca4 -0.00047 0.00000 -0.00014
Br1 -0.00063 -0.00376 0.00193
Br2 -0.00040 -0.00012 -0.00007
Br3 -0.00040 0.00012 -0.00007
Br4 -0.00063 0.00376 0.00193
Br5 0.00269 -0.00032 0.00021
Br6 -0.00028 0.00028 0.00041
Br7 -0.00028 -0.00028 0.00041
Br8 0.00269 0.00032 0.00021
Ba1 0.00445 0.00000 -0.00080
Ba2 -0.00062 0.00000 0.00015
Ba3 -0.00884 0.00000 -0.00171
Ba4 -0.00071 0.00000 -0.00020
Pb1 -0.00601 0.00361 -0.00006
Pb2 0.00335 -0.00242 -0.00016
Pb3 -0.00152 0.00100 0.00047
Pb4 0.00157 0.00298 0.00057
Pb5 0.00157 -0.00298 0.00057
Pb6 -0.00152 -0.00100 0.00047
Pb7 0.00335 0.00242 -0.00016
Pb8 -0.00601 -0.00361 -0.00006
Pb9 0.02064 0.01679 0.00410
Pb10 0.00067 -0.00224 0.00007
Pb11 -0.00207 -0.00447 0.00119
Pb12 0.00011 0.00089 -0.00021
Pb13 0.00011 -0.00089 -0.00021
Pb14 -0.00207 0.00447 0.00119
Pb15 0.00067 0.00224 0.00007
Pb16 0.02064 -0.01679 0.00410

O2 moved by -0.01500 0.00000 0.00000
O1 -0.00203 0.00496 0.00348
O2 0.07064 0.00000 0.00939
O3 -0.00055 -0.00154 -0.00072
O4 -0.00297 0.00630 -0.00372
O5 -0.00113 -0.00044 0.00075
O6 0.00134 0.00000 0.00025
O7 -0.00055 0.00154 -0.00072
O8 -0.00203 -0.00496 0.00348
O9 -0.00113 0.00044 0.00075
O10 -0.00297 -0.00630 -0.00372
O11 0.00001 -0.00513 -0.00021
O12 -0.00472 0.00000 -0.00005
O13 -0.00291 -0.00143 -0.00165
O14 -0.00562 -0.01340 0.00397
O15 -0.00235 -0.00241 0.00201
O16 0.00234 0.00000 -0.00012
O17 -0.00291 0.00143 -0.00165
O18 0.00001 0.00513 -0.00021
O19 -0.00235 0.00241 0.00201
O20 -0.00562 0.01340 0.00397
Ca1 0.00295 0.00000 0.00011
Ca2 -0.00060 0.00000 0.00014
Ca3 -0.00856 0.00000 -0.00288
Ca4 0.00070 0.00000 -0.00019
Br1 0.00121 0.00372 -0.00243
Br2 -0.00026 0.00015 -0.00043
Br3 -0.00026 -0.00015 -0.00043
Br4 0.00121 -0.00372 -0.00243
Br5 -0.00202 0.00028 0.00029
Br6 -0.00033 -0.00023 0.00010
Br7 -0.00033 0.00023 0.00010
Br8 -0.00202 -0.00028 0.00029
Ba1 -0.00204 0.00000 0.00115
Ba2 -0.00052 0.00000 0.00018
Ba3 0.01004 0.00000 0.00141
Ba4 -0.00046 0.00000 -0.00012
Pb1 0.00205 0.00157 -0.00018
Pb2 0.00058 -0.00273 -0.00009
Pb3 -0.00069 -0.00420 0.00030
Pb4 0.00070 0.00027 0.00021
Pb5 0.00070 -0.00027 0.00021
Pb6 -0.00069 0.00420 0.00030
Pb7 0.00058 0.00273 -0.00009
Pb8 0.00205 -0.00157 -0.00018
Pb9 -0.02435 -0.01194 -0.00396
Pb10 0.00322 -0.00290 0.00018
Pb11 -0.00023 0.00119 -0.00197
Pb12 0.00212 0.00238 -0.00057
Pb13 0.00212 -0.00238 -0.00057
Pb14 -0.00023 -0.00119 -0.00197
Pb15 0.00322 0.00290 0.00018
Pb16 -0.02435 0.01194 -0.00396

O3 moved by 0.00000 0.00000 0.01500
O1 0.00396 0.00325 0.00127
O2 -0.00250 0.00068 0.00033
O3 -0.04909 -0.02983 -0.15677
O4 0.00274 0.00293 -0.00079
O5 -0.00663 -0.00294 0.05338
O6 -0.00053 -0.00143 -0.00009
O7 -0.00192 0.00224 -0.00713
O8 0.00192 -0.00024 0.00099
O9 0.00012 -0.00119 0.00503
O10 0.00147 -0.00143 -0.00121
O11 -0.00064 0.00129 -0.00061
O12 -0.00120 0.00121 -0.00044
O13 -0.00035 -0.00135 -0.00142
O14 -0.00017 -0.00006 0.00099
O15 0.00008 -0.00233 0.00169
O16 0.00338 0.01131 0.00598
O17 -0.00168 0.00112 -0.00169
O18 0.00137 -0.00194 0.00131
O19 -0.00116 0.00219 0.00180
O20 0.00182 -0.00079 -0.00116
Ca1 -0.00096 -0.00079 0.00047
Ca2 -0.00599 -0.00818 0.01330
Ca3 0.00040 -0.00020 -0.00008
Ca4 -0.00105 0.00142 0.00034
Br1 -0.00183 0.00034 0.00130
Br2 0.00616 -0.00184 -0.00062
Br3 -0.00054 -0.00014 -0.00036
Br4 0.00010 0.00051 -0.00022
Br5 0.00289 -0.00128 0.00005
Br6 -0.00191 0.00087 0.00320
Br7 -0.00086 -0.00012 0.00033
Br8 0.00066 0.00019 0.00022
Ba1 0.00082 -0.00258 -0.00012
Ba2 -0.00498 0.00578 0.00716
Ba3 0.00021 0.00006 -0.00016
Ba4 -0.00368 -0.00092 -0.00051
Pb1 -0.00440 0.00162 -0.00043
Pb2 0.04388 -0.02740 0.03375
Pb3 -0.00215 -0.00281 -0.00026
Pb4 0.02081 0.05303 0.04098
Pb5 0.00116 -0.00121 0.00094
Pb6 -0.00086 0.00105 0.00045
Pb7 0.00422 -0.00120 0.00031
Pb8 -0.00197 -0.00302 -0.00026
Pb9 0.00022 0.00201 0.00007
Pb10 0.00063 -0.00133 -0.00049
Pb11 -0.00197 0.00387 -0.00039
Pb12 -0.00016 0.00114 0.00007
Pb13 0.00111 -0.00191 -0.00034
Pb14 -0.00141 0.00113 -0.00042
Pb15 0.00214 0.00229 0.00004
Pb16 -0.00172 -0.00305 0.00023

O3 moved by 0.00000 0.00000 -0.01500
O1 -0.00013 -0.00132 0.00121
O2 -0.00113 -0.00068 0.00022
O3 0.04807 0.02287 0.15380
O4 0.00014 0.00121 -0.00200
O5 0.00286 0.00129 -0.05062
O6 0.00417 0.00144 0.00065
O7 -0.00092 0.00206 0.00433
O8 0.00192 -0.00170 0.00150
O9 -0.00393 0.00310 -0.00253
O10 0.00139 -0.00272 -0.00159
O11 0.00351 0.00286 0.00344
O12 -0.00243 -0.00121 -0.00013
O13 -0.00350 -0.00058 -0.00108
O14 0.00401 0.00200 -0.00349
O15 -0.00297 -0.00181 0.00110
O16 0.00018 -0.01136 -0.00657
O17 -0.00216 0.00082 -0.00079
O18 0.00149 -0.00222 0.00149
O19 -0.00171 0.00195 0.00101
O20 0.00203 -0.00114 -0.00133
Ca1 0.00074 0.00080 -0.00014
Ca2 0.00551 0.00707 -0.01199
Ca3 -0.00064 0.00019 -0.00026
Ca4 0.00129 -0.00143 -0.00068
Br1 0.00248 -0.00037 -0.00182
Br2 -0.00682 0.00186 0.00009
Br3 -0.00011 0.00012 -0.00014
Br4 0.00055 -0.00048 -0.00028
Br5 -0.00226 0.00126 0.00045
Br6 0.00129 -0.00086 -0.00270
Br7 0.00019 0.00008 0.00017
Br8 -0.00002 -0.00016 0.00028
Ba1 0.00033 0.00258 0.00045
Ba2 0.00418 -0.00616 -0.00709
Ba3 0.00095 -0.00006 -0.00017
Ba4 0.00255 0.00093 0.00019
Pb1 0.00051 0.00353 0.00019
Pb2 -0.04284 0.02336 -0.03665
Pb3 -0.00010 -0.00044 0.00103
Pb4 -0.01730 -0.04694 -0.03827
Pb5 0.00109 -0.00203 -0.00014
Pb6 -0.00139 0.00220 0.00032
Pb7 -0.00032 0.00638 -0.00059
Pb8 -0.00194 -0.00213 0.00001
Pb9 -0.00414 0.00315 0.00018
Pb10 0.00329 -0.00383 0.00074
Pb11 -0.00025 -0.00718 -0.00038
Pb12 0.00242 0.00212 -0.00085
Pb13 0.00115 -0.00134 -0.00043
Pb14 -0.00084 0.00212 -0.00035
Pb15 0.00176 0.00286 0.00021
Pb16 -0.00219 -0.00210 0.00002

O3 moved by 0.01500 0.00000 0.00000
O1 0.00355 0.00322 0.00257
O2 -0.00270 -0.00045 0.00013
O3 -0.09405 -0.01267 -0.04879
O4 0.00334 0.00408 -0.00270
O5 -0.02194 -0.00225 0.00743
O6 0.00625 -0.00048 0.00016
O7 -0.00878 0.00121 -0.00189
O8 0.00201 -0.00071 0.00124
O9 -0.00861 0.00097 -0.00055
O10 0.00160 -0.00174 -0.00144
O11 -0.00065 0.00071 -0.00066
O12 -0.00090 0.00085 -0.00060
O13 0.00252 -0.00042 0.00065
O14 -0.00003 -0.00054 0.00089
O15 0.00355 -0.00146 -0.00012
O16 0.00325 0.01031 0.00235
O17 0.00000 0.00115 -0.00103
O18 0.00138 -0.00211 0.00134
O19 0.00037 0.00227 0.00112
O20 0.00190 -0.00097 -0.00121
Ca1 -0.00113 -0.00057 0.00029
Ca2 0.01745 0.00323 -0.00668
Ca3 0.00058 0.00024 -0.00001
Ca4 -0.00288 0.00097 -0.00010
Br1 -0.00263 0.00021 0.00106
Br2 0.00731 0.00265 0.00320
Br3 -0.00041 -0.00127 0.00001
Br4 -0.00044 0.00030 -0.00021
Br5 0.00349 -0.00138 0.00012
Br6 0.01106 -0.00285 0.00157
Br7 0.00076 0.00146 0.00055
Br8 0.00103 0.00006 0.00027
Ba1 0.00162 -0.00171 0.00005
Ba2 0.01101 -0.00011 -0.00195
Ba3 -0.00034 0.00050 -0.00019
Ba4 -0.00588 -0.00213 0.00013
Pb1 -0.00443 0.00173 -0.00004
Pb2 0.05855 -0.02676 0.03001
Pb3 -0.00183 -0.00595 0.00016
Pb4 0.02442 0.02734 0.01316
Pb5 0.00255 -0.00126 0.00029
Pb6 -0.00059 0.00208 0.00045
Pb7 0.00647 -0.00256 0.00082
Pb8 -0.00220 -0.00260 -0.00019
Pb9 0.00002 0.00367 0.00002
Pb10 -0.00334 -0.00266 -0.00025
Pb11 -0.00242 0.00472 -0.00008
Pb12 -0.00548 0.00125 -0.00095
Pb13 -0.00029 -0.00152 -0.00044
Pb14 -0.00172 0.00102 -0.00036
Pb15 -0.00057 0.00378 0.00031
Pb16 -0.00179 -0.00290 0.00010

O3 moved by -0.01500 0.00000 0.00000
O1 0.00025 -0.00132 -0.00009
O2 -0.00093 0.00045 0.00043
O3 0.09275 0.00785 0.04833
O4 -0.00048 0.00006 -0.00010
O5 0.01814 0.00032 -0.00507
O6 -0.00262 0.00047 0.00041
O7 0.00591 0.00306 -0.00090
O8 0.00182 -0.00125 0.00125
O9 0.00474 0.00096 0.00303
O10 0.00127 -0.00241 -0.00136
O11 0.00353 0.00344 0.00349
O12 -0.00273 -0.00085 0.00003
O13 -0.00635 -0.00152 -0.00315
O14 0.00387 0.00248 -0.00339
O15 -0.00643 -0.00269 0.00293
O16 0.00037 -0.01030 -0.00299
O17 -0.00383 0.00078 -0.00146
O18 0.00148 -0.00205 0.00146
O19 -0.00324 0.00186 0.00168
O20 0.00195 -0.00097 -0.00129
Ca1 0.00091 0.00058 0.00004
Ca2 -0.01724 -0.00354 0.00731
Ca3 -0.00082 -0.00024 -0.00033
Ca4 0.00311 -0.00096 -0.00023
Br1 0.00329 -0.00023 -0.00158
Br2 -0.00780 -0.00255 -0.00361
Br3 -0.00025 0.00124 -0.00052
Br4 0.00109 -0.00028 -0.00029
Br5 -0.00285 0.00136 0.00038
Br6 -0.01192 0.00293 -0.00101
Br7 -0.00140 -0.00148 -0.00005
Br8 -0.00038 -0.00003 0.00024
Ba1 -0.00047 0.00174 0.00028
Ba2 -0.01169 -0.00032 0.00191
Ba3 0.00149 -0.00051 -0.00013
Ba4 0.00472 0.00215 -0.00046
Pb1 0.00057 0.00341 -0.00020
Pb2 -0.05641 0.02253 -0.03279
Pb3 -0.00039 0.00270 0.00061
Pb4 -0.02239 -0.02381 -0.01204
Pb5 -0.00028 -0.00200 0.00050
Pb6 -0.00166 0.00118 0.00032
Pb7 -0.00257 0.00770 -0.00107
Pb8 -0.00169 -0.00255 -0.00006
Pb9 -0.00394 0.00147 0.00023
Pb10 0.00724 -0.00249 0.00048
Pb11 0.00020 -0.00802 -0.00070
Pb12 0.00776 0.00198 0.00019
Pb13 0.00254 -0.00172 -0.00033
Pb14 -0.00054 0.00224 -0.00041
Pb15 0.00446 0.00138 -0.00006
Pb16 -0.00211 -0.00225 0.00015

O3 moved by 0.00000 0.01500 0.00000
O1 0.00444 0.00493 0.00266
O2 -0.00236 0.00403 0.00022
O3 -0.01250 -0.13684 -0.02988
O4 0.00346 0.00475 -0.00226
O5 -0.00503 -0.02286 0.00611
O6 -0.00245 -0.00340 -0.00001
O7 -0.00050 0.02483 -0.00148
O8 0.00144 0.00182 0.00043
O9 -0.00226 0.00527 -0.00013
O10 0.00111 0.00048 -0.00076
O11 0.00006 0.00345 0.00061
O12 -0.00147 0.00325 -0.00018
O13 -0.00185 -0.00260 -0.00166
O14 0.00088 0.00218 -0.00081
O15 -0.00081 -0.00349 0.00165
O16 0.00895 -0.01077 0.00306
O17 -0.00210 0.00031 -0.00142
O18 0.00146 -0.00043 0.00126
O19 -0.00164 0.00136 0.00152
O20 0.00177 0.00075 -0.00093
Ca1 -0.00072 -0.00325 0.00025
Ca2 0.00390 0.01547 -0.00072
Ca3 0.00036 -0.00291 -0.00006
Ca4 -0.00002 0.00297 0.00024
Br1 -0.00089 0.00144 0.00184
Br2 0.00461 -0.00534 -0.00144
Br3 -0.00215 0.00003 -0.00025
Br4 0.00082 0.00139 -0.00048
Br5 -0.00003 0.00031 0.00046
Br6 -0.00060 -0.00225 -0.00058
Br7 0.00214 0.00126 0.00045
Br8 0.00102 0.00091 0.00013
Ba1 0.00045 -0.00504 0.00006
Ba2 0.00105 0.00972 -0.00019
Ba3 0.00074 -0.00192 -0.00018
Ba4 -0.00205 0.00257 -0.00013
Pb1 -0.00543 0.00155 -0.00002
Pb2 -0.02274 0.03136 -0.02879
Pb3 -0.00356 -0.00457 -0.00052
Pb4 0.03142 0.09684 0.05360
Pb5 0.00342 -0.00650 0.00264
Pb6 -0.00033 -0.00116 0.00046
Pb7 -0.00340 -0.00100 -0.00273
Pb8 -0.00110 -0.00447 -0.00039
Pb9 -0.00027 0.00006 -0.00029
Pb10 0.00223 0.00022 -0.00046
Pb11 -0.00058 -0.00174 -0.00036
Pb12 0.00115 0.00229 -0.00040
Pb13 0.00010 -0.00231 -0.00052
Pb14 -0.00131 -0.00035 -0.00037
Pb15 0.00284 0.00255 0.00023
Pb16 -0.00164 -0.00514 0.00052

O3 moved by 0.00000 -0.01500 0.00000
O1 -0.00059 -0.00296 -0.00015
O2 -0.00129 -0.00406 0.00033
O3 0.00810 0.13119 0.02288
O4 -0.00056 -0.00059 -0.00054
O5 0.00103 0.02078 -0.00351
O6 0.00610 0.00341 0.00058
O7 -0.00236 -0.02109 -0.00131
O8 0.00241 -0.00377 0.00205
O9 -0.00159 -0.00334 0.00263
O10 0.00177 -0.00463 -0.00205
O11 0.00279 0.00067 0.00219
O12 -0.00215 -0.00326 -0.00039
O13 -0.00196 0.00069 -0.00082
O14 0.00292 -0.00027 -0.00165
O15 -0.00204 -0.00064 0.00113
O16 -0.00540 0.01082 -0.00362
O17 -0.00173 0.00164 -0.00107
O18 0.00140 -0.00374 0.00154
O19 -0.00122 0.00279 0.00128
O20 0.00207 -0.00270 -0.00156
Ca1 0.00048 0.00326 0.00008
Ca2 -0.00418 -0.01623 0.00201
Ca3 -0.00058 0.00292 -0.00028
Ca4 0.00023 -0.00299 -0.00058
Br1 0.00151 -0.00147 -0.00234
Br2 -0.00523 0.00532 0.00090
Br3 0.00152 -0.00005 -0.00026
Br4 -0.00017 -0.00136 -0.00002
Br5 0.00072 -0.00036 0.00004
Br6 0.00005 0.00226 0.00110
Br7 -0.00280 -0.00128 0.00005
Br8 -0.00038 -0.00089 0.00037
Ba1 0.00071 0.00504 0.00027
Ba2 -0.00186 -0.00999 0.00022
Ba3 0.00041 0.00194 -0.00014
Ba4 0.00087 -0.00261 -0.00020
Pb1 0.00149 0.00361 -0.00023
Pb2 0.02646 -0.03696 0.02823
Pb3 0.00130 0.00127 0.00124
Pb4 -0.02713 -0.09003 -0.04907
Pb5 -0.00117 0.00323 -0.00189
Pb6 -0.00193 0.00443 0.00031
Pb7 0.00735 0.00614 0.00251
Pb8 -0.00282 -0.00067 0.00014
Pb9 -0.00360 0.00512 0.00054
Pb10 0.00164 -0.00538 0.00071
Pb11 -0.00168 -0.00144 -0.00041
Pb12 0.00105 0.00097 -0.00038
Pb13 0.00216 -0.00095 -0.00025
Pb14 -0.00094 0.00362 -0.00040
Pb15 0.00105 0.00259 0.00002
Pb16 -0.00226 0.00001 -0.00027

Ca1 moved by 0.00000 0.01396 0.00549
O1 0.00661 0.01699 -0.00094
O2 -0.00179 0.00482 0.00029
O3 -0.00192 -0.00507 -0.00204
O4 0.00670 0.01662 0.00955
O5 -0.00270 -0.00423 0.00201
O6 0.00180 -0.00716 0.00032
O7 -0.00085 -0.00098 -0.00055
O8 -0.00967 0.01937 0.01626
O9 -0.00094 -0.00229 0.00045
O10 0.00080 0.01228 -0.00398
O11 0.00235 0.00500 0.00292
O12 -0.00281 0.02267 -0.00377
O13 -0.00191 -0.00376 -0.00171
O14 0.00275 0.00392 -0.00291
O15 -0.00127 -0.00482 0.00161
O16 0.00183 -0.00491 -0.00029
O17 -0.00202 -0.00184 -0.00080
O18 0.00056 0.00054 0.00026
O19 -0.00172 -0.00060 0.00126
O20 0.00093 0.00168 0.00012
Ca1 0.00273 -0.13354 -0.03636
Ca2 0.00009 0.00403 0.00016
Ca3 -0.00012 -0.00534 -0.00013
Ca4 0.00016 0.00427 -0.00015
Br1 -0.00298 0.00150 -0.00066
Br2 0.00016 -0.00146 0.00003
Br3 -0.00060 -0.00164 -0.00023
Br4 0.00354 0.00155 0.00045
Br5 0.00164 0.00261 0.00095
Br6 0.00099 -0.00130 0.00036
Br7 -0.00166 -0.00131 0.00012
Br8 -0.00055 0.00290 -0.00065
Ba1 -0.00030 -0.01560 0.00614
Ba2 -0.00063 0.00483 0.00017
Ba3 0.00166 -0.00675 -0.00012
Ba4 -0.00055 0.00350 -0.00017
Pb1 -0.01416 -0.00006 0.00439
Pb2 0.00349 -0.00025 0.00029
Pb3 0.01487 0.02379 -0.00108
Pb4 0.00250 0.00454 0.00036
Pb5 -0.00043 0.00137 0.00009
Pb6 -0.01615 0.02540 -0.00773
Pb7 0.00032 0.00481 -0.00051
Pb8 0.00952 0.00231 0.01710
Pb9 -0.00286 0.00038 -0.00045
Pb10 0.00229 0.00174 -0.00049
Pb11 -0.00642 -0.00131 0.00036
Pb12 0.00069 0.00496 -0.00057
Pb13 0.00178 0.00165 -0.00036
Pb14 0.00357 0.00202 -0.00081
Pb15 0.00174 0.00689 0.00078
Pb16 -0.00107 -0.00472 0.00063

Ca1 moved by 0.00000 -0.01396 -0.00549
O1 -0.00307 -0.01544 0.00376
O2 -0.00184 -0.00482 0.00026
O3 -0.00094 0.00092 -0.00078
O4 -0.00475 -0.01389 -0.01392
O5 -0.00112 0.00229 0.00048
O6 0.00182 0.00716 0.00024
O7 -0.00201 0.00514 -0.00225
O8 0.01207 -0.01952 -0.01230
O9 -0.00290 0.00424 0.00205
O10 0.00198 -0.01622 0.00094
O11 0.00051 -0.00085 -0.00010
O12 -0.00071 -0.02262 0.00352
O13 -0.00192 0.00183 -0.00079
O14 0.00108 -0.00199 0.00042
O15 -0.00161 0.00068 0.00119
O16 0.00181 0.00492 -0.00026
O17 -0.00182 0.00378 -0.00169
O18 0.00230 -0.00471 0.00254
O19 -0.00115 0.00475 0.00155
O20 0.00292 -0.00363 -0.00261
Ca1 -0.00034 0.13329 0.03633
Ca2 0.00015 -0.00403 0.00017
Ca3 -0.00012 0.00534 -0.00020
Ca4 0.00007 -0.00428 -0.00018
Br1 0.00364 -0.00153 0.00015
Br2 -0.00081 0.00149 -0.00054
Br3 -0.00004 0.00162 -0.00027
Br4 -0.00288 -0.00152 -0.00095
Br5 -0.00073 -0.00284 -0.00048
Br6 -0.00163 0.00132 0.00014
Br7 0.00101 0.00128 0.00038
Br8 0.00139 -0.00273 0.00111
Ba1 0.00147 0.01560 -0.00583
Ba2 -0.00053 -0.00483 0.00016
Ba3 -0.00054 0.00676 -0.00020
Ba4 -0.00060 -0.00350 -0.00015
Pb1 0.01034 0.00530 -0.00489
Pb2 0.00041 -0.00491 -0.00053
Pb3 -0.01748 -0.02749 0.00194
Pb4 -0.00026 -0.00128 0.00042
Pb5 0.00268 -0.00464 0.00068
Pb6 0.01361 -0.02181 0.00831
Pb7 0.00358 0.00033 0.00026
Pb8 -0.01330 -0.00739 -0.01685
Pb9 -0.00105 0.00477 0.00069
Pb10 0.00162 -0.00689 0.00073
Pb11 0.00417 -0.00197 -0.00113
Pb12 0.00156 -0.00170 -0.00020
Pb13 0.00047 -0.00491 -0.00042
Pb14 -0.00584 0.00125 0.00004
Pb15 0.00217 -0.00174 -0.00053
Pb16 -0.00284 -0.00043 -0.00039

Ca1 moved by 0.01500 0.00000 0.00000
O1 0.02417 0.00769 -0.00715
O2 -0.00490 0.00000 -0.00001
O3 -0.00245 -0.00268 -0.00226
O4 0.01875 0.00593 0.00416
O5 -0.00297 -0.00173 0.00188
O6 0.00253 0.00000 -0.00009
O7 -0.00245 0.00268 -0.00226
O8 0.02417 -0.00769 -0.00715
O9 -0.00297 0.00173 0.00188
O10 0.01875 -0.00593 0.00416
O11 -0.00157 0.00195 0.00023
O12 0.00666 0.00000 -0.00376
O13 -0.00141 -0.00050 -0.00094
O14 -0.00092 0.00100 -0.00007
O15 -0.00074 -0.00160 0.00088
O16 0.00123 0.00000 -0.00034
O17 -0.00141 0.00050 -0.00094
O18 -0.00157 -0.00195 0.00023
O19 -0.00074 0.00160 0.00088
O20 -0.00092 -0.00100 -0.00007
Ca1 -0.08833 0.00000 0.00411
Ca2 0.00074 0.00000 0.00025
Ca3 0.00294 0.00000 -0.00016
Ca4 -0.00051 0.00000 -0.00003
Br1 -0.00182 -0.00080 -0.00032
Br2 0.00045 -0.00009 0.00001
Br3 0.00045 0.00009 0.00001
Br4 -0.00182 0.00080 -0.00032
Br5 0.00447 -0.00222 -0.00023
Br6 -0.00081 0.00021 0.00044
Br7 -0.00081 -0.00021 0.00044
Br8 0.00447 0.00222 -0.00023
Ba1 0.01039 0.00000 -0.00265
Ba2 -0.00112 0.00000 0.00006
Ba3 0.00648 0.00000 0.00157
Ba4 -0.00007 0.00000 -0.00022
Pb1 -0.01683 -0.00597 0.00134
Pb2 0.00322 -0.00253 -0.00018
Pb3 0.00143 0.01261 0.00285
Pb4 0.00170 0.00340 0.00062
Pb5 0.00170 -0.00340 0.00062
Pb6 0.00143 -0.01261 0.00285
Pb7 0.00322 0.00253 -0.00018
Pb8 -0.01683 0.00597 0.00134
Pb9 0.00141 0.00272 0.00010
Pb10 0.00085 -0.00340 0.00004
Pb11 0.00407 -0.00201 -0.00077
Pb12 0.00098 0.00037 0.00000
Pb13 0.00098 -0.00037 0.00000
Pb14 0.00407 0.00201 -0.00077
Pb15 0.00085 0.00340 0.00004
Pb16 0.00141 -0.00272 0.00010

Ca1 moved by -0.01500 0.00000 0.00000
O1 -0.02066 -0.00653 0.01021
O2 0.00126 0.00000 0.00056
O3 -0.00042 -0.00148 -0.00056
O4 -0.01594 -0.00214 -0.00733
O5 -0.00088 -0.00022 0.00062
O6 0.00109 0.00000 0.00065
O7 -0.00042 0.00148 -0.00056
O8 -0.02066 0.00653 0.01021
O9 -0.00088 0.00022 0.00062
O10 -0.01594 0.00214 -0.00733
O11 0.00442 0.00221 0.00257
O12 -0.01008 0.00000 0.00334
O13 -0.00242 -0.00143 -0.00154
O14 0.00475 0.00095 -0.00242
O15 -0.00213 -0.00254 0.00191
O16 0.00240 0.00000 -0.00022
O17 -0.00242 0.00143 -0.00154
O18 0.00442 -0.00221 0.00257
O19 -0.00213 0.00254 0.00191
O20 0.00475 -0.00095 -0.00242
Ca1 0.08798 0.00000 -0.00424
Ca2 -0.00050 0.00000 0.00009
Ca3 -0.00316 0.00000 -0.00017
Ca4 0.00073 0.00000 -0.00030
Br1 0.00246 0.00080 -0.00019
Br2 -0.00109 0.00011 -0.00052
Br3 -0.00109 -0.00011 -0.00052
Br4 0.00246 -0.00080 -0.00019
Br5 -0.00343 0.00186 0.00068
Br6 0.00016 -0.00018 0.00006
Br7 0.00016 0.00018 0.00006
Br8 -0.00343 -0.00186 0.00068
Ba1 -0.00924 0.00000 0.00302
Ba2 -0.00004 0.00000 0.00026
Ba3 -0.00525 0.00000 -0.00185
Ba4 -0.00108 0.00000 -0.00011
Pb1 0.01274 0.01117 -0.00161
Pb2 0.00070 -0.00262 -0.00006
Pb3 -0.00357 -0.01591 -0.00208
Pb4 0.00056 -0.00013 0.00015
Pb5 0.00056 0.00013 0.00015
Pb6 -0.00357 0.01591 -0.00208
Pb7 0.00070 0.00262 -0.00006
Pb8 0.01274 -0.01117 -0.00161
Pb9 -0.00531 0.00242 0.00014
Pb10 0.00304 -0.00176 0.00021
Pb11 -0.00630 -0.00127 0.00000
Pb12 0.00127 0.00287 -0.00077
Pb13 0.00127 -0.00287 -0.00077
Pb14 -0.00630 0.00127 0.00000
Pb15 0.00304 0.00176 0.00021
Pb16 -0.00531 -0.00242 0.00014

Br1 moved by 0.00000 0.00000 0.01500
O1 0.00579 0.00085 0.00325
O2 0.00034 -0.00253 0.00565
O3 -0.00012 0.00000 0.00013
O4 -0.00198 0.00323 -0.00173
O5 -0.00180 -0.00129 0.00126
O6 0.00163 -0.00047 0.00037
O7 -0.00139 0.00231 -0.00137
O8 0.00104 -0.00167 0.00203
O9 -0.00186 0.00093 0.00118
O10 0.00117 -0.00207 -0.00151
O11 0.00270 0.00125 0.00431
O12 -0.00177 0.00053 -0.00013
O13 -0.00190 -0.00114 -0.00115
O14 -0.00211 0.00296 0.00324
O15 -0.00132 -0.00228 0.00121
O16 0.00197 -0.00059 -0.00018
O17 -0.00193 0.00086 -0.00121
O18 0.00173 -0.00227 0.00147
O19 -0.00145 0.00195 0.00138
O20 0.00213 -0.00074 -0.00120
Ca1 -0.00017 -0.00059 0.00057
Ca2 -0.00015 -0.00014 0.00059
Ca3 0.00033 -0.00088 -0.00039
Ca4 0.00030 0.00013 -0.00019
Br1 0.00250 0.00724 -0.02364
Br2 -0.00115 0.00030 -0.00006
Br3 -0.00042 -0.00005 -0.00025
Br4 0.00035 0.00026 -0.00078
Br5 0.00031 0.00001 0.00045
Br6 -0.00031 -0.00044 0.00012
Br7 -0.00025 -0.00013 0.00025
Br8 0.00032 0.00007 0.00023
Ba1 -0.00045 -0.00228 0.00022
Ba2 -0.00020 -0.00006 -0.00008
Ba3 0.00048 -0.00047 0.00035
Ba4 -0.00068 0.00023 -0.00018
Pb1 -0.00213 0.00234 -0.00141
Pb2 0.00106 -0.00251 -0.00097
Pb3 0.00100 -0.00307 0.00192
Pb4 0.00001 0.00122 0.00148
Pb5 0.00118 -0.00153 0.00043
Pb6 -0.00122 0.00175 0.00026
Pb7 0.00176 0.00262 -0.00020
Pb8 -0.00153 -0.00270 -0.00007
Pb9 -0.00307 0.00017 0.00682
Pb10 0.00216 -0.00228 0.00000
Pb11 -0.00168 -0.00137 -0.00176
Pb12 0.00117 0.00170 -0.00039
Pb13 0.00107 -0.00156 -0.00039
Pb14 -0.00121 0.00172 -0.00046
Pb15 0.00194 0.00270 0.00017
Pb16 -0.00218 -0.00224 0.00033

Br1 moved by 0.00000 0.00000 -0.01500
O1 -0.00191 0.00105 -0.00079
O2 -0.00402 0.00267 -0.00513
O3 -0.00277 -0.00418 -0.00299
O4 0.00483 0.00089 -0.00102
O5 -0.00204 -0.00067 0.00126
O6 0.00200 0.00048 0.00019
O7 -0.00147 0.00185 -0.00143
O8 0.00282 -0.00026 0.00043
O9 -0.00198 0.00100 0.00132
O10 0.00170 -0.00207 -0.00129
O11 0.00012 0.00293 -0.00158
O12 -0.00186 -0.00053 -0.00043
O13 -0.00194 -0.00080 -0.00136
O14 0.00582 -0.00098 -0.00563
O15 -0.00158 -0.00186 0.00161
O16 0.00166 0.00061 -0.00037
O17 -0.00192 0.00108 -0.00128
O18 0.00113 -0.00188 0.00132
O19 -0.00142 0.00219 0.00143
O20 0.00172 -0.00120 -0.00128
Ca1 -0.00004 0.00061 -0.00023
Ca2 0.00038 0.00015 -0.00026
Ca3 -0.00058 0.00084 0.00005
Ca4 -0.00007 -0.00013 -0.00014
Br1 -0.00154 -0.00738 0.02324
Br2 0.00052 -0.00028 -0.00045
Br3 -0.00022 0.00002 -0.00025
Br4 0.00030 -0.00027 0.00028
Br5 0.00032 -0.00003 0.00006
Br6 -0.00034 0.00045 0.00038
Br7 -0.00040 0.00010 0.00025
Br8 0.00032 -0.00004 0.00027
Ba1 0.00171 0.00245 -0.00006
Ba2 -0.00096 0.00006 0.00040
Ba3 0.00069 0.00045 -0.00067
Ba4 -0.00047 -0.00023 -0.00015
Pb1 -0.00174 0.00281 0.00115
Pb2 0.00286 -0.00265 0.00072
Pb3 -0.00334 -0.00013 -0.00116
Pb4 0.00226 0.00202 -0.00075
Pb5 0.00107 -0.00172 0.00034
Pb6 -0.00102 0.00150 0.00051
Pb7 0.00215 0.00253 -0.00004
Pb8 -0.00238 -0.00245 -0.00018
Pb9 -0.00102 0.00479 -0.00644
Pb10 0.00175 -0.00288 0.00025
Pb11 -0.00056 -0.00185 0.00097
Pb12 0.00110 0.00157 -0.00038
Pb13 0.00118 -0.00170 -0.00038
Pb14 -0.00104 0.00153 -0.00031
Pb15 0.00196 0.00245 0.00008
Pb16 -0.00172 -0.00293 -0.00008

Br1 moved by 0.01500 0.00000 0.00000
O1 0.00623 0.00561 0.00795
O2 -0.00270 -0.00589 0.00317
O3 -0.00439 -0.00326 -0.00356
O4 0.00906 0.00702 -0.00794
O5 -0.00431 -0.00183 0.00241
O6 0.00173 -0.00348 0.00058
O7 -0.00219 0.00158 -0.00162
O8 0.00202 0.00106 0.00072
O9 -0.00274 0.00057 0.00137
O10 0.00134 -0.00023 -0.00119
O11 0.01284 0.00177 -0.00013
O12 0.00055 0.00307 -0.00053
O13 0.00104 -0.00117 0.00061
O14 0.00950 0.00072 -0.00195
O15 0.00175 -0.00245 -0.00119
O16 0.00185 0.00309 0.00035
O17 -0.00111 0.00023 -0.00095
O18 0.00251 -0.00454 0.00088
O19 -0.00073 0.00136 0.00107
O20 0.00338 -0.00379 -0.00043
Ca1 -0.00224 -0.00351 0.00002
Ca2 0.00089 0.00041 -0.00012
Ca3 0.00360 0.00134 -0.00049
Ca4 -0.00037 0.00143 -0.00020
Br1 -0.05840 0.01778 0.00168
Br2 -0.00098 -0.00094 0.00059
Br3 -0.00108 -0.00053 -0.00015
Br4 -0.00238 -0.00110 -0.00022
Br5 0.00374 -0.00036 0.00026
Br6 0.00131 0.00033 0.00027
Br7 0.00024 -0.00015 0.00032
Br8 0.00171 0.00024 0.00025
Ba1 0.00714 -0.00110 -0.00222
Ba2 0.00118 0.00153 0.00017
Ba3 -0.00392 0.00122 -0.00022
Ba4 -0.00255 0.00045 -0.00016
Pb1 -0.00729 0.00149 0.00048
Pb2 0.00600 -0.00387 -0.00052
Pb3 0.02561 -0.01920 0.00261
Pb4 0.00537 0.00165 -0.00028
Pb5 0.00208 -0.00112 0.00037
Pb6 0.00050 0.00086 0.00057
Pb7 0.00314 0.00272 0.00017
Pb8 -0.00218 -0.00372 -0.00040
Pb9 -0.00349 0.00602 -0.00127
Pb10 0.00018 -0.00032 -0.00029
Pb11 -0.00774 -0.00686 -0.00036
Pb12 -0.00159 -0.00004 -0.00029
Pb13 0.00014 -0.00100 -0.00037
Pb14 -0.00264 0.00327 -0.00023
Pb15 0.00075 0.00351 0.00044
Pb16 -0.00238 0.00014 -0.00004

Br1 moved by -0.01500 0.00000 0.00000
O1 -0.00237 -0.00362 -0.00537
O2 -0.00086 0.00587 -0.00261
O3 0.00153 -0.00087 0.00075
O4 -0.00605 -0.00282 0.00505
O5 0.00048 -0.00008 0.00007
O6 0.00188 0.00343 -0.00002
O7 -0.00067 0.00257 -0.00118
O8 0.00179 -0.00300 0.00177
O9 -0.00110 0.00136 0.00112
O10 0.00150 -0.00391 -0.00162
O11 -0.01015 0.00242 0.00308
O12 -0.00417 -0.00303 -0.00003
O13 -0.00484 -0.00078 -0.00309
O14 -0.00572 0.00123 -0.00061
O15 -0.00460 -0.00170 0.00396
O16 0.00180 -0.00307 -0.00089
O17 -0.00273 0.00171 -0.00154
O18 0.00036 0.00040 0.00194
O19 -0.00214 0.00277 0.00174
O20 0.00047 0.00188 -0.00208
Ca1 0.00203 0.00349 0.00031
Ca2 -0.00066 -0.00041 0.00045
Ca3 -0.00430 -0.00098 0.00009
Ca4 0.00060 -0.00142 -0.00013
Br1 0.05776 -0.01739 -0.00235
Br2 0.00030 0.00096 -0.00108
Br3 0.00042 0.00050 -0.00035
Br4 0.00302 0.00107 -0.00028
Br5 -0.00308 0.00033 0.00025
Br6 -0.00194 -0.00031 0.00024
Br7 -0.00089 0.00013 0.00018
Br8 -0.00106 -0.00021 0.00025
Ba1 -0.00588 0.00121 0.00246
Ba2 -0.00231 -0.00152 0.00016
Ba3 0.00507 -0.00124 -0.00011
Ba4 0.00138 -0.00044 -0.00017
Pb1 0.00339 0.00364 -0.00072
Pb2 -0.00211 -0.00134 0.00028
Pb3 -0.02612 0.01501 -0.00164
Pb4 -0.00309 0.00154 0.00104
Pb5 0.00018 -0.00213 0.00040
Pb6 -0.00273 0.00240 0.00020
Pb7 0.00076 0.00243 -0.00042
Pb8 -0.00170 -0.00144 0.00015
Pb9 -0.00053 -0.00088 0.00158
Pb10 0.00371 -0.00480 0.00054
Pb11 0.00547 0.00361 -0.00042
Pb12 0.00382 0.00330 -0.00049
Pb13 0.00211 -0.00226 -0.00040
Pb14 0.00038 -0.00002 -0.00055
Pb15 0.00315 0.00165 -0.00019
Pb16 -0.00156 -0.00526 0.00029

Br1 moved by 0.00000 0.01500 0.00000
O1 0.00478 -0.00470 -0.00078
O2 -0.00558 0.00228 -0.00311
O3 -0.00121 -0.00061 -0.00106
O4 0.00400 -0.00326 0.00046
O5 -0.00187 -0.00020 0.00120
O6 0.00167 0.00244 0.00021
O7 -0.00172 0.00346 -0.00189
O8 0.00351 -0.00026 0.00098
O9 -0.00232 0.00247 0.00174
O10 0.00269 -0.00204 -0.00153
O11 -0.00144 -0.00020 0.00228
O12 -0.00211 -0.00149 -0.00019
O13 -0.00312 -0.00075 -0.00221
O14 0.00060 -0.00098 -0.00161
O15 -0.00281 -0.00173 0.00267
O16 0.00207 0.00724 0.00052
O17 -0.00208 0.00193 -0.00146
O18 -0.00004 -0.00081 0.00151
O19 -0.00148 0.00297 0.00158
O20 0.00030 0.00057 -0.00160
Ca1 -0.00092 0.00165 0.00014
Ca2 0.00002 -0.00167 -0.00004
Ca3 -0.00231 0.00307 -0.00007
Ca4 0.00031 -0.00141 -0.00019
Br1 0.01793 -0.02852 0.00717
Br2 -0.00127 0.00090 -0.00054
Br3 0.00020 0.00069 -0.00028
Br4 0.00141 0.00846 -0.00052
Br5 -0.00002 -0.00037 0.00023
Br6 -0.00001 -0.00052 -0.00019
Br7 -0.00019 0.00071 0.00036
Br8 0.00009 0.00007 0.00031
Ba1 -0.00301 0.00206 -0.00184
Ba2 -0.00046 -0.00191 0.00013
Ba3 0.00203 0.00057 -0.00015
Ba4 -0.00097 -0.00113 -0.00021
Pb1 -0.00077 0.00379 -0.00031
Pb2 0.00394 -0.00228 -0.00132
Pb3 -0.01577 0.01241 -0.00070
Pb4 -0.00018 0.00169 0.00128
Pb5 0.00104 -0.00368 0.00057
Pb6 -0.00273 0.00061 0.00032
Pb7 0.00292 -0.00004 0.00055
Pb8 -0.00297 -0.00237 -0.00008
Pb9 0.00064 0.00645 -0.00116
Pb10 0.00251 -0.00369 0.00042
Pb11 0.00002 0.00114 -0.00015
Pb12 0.00150 0.00312 -0.00045
Pb13 0.00137 -0.00255 -0.00038
Pb14 -0.00022 -0.00012 -0.00048
Pb15 0.00240 0.00146 -0.00011
Pb16 -0.00040 -0.00492 0.00003

Br1 moved by 0.00000 -0.01500 0.00000
O1 -0.00100 0.00663 0.00325
O2 0.00191 -0.00229 0.00362
O3 -0.00165 -0.00353 -0.00176
O4 -0.00120 0.00740 -0.00324
O5 -0.00196 -0.00174 0.00128
O6 0.00195 -0.00243 0.00035
O7 -0.00114 0.00070 -0.00090
O8 0.00034 -0.00169 0.00151
O9 -0.00152 -0.00054 0.00075
O10 0.00019 -0.00211 -0.00128
O11 0.00435 0.00431 0.00056
O12 -0.00151 0.00147 -0.00038
O13 -0.00071 -0.00117 -0.00028
O14 0.00328 0.00289 -0.00090
O15 -0.00007 -0.00240 0.00013
O16 0.00156 -0.00732 -0.00109
O17 -0.00177 0.00001 -0.00102
O18 0.00289 -0.00335 0.00130
O19 -0.00139 0.00117 0.00123
O20 0.00354 -0.00250 -0.00091
Ca1 0.00068 -0.00163 0.00020
Ca2 0.00022 0.00167 0.00038
Ca3 0.00178 -0.00288 -0.00030
Ca4 -0.00008 0.00139 -0.00015
Br1 -0.01722 0.02828 -0.00745
Br2 0.00063 -0.00088 0.00004
Br3 -0.00084 -0.00072 -0.00022
Br4 -0.00076 -0.00820 0.00001
Br5 0.00067 0.00035 0.00027
Br6 -0.00065 0.00057 0.00070
Br7 -0.00047 -0.00074 0.00014
Br8 0.00054 -0.00005 0.00020
Ba1 0.00423 -0.00196 0.00206
Ba2 -0.00071 0.00190 0.00019
Ba3 -0.00088 -0.00055 -0.00018
Ba4 -0.00016 0.00112 -0.00012
Pb1 -0.00312 0.00135 0.00006
Pb2 -0.00014 -0.00300 0.00111
Pb3 0.01388 -0.01572 0.00152
Pb4 0.00247 0.00152 -0.00055
Pb5 0.00121 0.00042 0.00021
Pb6 0.00046 0.00266 0.00045
Pb7 0.00097 0.00519 -0.00080
Pb8 -0.00095 -0.00277 -0.00016
Pb9 -0.00457 -0.00120 0.00139
Pb10 0.00138 -0.00147 -0.00017
Pb11 -0.00230 -0.00443 -0.00063
Pb12 0.00076 0.00013 -0.00032
Pb13 0.00089 -0.00070 -0.00039
Pb14 -0.00202 0.00338 -0.00029
Pb15 0.00150 0.00369 0.00036
Pb16 -0.00350 -0.00022 0.00022

Ba1 moved by 0.00000 0.01396 0.00549
O1 0.00220 0.00955 0.00843
O2 -0.00227 0.01108 0.00215
O3 -0.00307 -0.00680 -0.00390
O4 0.00230 0.01129 -0.00430
O5 -0.00348 -0.00571 0.00375
O6 0.00181 -0.00481 0.00027
O7 0.00014 -0.00258 0.00091
O8 0.00136 0.00870 -0.00221
O9 -0.00058 -0.00364 -0.00109
O10 0.00237 0.00727 0.00704
O11 -0.00046 0.00449 0.00042
O12 -0.00123 0.01157 0.00017
O13 -0.00166 -0.00287 -0.00142
O14 0.00024 0.00342 -0.00033
O15 -0.00096 -0.00386 0.00135
O16 0.00181 -0.00598 -0.00023
O17 -0.00214 -0.00090 -0.00107
O18 0.00352 0.00033 0.00213
O19 -0.00190 0.00027 0.00146
O20 0.00352 0.00161 -0.00188
Ca1 -0.00116 -0.01559 0.00616
Ca2 0.00015 0.00483 0.00017
Ca3 -0.00073 -0.00676 -0.00014
Ca4 0.00010 0.00350 -0.00018
Br1 -0.00160 0.00113 -0.00239
Br2 0.00109 -0.00175 -0.00029
Br3 -0.00174 -0.00180 -0.00039
Br4 0.00048 0.00269 0.00210
Br5 0.00149 0.00050 0.00087
Br6 0.00009 -0.00105 0.00046
Br7 -0.00073 -0.00104 0.00003
Br8 -0.00080 0.00054 0.00001
Ba1 0.00139 -0.06207 -0.01952
Ba2 -0.00056 0.00507 0.00014
Ba3 0.00051 -0.00409 -0.00013
Ba4 -0.00062 0.00269 -0.00016
Pb1 -0.01998 0.00262 -0.00212
Pb2 0.00454 0.00007 0.00040
Pb3 -0.00238 0.00737 0.00414
Pb4 0.00243 0.00875 0.00059
Pb5 -0.00002 0.00527 0.00024
Pb6 0.00099 0.01131 0.00536
Pb7 -0.00047 0.00549 -0.00070
Pb8 0.01518 -0.00303 -0.00496
Pb9 0.00464 -0.00037 -0.00037
Pb10 0.00181 0.00009 -0.00038
Pb11 -0.00096 -0.00087 -0.00031
Pb12 0.00093 0.00319 -0.00027
Pb13 0.00131 -0.00006 -0.00045
Pb14 -0.00147 0.00233 -0.00056
Pb15 0.00205 0.00521 0.00060
Pb16 -0.00749 -0.00658 0.00040

Ba1 moved by 0.00000 -0.01396 -0.00549
O1 0.00228 -0.00824 -0.00661
O2 -0.00155 -0.01108 -0.00160
O3 0.00022 0.00267 0.00111
O4 0.00070 -0.00720 0.00159
O5 -0.00033 0.00379 -0.00129
O6 0.00180 0.00481 0.00029
O7 -0.00298 0.00673 -0.00369
O8 0.00262 -0.01056 0.00456
O9 -0.00326 0.00557 0.00357
O10 0.00114 -0.01092 -0.00930
O11 0.00331 -0.00036 0.00240
O12 -0.00238 -0.01158 -0.00073
O13 -0.00218 0.00094 -0.00107
O14 0.00357 -0.00151 -0.00215
O15 -0.00192 -0.00028 0.00145
O16 0.00184 0.00598 -0.00033
O17 -0.00170 0.00285 -0.00142
O18 -0.00068 -0.00447 0.00066
O19 -0.00098 0.00387 0.00135
O20 0.00029 -0.00352 -0.00059
Ca1 0.00091 0.01561 -0.00581
Ca2 0.00007 -0.00483 0.00016
Ca3 0.00053 0.00675 -0.00022
Ca4 0.00014 -0.00350 -0.00016
Br1 0.00226 -0.00119 0.00191
Br2 -0.00175 0.00178 -0.00022
Br3 0.00110 0.00177 -0.00011
Br4 0.00005 -0.00248 -0.00241
Br5 -0.00084 -0.00053 -0.00037
Br6 -0.00074 0.00107 0.00005
Br7 0.00008 0.00102 0.00047
Br8 0.00145 -0.00051 0.00050
Ba1 -0.00186 0.06201 0.01976
Ba2 -0.00059 -0.00507 0.00019
Ba3 0.00067 0.00409 -0.00019
Ba4 -0.00053 -0.00269 -0.00017
Pb1 0.01621 0.00254 0.00196
Pb2 -0.00066 -0.00520 -0.00065
Pb3 0.00016 -0.01069 -0.00349
Pb4 -0.00018 -0.00554 0.00019
Pb5 0.00227 -0.00850 0.00053
Pb6 -0.00320 -0.00797 -0.00444
Pb7 0.00435 -0.00036 0.00045
Pb8 -0.01898 -0.00214 0.00463
Pb9 -0.00852 0.00563 0.00064
Pb10 0.00210 -0.00524 0.00063
Pb11 -0.00128 -0.00236 -0.00047
Pb12 0.00133 0.00007 -0.00051
Pb13 0.00095 -0.00320 -0.00032
Pb14 -0.00077 0.00091 -0.00022
Pb15 0.00186 -0.00006 -0.00035
Pb16 0.00363 0.00132 -0.00014

Ba1 moved by 0.01500 0.00000 0.00000
O1 0.01314 0.00100 -0.00354
O2 0.00078 0.00000 -0.00047
O3 -0.00040 -0.00221 -0.00117
O4 0.01311 0.00326 0.00343
O5 -0.00060 -0.00093 0.00125
O6 0.00176 0.00000 0.00011
O7 -0.00040 0.00221 -0.00117
O8 0.01314 -0.00100 -0.00354
O9 -0.00060 0.00093 0.00125
O10 0.01311 -0.00326 0.00343
O11 -0.00385 0.00063 -0.00169
O12 -0.01130 0.00000 0.00074
O13 -0.00288 -0.00081 -0.00141
O14 -0.00410 -0.00071 0.00178
O15 -0.00235 -0.00190 0.00176
O16 0.00169 0.00000 -0.00067
O17 -0.00288 0.00081 -0.00141
O18 -0.00385 -0.00063 -0.00169
O19 -0.00235 0.00190 0.00176
O20 -0.00410 0.00071 0.00178
Ca1 0.00970 0.00000 -0.00228
Ca2 -0.00042 0.00000 0.00030
Ca3 0.00572 0.00000 -0.00315
Ca4 0.00062 0.00000 -0.00009
Br1 0.00679 -0.00363 -0.00131
Br2 0.00142 0.00014 -0.00063
Br3 0.00142 -0.00014 -0.00063
Br4 0.00679 0.00363 -0.00131
Br5 -0.00415 0.00145 0.00036
Br6 -0.00229 -0.00039 0.00015
Br7 -0.00229 0.00039 0.00015
Br8 -0.00415 -0.00145 0.00036
Ba1 -0.09387 0.00000 0.00454
Ba2 -0.00235 0.00000 0.00012
Ba3 0.00931 0.00000 0.00005
Ba4 0.00114 0.00000 -0.00029
Pb1 0.01491 -0.01069 -0.00118
Pb2 0.00043 -0.00099 -0.00005
Pb3 -0.01067 -0.00881 0.00066
Pb4 -0.00188 0.00327 0.00045
Pb5 -0.00188 -0.00327 0.00045
Pb6 -0.01067 0.00881 0.00066
Pb7 0.00043 0.00099 -0.00005
Pb8 0.01491 0.01069 -0.00118
Pb9 0.01199 0.01388 0.00268
Pb10 0.00335 -0.00363 0.00017
Pb11 0.00332 0.00134 -0.00074
Pb12 0.00331 0.00048 -0.00042
Pb13 0.00331 -0.00048 -0.00042
Pb14 0.00332 -0.00134 -0.00074
Pb15 0.00335 0.00363 0.00017
Pb16 0.01199 -0.01388 0.00268

Ba1 moved by -0.01500 0.00000 0.00000
O1 -0.00887 0.00045 0.00558
O2 -0.00571 0.00000 0.00100
O3 -0.00248 -0.00195 -0.00166
O4 -0.00959 0.00035 -0.00572
O5 -0.00326 -0.00101 0.00125
O6 0.00187 0.00000 0.00045
O7 -0.00248 0.00195 -0.00166
O8 -0.00887 -0.00045 0.00558
O9 -0.00326 0.00101 0.00125
O10 -0.00959 -0.00035 -0.00572
O11 0.00675 0.00355 0.00454
O12 0.00758 0.00000 -0.00127
O13 -0.00094 -0.00113 -0.00108
O14 0.00798 0.00267 -0.00431
O15 -0.00051 -0.00223 0.00103
O16 0.00193 0.00000 0.00012
O17 -0.00094 0.00113 -0.00108
O18 0.00675 -0.00355 0.00454
O19 -0.00051 0.00223 0.00103
O20 0.00798 -0.00267 -0.00431
Ca1 -0.00994 0.00000 0.00256
Ca2 0.00067 0.00000 0.00004
Ca3 -0.00602 0.00000 0.00287
Ca4 -0.00040 0.00000 -0.00024
Br1 -0.00623 0.00360 0.00084
Br2 -0.00207 -0.00011 0.00013
Br3 -0.00207 0.00011 0.00013
Br4 -0.00623 -0.00360 0.00084
Br5 0.00484 -0.00147 0.00015
Br6 0.00165 0.00043 0.00035
Br7 0.00165 -0.00043 0.00035
Br8 0.00484 0.00147 0.00015
Ba1 0.09440 0.00000 -0.00433
Ba2 0.00120 0.00000 0.00021
Ba3 -0.00819 0.00000 -0.00038
Ba4 -0.00230 0.00000 -0.00004
Pb1 -0.01868 0.01555 0.00091
Pb2 0.00351 -0.00417 -0.00020
Pb3 0.00845 0.00559 0.00014
Pb4 0.00415 0.00001 0.00033
Pb5 0.00415 -0.00001 0.00033
Pb6 0.00845 -0.00559 0.00014
Pb7 0.00351 0.00417 -0.00020
Pb8 -0.01868 -0.01555 0.00091
Pb9 -0.01609 -0.00895 -0.00249
Pb10 0.00053 -0.00151 0.00008
Pb11 -0.00560 -0.00464 -0.00003
Pb12 -0.00108 0.00277 -0.00035
Pb13 -0.00108 -0.00277 -0.00035
Pb14 -0.00560 0.00464 -0.00003
Pb15 0.00053 0.00151 0.00008
Pb16 -0.01609 0.00895 -0.00249

Pb1 moved by 0.00000 0.00000 0.01500
O1 0.02382 -0.01883 0.01918
O2 -0.00176 -0.00043 0.00022
O3 -0.00136 -0.00196 -0.00173
O4 -0.03145 0.03123 0.03517
O5 -0.00213 -0.00087 0.00131
O6 0.00184 0.00149 0.00026
O7 -0.00150 0.00235 -0.00153
O8 0.00084 0.00038 0.00019
O9 -0.00203 0.00124 0.00135
O10 0.00049 -0.00472 -0.00093
O11 0.00105 0.00148 0.00078
O12 -0.00587 -0.01265 0.01636
O13 -0.00204 -0.00042 -0.00131
O14 0.00196 0.00035 -0.00088
O15 -0.00134 -0.00165 0.00135
O16 0.00176 0.00053 -0.00028
O17 -0.00193 0.00141 -0.00139
O18 0.00162 -0.00219 0.00131
O19 -0.00141 0.00246 0.00151
O20 0.00214 -0.00109 -0.00116
Ca1 0.00126 -0.00638 0.02965
Ca2 0.00018 -0.00043 0.00020
Ca3 -0.00009 0.00059 -0.00025
Ca4 0.00003 -0.00068 -0.00011
Br1 0.00091 -0.00021 -0.00154
Br2 0.00007 0.00122 -0.00109
Br3 -0.00062 0.00067 -0.00033
Br4 0.00005 -0.00003 -0.00019
Br5 0.00179 0.00134 0.00694
Br6 -0.00073 0.00030 0.00013
Br7 0.00000 0.00022 0.00030
Br8 0.00049 -0.00009 0.00046
Ba1 -0.00043 0.00147 -0.00917
Ba2 -0.00065 -0.00059 0.00010
Ba3 -0.00206 0.00043 -0.00046
Ba4 -0.00054 -0.00053 -0.00020
Pb1 0.01420 0.01383 -0.13369
Pb2 0.00192 -0.00291 -0.00025
Pb3 -0.00375 -0.00298 0.04101
Pb4 0.00101 0.00184 0.00097
Pb5 0.00143 -0.00181 0.00042
Pb6 -0.00071 0.00109 0.00123
Pb7 0.00209 0.00236 -0.00008
Pb8 0.00128 -0.00439 -0.00210
Pb9 -0.00165 0.00280 0.00036
Pb10 0.00202 -0.00394 0.00038
Pb11 0.00013 -0.00168 -0.00109
Pb12 0.00040 0.00165 -0.00071
Pb13 0.00072 -0.00236 -0.00032
Pb14 -0.00134 0.00160 -0.00039
Pb15 0.00204 0.00190 -0.00005
Pb16 -0.00217 -0.00237 0.00008

Pb1 moved by 0.00000 0.00000 -0.01500
O1 -0.02226 0.02148 -0.01831
O2 -0.00188 0.00041 0.00034
O3 -0.00152 -0.00218 -0.00111
O4 0.03136 -0.02582 -0.03523
O5 -0.00171 -0.00106 0.00119
O6 0.00178 -0.00146 0.00029
O7 -0.00136 0.00181 -0.00127
O8 0.00297 -0.00233 0.00225
O9 -0.00182 0.00070 0.00114
O10 0.00237 0.00052 -0.00183
O11 0.00178 0.00264 0.00200
O12 0.00219 0.01277 -0.01674
O13 -0.00180 -0.00150 -0.00120
O14 0.00185 0.00156 -0.00156
O15 -0.00155 -0.00248 0.00146
O16 0.00187 -0.00051 -0.00027
O17 -0.00190 0.00054 -0.00110
O18 0.00124 -0.00198 0.00148
O19 -0.00146 0.00168 0.00130
O20 0.00170 -0.00086 -0.00133
Ca1 -0.00169 0.00687 -0.02936
Ca2 0.00006 0.00042 0.00013
Ca3 -0.00013 -0.00057 -0.00009
Ca4 0.00020 0.00068 -0.00023
Br1 -0.00029 0.00017 0.00103
Br2 -0.00073 -0.00120 0.00060
Br3 -0.00003 -0.00068 -0.00017
Br4 0.00059 0.00005 -0.00031
Br5 -0.00106 -0.00121 -0.00632
Br6 0.00010 -0.00028 0.00038
Br7 -0.00064 -0.00025 0.00020
Br8 0.00016 0.00010 0.00004
Ba1 0.00166 -0.00149 0.00948
Ba2 -0.00050 0.00058 0.00023
Ba3 0.00311 -0.00041 0.00018
Ba4 -0.00062 0.00052 -0.00013
Pb1 -0.01236 -0.01105 0.13200
Pb2 0.00198 -0.00225 0.00000
Pb3 0.00112 -0.00035 -0.04014
Pb4 0.00126 0.00142 -0.00020
Pb5 0.00084 -0.00145 0.00035
Pb6 -0.00153 0.00216 -0.00045
Pb7 0.00182 0.00279 -0.00017
Pb8 -0.00510 -0.00086 0.00180
Pb9 -0.00223 0.00235 -0.00011
Pb10 0.00188 -0.00126 -0.00012
Pb11 -0.00225 -0.00161 0.00030
Pb12 0.00180 0.00165 -0.00005
Pb13 0.00152 -0.00091 -0.00045
Pb14 -0.00092 0.00166 -0.00039
Pb15 0.00187 0.00324 0.00030
Pb16 -0.00174 -0.00277 0.00017

Pb1 moved by 0.01500 0.00000 0.00000
O1 0.05895 -0.01999 0.03175
O2 -0.00584 0.00105 -0.00010
O3 -0.00394 -0.00552 -0.00386
O4 0.05792 -0.02196 -0.04332
O5 -0.00446 -0.00475 0.00334
O6 0.00320 0.00011 -0.00009
O7 -0.00169 0.00122 -0.00141
O8 0.00732 0.00326 0.00316
O9 -0.00211 0.00023 0.00119
O10 0.00593 0.00330 -0.00367
O11 -0.00387 0.00236 0.00008
O12 0.02065 0.00805 -0.00364
O13 -0.00056 0.00064 0.00073
O14 -0.00357 0.00146 -0.00013
O15 0.00055 -0.00039 -0.00080
O16 0.00055 -0.00155 -0.00048
O17 -0.00176 0.00056 -0.00101
O18 -0.00109 -0.00299 0.00160
O19 -0.00127 0.00177 0.00117
O20 -0.00064 -0.00185 -0.00152
Ca1 -0.01488 -0.01276 -0.00096
Ca2 0.00137 0.00170 0.00029
Ca3 0.00325 -0.00096 -0.00014
Ca4 -0.00099 0.00029 0.00000
Br1 -0.00504 0.00116 -0.00045
Br2 0.00372 0.00201 0.00064
Br3 0.00086 -0.00098 -0.00006
Br4 0.00008 0.00102 0.00017
Br5 -0.00114 0.00259 0.00129
Br6 -0.00208 0.00058 0.00046
Br7 -0.00152 -0.00046 0.00024
Br8 -0.00008 -0.00154 0.00048
Ba1 0.01726 -0.01877 -0.00121
Ba2 -0.00211 0.00269 -0.00010
Ba3 0.01468 0.00660 -0.00158
Ba4 0.00083 -0.00014 -0.00023
Pb1 -0.16445 0.03626 0.01320
Pb2 0.00575 -0.00193 -0.00009
Pb3 0.00794 0.01458 0.00238
Pb4 0.00362 0.00848 0.00077
Pb5 0.00045 -0.00180 0.00047
Pb6 -0.00205 0.00099 0.00029
Pb7 0.00244 0.00316 -0.00026
Pb8 -0.01269 0.00354 0.00306
Pb9 0.00347 0.00204 -0.00017
Pb10 -0.00104 -0.00412 0.00019
Pb11 0.00576 -0.00286 -0.00038
Pb12 0.00752 -0.00832 -0.00100
Pb13 0.00213 -0.00012 -0.00042
Pb14 0.00020 0.00213 -0.00039
Pb15 0.00154 0.00343 0.00021
Pb16 0.00087 -0.00347 0.00033

Pb1 moved by -0.01500 0.00000 0.00000
O1 -0.05811 0.02308 -0.03215
O2 0.00222 -0.00106 0.00065
O3 0.00107 0.00140 0.00105
O4 -0.05704 0.02727 0.04338
O5 0.00062 0.00283 -0.00086
O6 0.00043 -0.00012 0.00065
O7 -0.00118 0.00294 -0.00139
O8 -0.00352 -0.00521 -0.00067
O9 -0.00174 0.00171 0.00130
O10 -0.00310 -0.00745 0.00087
O11 0.00672 0.00178 0.00274
O12 -0.02433 -0.00781 0.00301
O13 -0.00325 -0.00255 -0.00320
O14 0.00737 0.00047 -0.00236
O15 -0.00341 -0.00372 0.00357
O16 0.00309 0.00157 -0.00007
O17 -0.00207 0.00138 -0.00147
O18 0.00394 -0.00119 0.00121
O19 -0.00159 0.00238 0.00164
O20 0.00448 -0.00010 -0.00098
Ca1 0.01469 0.01267 0.00134
Ca2 -0.00114 -0.00171 0.00004
Ca3 -0.00347 0.00097 -0.00019
Ca4 0.00120 -0.00030 -0.00034
Br1 0.00564 -0.00119 -0.00006
Br2 -0.00439 -0.00207 -0.00115
Br3 -0.00151 0.00096 -0.00045
Br4 0.00055 -0.00100 -0.00068
Br5 0.00182 -0.00262 -0.00076
Br6 0.00144 -0.00055 0.00005
Br7 0.00088 0.00044 0.00026
Br8 0.00074 0.00156 0.00002
Ba1 -0.01633 0.01904 0.00157
Ba2 0.00097 -0.00269 0.00043
Ba3 -0.01340 -0.00645 0.00122
Ba4 -0.00199 0.00012 -0.00010
Pb1 0.16553 -0.03364 -0.01334
Pb2 -0.00185 -0.00322 -0.00016
Pb3 -0.01018 -0.01785 -0.00162
Pb4 -0.00134 -0.00525 0.00000
Pb5 0.00181 -0.00145 0.00031
Pb6 -0.00018 0.00226 0.00048
Pb7 0.00147 0.00199 0.00001
Pb8 0.00884 -0.00873 -0.00332
Pb9 -0.00735 0.00311 0.00042
Pb10 0.00488 -0.00101 0.00006
Pb11 -0.00798 -0.00042 -0.00039
Pb12 -0.00515 0.01139 0.00020
Pb13 0.00011 -0.00314 -0.00035
Pb14 -0.00247 0.00114 -0.00038
Pb15 0.00235 0.00171 0.00004
Pb16 -0.00477 -0.00166 -0.00009

Pb1 moved by 0.00000 0.01500 0.00000
O1 -0.01711 0.02834 -0.01370
O2 -0.00080 0.00248 0.00044
O3 -0.00227 -0.00311 -0.00236
O4 -0.02339 0.03613 0.02418
O5 -0.00258 -0.00176 0.00217
O6 0.00196 -0.00714 0.00008
O7 -0.00140 0.00018 -0.00095
O8 0.00737 -0.00422 0.00465
O9 -0.00175 -0.00112 0.00071
O10 0.00659 -0.00567 -0.00521
O11 0.00135 0.00488 0.00266
O12 0.01383 0.10233 -0.01793
O13 -0.00076 -0.00368 -0.00209
O14 0.00212 0.00387 -0.00258
O15 -0.00035 -0.00460 0.00197
O16 0.00214 -0.00241 -0.00013
O17 -0.00144 -0.00172 -0.00060
O18 0.00022 -0.00209 0.00169
O19 -0.00112 -0.00050 0.00093
O20 0.00073 -0.00096 -0.00145
Ca1 -0.00875 0.00110 -0.01020
Ca2 0.00016 0.00246 0.00005
Ca3 0.00004 -0.00234 -0.00011
Ca4 -0.00069 0.00462 -0.00016
Br1 -0.00079 0.00121 -0.00049
Br2 -0.00158 0.00034 -0.00032
Br3 -0.00047 -0.00261 -0.00021
Br4 0.00147 0.00022 -0.00013
Br5 0.00377 0.00378 0.00257
Br6 0.00191 -0.00110 0.00055
Br7 -0.00125 -0.00113 0.00013
Br8 -0.00238 -0.00234 0.00059
Ba1 -0.01260 -0.00028 0.00083
Ba2 0.00100 0.00299 0.00056
Ba3 0.01202 -0.00376 -0.00146
Ba4 -0.00163 0.00284 -0.00012
Pb1 0.03187 -0.18605 0.01329
Pb2 0.00260 -0.00205 0.00020
Pb3 0.00574 -0.00557 0.00073
Pb4 0.00504 0.00124 0.00003
Pb5 0.00050 0.00034 0.00036
Pb6 -0.00321 0.00570 0.00040
Pb7 0.00136 0.00410 -0.00034
Pb8 -0.00805 0.02058 0.00161
Pb9 -0.00248 0.00066 -0.00010
Pb10 0.00042 0.00253 -0.00121
Pb11 -0.00351 -0.00295 -0.00037
Pb12 -0.00622 0.00822 0.00068
Pb13 0.00156 0.00182 -0.00042
Pb14 0.00074 0.00271 -0.00051
Pb15 0.00110 0.00640 0.00079
Pb16 -0.00104 -0.00286 0.00032

Pb1 moved by 0.00000 -0.01500 0.00000
O1 0.02093 -0.02664 0.01613
O2 -0.00284 -0.00247 0.00011
O3 -0.00059 -0.00106 -0.00046
O4 0.02589 -0.03220 -0.02656
O5 -0.00125 -0.00020 0.00032
O6 0.00165 0.00718 0.00048
O7 -0.00145 0.00398 -0.00185
O8 -0.00350 0.00225 -0.00213
O9 -0.00208 0.00306 0.00178
O10 -0.00367 0.00147 0.00237
O11 0.00151 -0.00072 0.00017
O12 -0.01497 -0.09428 0.01538
O13 -0.00309 0.00175 -0.00041
O14 0.00171 -0.00193 0.00009
O15 -0.00255 0.00046 0.00083
O16 0.00148 0.00240 -0.00043
O17 -0.00241 0.00368 -0.00189
O18 0.00263 -0.00206 0.00111
O19 -0.00176 0.00465 0.00188
O20 0.00311 -0.00097 -0.00104
Ca1 0.00840 -0.00123 0.01037
Ca2 0.00007 -0.00245 0.00029
Ca3 -0.00026 0.00232 -0.00023
Ca4 0.00095 -0.00465 -0.00017
Br1 0.00137 -0.00123 -0.00002
Br2 0.00094 -0.00038 -0.00019
Br3 -0.00017 0.00262 -0.00029
Br4 -0.00081 -0.00018 -0.00037
Br5 -0.00312 -0.00387 -0.00205
Br6 -0.00257 0.00112 -0.00004
Br7 0.00060 0.00110 0.00038
Br8 0.00302 0.00236 -0.00010
Ba1 0.01364 0.00015 -0.00048
Ba2 -0.00219 -0.00299 -0.00024
Ba3 -0.01081 0.00371 0.00113
Ba4 0.00049 -0.00285 -0.00020
Pb1 -0.03792 0.18338 -0.01166
Pb2 0.00131 -0.00308 -0.00045
Pb3 -0.00790 0.00263 0.00000
Pb4 -0.00284 0.00208 0.00075
Pb5 0.00174 -0.00360 0.00042
Pb6 0.00095 -0.00243 0.00038
Pb7 0.00254 0.00105 0.00009
Pb8 0.00422 -0.02534 -0.00191
Pb9 -0.00141 0.00449 0.00035
Pb10 0.00353 -0.00771 0.00147
Pb11 0.00124 -0.00028 -0.00040
Pb12 0.00860 -0.00497 -0.00147
Pb13 0.00068 -0.00509 -0.00035
Pb14 -0.00298 0.00054 -0.00026
Pb15 0.00282 -0.00128 -0.00055
Pb16 -0.00285 -0.00231 -0.00007

Pb3 moved by 0.00000 0.00000 0.01500
O1 0.01079 0.06371 0.06142
O2 -0.00173 0.00006 0.00051
O3 -0.00165 -0.00293 -0.00202
O4 -0.01051 -0.04769 0.03726
O5 -0.00107 0.00085 -0.00083
O6 0.00163 -0.00061 0.00026
O7 -0.00136 0.00201 -0.00133
O8 0.00167 -0.00298 0.00148
O9 -0.00184 0.00114 0.00127
O10 0.00154 0.00020 -0.00086
O11 0.00085 0.00206 0.00188
O12 -0.00337 -0.00088 -0.00252
O13 -0.00150 -0.00115 -0.00075
O14 0.00164 0.00109 -0.00124
O15 -0.00174 -0.00209 0.00138
O16 0.00200 -0.00010 -0.00041
O17 -0.00195 0.00095 -0.00120
O18 0.00137 -0.00194 0.00144
O19 -0.00146 0.00208 0.00137
O20 0.00186 -0.00081 -0.00130
Ca1 0.00233 0.00346 -0.01286
Ca2 -0.00013 -0.00015 -0.00027
Ca3 0.00029 -0.00065 0.00027
Ca4 0.00051 -0.00012 -0.00038
Br1 0.00248 -0.00113 0.00130
Br2 0.00034 -0.00093 0.00088
Br3 -0.00030 0.00017 -0.00021
Br4 0.00051 0.00008 -0.00037
Br5 0.00029 -0.00025 -0.00112
Br6 -0.00022 -0.00006 0.00025
Br7 -0.00031 -0.00002 0.00025
Br8 0.00016 -0.00009 0.00017
Ba1 0.00082 -0.00052 0.01206
Ba2 -0.00063 -0.00017 0.00023
Ba3 0.00094 -0.00014 -0.00029
Ba4 -0.00062 0.00010 -0.00009
Pb1 0.00020 0.00309 0.04048
Pb2 0.00156 -0.00220 0.00046
Pb3 -0.00303 -0.01539 -0.14426
Pb4 0.00015 0.00068 0.00928
Pb5 0.00106 -0.00168 0.00031
Pb6 -0.00119 0.00179 -0.00038
Pb7 0.00187 0.00254 -0.00009
Pb8 -0.00205 -0.00258 0.00072
Pb9 -0.00195 0.00256 -0.00057
Pb10 0.00133 -0.00147 -0.00020
Pb11 -0.00088 -0.00139 -0.00016
Pb12 0.00124 0.00163 -0.00074
Pb13 0.00114 -0.00161 -0.00040
Pb14 -0.00105 0.00156 -0.00039
Pb15 0.00192 0.00262 0.00019
Pb16 -0.00194 -0.00270 0.00012

Pb3 moved by 0.00000 0.00000 -0.01500
O1 -0.00576 -0.05753 -0.05544
O2 -0.00190 -0.00005 0.00003
O3 -0.00120 -0.00118 -0.00073
O4 0.01472 0.05496 -0.04198
O5 -0.00278 -0.00278 0.00323
O6 0.00198 0.00058 0.00031
O7 -0.00149 0.00216 -0.00147
O8 0.00218 0.00103 0.00101
O9 -0.00201 0.00080 0.00122
O10 0.00133 -0.00433 -0.00194
O11 0.00200 0.00208 0.00096
O12 -0.00022 0.00082 0.00194
O13 -0.00232 -0.00078 -0.00172
O14 0.00218 0.00084 -0.00126
O15 -0.00112 -0.00205 0.00139
O16 0.00164 0.00010 -0.00014
O17 -0.00189 0.00098 -0.00128
O18 0.00148 -0.00221 0.00136
O19 -0.00141 0.00205 0.00144
O20 0.00198 -0.00111 -0.00119
Ca1 -0.00260 -0.00354 0.01315
Ca2 0.00035 0.00014 0.00061
Ca3 -0.00048 0.00061 -0.00060
Ca4 -0.00026 0.00011 0.00004
Br1 -0.00176 0.00109 -0.00178
Br2 -0.00098 0.00090 -0.00134
Br3 -0.00034 -0.00019 -0.00029
Br4 0.00015 -0.00004 -0.00013
Br5 0.00036 0.00023 0.00161
Br6 -0.00042 0.00008 0.00026
Br7 -0.00034 -0.00001 0.00025
Br8 0.00048 0.00011 0.00033
Ba1 0.00030 0.00065 -0.01171
Ba2 -0.00051 0.00020 0.00008
Ba3 0.00023 0.00013 -0.00004
Ba4 -0.00054 -0.00010 -0.00024
Pb1 -0.00380 0.00236 -0.04067
Pb2 0.00233 -0.00291 -0.00072
Pb3 -0.00200 0.00459 0.14337
Pb4 0.00194 0.00240 -0.00847
Pb5 0.00119 -0.00158 0.00046
Pb6 -0.00107 0.00147 0.00115
Pb7 0.00203 0.00260 -0.00016
Pb8 -0.00186 -0.00256 -0.00095
Pb9 -0.00194 0.00260 0.00082
Pb10 0.00253 -0.00362 0.00046
Pb11 -0.00135 -0.00185 -0.00061
Pb12 0.00101 0.00161 -0.00004
Pb13 0.00111 -0.00164 -0.00038
Pb14 -0.00120 0.00169 -0.00038
Pb15 0.00199 0.00254 0.00006
Pb16 -0.00195 -0.00245 0.00012

Pb3 moved by 0.01500 0.00000 0.00000
O1 0.02103 0.01870 0.01724
O2 -0.00224 0.00426 -0.00077
O3 -0.00215 -0.00449 -0.00244
O4 0.02464 0.03154 -0.02065
O5 -0.00199 -0.00344 0.00251
O6 0.00223 0.00379 -0.00023
O7 -0.00090 0.00129 -0.00113
O8 0.00371 -0.00282 0.00121
O9 -0.00130 0.00019 0.00098
O10 0.00285 -0.00434 -0.00144
O11 -0.00517 0.00212 0.00013
O12 -0.00270 -0.00541 -0.00018
O13 -0.00313 -0.00043 -0.00153
O14 -0.00362 0.00115 0.00041
O15 -0.00271 -0.00153 0.00222
O16 0.00082 -0.00339 -0.00079
O17 -0.00258 0.00119 -0.00147
O18 0.00002 -0.00106 0.00138
O19 -0.00202 0.00225 0.00169
O20 0.00035 0.00007 -0.00136
Ca1 0.00232 0.01669 0.00195
Ca2 0.00068 0.00156 0.00041
Ca3 0.00505 -0.00534 0.00063
Ca4 -0.00002 -0.00057 0.00014
Br1 0.02529 -0.01436 0.00181
Br2 0.00388 -0.00132 0.00089
Br3 0.00062 0.00007 -0.00030
Br4 0.00193 0.00160 -0.00035
Br5 -0.00629 0.00115 0.00082
Br6 -0.00301 0.00038 0.00029
Br7 -0.00130 -0.00025 0.00020
Br8 -0.00118 -0.00089 0.00034
Ba1 -0.00889 -0.00183 0.00128
Ba2 -0.00357 0.00130 -0.00005
Ba3 0.00501 0.00028 0.00011
Ba4 0.00160 -0.00020 -0.00018
Pb1 0.00699 0.00942 -0.00257
Pb2 0.00441 0.00133 0.00000
Pb3 -0.08283 -0.04920 0.00024
Pb4 0.00058 0.00880 0.00127
Pb5 0.00003 -0.00138 0.00045
Pb6 -0.00316 0.00258 0.00032
Pb7 0.00128 0.00319 -0.00042
Pb8 -0.00289 -0.00051 0.00028
Pb9 0.00489 0.00022 -0.00106
Pb10 0.00836 -0.01004 -0.00059
Pb11 0.00626 -0.00008 -0.00062
Pb12 0.00386 0.00043 -0.00027
Pb13 0.00215 -0.00151 -0.00037
Pb14 0.00045 0.00110 -0.00046
Pb15 0.00296 0.00214 -0.00027
Pb16 -0.00062 -0.00443 0.00033

Pb3 moved by -0.01500 0.00000 0.00000
O1 -0.01765 -0.01683 -0.01484
O2 -0.00141 -0.00431 0.00134
O3 -0.00071 0.00037 -0.00038
O4 -0.02217 -0.02696 0.01744
O5 -0.00183 0.00153 -0.00001
O6 0.00136 -0.00385 0.00080
O7 -0.00197 0.00288 -0.00167
O8 0.00012 0.00093 0.00127
O9 -0.00256 0.00176 0.00151
O10 0.00001 0.00025 -0.00136
O11 0.00807 0.00202 0.00270
O12 -0.00086 0.00546 -0.00040
O13 -0.00064 -0.00152 -0.00091
O14 0.00749 0.00078 -0.00291
O15 -0.00009 -0.00263 0.00050
O16 0.00283 0.00345 0.00024
O17 -0.00125 0.00074 -0.00101
O18 0.00285 -0.00312 0.00142
O19 -0.00084 0.00188 0.00112
O20 0.00350 -0.00203 -0.00114
Ca1 -0.00269 -0.01668 -0.00160
Ca2 -0.00046 -0.00159 -0.00008
Ca3 -0.00532 0.00540 -0.00097
Ca4 0.00026 0.00060 -0.00047
Br1 -0.02644 0.01531 -0.00253
Br2 -0.00458 0.00133 -0.00136
Br3 -0.00128 -0.00010 -0.00020
Br4 -0.00131 -0.00159 -0.00015
Br5 0.00692 -0.00118 -0.00030
Br6 0.00240 -0.00036 0.00022
Br7 0.00067 0.00023 0.00031
Br8 0.00184 0.00091 0.00016
Ba1 0.01022 0.00179 -0.00097
Ba2 0.00246 -0.00133 0.00038
Ba3 -0.00390 -0.00026 -0.00043
Ba4 -0.00279 0.00021 -0.00014
Pb1 -0.01113 -0.00421 0.00230
Pb2 -0.00056 -0.00655 -0.00025
Pb3 0.08324 0.04479 0.00127
Pb4 0.00173 -0.00561 -0.00053
Pb5 0.00224 -0.00189 0.00032
Pb6 0.00094 0.00066 0.00045
Pb7 0.00264 0.00195 0.00017
Pb8 -0.00102 -0.00467 -0.00054
Pb9 -0.00885 0.00497 0.00132
Pb10 -0.00432 0.00479 0.00081
Pb11 -0.00853 -0.00322 -0.00015
Pb12 -0.00165 0.00279 -0.00050
Pb13 0.00008 -0.00175 -0.00040
Pb14 -0.00272 0.00216 -0.00031
Pb15 0.00093 0.00302 0.00052
Pb16 -0.00329 -0.00070 -0.00009

Pb3 moved by 0.00000 0.01500 0.00000
O1 0.01882 0.09172 0.06465
O2 0.00077 0.00060 0.00038
O3 -0.00575 -0.00502 -0.00261
O4 0.02814 0.09752 -0.05340
O5 -0.00698 -0.00458 0.00156
O6 0.00316 -0.00707 0.00043
O7 -0.00187 -0.00072 -0.00083
O8 0.00201 -0.00636 0.00126
O9 -0.00224 -0.00195 0.00048
O10 0.00106 -0.00694 -0.00097
O11 0.00104 0.00273 0.00092
O12 -0.00461 -0.00559 -0.00070
O13 0.00396 -0.00068 0.00340
O14 0.00164 0.00190 -0.00107
O15 0.00489 -0.00222 -0.00409
O16 0.00107 -0.00215 -0.00006
O17 -0.00107 -0.00112 -0.00066
O18 0.00132 -0.00275 0.00168
O19 -0.00083 0.00009 0.00091
O20 0.00187 -0.00173 -0.00166
Ca1 0.01433 0.02668 0.00299
Ca2 0.00187 0.00317 0.00030
Ca3 -0.00045 0.00034 -0.00008
Ca4 -0.00113 0.00353 -0.00010
Br1 -0.01704 0.01412 -0.00175
Br2 -0.00025 0.00008 0.00014
Br3 -0.00082 -0.00206 -0.00016
Br4 0.00111 -0.00100 -0.00037
Br5 -0.00491 0.00277 0.00001
Br6 -0.00200 0.00150 0.00031
Br7 -0.00096 -0.00093 0.00018
Br8 -0.00133 -0.00173 0.00035
Ba1 -0.00665 0.01003 -0.00068
Ba2 0.00102 0.00749 -0.00019
Ba3 0.00357 0.00077 -0.00021
Ba4 -0.00171 0.00167 -0.00018
Pb1 0.01420 -0.00153 -0.00144
Pb2 0.00880 -0.00297 -0.00033
Pb3 -0.04983 -0.22665 -0.00968
Pb4 0.00832 0.00338 0.00124
Pb5 0.00086 0.00117 0.00033
Pb6 -0.00209 0.00631 0.00022
Pb7 0.00212 0.00454 -0.00031
Pb8 -0.00131 0.00147 0.00041
Pb9 -0.00314 0.00123 0.00015
Pb10 -0.00785 0.00399 0.00012
Pb11 0.00046 -0.00460 -0.00062
Pb12 -0.00004 -0.00726 -0.00038
Pb13 0.00101 0.00110 -0.00040
Pb14 -0.00059 0.00318 -0.00046
Pb15 0.00045 0.00601 0.00085
Pb16 -0.00245 -0.00151 0.00010

Pb3 moved by 0.00000 -0.01500 0.00000
O1 -0.01365 -0.08654 -0.05792
O2 -0.00442 -0.00055 0.00015
O3 0.00291 0.00082 -0.00025
O4 -0.02306 -0.08935 0.04660
O5 0.00320 0.00259 0.00099
O6 0.00045 0.00714 0.00012
O7 -0.00097 0.00489 -0.00197
O8 0.00183 0.00440 0.00119
O9 -0.00160 0.00390 0.00202
O10 0.00180 0.00279 -0.00180
O11 0.00177 0.00140 0.00190
O12 0.00105 0.00567 0.00011
O13 -0.00786 -0.00126 -0.00596
O14 0.00214 0.00002 -0.00142
O15 -0.00785 -0.00191 0.00696
O16 0.00256 0.00213 -0.00050
O17 -0.00278 0.00308 -0.00183
O18 0.00153 -0.00138 0.00112
O19 -0.00205 0.00407 0.00190
O20 0.00196 -0.00017 -0.00083
Ca1 -0.01420 -0.02624 -0.00258
Ca2 -0.00165 -0.00318 0.00003
Ca3 0.00028 -0.00042 -0.00024
Ca4 0.00136 -0.00357 -0.00023
Br1 0.01716 -0.01400 0.00119
Br2 -0.00036 -0.00008 -0.00066
Br3 0.00019 0.00205 -0.00035
Br4 -0.00043 0.00105 -0.00013
Br5 0.00556 -0.00280 0.00050
Br6 0.00135 -0.00149 0.00019
Br7 0.00030 0.00091 0.00032
Br8 0.00196 0.00176 0.00015
Ba1 0.00776 -0.01004 0.00098
Ba2 -0.00223 -0.00758 0.00053
Ba3 -0.00241 -0.00079 -0.00011
Ba4 0.00059 -0.00169 -0.00015
Pb1 -0.01822 0.00667 0.00119
Pb2 -0.00493 -0.00213 0.00009
Pb3 0.04426 0.21543 0.01026
Pb4 -0.00609 0.00013 -0.00048
Pb5 0.00138 -0.00444 0.00044
Pb6 -0.00017 -0.00306 0.00055
Pb7 0.00177 0.00060 0.00006
Pb8 -0.00258 -0.00666 -0.00066
Pb9 -0.00070 0.00391 0.00008
Pb10 0.01186 -0.00920 0.00013
Pb11 -0.00268 0.00140 -0.00015
Pb12 0.00232 0.01063 -0.00040
Pb13 0.00125 -0.00438 -0.00037
Pb14 -0.00165 0.00005 -0.00032
Pb15 0.00347 -0.00090 -0.00061
Pb16 -0.00145 -0.00367 0.00015
```

### The modes' shifts

Each relaxed mode's eigenvector was applied to the two cells' dynamical matrices, which gives its frequency in each to first order and keeps the modes paired. The bulk modulus from the two cells is 0.5229/0.02400 = 21.8 GPa. For the highest mode the slope is (571.05 − 567.02)/0.5229 = 7.72 cm⁻¹ per GPa, and its Grüneisen parameter, the modulus times the slope over the frequency, is 21.8 × 7.72/569.1 = 0.30. An error bar is half the difference between the slopes from squeezing and from stretching, so it holds both the noise and the curvature.

| cm⁻¹ | Symmetry | Squeezed | Stretched | Slope (cm⁻¹ per GPa) | Grüneisen parameter | Kinetic energy and motion |
| --- | --- | --- | --- | --- | --- | --- |
| 19.79 | B3g | 20.37 | 19.34 | 1.97 ± 0.20 | 2.17 | Pb 78% |
| 19.88 | B1g | 20.57 | 19.53 | 1.99 ± 0.57 | 2.18 | Pb 63%, Br 16% |
| 23.90 | B2g | 25.09 | 22.76 | 4.46 ± 0.09 | 4.06 | Pb 65% |
| 24.88 | Ag | 25.07 | 24.71 | 0.70 ± 0.03 | 0.61 | Pb 72% |
| 28.69 | Au | 29.23 | 28.24 | 1.90 ± 0.09 | 1.44 | Pb 64%, Br 19% |
| 29.19 | B3u | 29.96 | 28.48 | 2.83 ± 0.01 | 2.11 | Pb 67% |
| 29.39 | B2u | 29.42 | 29.44 | -0.03 ± 0.17 | -0.02 | Pb 56%, Br 35% |
| 31.84 | Au | 32.37 | 31.44 | 1.77 ± 0.18 | 1.21 | Pb 62%, Br 17%, Ba 17% |
| 32.07 | B3g | 32.73 | 31.62 | 2.11 ± 0.35 | 1.43 | Br 63%, Pb 23% |
| 33.03 | Ag | 35.29 | 30.91 | 8.38 ± 0.03 | 5.53 | Pb 63%, Ba 16% |
| 41.47 | B1g | 43.01 | 40.10 | 5.57 ± 0.10 | 2.93 | Br 71%, Pb 24% |
| 42.21 | Au | 42.70 | 41.76 | 1.81 ± 0.03 | 0.93 | Pb 63%, Br 34% |
| 44.85 | B2u | 46.21 | 43.64 | 4.92 ± 0.12 | 2.39 | Br 60%, Pb 38% |
| 45.52 | B3g | 46.95 | 44.24 | 5.18 ± 0.09 | 2.48 | Pb 59%, Br 22%, Ba 17% |
| 48.37 | B1g | 49.68 | 47.18 | 4.78 ± 0.04 | 2.16 | Pb 89% |
| 50.01 | B1g | 50.79 | 49.31 | 2.84 ± 0.04 | 1.24 | Pb 82% |
| 50.10 | Au | 51.31 | 48.99 | 4.45 ± 0.06 | 1.94 | Br 50%, Pb 46% |
| 51.23 | B1u | 52.04 | 50.49 | 2.96 ± 0.05 | 1.26 | Pb 76%, Br 18% |
| 52.33 | B2g | 53.53 | 51.29 | 4.28 ± 0.18 | 1.78 | Pb 45%, Br 41% |
| 52.58 | B2u | 53.16 | 52.05 | 2.12 ± 0.01 | 0.88 | Pb 85% |
| 55.77 | B3g | 56.64 | 54.94 | 3.27 ± 0.02 | 1.28 | Pb 84% |
| 58.30 | B2g | 59.52 | 57.18 | 4.47 ± 0.06 | 1.67 | Pb 75%, Br 22% |
| 60.03 | B1u | 61.20 | 59.07 | 4.06 ± 0.27 | 1.47 | Br 61%, Ba 19%, Pb 18% |
| 60.38 | Ag | 61.14 | 59.74 | 2.69 ± 0.13 | 0.97 | Br 79% |
| 64.10 | B3u | 65.82 | 62.57 | 6.21 ± 0.15 | 2.11 | Br 73%, Pb 23% |
| 64.25 | Ag | 65.51 | 63.07 | 4.66 ± 0.01 | 1.58 | Pb 68%, Br 19% |
| 66.50 | B2g | 66.76 | 66.27 | 0.93 ± 0.04 | 0.30 | Pb 52%, Br 32% |
| 67.48 | Au | 68.50 | 66.57 | 3.69 ± 0.07 | 1.19 | Pb 80% |
| 67.58 | B3g | 68.52 | 66.69 | 3.49 ± 0.04 | 1.13 | Pb 72%, Br 22% |
| 67.59 | B3u | 68.24 | 67.00 | 2.36 ± 0.03 | 0.76 | Ba 46%, Pb 28%, Br 22% |
| 69.96 | Ag | 70.37 | 69.62 | 1.45 ± 0.08 | 0.45 | Ba 45%, Pb 34%, Br 19% |
| 70.35 | B1u | 70.90 | 69.82 | 2.08 ± 0.04 | 0.64 | Pb 78% |
| 71.90 | B1g | 72.68 | 71.16 | 2.91 ± 0.05 | 0.88 | Pb 56%, Br 37% |
| 74.35 | B2u | 75.45 | 73.34 | 4.02 ± 0.01 | 1.18 | Pb 56%, Br 38% |
| 74.94 | B3g | 75.52 | 74.37 | 2.21 ± 0.05 | 0.64 | Br 69%, Pb 29% |
| 75.00 | B3u | 75.98 | 74.10 | 3.59 ± 0.05 | 1.04 | Pb 48%, Ba 33%, Br 18% |
| 75.88 | B1g | 76.46 | 75.32 | 2.17 ± 0.04 | 0.62 | Br 49%, Pb 41% |
| 76.02 | B2g | 76.60 | 75.51 | 2.08 ± 0.05 | 0.60 | Ba 47%, Pb 36% |
| 76.44 | B1u | 77.48 | 75.50 | 3.78 ± 0.06 | 1.08 | Pb 37%, Br 30%, Ba 29% |
| 77.12 | Au | 78.01 | 76.27 | 3.33 ± 0.06 | 0.94 | Br 55%, Pb 35% |
| 80.91 | B1u | 81.87 | 80.03 | 3.52 ± 0.01 | 0.95 | Pb 54%, Ba 39% |
| 80.98 | B2u | 81.97 | 80.03 | 3.71 ± 0.07 | 1.00 | Br 46%, Pb 41% |
| 81.90 | B2g | 82.56 | 81.29 | 2.42 ± 0.01 | 0.65 | Pb 47%, Ba 40% |
| 82.23 | Ag | 83.13 | 81.41 | 3.29 ± 0.04 | 0.87 | Pb 43%, Br 35%, Ba 15% |
| 84.33 | B3u | 85.23 | 83.51 | 3.30 ± 0.05 | 0.85 | Pb 62%, Br 26% |
| 84.37 | B3g | 84.70 | 84.09 | 1.17 ± 0.04 | 0.30 | Pb 92% |
| 85.17 | B1u | 85.65 | 84.73 | 1.76 ± 0.03 | 0.45 | Br 39%, Pb 31%, Ba 28% |
| 86.15 | B1g | 86.32 | 85.99 | 0.62 ± 0.01 | 0.16 | Pb 84% |
| 87.12 | B2g | 88.77 | 85.62 | 6.02 ± 0.06 | 1.50 | Br 62%, Pb 28% |
| 87.15 | Ag | 87.49 | 86.84 | 1.25 ± 0.02 | 0.31 | Pb 61%, Ba 20% |
| 88.35 | B3u | 89.05 | 87.70 | 2.57 ± 0.01 | 0.63 | Pb 54%, Ba 22%, Br 17% |
| 89.63 | Au | 90.09 | 89.19 | 1.73 ± 0.01 | 0.42 | Pb 88% |
| 91.00 | B1u | 91.62 | 90.43 | 2.26 ± 0.01 | 0.54 | Pb 53%, Br 31% |
| 92.29 | B2u | 93.11 | 91.55 | 2.99 ± 0.04 | 0.70 | Pb 73% |
| 92.72 | Ag | 93.37 | 92.10 | 2.42 ± 0.03 | 0.57 | Pb 54%, Br 35% |
| 93.22 | B3u | 93.84 | 92.62 | 2.32 ± 0.05 | 0.54 | Pb 52%, Br 36% |
| 93.60 | B2u | 93.80 | 93.40 | 0.76 ± 0.02 | 0.18 | Pb 85% |
| 93.79 | B2g | 94.55 | 93.10 | 2.77 ± 0.03 | 0.64 | Pb 57%, Br 23% |
| 94.57 | Au | 95.05 | 94.10 | 1.82 ± 0.07 | 0.42 | Pb 73%, Br 21% |
| 94.98 | B1g | 95.28 | 94.68 | 1.15 ± 0.01 | 0.26 | Pb 79% |
| 96.80 | B3g | 97.51 | 96.11 | 2.67 ± 0.05 | 0.60 | Pb 71%, Br 19% |
| 100.03 | B2u | 100.59 | 99.56 | 1.99 ± 0.10 | 0.43 | Ba 50%, Pb 38% |
| 102.49 | B2g | 103.21 | 101.83 | 2.65 ± 0.01 | 0.56 | Pb 61%, Ba 26% |
| 103.36 | B1g | 103.79 | 102.98 | 1.56 ± 0.04 | 0.33 | Ba 64%, Pb 28% |
| 103.86 | B1u | 104.75 | 103.02 | 3.32 ± 0.02 | 0.70 | Pb 64%, Ba 19% |
| 104.73 | B3g | 105.20 | 104.33 | 1.66 ± 0.07 | 0.34 | Ba 59%, Pb 33% |
| 105.79 | Au | 106.31 | 105.31 | 1.91 ± 0.01 | 0.39 | Ba 60%, Pb 32% |
| 111.65 | Ag | 112.50 | 110.83 | 3.18 ± 0.06 | 0.62 | Pb 49%, Ba 30% |
| 111.66 | B3u | 112.42 | 110.90 | 2.92 ± 0.09 | 0.57 | Pb 49%, Ba 24% |
| 121.36 | B3u | 121.87 | 120.87 | 1.92 ± 0.04 | 0.34 | Pb 80% |
| 122.15 | B2u | 123.28 | 120.94 | 4.48 ± 0.33 | 0.80 | Br 73%, Pb 23% |
| 122.46 | Ag | 123.17 | 121.78 | 2.65 ± 0.05 | 0.47 | Pb 76% |
| 122.84 | B1g | 124.09 | 121.52 | 4.91 ± 0.31 | 0.87 | Br 83%, Pb 16% |
| 125.59 | B1u | 126.40 | 124.78 | 3.09 ± 0.10 | 0.54 | Br 53%, Pb 28% |
| 126.25 | B3g | 127.15 | 125.30 | 3.54 ± 0.24 | 0.61 | Br 78%, Pb 20% |
| 126.94 | Au | 127.71 | 126.13 | 3.03 ± 0.21 | 0.52 | Br 80%, Pb 18% |
| 127.21 | Ag | 128.69 | 125.73 | 5.66 ± 0.23 | 0.97 | Br 58%, Pb 20%, Ba 19% |
| 128.93 | B2g | 129.65 | 128.22 | 2.73 ± 0.08 | 0.46 | Pb 50%, Br 27%, Ba 15% |
| 128.94 | B3u | 130.59 | 127.29 | 6.31 ± 0.23 | 1.07 | Br 53%, Pb 25%, Ba 18% |
| 138.23 | B2g | 138.70 | 137.75 | 1.82 ± 0.07 | 0.29 | Pb 37%, Br 36%, Ba 16% |
| 138.66 | B1u | 139.07 | 138.26 | 1.55 ± 0.03 | 0.24 | Pb 50%, Ba 23%, Br 21% |
| 153.58 | B2g | 153.65 | 153.56 | 0.19 ± 0.08 | 0.03 | O 52%, Ca 32% |
| 154.11 | B1u | 154.18 | 154.10 | 0.15 ± 0.09 | 0.02 | O 47%, Ca 36% |
| 156.42 | Ag | 156.50 | 156.40 | 0.20 ± 0.11 | 0.03 | O 45%, Ca 37% |
| 158.04 | B3u | 158.18 | 157.95 | 0.44 ± 0.09 | 0.06 | O 47%, Ca 35% |
| 182.33 | Ag | 183.50 | 181.20 | 4.40 ± 0.07 | 0.53 | Ca 71% |
| 183.73 | B1u | 184.85 | 182.65 | 4.19 ± 0.09 | 0.50 | Ca 73% |
| 183.74 | B3u | 185.06 | 182.47 | 4.96 ± 0.10 | 0.59 | Ca 71% |
| 186.39 | B2g | 187.83 | 184.99 | 5.43 ± 0.11 | 0.63 | Ca 70% |
| 223.88 | Ag | 223.89 | 223.81 | 0.15 ± 0.15 | 0.01 | O 87% |
| 224.00 | B3u | 224.02 | 223.92 | 0.20 ± 0.14 | 0.02 | O 86% |
| 229.52 | B2g | 229.52 | 229.42 | 0.20 ± 0.20 | 0.02 | O 82% |
| 229.52 | Au | 230.11 | 228.98 | 2.17 ± 0.02 | 0.21 | O 59%, Ca 36% |
| 229.61 | B1u | 229.57 | 229.58 | -0.02 ± 0.12 | 0.00 | O 84% |
| 229.62 | B3g | 230.20 | 229.07 | 2.16 ± 0.02 | 0.21 | O 58%, Ca 37% |
| 230.49 | B1g | 231.01 | 230.02 | 1.90 ± 0.02 | 0.18 | O 67%, Ca 28% |
| 230.94 | B2u | 231.44 | 230.47 | 1.84 ± 0.01 | 0.17 | O 73%, Ca 24% |
| 241.66 | B2u | 242.07 | 241.26 | 1.53 ± 0.04 | 0.14 | Ca 46%, O 44% |
| 241.67 | B1g | 242.08 | 241.28 | 1.52 ± 0.03 | 0.14 | O 53%, Ca 39% |
| 242.46 | B3g | 242.74 | 242.21 | 1.02 ± 0.01 | 0.09 | O 57%, Ca 36% |
| 243.82 | Au | 244.19 | 243.48 | 1.37 ± 0.01 | 0.12 | O 54%, Ca 39% |
| 265.77 | B2g | 267.01 | 264.55 | 4.69 ± 0.14 | 0.38 | O 59%, Ca 39% |
| 266.81 | B3u | 268.05 | 265.57 | 4.74 ± 0.17 | 0.39 | O 56%, Ca 42% |
| 267.18 | B1u | 268.55 | 265.85 | 5.17 ± 0.14 | 0.42 | O 58%, Ca 40% |
| 268.36 | Ag | 269.81 | 266.94 | 5.48 ± 0.15 | 0.44 | O 55%, Ca 43% |
| 290.23 | Ag | 291.26 | 289.21 | 3.91 ± 0.14 | 0.29 | O 90% |
| 291.33 | B3u | 292.41 | 290.24 | 4.17 ± 0.16 | 0.31 | O 89% |
| 293.21 | B2g | 293.94 | 292.46 | 2.83 ± 0.16 | 0.21 | O 91% |
| 295.64 | B1u | 296.38 | 294.88 | 2.88 ± 0.14 | 0.21 | O 93% |
| 301.90 | Au | 304.15 | 299.66 | 8.58 ± 0.29 | 0.62 | O 92%; stretches Pb–O |
| 302.60 | B2u | 304.91 | 300.30 | 8.82 ± 0.31 | 0.64 | O 92%; stretches Pb–O |
| 303.62 | B3g | 306.01 | 301.24 | 9.11 ± 0.32 | 0.65 | O 91%; stretches Pb–O |
| 304.22 | B1g | 306.61 | 301.84 | 9.13 ± 0.34 | 0.65 | O 93%; stretches Pb–O |
| 312.45 | B1g | 313.97 | 310.94 | 5.79 ± 0.17 | 0.40 | O 80% |
| 314.01 | B2u | 315.71 | 312.31 | 6.52 ± 0.23 | 0.45 | O 81% |
| 316.19 | B3g | 317.71 | 314.67 | 5.82 ± 0.19 | 0.40 | O 84% |
| 319.74 | Au | 321.20 | 318.30 | 5.55 ± 0.16 | 0.38 | O 86% |
| 335.57 | B1u | 337.97 | 333.16 | 9.21 ± 0.34 | 0.60 | O 95%; stretches Pb–O |
| 335.90 | B3u | 338.38 | 333.42 | 9.48 ± 0.34 | 0.61 | O 95%; stretches Pb–O |
| 336.39 | B2g | 338.88 | 333.90 | 9.51 ± 0.35 | 0.62 | O 95%; stretches Pb–O |
| 336.76 | Ag | 339.29 | 334.22 | 9.70 ± 0.37 | 0.63 | O 95%; stretches Pb–O |
| 356.16 | B2u | 357.36 | 355.03 | 4.46 ± 0.03 | 0.27 | O 88% |
| 360.70 | B3g | 362.22 | 359.20 | 5.78 ± 0.16 | 0.35 | O 89%; stretches Pb–O |
| 363.70 | Ag | 364.69 | 362.71 | 3.78 ± 0.14 | 0.23 | O 90% |
| 364.42 | B3u | 365.38 | 363.43 | 3.75 ± 0.19 | 0.22 | O 91% |
| 366.36 | Au | 368.10 | 364.63 | 6.63 ± 0.21 | 0.39 | O 89% |
| 374.10 | B1g | 376.41 | 371.83 | 8.76 ± 0.24 | 0.51 | O 89%; stretches Pb–O |
| 384.67 | B2g | 385.83 | 383.52 | 4.43 ± 0.13 | 0.25 | O 88% |
| 389.01 | B1u | 390.22 | 387.82 | 4.59 ± 0.15 | 0.26 | O 88% |
| 415.96 | Au | 418.03 | 413.91 | 7.88 ± 0.28 | 0.41 | O 96%; stretches Pb–O |
| 416.86 | B1g | 419.01 | 414.72 | 8.19 ± 0.28 | 0.43 | O 96%; stretches Pb–O |
| 420.25 | B2u | 422.15 | 418.30 | 7.36 ± 0.34 | 0.38 | O 96%; stretches Pb–O |
| 420.45 | B3g | 422.34 | 418.52 | 7.30 ± 0.33 | 0.38 | O 96%; stretches Pb–O |
| 432.83 | Ag | 433.87 | 431.83 | 3.90 ± 0.09 | 0.20 | O 96%; stretches Pb–O |
| 433.77 | B1u | 434.70 | 432.85 | 3.54 ± 0.10 | 0.18 | O 96%; stretches Pb–O |
| 436.22 | B3u | 437.22 | 435.23 | 3.80 ± 0.12 | 0.19 | O 95%; stretches Pb–O |
| 437.26 | B2g | 438.28 | 436.24 | 3.91 ± 0.14 | 0.19 | O 96%; stretches Pb–O |
| 444.15 | Ag | 445.76 | 442.54 | 6.15 ± 0.23 | 0.30 | O 96%; stretches Pb–O |
| 447.05 | B3u | 448.65 | 445.42 | 6.17 ± 0.27 | 0.30 | O 96%; stretches Pb–O |
| 448.51 | B1u | 449.75 | 447.24 | 4.79 ± 0.22 | 0.23 | O 95%; stretches Pb–O |
| 452.24 | B2g | 453.53 | 450.93 | 4.98 ± 0.24 | 0.24 | O 95%; stretches Pb–O |
| 466.37 | B2u | 467.42 | 465.36 | 3.95 ± 0.09 | 0.18 | O 96%; stretches Pb–O |
| 472.34 | Au | 473.12 | 471.54 | 3.03 ± 0.16 | 0.14 | O 95%; stretches Pb–O |
| 476.74 | B3g | 478.42 | 475.10 | 6.36 ± 0.15 | 0.29 | O 96%; stretches Pb–O |
| 531.42 | B1g | 532.53 | 530.29 | 4.28 ± 0.20 | 0.18 | O 96%; stretches Pb–O |
| 540.32 | B2g | 541.57 | 539.08 | 4.75 ± 0.16 | 0.19 | O 97%; stretches Pb–O |
| 542.13 | B2u | 543.98 | 540.27 | 7.10 ± 0.29 | 0.29 | O 97%; stretches Pb–O |
| 542.41 | B3g | 543.84 | 540.95 | 5.54 ± 0.25 | 0.22 | O 96%; stretches Pb–O |
| 542.56 | Ag | 543.43 | 541.65 | 3.41 ± 0.20 | 0.14 | O 97%; stretches Pb–O |
| 546.52 | B1g | 547.79 | 545.23 | 4.89 ± 0.21 | 0.20 | O 92%; stretches Pb–O |
| 554.00 | B3u | 555.64 | 552.37 | 6.26 ± 0.21 | 0.25 | O 97%; stretches Pb–O |
| 561.64 | Au | 563.67 | 559.58 | 7.82 ± 0.36 | 0.30 | O 96%; stretches Pb–O |
| 569.05 | B1u | 571.05 | 567.02 | 7.72 ± 0.35 | 0.30 | O 96%; stretches Pb–O |

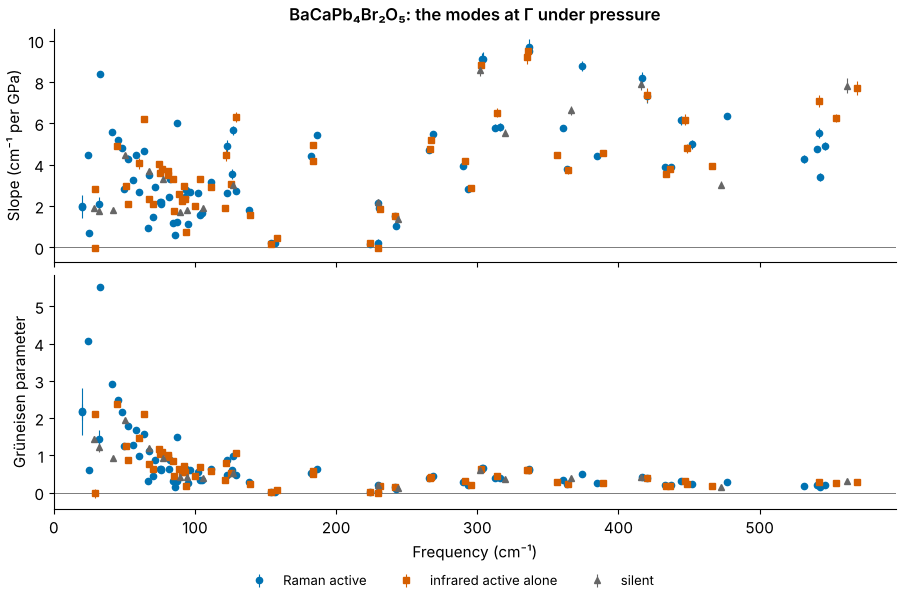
The slope with pressure (top) and the Grüneisen parameter (bottom) of each mode at Γ of polymorph F1 of BaCaPb4Br2O5. An error bar is half the difference between the slopes from squeezing and from stretching.

The error bars are numerical, and rounded up. They leave out the functional's own error, which is usually the larger, and all effects of temperature.

```
Our DFT code, r²SCAN+rVV10, the forces in the squeezed cell: 52 atoms (Pnma at rest), 4×2×2 k-points, 500 eV, 5 s (median of 43 runs) on one NVIDIA H100 GPU
Our DFT code, r²SCAN+rVV10, the forces in the stretched cell: 52 atoms (Pnma at rest), 4×2×2 k-points, 500 eV, 4 s (median of 43 runs) on one NVIDIA H100 GPU
```

## Optical properties of BaCaPb4Br2O5 in polymorph F1

Values are for ordering F1-1 (Pnma) alone. It stands for 100% of this polymorph's weight at 300 K, which includes any orderings that have no DFT of their own.

#### Set-up

The cell has 52 atoms, and these vectors in Å, which fix the axes x, y and z and all fractional coordinates: a₁ = (0.0000, 0.0000, 5.9646); a₂ = (13.2583, 0.0000, 0.0000); a₃ = (0.0000, 15.1512, 0.0000). The ground state is that of r²SCAN+rVV10 in VASP, at 600 eV on a 3×2×1 mesh, with 512 valence electrons.

```
       N       E                     dE             d eps       ncg     rms          rms(c)
DAV:   1    -0.136081060116E+04   -0.13608E+04   -0.10652E+01  3328   0.173E+01    0.270E+00
DAV:   2    -0.136082055999E+04   -0.99588E-02   -0.12322E+00  4152   0.490E+00    0.162E+00
DAV:   3    -0.136080393348E+04    0.16627E-01   -0.15114E-01  4248   0.171E+00    0.120E+00
DAV:   4    -0.136080329368E+04    0.63980E-03   -0.26085E-02  4216   0.105E+00    0.587E-01
DAV:   5    -0.136080353044E+04   -0.23676E-03   -0.19235E-02  3904   0.412E-01    0.188E-01
DAV:   6    -0.136080310122E+04    0.42922E-03   -0.43421E-03  4352   0.332E-01    0.723E-02
DAV:   7    -0.136080321988E+04   -0.11866E-03   -0.17637E-03  3672   0.115E-01    0.522E-02
DAV:   8    -0.136080317052E+04    0.49365E-04   -0.99505E-05  2704   0.688E-02    0.210E-02
DAV:   9    -0.136080317356E+04   -0.30458E-05   -0.14465E-04  2968   0.388E-02
   1 F= -.13608032E+04 E0= -.13608032E+04  d E =-.238231-101
```

Its density was then held while many empty bands were found on other meshes. ε₂ is the sum of the squared dipoles of all the vertical transitions at each energy, integrated by tetrahedra, and ε₁ follows from it by the Kramers–Kronig relation. This treats electrons and holes as independent, so it has no excitons, no local fields and no transitions that need a phonon. These are the optical run's main settings.

```
ENCUT = 600
NBANDS = 588
ISMEAR = -5
SIGMA = 0.03
METAGGA = R2SCAN
LUSE_VDW = True
BPARAM = 11.95
CPARAM = 0.0093
ICHARG = 11
LOPTICS = True
OMEGAMAX = 120
NEDOS = 12001
CSHIFT = 1e-06
```

#### Convergence

On the 2×2×2 mesh VASP's real part begins with the static tensor:

```
  frequency dependent      REAL DIELECTRIC FUNCTION (independent particle, no local field effects) density-density
     E(ev)        X           Y           Z          XY          YZ          ZX
    0.000000    4.983830    4.973404    4.813240    0.000000    0.000000    0.000000
```

On the 5×2×2 mesh VASP's real part begins with the static tensor:

```
  frequency dependent      REAL DIELECTRIC FUNCTION (independent particle, no local field effects) density-density
     E(ev)        X           Y           Z          XY          YZ          ZX
    0.000000    5.005780    4.980992    4.740439    0.000000    0.000000   -0.000000
```

| Mesh | Distinct points | Bands | Complete to (eV) | Least direct gap (eV) | ε₁(0) along x | Along y | Along z | Mean |
| --- | --- | --- | --- | --- | --- | --- | --- | --- |
| 2×2×2 | 8 | 592 | 22.01 | 2.946 | 4.984 | 4.973 | 4.813 | 4.923 |
| 5×2×2 | 12 | 592 | 21.94 | 2.928 | 5.006 | 4.981 | 4.740 | 4.909 |

A run is complete up to its top band's lowest level, measured from the valence top. VASP rounds the number of bands up to suit its processors, so two meshes can have unlike numbers. The finer mesh is the one used from here on. As a check, the static limit was also summed directly from the dipoles at the mesh's points, as ε = 1 + (8π e²/V) Σ w r²/ΔE, where r² is the squared dipole as a mean over x, y and z, with e² = 14.400 eV Å, V = 1198.17 Å³ and w each point's weight with its spins. That gives 4.913, against 4.909 from VASP. Up to 19 eV, where both runs are complete, this sum is 4.747 on the coarser mesh and 4.730 on the finer. The table shows how this sum and the oscillator strengths build up with the transitions' energy.

| Up to (eV) | ε₁(0) so far | Electrons' worth of strength |
| --- | --- | --- |
| 3 | 1.019 | 0.15 |
| 4 | 1.507 | 5.44 |
| 5 | 2.163 | 17.21 |
| 6 | 2.894 | 36.27 |
| 7 | 3.392 | 54.43 |
| 8 | 3.719 | 70.29 |
| 9 | 3.953 | 84.96 |
| 10 | 4.139 | 99.48 |
| 12 | 4.380 | 124.43 |
| 14 | 4.516 | 144.13 |
| 16 | 4.608 | 162.12 |
| 18 | 4.685 | 181.48 |
| 20 | 4.765 | 206.45 |
| 22 | 4.808 | 222.72 |
| 24 | 4.836 | 235.31 |
| 26 | 4.848 | 241.90 |
| 28 | 4.864 | 252.44 |
| 30 | 4.881 | 264.54 |
| all | 4.913 | 296.86 |

A complete set of bands would give about the cell's 512 electrons, so 215 are missing, all in transitions above 21.94 eV. One electron's strength at the energy ΔE adds (4π e² ħ²/mV)/ΔE² = 1.15 eV²/ΔE² to the static permittivity. So the permittivity here is too low, by at most 215 × 1.15/21.94² = 0.51, and by less as far as those transitions lie higher.

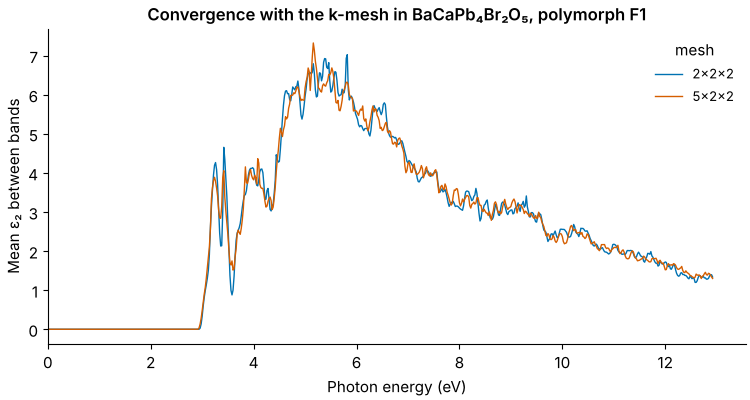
The mean ε₂ of transitions between bands on each k-mesh, as calculated, with no shift and no further smoothing.

#### The gap

The band edges were sought on the finer mesh and in a further run at the held density, at Γ and at the band edges' own points. These are VASP's levels in eV round the gap, where the edges and the least direct gap lie.

```
 k-point     2 :       0.5000    0.0000    0.0000
  band No.  band energies     occupation
    255       1.9824      2.00000
    256       1.9824      2.00000
    257       4.9989      0.00000
    258       4.9989      0.00000
 k-point     3 :       0.2500    0.5000    0.0000
  band No.  band energies     occupation
    255       1.9367      2.00000
    256       1.9367      2.00000
    257       4.8855      0.00000
    258       4.8855      0.00000
 k-point     1 :       0.4000    0.5000    0.0000
  band No.  band energies     occupation
    255       1.9630      2.00000
    256       1.9630      2.00000
    257       4.8907      0.00000
    258       4.8907      0.00000
```

So r²SCAN+rVV10 has the valence top at (0.5, 0, 0) and the conduction bottom at (0.25, 0.5, 0), and its gap is 4.8855 − 1.9824 = 2.903 eV. The least direct gap is 2.928 eV, at (0.4, 0.5, 0).

A semilocal functional tends to make gaps too narrow, so the levels were calculated again in the hybrid HSE06. A gap needs fewer k-points than a spectrum does. It was run at 500 eV on a 3×2×1 mesh, with the band edges' own points added at no weight where the mesh lacks them. r²SCAN was run first with the same settings and no rVV10, to give the starting orbitals and a gap to compare with.

```
 k-point     5 :       0.5000    0.0000    0.0000
  band No.  band energies     occupation
    255       2.0021      2.00000
    256       2.0021      2.00000
    257       5.0540      0.00000
    258       5.0540      0.00000
 k-point     4 :       0.3333    0.5000    0.0000
  band No.  band energies     occupation
    255       1.9728      2.00000
    256       1.9728      2.00000
    257       4.9359      0.00000
    258       4.9359      0.00000
```

Its gap is 4.9359 − 2.0021 = 2.934 eV, and its least direct gap among these few points 2.963 eV. The hybrid then took these settings and cycles.

```
ENCUT = 500
NBANDS = 288
GGA = PE
LHFCALC = True
HFSCREEN = 0.20787
PRECFOCK = Fast
```

```
       N       E                     dE             d eps       ncg     rms          rms(c)
DAV:   1    -0.361317144683E+03   -0.36132E+03   -0.40444E+01  4504   0.647E+01    0.604E+00
DAV:   2    -0.361131222047E+03    0.18592E+00   -0.33622E+00  5704   0.105E+01    0.482E+00
DAV:   3    -0.360765487505E+03    0.36573E+00   -0.64067E-01  5384   0.743E+00    0.333E+00
DAV:   4    -0.360636759297E+03    0.12873E+00   -0.25577E-01  5528   0.448E+00    0.226E+00
DAV:   5    -0.360591427102E+03    0.45332E-01   -0.74385E-02  4448   0.246E+00    0.155E+00
DAV:   6    -0.360575566763E+03    0.15860E-01   -0.29266E-02  4192   0.138E+00    0.108E+00
DAV:   7    -0.360569835297E+03    0.57315E-02   -0.94658E-03  3400   0.834E-01    0.771E-01
DAV:   8    -0.360567589696E+03    0.22456E-02   -0.48178E-03  2864   0.529E-01    0.553E-01
DAV:   9    -0.360566541120E+03    0.10486E-02   -0.13583E-03  2016   0.360E-01    0.406E-01
DAV:  10    -0.360566046009E+03    0.49511E-03   -0.89708E-04  1944   0.248E-01
   1 F= -.36056605E+03 E0= -.36056605E+03  d E =-.764491E-47
```

These are its levels at every point that was run.

```
 k-point     1 :       0.0000    0.0000    0.0000
  band No.  band energies     occupation
    255       1.4905      2.00000
    256       1.5450      2.00000
    257       5.2174      0.00000
    258       5.2277      0.00000
 k-point     2 :       0.3333    0.0000    0.0000
  band No.  band energies     occupation
    255       1.5694      2.00000
    256       1.5953      2.00000
    257       5.1291      0.00000
    258       5.1480      0.00000
 k-point     3 :       0.0000    0.5000    0.0000
  band No.  band energies     occupation
    255       1.4955      2.00000
    256       1.4955      2.00000
    257       5.0515      0.00000
    258       5.0515      0.00000
 k-point     4 :       0.3333    0.5000    0.0000
  band No.  band energies     occupation
    255       1.5787      2.00000
    256       1.5787      2.00000
    257       5.0169      0.00000
    258       5.0169      0.00000
 k-point     5 :       0.5000    0.0000    0.0000
  band No.  band energies     occupation
    255       1.6131      2.00000
    256       1.6131      2.00000
    257       5.1431      0.00000
    258       5.1431      0.00000
 k-point     6 :       0.2500    0.5000    0.0000
  band No.  band energies     occupation
    255       1.5559      2.00000
    256       1.5559      2.00000
    257       5.0252      0.00000
    258       5.0252      0.00000
```

The valence top lies at (0.5, 0, 0) and the conduction bottom at (0.333, 0.5, 0), so the gap is 5.0169 − 1.6131 = 3.404 eV. Among these points the least direct gap is 3.438 eV, at (0.333, 0.5, 0). At the same settings the hybrid thus changes the gap by +0.470 eV. Those settings, with no rVV10, a lower cutoff and fewer points, take the gap from r²SCAN+rVV10's 2.903 to 2.934 eV, which no error bar here covers. Against the gap of the spectrum's own bands, HSE06's lies 3.4038 − 2.9031 = 0.5007 eV higher. Moving all their empty levels up by that puts their least direct gap at 2.928 + 0.501 = 3.43 eV.

For an error bar both were run again on a 2×1×1 mesh. First r²SCAN, then HSE06:

```
 k-point     2 :       0.5000    0.0000    0.0000
  band No.  band energies     occupation
    255       2.0040      2.00000
    256       2.0040      2.00000
    257       5.0546      0.00000
    258       5.0546      0.00000
 k-point     3 :       0.2500    0.5000    0.0000
  band No.  band energies     occupation
    255       1.9589      2.00000
    256       1.9589      2.00000
    257       4.9433      0.00000
    258       4.9433      0.00000
```

```
 k-point     2 :       0.5000    0.0000    0.0000
  band No.  band energies     occupation
    255       1.6115      2.00000
    256       1.6115      2.00000
    257       5.1439      0.00000
    258       5.1439      0.00000
 k-point     3 :       0.2500    0.5000    0.0000
  band No.  band energies     occupation
    255       1.5575      2.00000
    256       1.5575      2.00000
    257       5.0235      0.00000
    258       5.0235      0.00000
```

Here the gaps are 4.9433 − 2.0040 = 2.939 eV and 5.0235 − 1.6115 = 3.412 eV, so the hybrid's change is +0.473 eV. HSE06's gaps on the two meshes differ by |3.4038 − 3.4120| = 0.0082 eV.

Heavy atoms' orbitals make up part of the band edges, so r²SCAN was also run with spinors and spin–orbit coupling, self-consistently on a 2×1×1 mesh with the band edges' own points added. Without the coupling it gave edges that are already printed above. These are the edges with it, where each level holds one electron.

```
 k-point     2 :       0.5000    0.0000    0.0000
  band No.  band energies     occupation
    509       1.9562      1.00000
    510       1.9562      1.00000
    511       1.9562      1.00000
    512       1.9562      1.00000
    513       4.9200      0.00000
    514       4.9200      0.00000
    515       4.9200      0.00000
    516       4.9200      0.00000
 k-point     3 :       0.2500    0.5000    0.0000
  band No.  band energies     occupation
    509       1.9117      1.00000
    510       1.9117      1.00000
    511       1.9117      1.00000
    512       1.9117      1.00000
    513       4.7639      0.00000
    514       4.7639      0.00000
    515       4.7639      0.00000
    516       4.7639      0.00000
```

The gap goes from 4.9433 − 2.0040 = 2.939 eV to 4.7639 − 1.9562 = 2.808 eV, a change of -0.132 eV. Added to HSE06's gap, that gives 3.27 eV. The spectrum below leaves the coupling out.

#### Which transitions are allowed

A transition's oscillator strength along an axis is f = ΔE |r|² / (ħ²/2m), with r the dipole between its two states, read from VASP's file WAVEDER. It is added up over degenerate levels, for one spin. ħ²/2m is 3.810 eV Å². Here and below, physical constants are CODATA's. V1 is the highest filled band and C1 the lowest empty one. Here a transition counts as allowed if f reaches 0.05 along some axis, as forbidden if it stays under 0.001, and as weak in between. These are the lowest at the points of the further run, among those from at most the 11 highest filled bands to at most the 7 lowest empty ones, with r²SCAN+rVV10's own energies.

At (0.4, 0.5, 0):

| ΔE (eV) | From | To | r² along x, y, z (Å²) | f along x | f along y | f along z | Kind |
| --- | --- | --- | --- | --- | --- | --- | --- |
| 2.928 | V1+2 (O p 54%, Pb s 21% and Pb p 14%) | C1+2 (Pb p 44% and O p 24%) | 0.0000, 0.6513, 0.0000 | 0.0000 | 0.5004 | 0.0000 | allowed |
| 3.062 | V3+4 (O p 53%, Pb s 19%, Pb p 14% and Br p 11%) | C1+2 (Pb p 44% and O p 24%) | 0.0000, 0.7132, 0.0000 | 0.0000 | 0.5731 | 0.0000 | allowed |
| 3.170 | V1+2 (O p 54%, Pb s 21% and Pb p 14%) | C3+4 (Pb p 46% and O p 24%) | 0.0000, 0.7266, 0.0000 | 0.0000 | 0.6046 | 0.0000 | allowed |
| 3.191 | V1+2 (O p 54%, Pb s 21% and Pb p 14%) | C5+6 (Pb p 41% and O p 28%) | 0.3451, 0.0000, 0.0789 | 0.2890 | 0.0000 | 0.0661 | allowed |
| 3.304 | V3+4 (O p 53%, Pb s 19%, Pb p 14% and Br p 11%) | C3+4 (Pb p 46% and O p 24%) | 0.0000, 0.1824, 0.0000 | 0.0000 | 0.1582 | 0.0000 | allowed |
| 3.325 | V3+4 (O p 53%, Pb s 19%, Pb p 14% and Br p 11%) | C5+6 (Pb p 41% and O p 28%) | 0.6806, 0.0000, 0.0611 | 0.5940 | 0.0000 | 0.0534 | allowed |
| 3.485 | V5+6 (O p 63% and Pb s 17%) | C1+2 (Pb p 44% and O p 24%) | 0.0964, 0.0000, 0.2723 | 0.0882 | 0.0000 | 0.2490 | allowed |
| 3.551 | V7+8 (O p 55%, Br p 19% and Pb s 15%) | C1+2 (Pb p 44% and O p 24%) | 0.6073, 0.0000, 0.0731 | 0.5660 | 0.0000 | 0.0681 | allowed |
| 3.629 | V9+10 (O p 64%, Br p 12%, Pb s 11% and Pb p 10%) | C1+2 (Pb p 44% and O p 24%) | 0.0000, 0.2024, 0.0000 | 0.0000 | 0.1928 | 0.0000 | allowed |
| 3.728 | V5+6 (O p 63% and Pb s 17%) | C3+4 (Pb p 46% and O p 24%) | 0.6505, 0.0000, 0.0265 | 0.6364 | 0.0000 | 0.0260 | allowed |
| 3.748 | V5+6 (O p 63% and Pb s 17%) | C5+6 (Pb p 41% and O p 28%) | 0.0000, 0.0526, 0.0000 | 0.0000 | 0.0518 | 0.0000 | allowed |
| 3.794 | V7+8 (O p 55%, Br p 19% and Pb s 15%) | C3+4 (Pb p 46% and O p 24%) | 0.0792, 0.0000, 0.0064 | 0.0789 | 0.0000 | 0.0063 | allowed |

At (0.5, 0, 0):

| ΔE (eV) | From | To | r² along x, y, z (Å²) | f along x | f along y | f along z | Kind |
| --- | --- | --- | --- | --- | --- | --- | --- |
| 3.016 | V1+2 (O p 53%, Pb s 20% and Pb p 14%) | C1+2 (Pb p 43% and O p 25%) | 0.0000, 0.9607, 0.0000 | 0.0000 | 0.7606 | 0.0000 | allowed |
| 3.143 | V1+2 (O p 53%, Pb s 20% and Pb p 14%) | C3+4 (Pb p 48% and O p 21%) | 0.0000, 0.3960, 0.0000 | 0.0000 | 0.3267 | 0.0000 | allowed |
| 3.151 | V3+4 (O p 52%, Pb s 20%, Pb p 15% and Br p 11%) | C1+2 (Pb p 43% and O p 25%) | 0.0000, 0.5962, 0.0000 | 0.0000 | 0.4931 | 0.0000 | allowed |
| 3.278 | V3+4 (O p 52%, Pb s 20%, Pb p 15% and Br p 11%) | C3+4 (Pb p 48% and O p 21%) | 0.0000, 0.1532, 0.0000 | 0.0000 | 0.1318 | 0.0000 | allowed |
| 3.283 | V1+2 (O p 53%, Pb s 20% and Pb p 14%) | C5+6 (Pb p 43%, O p 25% and Br p 10%) | 0.0417, 0.0000, 0.0011 | 0.0359 | 0.0000 | 0.0010 | weak |
| 3.418 | V3+4 (O p 52%, Pb s 20%, Pb p 15% and Br p 11%) | C5+6 (Pb p 43%, O p 25% and Br p 10%) | 1.3055, 0.0000, 0.1183 | 1.1710 | 0.0000 | 0.1061 | allowed |
| 3.502 | V5+6 (O p 57%, Pb s 18% and Br p 14%) | C1+2 (Pb p 43% and O p 25%) | 0.3197, 0.0000, 0.0009 | 0.2939 | 0.0000 | 0.0008 | allowed |
| 3.629 | V5+6 (O p 57%, Pb s 18% and Br p 14%) | C3+4 (Pb p 48% and O p 21%) | 1.1565, 0.0000, 0.0149 | 1.1015 | 0.0000 | 0.0142 | allowed |
| 3.699 | V7+8 (O p 64%, Br p 13% and Pb s 10%) | C1+2 (Pb p 43% and O p 25%) | 0.0000, 0.0024, 0.0000 | 0.0000 | 0.0023 | 0.0000 | weak |
| 3.730 | V9+10 (O p 58%, Br p 15% and Pb s 15%) | C1+2 (Pb p 43% and O p 25%) | 0.1206, 0.0000, 0.0000 | 0.1181 | 0.0000 | 0.0000 | allowed |
| 3.769 | V5+6 (O p 57%, Pb s 18% and Br p 14%) | C5+6 (Pb p 43%, O p 25% and Br p 10%) | 0.0000, 0.0811, 0.0000 | 0.0000 | 0.0802 | 0.0000 | allowed |
| 3.826 | V7+8 (O p 64%, Br p 13% and Pb s 10%) | C3+4 (Pb p 48% and O p 21%) | 0.0000, 0.0762, 0.0000 | 0.0000 | 0.0765 | 0.0000 | allowed |

At (0.25, 0.5, 0):

| ΔE (eV) | From | To | r² along x, y, z (Å²) | f along x | f along y | f along z | Kind |
| --- | --- | --- | --- | --- | --- | --- | --- |
| 2.949 | V1+2 (O p 57%, Pb s 20% and Pb p 12%) | C1+2 (Pb p 48% and O p 21%) | 0.0000, 1.8617, 0.0000 | 0.0000 | 1.4409 | 0.0000 | allowed |
| 3.124 | V3+4 (O p 48%, Pb s 19%, Br p 15% and Pb p 15%) | C1+2 (Pb p 48% and O p 21%) | 0.0000, 0.4001, 0.0000 | 0.0000 | 0.3281 | 0.0000 | allowed |
| 3.208 | V1+2 (O p 57%, Pb s 20% and Pb p 12%) | C3+4 (Pb p 47% and O p 23%) | 0.0000, 0.0435, 0.0000 | 0.0000 | 0.0366 | 0.0000 | weak |
| 3.228 | V1+2 (O p 57%, Pb s 20% and Pb p 12%) | C5+6 (Pb p 44%, O p 23% and Pb s 12%) | 1.1502, 0.0000, 0.1366 | 0.9745 | 0.0000 | 0.1158 | allowed |
| 3.384 | V3+4 (O p 48%, Pb s 19%, Br p 15% and Pb p 15%) | C3+4 (Pb p 47% and O p 23%) | 0.0000, 0.1252, 0.0000 | 0.0000 | 0.1112 | 0.0000 | allowed |
| 3.404 | V3+4 (O p 48%, Pb s 19%, Br p 15% and Pb p 15%) | C5+6 (Pb p 44%, O p 23% and Pb s 12%) | 0.2688, 0.0000, 0.0247 | 0.2401 | 0.0000 | 0.0221 | allowed |
| 3.557 | V5+6 (O p 64% and Pb s 15%) | C1+2 (Pb p 48% and O p 21%) | 0.2097, 0.0000, 0.1884 | 0.1957 | 0.0000 | 0.1759 | allowed |
| 3.639 | V7+8 (O p 64%, Pb s 15% and Br p 10%) | C1+2 (Pb p 48% and O p 21%) | 1.1380, 0.0000, 0.0292 | 1.0871 | 0.0000 | 0.0279 | allowed |
| 3.643 | V9+10 (O p 64%, Pb s 12% and Pb p 10%) | C1+2 (Pb p 48% and O p 21%) | 0.0000, 0.2532, 0.0000 | 0.0000 | 0.2421 | 0.0000 | allowed |
| 3.816 | V5+6 (O p 64% and Pb s 15%) | C3+4 (Pb p 47% and O p 23%) | 0.6655, 0.0000, 0.0662 | 0.6666 | 0.0000 | 0.0663 | allowed |
| 3.836 | V5+6 (O p 64% and Pb s 15%) | C5+6 (Pb p 44%, O p 23% and Pb s 12%) | 0.0000, 0.1478, 0.0000 | 0.0000 | 0.1488 | 0.0000 | allowed |
| 3.899 | V7+8 (O p 64%, Pb s 15% and Br p 10%) | C3+4 (Pb p 47% and O p 23%) | 0.2515, 0.0000, 0.0744 | 0.2573 | 0.0000 | 0.0761 | allowed |

At Γ:

| ΔE (eV) | From | To | r² along x, y, z (Å²) | f along x | f along y | f along z | Kind |
| --- | --- | --- | --- | --- | --- | --- | --- |
| 3.124 | V1 (O p 61% and Pb s 21%) | C1 (Pb p 53%, Pb s 14%, O p 11% and Br p 10%) | 0.0000, 1.4506, 0.0000 | 0.0000 | 1.1892 | 0.0000 | allowed |
| 3.146 | V1 (O p 61% and Pb s 21%) | C2 (Pb p 44%, Pb s 19%, O p 14% and Br p 10%) | 0.0000, 0.0000, 0.0000 | 0.0000 | 0.0000 | 0.0000 | forbidden |
| 3.205 | V1 (O p 61% and Pb s 21%) | C3 (Pb p 44% and Pb s 25%) | 0.0000, 0.0000, 0.0204 | 0.0000 | 0.0000 | 0.0171 | weak |
| 3.223 | V2 (O p 41%, Br p 21%, Pb s 21% and Pb p 15%) | C1 (Pb p 53%, Pb s 14%, O p 11% and Br p 10%) | 0.0000, 0.0000, 0.0000 | 0.0000 | 0.0000 | 0.0000 | forbidden |
| 3.246 | V2 (O p 41%, Br p 21%, Pb s 21% and Pb p 15%) | C2 (Pb p 44%, Pb s 19%, O p 14% and Br p 10%) | 0.0000, 0.0000, 0.0000 | 0.0000 | 0.0000 | 0.0000 | forbidden |
| 3.249 | V3 (O p 58% and Pb s 19%) | C1 (Pb p 53%, Pb s 14%, O p 11% and Br p 10%) | 0.0000, 0.0000, 0.0000 | 0.0000 | 0.0000 | 0.0000 | forbidden |
| 3.253 | V1 (O p 61% and Pb s 21%) | C4 (Pb p 49% and O p 27%) | 0.0000, 0.0000, 0.0000 | 0.0000 | 0.0000 | 0.0000 | forbidden |
| 3.265 | V1 (O p 61% and Pb s 21%) | C5 (Pb p 47%, O p 18% and Br p 12%) | 0.0000, 0.0000, 0.0000 | 0.0000 | 0.0000 | 0.0000 | forbidden |
| 3.271 | V3 (O p 58% and Pb s 19%) | C2 (Pb p 44%, Pb s 19%, O p 14% and Br p 10%) | 0.0000, 1.2939, 0.0000 | 0.0000 | 1.1109 | 0.0000 | allowed |
| 3.305 | V2 (O p 41%, Br p 21%, Pb s 21% and Pb p 15%) | C3 (Pb p 44% and Pb s 25%) | 0.0000, 0.0000, 0.0000 | 0.0000 | 0.0000 | 0.0000 | forbidden |
| 3.330 | V3 (O p 58% and Pb s 19%) | C3 (Pb p 44% and Pb s 25%) | 0.4537, 0.0000, 0.0000 | 0.3966 | 0.0000 | 0.0000 | allowed |
| 3.353 | V2 (O p 41%, Br p 21%, Pb s 21% and Pb p 15%) | C4 (Pb p 49% and O p 27%) | 0.0000, 0.0000, 0.0000 | 0.0000 | 0.0000 | 0.0000 | forbidden |

The lowest transition, at (0.4, 0.5, 0), goes from O p 54%, Pb s 21% and Pb p 14% to Pb p 44% and O p 24%. It is allowed, with f = 0.500 along y.

#### The spectrum

These are rows of VASP's imaginary part, every 0.1 eV and then every 0.5, on the 5×2×2 mesh, from just under the gap, before any shift.

```
  frequency dependent IMAGINARY DIELECTRIC FUNCTION (independent particle, no local field effects) density-density
     E(ev)      X         Y         Z        XY        YZ        ZX
    2.700000    0.000000    0.000000    0.000000    0.000000    0.000000    0.000000
    2.800000    0.000000    0.000000    0.000000    0.000000    0.000000    0.000000
    2.900000    0.000000    0.000000    0.000000    0.000000    0.000000    0.000000
    3.000000    0.078304    1.315471    0.019538    0.000000    0.000000    0.000000
    3.100000    0.474086    4.160932    0.072375    0.000000    0.000000    0.000000
    3.200000    2.510494    7.922294    0.357453    0.000000    0.000000    0.000000
    3.300000    3.586609    6.214819    0.471861    0.000000    0.000000   -0.000000
    3.400000    8.382839    2.377421    0.911472    0.000000    0.000000   -0.000000
    3.500000    4.674786    1.593438    1.039846    0.000000    0.000000   -0.000000
    3.600000    3.024639    0.695249    0.501409    0.000000    0.000000    0.000000
    3.700000    5.888676    1.101600    0.628754    0.000000    0.000000    0.000000
    3.800000    4.857889    2.666278    1.891316    0.000000    0.000000    0.000000
    3.900000    4.698972    3.877710    2.952960    0.000000    0.000000   -0.000000
    4.000000    3.508392    3.827852    4.026386    0.000000    0.000000    0.000000
    4.100000    3.451354    3.334348    5.897209    0.000000    0.000000   -0.000000
    4.200000    3.401428    2.397961    4.528981    0.000000    0.000000   -0.000000
    4.300000    3.297689    1.688512    5.075723    0.000000    0.000000    0.000000
    4.400000    3.455335    1.800448    4.806102    0.000000    0.000000    0.000000
    4.500000    5.520931    3.604109    5.685893    0.000000    0.000000   -0.000000
    4.600000    5.565745    4.472710    5.516007    0.000000    0.000000    0.000000
    4.700000    6.044378    4.855671    6.499278    0.000000    0.000000   -0.000000
    4.800000    5.691326    5.508395    6.859946    0.000000    0.000000    0.000000
    4.900000    5.346164    5.882626    6.593859    0.000000    0.000000    0.000000
    5.000000    4.739301    7.050560    6.826327    0.000000    0.000000   -0.000000
    5.100000    4.774454    6.478668    6.910883    0.000000    0.000000    0.000000
    5.200000    5.346614    9.249839    5.918994    0.000000    0.000000    0.000000
    5.300000    4.855113    7.819530    5.670775    0.000000    0.000000    0.000000
    5.400000    5.509724    7.689361    5.424126    0.000000    0.000000    0.000000
    5.500000    6.287875    7.240040    6.211860    0.000000    0.000000    0.000000
    5.600000    5.690374    6.982225    4.673108    0.000000    0.000000    0.000000
    5.700000    5.531957    6.890875    4.690631    0.000000    0.000000   -0.000000
    5.800000    6.779786    6.839548    5.231131    0.000000    0.000000    0.000000
    5.900000    6.719234    5.679567    5.346331    0.000000    0.000000    0.000000
    6.000000    5.667595    5.441677    5.631105    0.000000    0.000000    0.000000
    6.100000    5.743283    5.430993    5.674670    0.000000    0.000000   -0.000000
    6.200000    4.970466    5.291019    5.339056    0.000000    0.000000   -0.000000
    6.300000    5.323371    5.644591    5.808130    0.000000    0.000000   -0.000000
    6.400000    5.885605    5.121595    5.396249    0.000000    0.000000    0.000000
    6.500000    5.332040    4.342401    5.480968    0.000000    0.000000    0.000000
    6.600000    5.415420    4.729791    4.989166    0.000000    0.000000    0.000000
    6.700000    4.549108    4.868937    4.825980    0.000000    0.000000    0.000000
    6.800000    4.685909    4.904856    5.070184    0.000000    0.000000    0.000000
    6.900000    4.684126    4.897668    4.236165    0.000000    0.000000    0.000000
    7.000000    4.347611    3.474722    4.984587    0.000000    0.000000    0.000000
    7.100000    4.034899    3.813779    4.649464    0.000000    0.000000    0.000000
    7.200000    4.151665    3.460361    4.309255    0.000000    0.000000   -0.000000
    7.300000    4.015746    3.288837    4.238564    0.000000    0.000000    0.000000
    7.400000    4.071796    3.189028    4.561042    0.000000    0.000000    0.000000
    7.500000    4.161337    3.640894    4.141458    0.000000    0.000000    0.000000
    7.600000    3.235843    3.490724    3.670313    0.000000    0.000000    0.000000
    7.700000    3.276142    3.301591    4.021584    0.000000    0.000000    0.000000
    7.800000    3.332073    3.171636    3.511838    0.000000    0.000000    0.000000
    7.900000    3.488263    3.239618    3.975581    0.000000    0.000000    0.000000
    8.000000    3.103894    2.761111    3.842392    0.000000    0.000000    0.000000
    8.100000    3.346818    3.249696    3.405862    0.000000    0.000000    0.000000
    8.200000    3.130772    3.139235    3.187416    0.000000    0.000000    0.000000
    8.300000    3.024876    3.234005    3.314490    0.000000    0.000000    0.000000
    8.400000    3.151393    3.427033    2.970460    0.000000    0.000000    0.000000
    8.500000    2.988472    3.023246    3.053001    0.000000    0.000000    0.000000
    8.600000    2.639381    3.116137    2.926592    0.000000    0.000000   -0.000000
    8.700000    3.289149    3.023669    3.443613    0.000000    0.000000    0.000000
    8.800000    2.998122    2.898041    2.917314    0.000000    0.000000    0.000000
    8.900000    3.218566    3.389304    2.993969    0.000000    0.000000    0.000000
    9.000000    3.299695    2.778818    3.349581    0.000000    0.000000    0.000000
    9.100000    2.753763    3.447104    3.260640    0.000000    0.000000   -0.000000
    9.200000    2.908908    3.582297    3.073318    0.000000    0.000000    0.000000
    9.300000    2.846016    3.206709    2.911753    0.000000    0.000000    0.000000
    9.400000    2.840563    2.990962    3.018336    0.000000    0.000000    0.000000
    9.500000    3.034708    2.734933    2.678641    0.000000    0.000000    0.000000
    9.600000    2.582559    3.028606    2.622294    0.000000    0.000000    0.000000
    9.700000    2.124514    2.609991    2.395955    0.000000    0.000000    0.000000
    9.800000    2.446644    2.307447    2.142927    0.000000    0.000000    0.000000
    9.900000    2.426921    2.494943    1.850529    0.000000    0.000000    0.000000
   10.000000    2.695107    2.277131    2.180530    0.000000    0.000000    0.000000
   10.100000    2.774986    1.983566    2.150283    0.000000    0.000000    0.000000
   10.200000    3.181832    2.145273    2.378102    0.000000    0.000000    0.000000
   10.300000    3.066240    2.192423    2.094313    0.000000    0.000000    0.000000
   10.400000    2.767621    2.102301    2.260761    0.000000    0.000000    0.000000
   10.500000    2.939086    2.065498    2.279862    0.000000    0.000000   -0.000000
   10.600000    2.518214    2.055285    2.068772    0.000000    0.000000    0.000000
   10.700000    2.090172    2.033149    2.035470    0.000000    0.000000   -0.000000
   10.800000    2.312787    2.094008    2.153003    0.000000    0.000000    0.000000
   10.900000    2.203438    1.858053    2.108006    0.000000    0.000000    0.000000
   11.000000    2.182597    1.949313    2.114107    0.000000    0.000000    0.000000
   11.100000    2.092975    1.845792    2.054582    0.000000    0.000000   -0.000000
   11.200000    2.149167    2.061859    1.746299    0.000000    0.000000    0.000000
   11.300000    1.834892    1.812934    1.796871    0.000000    0.000000   -0.000000
   11.400000    1.757491    1.869828    1.985789    0.000000    0.000000    0.000000
   11.500000    1.780206    1.776748    1.712058    0.000000    0.000000    0.000000
   11.600000    1.707449    2.086202    1.718684    0.000000    0.000000    0.000000
   11.700000    1.719395    1.992402    1.464950    0.000000    0.000000    0.000000
   11.800000    1.733211    2.053651    1.620044    0.000000    0.000000   -0.000000
   11.900000    1.969295    1.796703    1.594071    0.000000    0.000000    0.000000
   12.000000    1.435508    1.607107    1.473194    0.000000    0.000000   -0.000000
   12.100000    1.737319    1.569926    1.616059    0.000000    0.000000    0.000000
   12.200000    1.574691    1.612625    1.722022    0.000000    0.000000    0.000000
   12.300000    1.581863    1.514037    1.618295    0.000000    0.000000   -0.000000
   12.400000    1.428373    1.491100    1.621696    0.000000    0.000000    0.000000
   12.500000    1.293159    1.303324    1.539540    0.000000    0.000000   -0.000000
   12.600000    1.182357    1.506706    1.589618    0.000000    0.000000   -0.000000
   12.700000    1.044804    1.291755    1.499202    0.000000    0.000000    0.000000
   12.800000    1.275387    1.478741    1.406199    0.000000    0.000000    0.000000
   12.900000    1.154383    1.534278    1.324233    0.000000    0.000000    0.000000
   13.000000    1.413897    1.557489    1.455583    0.000000    0.000000   -0.000000
   13.500000    1.282382    1.248091    1.451782    0.000000    0.000000    0.000000
   14.000000    1.050346    1.149540    1.333138    0.000000    0.000000    0.000000
   14.500000    1.146079    0.931764    1.201630    0.000000    0.000000   -0.000000
   15.000000    0.942457    1.053063    1.096950    0.000000    0.000000   -0.000000
   15.500000    0.928803    1.152690    1.165840    0.000000    0.000000    0.000000
   16.000000    0.845328    0.940337    0.955397    0.000000    0.000000    0.000000
   16.500000    0.766184    1.209731    1.601112    0.000000    0.000000    0.000000
   17.000000    0.776913    1.266137    1.168092    0.000000    0.000000    0.000000
   17.500000    1.063980    1.101796    1.027280    0.000000    0.000000   -0.000000
   18.000000    0.978759    0.999058    1.116357    0.000000    0.000000   -0.000000
   18.500000    0.858345    1.874106    1.176871    0.000000    0.000000    0.000000
   19.000000    1.231461    1.320637    1.259905    0.000000    0.000000    0.000000
   19.500000    1.550433    1.044964    1.028431    0.000000    0.000000   -0.000000
   20.000000    1.269653    0.901710    0.757611    0.000000    0.000000   -0.000000
   20.500000    0.817753    0.734586    0.643072    0.000000    0.000000    0.000000
   21.000000    0.676665    0.695386    0.695113    0.000000    0.000000    0.000000
   21.500000    0.673780    0.697498    0.677502    0.000000    0.000000    0.000000
```

Every transition under 30 eV was moved up by the 0.501 eV that brings the gap to HSE06's, with its dipole kept, and ε₁ was found again. That takes the mean static permittivity from 4.91 to 4.62, with principal values from 4.47 to 4.70.

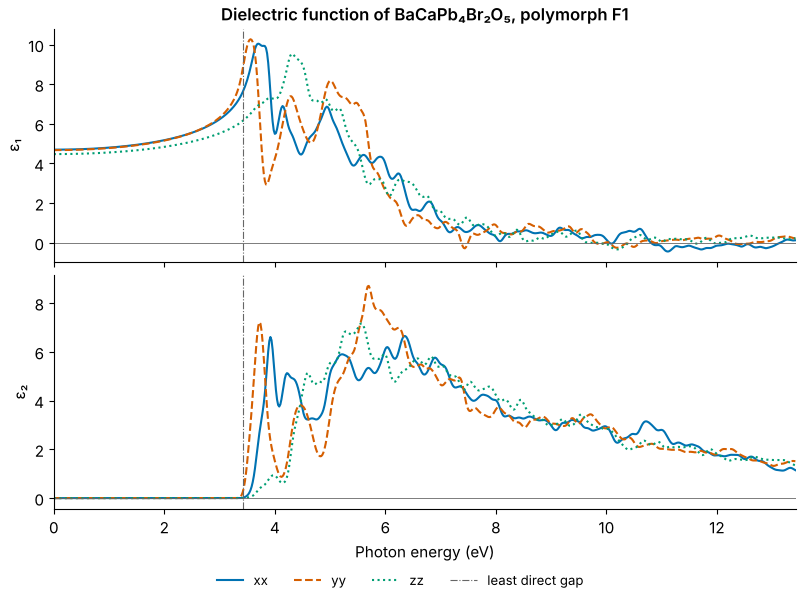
The real (top) and imaginary (bottom) diagonal parts of the dielectric tensor from independent transitions in r²SCAN+rVV10, moved up by 0.50 eV to HSE06's gap, smoothed by 0.05 eV.

The table gives the tensor that results, in the axes above, each value as a mean over 0.02 eV. The complex index is n + ik = √ε, the absorption coefficient is α = 4πk/λ, and the reflectance face on is |(√ε − 1)/(√ε + 1)|². In the table n, k and α are those of the mean of the tensor's diagonal, and R is the mean over its three principal polarisations.

| Energy (eV) | ε₁ xx | ε₁ yy | ε₁ zz | ε₂ xx | ε₂ yy | ε₂ zz | n | k | α (1/µm) | R (%) |
| --- | --- | --- | --- | --- | --- | --- | --- | --- | --- | --- |
| 0.0 | 4.70 | 4.67 | 4.47 | 0.00 | 0.00 | 0.00 | 2.148 | 0.000 | 0.00 | 13.3 |
| 0.5 | 4.72 | 4.70 | 4.49 | 0.00 | 0.00 | 0.00 | 2.154 | 0.000 | 0.00 | 13.4 |
| 1.0 | 4.80 | 4.78 | 4.56 | 0.00 | 0.00 | 0.00 | 2.171 | 0.000 | 0.00 | 13.6 |
| 1.5 | 4.94 | 4.92 | 4.67 | 0.00 | 0.00 | 0.00 | 2.201 | 0.000 | 0.00 | 14.1 |
| 2.0 | 5.18 | 5.16 | 4.84 | 0.00 | 0.00 | 0.00 | 2.249 | 0.000 | 0.00 | 14.8 |
| 2.5 | 5.55 | 5.55 | 5.10 | 0.00 | 0.00 | 0.00 | 2.324 | 0.000 | 0.00 | 15.9 |
| 2.6 | 5.65 | 5.66 | 5.17 | 0.00 | 0.00 | 0.00 | 2.344 | 0.000 | 0.00 | 16.1 |
| 2.7 | 5.77 | 5.78 | 5.24 | 0.00 | 0.00 | 0.00 | 2.366 | 0.000 | 0.00 | 16.5 |
| 2.8 | 5.90 | 5.93 | 5.33 | 0.00 | 0.00 | 0.00 | 2.391 | 0.000 | 0.00 | 16.8 |
| 2.9 | 6.05 | 6.10 | 5.42 | 0.00 | 0.00 | 0.00 | 2.420 | 0.000 | 0.00 | 17.2 |
| 3.0 | 6.23 | 6.31 | 5.52 | 0.00 | 0.00 | 0.00 | 2.453 | 0.000 | 0.00 | 17.7 |
| 3.1 | 6.43 | 6.58 | 5.63 | 0.00 | 0.00 | 0.00 | 2.493 | 0.000 | 0.00 | 18.2 |
| 3.2 | 6.69 | 6.92 | 5.77 | 0.00 | 0.00 | 0.00 | 2.542 | 0.000 | 0.00 | 18.9 |
| 3.3 | 7.02 | 7.43 | 5.92 | 0.00 | 0.00 | 0.00 | 2.605 | 0.000 | 0.00 | 19.8 |
| 3.4 | 7.46 | 8.32 | 6.10 | 0.00 | 0.00 | 0.00 | 2.701 | 0.000 | 0.00 | 21.0 |
| 3.5 | 8.16 | 10.24 | 6.34 | 0.08 | 1.30 | 0.02 | 2.873 | 0.081 | 2.88 | 23.2 |
| 3.6 | 9.31 | 10.33 | 6.63 | 0.47 | 4.14 | 0.07 | 2.971 | 0.263 | 9.58 | 25.0 |
| 3.7 | 10.32 | 7.73 | 6.98 | 2.50 | 7.98 | 0.37 | 2.953 | 0.612 | 22.95 | 27.2 |
| 3.8 | 9.75 | 2.65 | 7.06 | 3.58 | 6.20 | 0.47 | 2.629 | 0.650 | 25.04 | 25.8 |
| 3.9 | 9.72 | 3.38 | 7.33 | 8.27 | 2.38 | 0.90 | 2.705 | 0.712 | 28.14 | 23.3 |
| 4.0 | 4.63 | 4.19 | 7.23 | 4.67 | 1.58 | 1.04 | 2.370 | 0.513 | 20.79 | 19.3 |
| 4.1 | 6.63 | 5.32 | 7.47 | 3.33 | 0.71 | 0.52 | 2.561 | 0.297 | 12.34 | 20.1 |
| 4.2 | 6.34 | 6.83 | 8.42 | 5.87 | 1.10 | 0.63 | 2.722 | 0.465 | 19.80 | 23.9 |
| 4.3 | 5.66 | 7.66 | 10.09 | 4.70 | 2.66 | 1.88 | 2.846 | 0.541 | 23.59 | 25.2 |
| 4.4 | 4.79 | 6.77 | 9.33 | 4.70 | 3.86 | 2.97 | 2.731 | 0.703 | 31.36 | 24.8 |
| 4.5 | 4.27 | 5.89 | 9.12 | 3.53 | 3.84 | 4.11 | 2.637 | 0.725 | 33.07 | 23.2 |
| 4.6 | 5.16 | 5.06 | 7.23 | 3.47 | 3.35 | 5.95 | 2.552 | 0.834 | 38.89 | 23.0 |
| 4.7 | 5.50 | 4.90 | 7.02 | 3.41 | 2.43 | 4.57 | 2.507 | 0.692 | 32.96 | 21.3 |
| 4.8 | 6.22 | 6.03 | 7.03 | 3.30 | 1.69 | 5.05 | 2.614 | 0.640 | 31.12 | 22.4 |
| 4.9 | 6.82 | 7.50 | 7.51 | 3.46 | 1.80 | 4.78 | 2.764 | 0.605 | 30.07 | 24.1 |
| 5.0 | 6.65 | 8.47 | 6.94 | 5.50 | 3.43 | 5.72 | 2.844 | 0.858 | 43.50 | 27.0 |
| 5.1 | 6.09 | 7.70 | 6.73 | 5.57 | 4.51 | 5.52 | 2.778 | 0.936 | 48.37 | 26.8 |
| 5.2 | 5.22 | 7.18 | 7.12 | 5.93 | 4.85 | 6.49 | 2.756 | 1.044 | 55.04 | 27.6 |
| 5.3 | 4.57 | 7.24 | 5.62 | 5.69 | 5.51 | 6.88 | 2.663 | 1.132 | 60.80 | 27.7 |
| 5.4 | 3.72 | 6.69 | 5.13 | 5.37 | 5.91 | 6.61 | 2.557 | 1.166 | 63.79 | 27.2 |
| 5.5 | 4.07 | 7.56 | 4.79 | 4.74 | 6.94 | 6.81 | 2.619 | 1.176 | 65.57 | 27.6 |
| 5.6 | 4.42 | 6.54 | 3.47 | 4.80 | 6.63 | 6.95 | 2.510 | 1.220 | 69.26 | 27.5 |
| 5.7 | 4.12 | 4.45 | 2.63 | 5.34 | 9.29 | 5.97 | 2.403 | 1.429 | 82.54 | 29.1 |
| 5.8 | 3.91 | 3.75 | 3.37 | 4.85 | 7.75 | 5.68 | 2.323 | 1.312 | 77.10 | 27.0 |
| 5.9 | 4.24 | 3.43 | 3.22 | 5.49 | 7.70 | 5.46 | 2.327 | 1.336 | 79.90 | 27.5 |
| 6.0 | 4.19 | 2.66 | 2.88 | 6.28 | 7.22 | 6.18 | 2.298 | 1.428 | 86.81 | 29.0 |
| 6.1 | 3.17 | 2.07 | 2.26 | 5.73 | 7.00 | 4.71 | 2.100 | 1.384 | 85.54 | 27.0 |
| 6.2 | 3.52 | 2.22 | 3.20 | 5.52 | 6.90 | 4.67 | 2.169 | 1.313 | 82.52 | 26.3 |
| 6.3 | 3.39 | 1.25 | 3.14 | 6.77 | 6.91 | 5.25 | 2.170 | 1.455 | 92.88 | 28.9 |
| 6.4 | 2.19 | 0.77 | 3.09 | 6.74 | 5.71 | 5.35 | 2.035 | 1.457 | 94.52 | 28.6 |
| 6.5 | 1.49 | 1.35 | 3.01 | 5.66 | 5.41 | 5.66 | 1.983 | 1.407 | 92.67 | 27.4 |
| 6.6 | 1.44 | 1.54 | 2.66 | 5.69 | 5.41 | 5.72 | 1.974 | 1.420 | 94.96 | 27.5 |
| 6.7 | 1.80 | 0.84 | 2.29 | 4.97 | 5.29 | 5.35 | 1.884 | 1.381 | 93.77 | 26.5 |
| 6.8 | 2.12 | 1.10 | 2.52 | 5.35 | 5.63 | 5.83 | 1.979 | 1.416 | 97.58 | 27.4 |
| 6.9 | 1.50 | 0.76 | 1.49 | 5.92 | 5.12 | 5.40 | 1.853 | 1.478 | 103.38 | 28.3 |
| 7.0 | 1.12 | 0.66 | 1.81 | 5.35 | 4.40 | 5.50 | 1.792 | 1.419 | 100.67 | 27.1 |
| 7.1 | 0.61 | 0.98 | 1.15 | 5.42 | 4.77 | 5.04 | 1.743 | 1.457 | 104.84 | 27.7 |
| 7.2 | 0.52 | 0.69 | 1.20 | 4.55 | 4.87 | 4.83 | 1.676 | 1.417 | 103.42 | 27.0 |
| 7.3 | 0.98 | 0.84 | 0.96 | 4.62 | 4.82 | 5.03 | 1.709 | 1.412 | 104.45 | 26.7 |
| 7.4 | 0.71 | -0.44 | 0.97 | 4.68 | 4.91 | 4.25 | 1.588 | 1.453 | 108.96 | 28.0 |
| 7.5 | 0.68 | 0.10 | 1.49 | 4.30 | 3.46 | 4.93 | 1.590 | 1.331 | 101.16 | 25.4 |
| 7.6 | 0.86 | 0.72 | 0.84 | 3.98 | 3.84 | 4.67 | 1.589 | 1.311 | 100.95 | 24.5 |
| 7.7 | 0.93 | 0.47 | 0.98 | 4.18 | 3.46 | 4.32 | 1.558 | 1.279 | 99.80 | 23.9 |
| 7.8 | 0.57 | 0.56 | 0.82 | 4.05 | 3.31 | 4.29 | 1.514 | 1.282 | 101.34 | 23.9 |
| 7.9 | 0.36 | 0.79 | 0.59 | 4.09 | 3.22 | 4.56 | 1.513 | 1.307 | 104.69 | 24.4 |
| 8.0 | 0.51 | 1.04 | 0.26 | 4.14 | 3.63 | 4.14 | 1.520 | 1.306 | 105.89 | 24.6 |
| 8.1 | -0.02 | 0.40 | 0.58 | 3.26 | 3.53 | 3.71 | 1.385 | 1.263 | 103.70 | 24.1 |
| 8.2 | 0.61 | 0.57 | 0.32 | 3.31 | 3.35 | 4.05 | 1.433 | 1.246 | 103.56 | 23.2 |
| 8.3 | 0.42 | 0.28 | 0.32 | 3.33 | 3.17 | 3.52 | 1.359 | 1.229 | 103.35 | 23.2 |
| 8.4 | 0.63 | 0.64 | 0.84 | 3.48 | 3.22 | 3.97 | 1.471 | 1.209 | 102.96 | 22.2 |
| 8.5 | 0.58 | 0.50 | -0.09 | 3.11 | 2.78 | 3.85 | 1.340 | 1.211 | 104.34 | 22.6 |
| 8.6 | 0.58 | 1.10 | 0.17 | 3.34 | 3.21 | 3.41 | 1.414 | 1.175 | 102.38 | 21.7 |
| 8.7 | 0.41 | 0.71 | -0.07 | 3.18 | 3.12 | 3.23 | 1.332 | 1.193 | 105.18 | 22.5 |
| 8.8 | 0.48 | 0.79 | 0.35 | 3.06 | 3.26 | 3.28 | 1.376 | 1.164 | 103.82 | 21.4 |
| 8.9 | 0.40 | 0.53 | 0.14 | 3.12 | 3.41 | 2.98 | 1.332 | 1.191 | 107.44 | 22.4 |
| 9.0 | 0.21 | 0.57 | 0.48 | 2.99 | 3.03 | 3.03 | 1.317 | 1.146 | 104.56 | 21.2 |
| 9.1 | 0.61 | 0.43 | 0.46 | 2.66 | 3.15 | 2.95 | 1.315 | 1.109 | 102.28 | 20.1 |
| 9.2 | 0.67 | 0.62 | 0.51 | 3.30 | 3.04 | 3.44 | 1.398 | 1.166 | 108.69 | 21.3 |
| 9.3 | 0.69 | 0.89 | 0.23 | 3.01 | 2.91 | 2.94 | 1.345 | 1.098 | 103.52 | 19.9 |
| 9.4 | 0.30 | 0.54 | 0.47 | 3.23 | 3.40 | 3.00 | 1.355 | 1.184 | 112.76 | 22.0 |
| 9.5 | 0.35 | 0.61 | 0.69 | 3.29 | 2.79 | 3.35 | 1.368 | 1.149 | 110.59 | 21.0 |
| 9.6 | 0.19 | 0.48 | -0.12 | 2.75 | 3.42 | 3.24 | 1.289 | 1.216 | 118.32 | 23.4 |
| 9.7 | 0.14 | 0.50 | -0.05 | 2.90 | 3.55 | 3.06 | 1.298 | 1.221 | 120.04 | 23.5 |
| 9.8 | 0.42 | -0.07 | 0.02 | 2.87 | 3.20 | 2.94 | 1.250 | 1.201 | 119.24 | 23.1 |
| 9.9 | 0.42 | -0.17 | -0.02 | 2.85 | 3.00 | 3.01 | 1.232 | 1.199 | 120.31 | 23.3 |
| 10.0 | 0.09 | 0.04 | 0.03 | 3.06 | 2.76 | 2.70 | 1.203 | 1.181 | 119.70 | 23.0 |
| 10.1 | -0.20 | -0.09 | -0.29 | 2.61 | 3.02 | 2.64 | 1.133 | 1.216 | 124.46 | 24.9 |
| 10.2 | 0.36 | -0.15 | -0.39 | 2.13 | 2.60 | 2.41 | 1.077 | 1.105 | 114.26 | 22.2 |
| 10.3 | 0.59 | -0.09 | -0.16 | 2.46 | 2.31 | 2.16 | 1.101 | 1.049 | 109.56 | 20.6 |
| 10.4 | 0.71 | 0.01 | 0.05 | 2.44 | 2.50 | 1.84 | 1.126 | 1.004 | 105.88 | 19.0 |
| 10.5 | 0.43 | -0.33 | 0.18 | 2.69 | 2.28 | 2.14 | 1.110 | 1.068 | 113.71 | 21.0 |
| 10.6 | 0.87 | 0.07 | 0.49 | 2.75 | 2.00 | 2.14 | 1.188 | 0.968 | 103.97 | 17.5 |
| 10.7 | 0.33 | 0.10 | 0.08 | 3.20 | 2.17 | 2.39 | 1.175 | 1.100 | 119.32 | 21.0 |
| 10.8 | 0.04 | 0.15 | 0.13 | 3.07 | 2.20 | 2.11 | 1.134 | 1.086 | 118.89 | 20.8 |
| 10.9 | -0.21 | -0.14 | 0.32 | 2.76 | 2.11 | 2.27 | 1.089 | 1.093 | 120.71 | 21.7 |
| 11.0 | -0.14 | 0.11 | -0.11 | 2.93 | 2.07 | 2.28 | 1.091 | 1.113 | 124.04 | 22.1 |
| 11.1 | -0.47 | 0.12 | 0.32 | 2.52 | 2.06 | 2.07 | 1.050 | 1.055 | 118.70 | 21.0 |
| 11.2 | -0.27 | 0.16 | 0.11 | 2.08 | 2.02 | 2.03 | 1.010 | 1.011 | 114.72 | 20.3 |
| 11.3 | -0.18 | 0.19 | 0.15 | 2.31 | 2.04 | 2.15 | 1.053 | 1.028 | 117.75 | 20.1 |
| 11.4 | -0.25 | 0.08 | 0.20 | 2.20 | 1.89 | 2.11 | 1.019 | 1.015 | 117.25 | 20.2 |
| 11.5 | -0.11 | 0.22 | 0.16 | 2.19 | 1.95 | 2.13 | 1.044 | 1.000 | 116.51 | 19.3 |
| 11.6 | -0.34 | 0.11 | -0.07 | 2.11 | 1.85 | 2.07 | 0.978 | 1.026 | 120.68 | 21.2 |
| 11.7 | -0.44 | 0.23 | -0.06 | 2.14 | 2.06 | 1.74 | 0.973 | 1.018 | 120.68 | 21.2 |
| 11.8 | -0.20 | 0.22 | 0.34 | 1.85 | 1.82 | 1.81 | 0.987 | 0.924 | 110.49 | 18.0 |
| 11.9 | -0.33 | 0.12 | 0.00 | 1.76 | 1.87 | 2.02 | 0.954 | 0.989 | 119.32 | 20.7 |
| 12.0 | -0.11 | 0.39 | -0.04 | 1.80 | 1.76 | 1.73 | 0.960 | 0.919 | 111.80 | 18.3 |
| 12.1 | -0.17 | 0.29 | -0.02 | 1.72 | 2.10 | 1.73 | 0.970 | 0.953 | 116.86 | 19.3 |
| 12.2 | -0.01 | 0.17 | 0.08 | 1.72 | 1.98 | 1.46 | 0.950 | 0.906 | 112.04 | 17.9 |
| 12.3 | -0.10 | -0.01 | 0.26 | 1.74 | 2.05 | 1.63 | 0.964 | 0.937 | 116.83 | 18.6 |
| 12.4 | -0.17 | -0.05 | 0.24 | 1.91 | 1.79 | 1.59 | 0.941 | 0.937 | 117.82 | 19.0 |
| 12.5 | -0.17 | -0.07 | 0.25 | 1.45 | 1.63 | 1.49 | 0.873 | 0.872 | 110.53 | 18.4 |
| 12.6 | -0.09 | -0.10 | 0.42 | 1.74 | 1.57 | 1.62 | 0.928 | 0.885 | 113.07 | 17.8 |
| 12.7 | -0.32 | 0.07 | 0.19 | 1.59 | 1.61 | 1.73 | 0.900 | 0.911 | 117.22 | 19.2 |
| 12.8 | -0.08 | 0.01 | 0.21 | 1.58 | 1.51 | 1.62 | 0.900 | 0.872 | 113.16 | 17.8 |
| 12.9 | -0.29 | 0.13 | 0.27 | 1.40 | 1.47 | 1.61 | 0.874 | 0.854 | 111.62 | 18.1 |
| 13.0 | -0.23 | 0.12 | 0.28 | 1.28 | 1.30 | 1.54 | 0.845 | 0.811 | 106.88 | 17.3 |
| 13.1 | -0.03 | 0.34 | 0.27 | 1.17 | 1.47 | 1.59 | 0.899 | 0.784 | 104.06 | 15.3 |
| 13.2 | 0.07 | 0.27 | 0.25 | 1.06 | 1.32 | 1.52 | 0.869 | 0.748 | 100.09 | 14.5 |
| 13.3 | 0.16 | 0.28 | 0.12 | 1.28 | 1.49 | 1.42 | 0.894 | 0.782 | 105.43 | 14.9 |
| 13.4 | 0.08 | 0.20 | 0.21 | 1.15 | 1.53 | 1.34 | 0.870 | 0.771 | 104.74 | 15.1 |
| 13.5 | 0.25 | 0.13 | 0.33 | 1.41 | 1.53 | 1.43 | 0.925 | 0.787 | 107.73 | 14.5 |
| 14.0 | 0.27 | 0.26 | 0.31 | 1.29 | 1.27 | 1.46 | 0.908 | 0.738 | 104.65 | 13.2 |
| 14.5 | 0.30 | 0.28 | 0.29 | 1.05 | 1.15 | 1.33 | 0.867 | 0.679 | 99.75 | 12.1 |
| 15.0 | 0.20 | 0.34 | 0.23 | 1.15 | 0.94 | 1.20 | 0.831 | 0.660 | 100.27 | 12.2 |
| 15.5 | 0.22 | 0.70 | 0.52 | 0.95 | 1.06 | 1.09 | 0.900 | 0.575 | 90.32 | 9.2 |
| 16.0 | 0.35 | 0.43 | 0.32 | 0.93 | 1.15 | 1.17 | 0.869 | 0.623 | 101.10 | 10.5 |
| 16.5 | 0.30 | 0.50 | 0.53 | 0.85 | 0.93 | 0.95 | 0.853 | 0.532 | 88.91 | 8.4 |
| 17.0 | 0.45 | 0.86 | 0.84 | 0.77 | 1.20 | 1.60 | 1.027 | 0.580 | 99.89 | 8.0 |
| 17.5 | 0.72 | 0.69 | 0.48 | 0.78 | 1.26 | 1.17 | 0.968 | 0.552 | 97.83 | 7.4 |
| 18.0 | 0.70 | 0.41 | 0.55 | 1.06 | 1.10 | 1.03 | 0.936 | 0.569 | 103.82 | 8.2 |
| 18.5 | 0.68 | 0.76 | 0.35 | 0.97 | 0.98 | 1.11 | 0.943 | 0.541 | 101.45 | 7.6 |
| 19.0 | 0.96 | 0.89 | 0.93 | 0.86 | 1.86 | 1.19 | 1.123 | 0.580 | 111.74 | 7.2 |
| 19.5 | 0.34 | 0.09 | -0.23 | 1.25 | 1.33 | 1.29 | 0.825 | 0.782 | 154.65 | 16.7 |
| 20.0 | 0.37 | -0.08 | -0.12 | 1.53 | 1.04 | 1.02 | 0.793 | 0.756 | 153.35 | 17.5 |
| 20.5 | 0.12 | 0.00 | -0.01 | 1.26 | 0.91 | 0.76 | 0.711 | 0.686 | 142.47 | 16.8 |
| 21.0 | 0.19 | 0.17 | 0.11 | 0.83 | 0.74 | 0.65 | 0.676 | 0.545 | 116.10 | 13.1 |
| 21.5 | 0.14 | 0.15 | 0.13 | 0.68 | 0.70 | 0.70 | 0.649 | 0.533 | 116.18 | 13.6 |
| 22.0 | 0.26 | 0.12 | 0.18 | 0.67 | 0.69 | 0.67 | 0.666 | 0.508 | 113.18 | 12.2 |

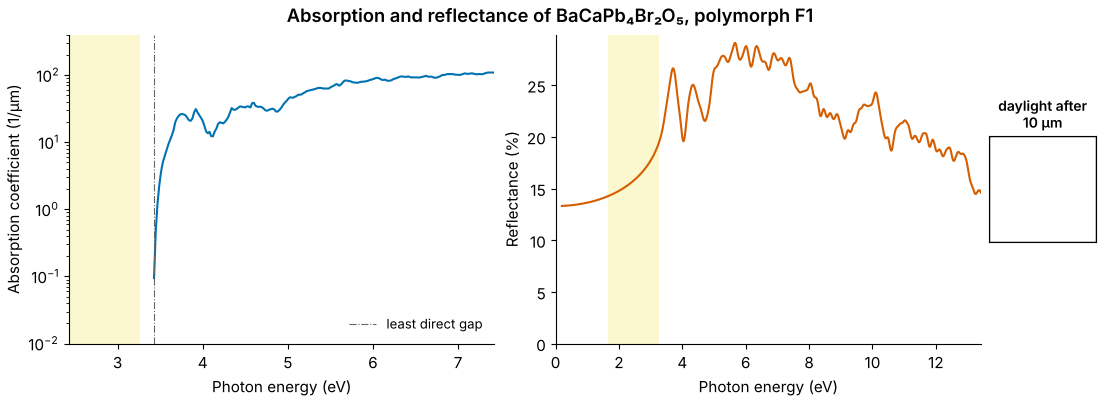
The absorption coefficient of the mean permittivity (left), and the reflectance face on as a mean over polarisations, smoothed by 0.05 eV (middle), moved up by 0.50 eV to HSE06's gap. Yellow marks the visible range. The square is the colour of daylight after 10 µm of the crystal, with no loss to reflection.

Daylight that has passed 10 µm of the crystal has the CIELAB coordinates L* 100, a* 0, b* 0, which is colourless. With no shift it has L* 100, a* -2, b* 4, which is colourless. Daylight and the eye are the CIE's standards, D65 and the observer of 1931. Excitons, which are left out, absorb below the gap, and so could colour it.

These are the most prominent peaks of the mean ε₂ between bands below 13 eV, after smoothing by 0.1 eV. The shares are those of the transitions within 0.25 eV of each, by the shells on which they start and end.

| Energy (eV) | ε₂ | Largest shares |
| --- | --- | --- |
| 3.82 | 3.24 | O p → Pb p 26%, O p → O p 11% and Pb s → Pb p 9% |
| 5.66 | 6.57 | O p → Pb p 29%, O p → O p 12% and Br p → Pb p 8% |

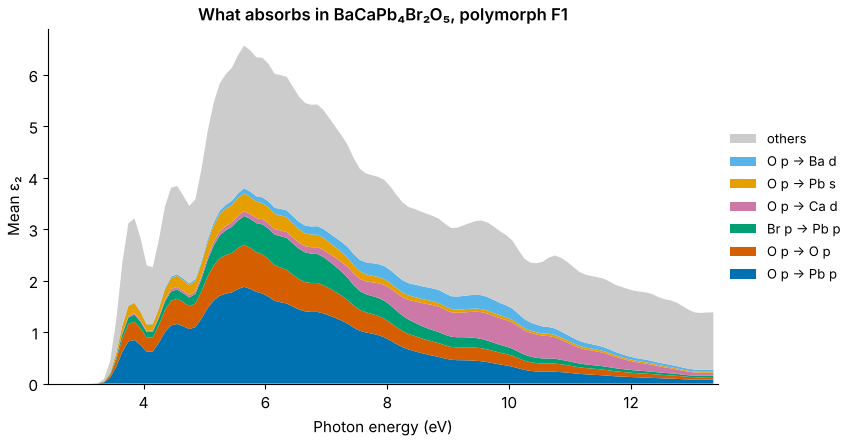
The mean ε₂, moved up by 0.50 eV to HSE06's gap, smoothed by 0.1 eV and split by the shells on which its transitions start and end. The shares are those at the coarser mesh's points, by the states' weights in the atoms' spheres.

#### Energy loss and films

A fast electron loses energy in proportion to −Im(1/ε), which peaks at a plasmon, where ε₁ passes through zero. A peak at which ε₁ stays far from zero comes from transitions between bands, and the main plasmon can lie above the range shown. Local fields, which are left out, move such peaks, and transitions above 30 eV count here only by their static part. The curve is highest near the end of its range, and isn't reliable there, since local fields can damp such a rise strongly and the calculated bands are running out.

A free-standing film of thickness d passes the share |(1 − r²) e^(iδ) / (1 − r² e^(2iδ))|² of the light, with r = (√ε − 1)/(√ε + 1) and δ = 2π √ε d/λ. The table gives it in %, for the mean permittivity.

| Wavelength (nm) | 50 nm | 200 nm | 1000 nm |
| --- | --- | --- | --- |
| 193 | 0.7 | 0.0 | 0.0 |
| 248 | 6.8 | 0.0 | 0.0 |
| 355 | 58.9 | 36.7 | 5.3 |
| 405 | 51.3 | 48.9 | 67.8 |
| 486 | 52.5 | 94.8 | 55.1 |
| 589 | 58.1 | 55.0 | 62.9 |
| 656 | 61.9 | 60.2 | 81.0 |
| 1064 | 79.0 | 82.4 | 93.9 |
| 1550 | 88.5 | 58.9 | 78.7 |
| 2500 | 95.1 | 64.2 | 70.6 |

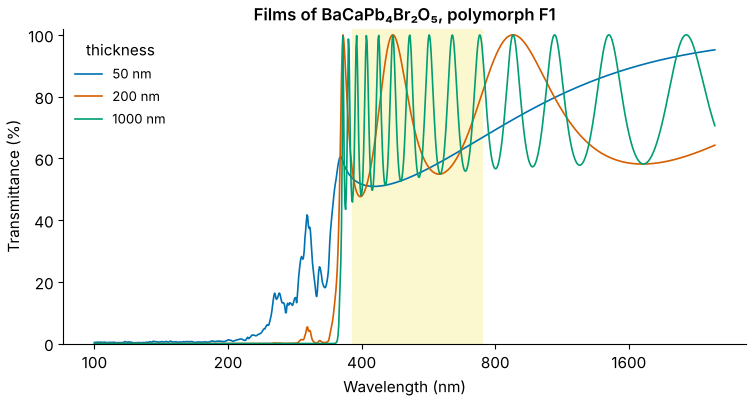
The transmittance of free-standing films of fine grains, with their interference fringes, moved up by 0.50 eV to HSE06's gap. Yellow marks the visible range.

#### Refractive index

Under the gap the principal indices are the roots of the tensor's eigenvalues, and the birefringence is the greatest less the least. The lattice's part, which lowers the index in the infrared, is left out.

| Wavelength (nm) | Least | Middle | Greatest | Mean | Birefringence |
| --- | --- | --- | --- | --- | --- |
| 405 | 2.364 | 2.520 | 2.543 | 2.476 | 0.179 |
| 486 | 2.266 | 2.367 | 2.367 | 2.333 | 0.101 |
| 589 | 2.210 | 2.285 | 2.289 | 2.261 | 0.079 |
| 656 | 2.190 | 2.257 | 2.262 | 2.236 | 0.072 |
| 1064 | 2.141 | 2.195 | 2.200 | 2.179 | 0.059 |
| 1550 | 2.127 | 2.177 | 2.182 | 2.162 | 0.055 |
| 2500 | 2.120 | 2.168 | 2.173 | 2.154 | 0.053 |
| 5000 | 2.116 | 2.164 | 2.169 | 2.150 | 0.053 |

The Abbe number is (n₅₈₉ − 1)/(n₄₈₆ − n₆₅₆) = 1.2615/0.09730 = 13. Infrared phonons and excitons, which are missing, would both lower it.

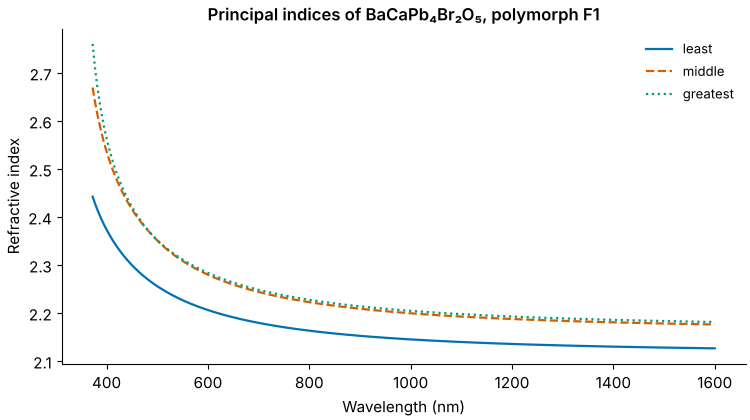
The three principal refractive indices where the crystal doesn't absorb by direct transitions, moved up by 0.50 eV to HSE06's gap. The lattice's part is left out.

Up to 2.57 eV the mean permittivity fits Sellmeier's form n² = 2.5540 + 2.0620 λ²/(λ² − 0.06775), with λ in µm, and misses by 6.1e-04 as a root mean square. From it come the group index, n − λ dn/dλ, and the dispersion of the group velocity, λ³/(2πc²) d²n/dλ². The lattice's part, which turns the dispersion negative in the infrared, is left out.

| Wavelength (nm) | Index | Group index | Dispersion (fs²/mm) |
| --- | --- | --- | --- |
| 486 | 2.334 | 2.832 | 1885 |
| 589 | 2.262 | 2.537 | 1104 |
| 656 | 2.236 | 2.441 | 868 |
| 1064 | 2.179 | 2.243 | 389 |
| 1550 | 2.162 | 2.191 | 243 |
| 2500 | 2.154 | 2.164 | 143 |

#### Excitons

The gap is indirect, so this is the exciton between the two band edges, and not the one that light makes directly. The band structure's run gave the edges' curvatures along x, y and z, as inverse masses in units of the free electron's: 0.105, 1.186, 0.283 for holes and 1.554, 1.134, 0.079 for electrons. Their means are 0.525 and 0.922, so the reduced mass is μ = 1/(0.525 + 0.922) = 0.691. With the electronic permittivity ε = 4.62, the hydrogen model binds an exciton by 13.606 eV × μ/ε² = 441 meV, at a radius of 0.529 Å × ε/μ = 3.5 Å. That radius is under 8 Å, the least at which the model is trusted here, so the number only says that the exciton is tightly bound.

#### As a solar absorber

A film of thickness d with a mirror behind it absorbs the share 1 − exp(−2αd) of each energy in the standard spectrum AM1.5G (ASTM G173, 1000 W/m²), which gives its short-circuit current J. Its dark current is taken as the emission of a perfect absorber with its gap of 3.4038 eV, without spin–orbit coupling, at 300 K: J₀ = 2πq (kT)³ (x² + 2x + 2) exp(−x)/(h³c²) = 3.17e-51 mA/cm², with q the electron's charge and x the gap over kT. So a weak edge lowers the current, and isn't allowed to raise the open-circuit voltage, V = kT ln(J/J₀ + 1)/q. The efficiency is the greatest power on the diode's curve, J × V × the fill factor, over the sunlight's. All the sunlight above the gap would give 0.6 mA/cm² and 1.7%, which is Shockley and Queisser's limit. Defects, reflection and transport are left out.

| Thickness (nm) | J (mA/cm²) | Share of the light above the gap (%) | V (V) | Fill factor | Efficiency (%) |
| --- | --- | --- | --- | --- | --- |
| 50 | 0.33 | 55 | 2.977 | 0.950 | 0.9 |
| 100 | 0.40 | 68 | 2.983 | 0.951 | 1.1 |
| 200 | 0.46 | 77 | 2.986 | 0.951 | 1.3 |
| 500 | 0.50 | 84 | 2.988 | 0.951 | 1.4 |
| 1000 | 0.52 | 88 | 2.989 | 0.951 | 1.5 |
| 2000 | 0.53 | 90 | 2.990 | 0.951 | 1.5 |
| 5000 | 0.54 | 92 | 2.990 | 0.951 | 1.5 |

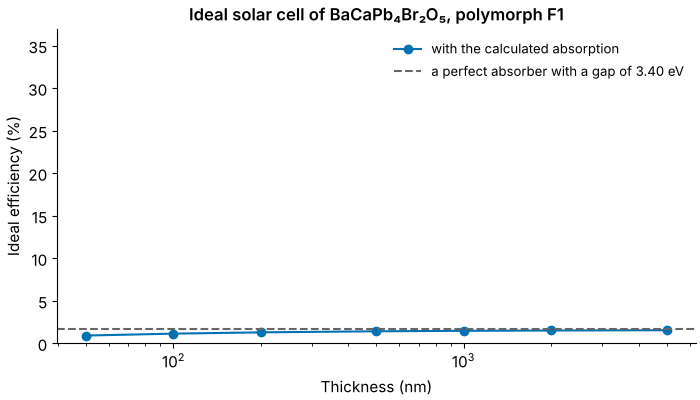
An ideal solar cell's efficiency against the film's thickness, with two passes of the light and a perfect absorber's dark current.

#### Error bars

Each value was found again from the coarser mesh's spectrum, and with the gap raised by its own error bar. Its error bar is the root of the sum of the two changes' squares. That covers the sampling of the Brillouin zone alone, and not along a₂ and a₃, where both meshes have the same count. The last column has each value with r²SCAN+rVV10's own gap, and so shows how much it hangs on the functional. Neither covers excitons, local fields or the lattice's motion.

|  | Finer mesh | Coarser mesh | Gap raised by its error bar | ± | With no shift |
| --- | --- | --- | --- | --- | --- |
| Mean electronic permittivity after the shift | 4.615 | 4.628 | 4.611 | 0.014 | 4.909 |
| Least principal permittivity | 4.474 | 4.539 | 4.469 | 0.066 | 4.740 |
| Greatest principal permittivity | 4.697 | 4.678 | 4.693 | 0.020 | 5.006 |
| Mean index at 589 nm | 2.2615 | 2.2646 | 2.2599 | 0.0035 | 2.3760 |
| Birefringence at 589 nm without local fields | 0.0787 | 0.0543 | 0.0784 | 0.0244 | 0.1066 |
| Abbe number | 13.0 | 13.0 | 13.0 | 0.1 | 8.5 |
| Energy at which absorption first reaches 1 per µm (eV) | 3.464 | 3.483 | 3.471 | 0.020 | 2.968 |
| Absorption 0.5 eV above the least direct gap (1/µm) | 29.81 | 32.86 | 29.49 | 3.07 | 25.92 |
| Absorption 1 eV above the least direct gap (1/µm) | 33.50 | 33.53 | 33.55 | 0.05 | 29.53 |
| Ideal solar efficiency of a 500 nm film (%) | 1.42 | 1.34 | 1.39 | 0.08 | 4.95 |
| Ideal solar efficiency of a 2 µm film (%) | 1.52 | 1.43 | 1.49 | 0.09 | 5.28 |
| Solar limit of a perfect absorber with the same gap (%) | 1.69 | 1.69 | 1.65 | 0.04 | 5.81 |
| Reflectance at 589 nm (%) | 14.96 | 15.00 | 14.94 | 0.05 | 16.61 |

The error bar of HSE06's gaps is the 0.0082 eV between its two meshes, and covers the mesh alone.

#### Limits

The shift rests on HSE06. Another hybrid can give another gap, which the error bars don't cover.

The exciton's radius is too small for the hydrogen model, so its binding is only a rough size.

Local fields differ between the axes, so they can change the birefringence by far more than its error bar here. A self-consistent response to a field includes them, and this spectrum doesn't.

```

with frozen cores the oscillator strengths can add up to more than the valence electrons, as the negative terms from the core's levels are missing
at the end of the range, 22 eV, the loss function falls from 1.40 to 0.92, so it is no longer above the highest peak
local fields are still left out, and the other values, tables and pictures keep the first bands
```

Further known sources of error: the limited number of empty bands.

## The gap against temperature of BaCaPb4Br2O5 in polymorph F1

Structure: F1-1 (Pnma), 52 atoms; these results are for that ordering alone

Atoms move even at 0 K, and that moves the band edges. The shift is found here by freezing the motion. In a supercell every phonon is given its root mean square amplitude at a temperature, with a random sign, and DFT gives the levels of that one arrangement. Each pattern of signs is calculated forward and reversed, which cancels every term that is odd in the displacements, and several patterns show how much is left of the cross terms between modes. The same signs serve at every temperature. Freezing the atoms is sound between levels that lie far more than a phonon's energy apart, and is rough for closer ones.

The levels are from VASP with r²SCAN+rVV10 at a cutoff of 500 eV. The density is summed at the one wave vector (¼, ¼, ¼) of the supercell, which can split degenerate levels a little, and the wave vectors of the band edges are added with no weight. The weighted point alone sets the Fermi level, so the occupations that VASP prints at the others mean nothing, and the edges are found by counting bands. Only differences from the same supercell at rest are used. A single edge's shift is measured from the cell's mean electrostatic potential, and only the gap's is free of that reference.

### The supercells and their phonons

A displaced supercell samples only the phonons whose waves fit it, so it should be wide in every direction. Among the multiples of the cell of its size, the roundest was taken, and a smaller one to show how much the size matters.

| Supercell | Atoms | Rows, in the cell's vectors | Lengths (Å) | Volume (Å³) |
| --- | --- | --- | --- | --- |
| Main | 104 | 2 0 0; 1 1 0; 0 0 1 | 11.93, 14.54, 15.15 | 2396 |
| Small | 52 | 1 0 0; 0 1 0; 0 0 1 | 5.96, 13.26, 15.15 | 1198 |

The phonons come from PET-MAD, a potential learned from r²SCAN, which is the one meant here unless another is named, by displacements of 0.02 Å at DFT's lattice. Its atoms were first relaxed, and moved by at most 0.044 Å. The modes are then laid on DFT's own positions. The main supercell has 309 modes besides the translations, all real. Their frequencies in THz are:

```
0.55 0.58 0.61 0.66 0.77 0.82 0.87 0.88 0.88 0.91 0.97 1.01 1.11 1.11 1.12 1.13
1.20 1.20 1.22 1.24 1.25 1.25 1.31 1.31 1.32 1.35 1.39 1.44 1.47 1.48 1.48 1.49
1.49 1.49 1.49 1.49 1.50 1.50 1.53 1.53 1.61 1.67 1.68 1.73 1.74 1.76 1.76 1.78
1.78 1.82 1.85 1.86 1.87 1.88 1.88 1.88 1.88 1.91 1.97 1.99 2.00 2.02 2.04 2.04
2.04 2.05 2.06 2.12 2.13 2.17 2.18 2.19 2.19 2.19 2.21 2.21 2.24 2.25 2.25 2.25
2.26 2.27 2.27 2.27 2.34 2.34 2.35 2.35 2.37 2.38 2.39 2.40 2.41 2.42 2.44 2.45
2.52 2.52 2.53 2.53 2.53 2.54 2.55 2.56 2.59 2.61 2.63 2.63 2.63 2.64 2.64 2.68
2.73 2.76 2.77 2.79 2.79 2.81 2.85 2.87 2.92 2.99 3.00 3.00 3.01 3.01 3.08 3.09
3.10 3.14 3.17 3.18 3.18 3.19 3.20 3.21 3.22 3.23 3.23 3.37 3.38 3.50 3.51 3.52
3.52 3.64 3.65 3.70 3.72 3.77 3.77 3.79 3.79 3.80 3.81 3.81 3.83 3.84 3.85 3.86
3.86 3.90 3.93 4.21 4.25 4.50 4.55 4.63 4.67 5.21 5.21 5.23 5.23 5.48 5.50 5.51
5.55 5.88 5.89 5.90 5.92 6.48 6.50 6.54 6.55 6.69 6.70 6.86 6.87 6.87 6.89 6.90
6.91 7.04 7.04 7.07 7.07 7.31 7.33 7.34 7.36 7.81 7.84 7.86 7.88 7.95 7.96 7.99
8.00 8.38 8.40 8.40 8.42 8.74 8.76 8.78 8.79 8.86 8.93 8.94 8.97 8.98 9.00 9.01
9.07 9.14 9.16 9.17 9.19 9.30 9.36 9.43 9.45 9.46 9.48 9.48 9.49 9.68 9.71 9.72
9.74 9.98 10.00 10.02 10.03 10.62 10.63 10.67 10.67 10.68 10.80 10.90 10.93 10.96 11.15 11.31
11.32 11.49 11.50 11.60 11.72 12.52 12.56 12.68 12.69 13.00 13.00 13.00 13.02 13.02 13.03 13.03
13.03 13.05 13.06 13.12 13.17 13.34 13.44 13.53 13.60 14.20 14.38 14.45 14.97 14.98 15.13 15.14
15.17 15.18 15.27 15.27 15.74 15.75 15.84 15.84 16.00 16.00 16.05 16.07 16.07 16.29 16.32 16.43
16.48 16.56 16.70 16.89 17.12
```

A mode of angular frequency ω has the mean square amplitude σ² = (ħ/2ω) coth(ħω/2kT), in coordinates weighted by the square root of the mass. Summed over the modes, that gives each element's root mean square displacement along one axis, in pm:

| T (K) | O | Ca | Br | Ba | Pb |
| --- | --- | --- | --- | --- | --- |
| 0 | 6.2 | 4.9 | 5.6 | 4.0 | 3.5 |
| 75 | 7.2 | 6.0 | 8.2 | 5.8 | 5.4 |
| 150 | 8.7 | 7.6 | 11.2 | 7.9 | 7.4 |
| 300 | 11.4 | 10.3 | 15.7 | 11.0 | 10.4 |
| 600 | 15.8 | 14.4 | 22.2 | 15.5 | 14.6 |

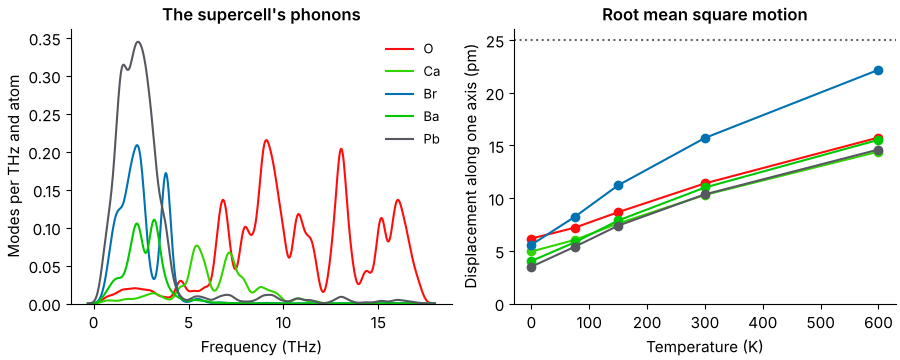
The phonons from which the supercell of 104 atoms is displaced, divided among the elements by their shares of each mode's kinetic energy (left), and each element's harmonic motion (right). Temperatures at which any element passes the dotted line aren't used.

Harmonic motion is taken as a guide only up to 25 pm, and the supercells are displaced as at 0, 300 and 600 K.

### The main supercell, of 104 atoms

At rest its 1024 electrons fill 512 bands. VASP's settings, its cycles and its levels round the gap were:

```
ENCUT = 500
EDIFF = 3.12e-05
NBANDS = 606
ISMEAR = 0
SIGMA = 0.02
METAGGA = R2SCAN
LUSE_VDW = True
BPARAM = 11.95
CPARAM = 0.0093
ISYM = -1
```

```
       N       E                     dE             d eps       ncg     rms          rms(c)
DAV:   1    -0.272165055864E+04   -0.27217E+04   -0.20642E+01  4935   0.159E+01    0.422E+00
DAV:   2    -0.272165202885E+04   -0.14702E-02   -0.24135E+00  6330   0.494E+00    0.208E+00
DAV:   3    -0.272163204736E+04    0.19981E-01   -0.41907E-01  6270   0.180E+00    0.140E+00
DAV:   4    -0.272163147993E+04    0.56744E-03   -0.69027E-02  6240   0.120E+00    0.729E-01
DAV:   5    -0.272163258033E+04   -0.11004E-02   -0.41955E-02  6255   0.459E-01    0.290E-01
DAV:   6    -0.272163117085E+04    0.14095E-02   -0.47189E-03  6405   0.308E-01    0.132E-01
DAV:   7    -0.272163154569E+04   -0.37484E-03   -0.58770E-03  5985   0.148E-01    0.981E-02
DAV:   8    -0.272163156653E+04   -0.20841E-04   -0.73246E-04  5055   0.109E-01    0.275E-02
DAV:   9    -0.272163141478E+04    0.15175E-03   -0.30805E-04  4635   0.394E-02    0.225E-02
DAV:  10    -0.272163139516E+04    0.19623E-04   -0.21018E-05  2535   0.283E-02    0.114E-02
DAV:  11    -0.272163139247E+04    0.26898E-05   -0.15879E-05  2520   0.196E-02    0.409E-03
DAV:  12    -0.272163140046E+04   -0.79860E-05   -0.10788E-05  2475   0.169E-02
   1 F= -.27216314E+04 E0= -.27216314E+04  d E =-.110484E-70
```

```
 k-point     2 :       0.0000   -0.5000    0.0000
  band No.  band energies     occupation
    507       1.8463      2.00000
    508       1.8463      2.00000
    509       1.8859      2.00000
    510       1.8861      2.00000
    511       1.9809      2.00000
    512       1.9811      2.00000
    513       4.9035      0.00000
    514       4.9036      0.00000
    515       4.9983      0.00000
    516       4.9985      0.00000
    517       5.1251      0.00000
    518       5.1251      0.00000
 k-point     3 :      -0.5000   -0.2500    0.0000
  band No.  band energies     occupation
    507       1.7595      2.00000
    508       1.8579      2.00000
    509       1.9080      2.00000
    510       1.9351      2.00000
    511       1.9353      2.00000
    512       1.9628      2.00000
    513       4.8852      0.00000
    514       4.8853      0.00000
    515       4.9833      0.00000
    516       5.0537      0.00000
    517       5.1446      0.00000
    518       5.1446      0.00000
```
The first 8 valence levels, from the gap outwards: 1.9811 1.9809 1.8861 1.8859 1.8463 1.8463 1.6848 1.6847
The first 11 conduction levels, from the gap outwards: 4.8852 4.8853 4.9833 5.0537 5.1446 5.1446 5.1451 5.1470 5.1645 5.1648 5.1977

In the supercell's zone the valence edge lies at (0, −0.5, 0), and the conduction edge at (−0.5, −0.25, 0). The gap at rest is 4.8852 − 1.9811 = 2.9041 eV, the energy is −2721.6314 eV, and the root mean square force 0.013 eV/Å.

Vibrations mix levels that are closer than a phonon's energy, which here reaches 71 meV. So each edge is followed as the mean of a group of levels, cut off at the widest spacing that starts within 71 meV of the edge and ends beyond 35 meV. That is the mean of 2 levels within 0.000 eV for the valence edge, at 1.9810 eV, and the mean of 2 levels within 0.000 eV for the conduction edge, at 4.8853 eV. Their separation at rest is 2.9043 eV, and its change is taken as the gap's shift.

#### Main supercell at 0 K

Pattern 1, forward: 12 cycles, energy −2719.7436 eV, root mean square force 0.400 eV/Å.

```
 k-point     2 :       0.0000   -0.5000    0.0000
  band No.  band energies     occupation
    507       1.8116      2.00000
    508       1.8509      2.00000
    509       1.8694      2.00000
    510       1.9418      2.00000
    511       1.9762      2.00000
    512       2.0632      2.00000
    513       4.8222      0.00000
    514       4.8672      0.00000
    515       4.9425      0.00000
    516       4.9921      0.00000
    517       5.0446      0.00000
    518       5.0708      0.00000
 k-point     3 :      -0.5000   -0.2500    0.0000
  band No.  band energies     occupation
    507       1.7571      2.00000
    508       1.8358      2.00000
    509       1.8950      2.00000
    510       1.9394      2.00000
    511       1.9612      2.00000
    512       2.0469      2.00000
    513       4.8076      0.00000
    514       4.8560      0.00000
    515       4.9286      0.00000
    516       5.0240      0.00000
    517       5.0351      0.00000
    518       5.0834      0.00000
```
The first 8 valence levels, from the gap outwards: 2.0632 1.9762 1.9418 1.8694 1.8509 1.8116 1.6801 1.6634
The first 11 conduction levels, from the gap outwards: 4.8076 4.8560 4.9286 5.0240 5.0351 5.0834 5.1168 5.1636 5.1741 5.2105 5.2246

Pattern 1, reversed: 12 cycles, energy −2719.7630 eV, root mean square force 0.392 eV/Å.

```
 k-point     2 :       0.0000   -0.5000    0.0000
  band No.  band energies     occupation
    507       1.8315      2.00000
    508       1.8909      2.00000
    509       1.9317      2.00000
    510       1.9471      2.00000
    511       2.0149      2.00000
    512       2.0715      2.00000
    513       4.8004      0.00000
    514       4.8677      0.00000
    515       4.9187      0.00000
    516       4.9579      0.00000
    517       5.0276      0.00000
    518       5.0650      0.00000
 k-point     3 :      -0.5000   -0.2500    0.0000
  band No.  band energies     occupation
    507       1.8014      2.00000
    508       1.8712      2.00000
    509       1.9527      2.00000
    510       1.9810      2.00000
    511       1.9894      2.00000
    512       2.0422      2.00000
    513       4.7818      0.00000
    514       4.8358      0.00000
    515       4.9226      0.00000
    516       4.9812      0.00000
    517       5.0233      0.00000
    518       5.0601      0.00000
```
The first 8 valence levels, from the gap outwards: 2.0715 2.0149 1.9471 1.9317 1.8909 1.8315 1.7274 1.6622
The first 11 conduction levels, from the gap outwards: 4.7818 4.8358 4.9226 4.9812 5.0233 5.0601 5.0846 5.0930 5.1394 5.1916 5.2118

Pattern 2, forward: 12 cycles, energy −2719.7559 eV, root mean square force 0.406 eV/Å.

```
 k-point     2 :       0.0000   -0.5000    0.0000
  band No.  band energies     occupation
    507       1.8337      2.00000
    508       1.8496      2.00000
    509       1.8999      2.00000
    510       1.9245      2.00000
    511       2.0039      2.00000
    512       2.1242      2.00000
    513       4.8231      0.00000
    514       4.8868      0.00000
    515       4.9312      0.00000
    516       4.9827      0.00000
    517       5.0963      0.00000
    518       5.1058      0.00000
 k-point     3 :      -0.5000   -0.2500    0.0000
  band No.  band energies     occupation
    507       1.8098      2.00000
    508       1.8592      2.00000
    509       1.8916      2.00000
    510       1.9195      2.00000
    511       1.9820      2.00000
    512       2.1182      2.00000
    513       4.8286      0.00000
    514       4.8599      0.00000
    515       4.9422      0.00000
    516       5.0039      0.00000
    517       5.0466      0.00000
    518       5.0815      0.00000
```
The first 8 valence levels, from the gap outwards: 2.1242 2.0039 1.9245 1.8999 1.8496 1.8337 1.6880 1.6536
The first 11 conduction levels, from the gap outwards: 4.8286 4.8599 4.9422 5.0039 5.0466 5.0815 5.1059 5.1339 5.1672 5.2035 5.2530

Pattern 2, reversed: 12 cycles, energy −2719.6646 eV, root mean square force 0.401 eV/Å.

```
 k-point     2 :       0.0000   -0.5000    0.0000
  band No.  band energies     occupation
    507       1.8057      2.00000
    508       1.8593      2.00000
    509       1.8930      2.00000
    510       1.9229      2.00000
    511       2.0247      2.00000
    512       2.0455      2.00000
    513       4.8159      0.00000
    514       4.8498      0.00000
    515       4.9240      0.00000
    516       4.9798      0.00000
    517       5.0279      0.00000
    518       5.0620      0.00000
 k-point     3 :      -0.5000   -0.2500    0.0000
  band No.  band energies     occupation
    507       1.7892      2.00000
    508       1.8474      2.00000
    509       1.9056      2.00000
    510       1.9196      2.00000
    511       2.0142      2.00000
    512       2.0458      2.00000
    513       4.7840      0.00000
    514       4.8400      0.00000
    515       4.9093      0.00000
    516       4.9891      0.00000
    517       5.0230      0.00000
    518       5.0601      0.00000
```
The first 8 valence levels, from the gap outwards: 2.0455 2.0247 1.9229 1.8930 1.8593 1.8057 1.7040 1.5834
The first 11 conduction levels, from the gap outwards: 4.7840 4.8400 4.9093 4.9891 5.0230 5.0601 5.0912 5.1089 5.1270 5.1585 5.2109

Pattern 3, forward: 12 cycles, energy −2719.7566 eV, root mean square force 0.386 eV/Å.

```
 k-point     2 :       0.0000   -0.5000    0.0000
  band No.  band energies     occupation
    507       1.8640      2.00000
    508       1.9057      2.00000
    509       1.9136      2.00000
    510       1.9359      2.00000
    511       2.0085      2.00000
    512       2.0240      2.00000
    513       4.8176      0.00000
    514       4.8738      0.00000
    515       4.9374      0.00000
    516       4.9519      0.00000
    517       5.0482      0.00000
    518       5.0769      0.00000
 k-point     3 :      -0.5000   -0.2500    0.0000
  band No.  band energies     occupation
    507       1.8110      2.00000
    508       1.9005      2.00000
    509       1.9327      2.00000
    510       1.9585      2.00000
    511       1.9894      2.00000
    512       2.0164      2.00000
    513       4.7940      0.00000
    514       4.8595      0.00000
    515       4.9538      0.00000
    516       4.9829      0.00000
    517       5.0274      0.00000
    518       5.0577      0.00000
```
The first 8 valence levels, from the gap outwards: 2.0240 2.0085 1.9359 1.9136 1.9057 1.8640 1.7329 1.7072
The first 11 conduction levels, from the gap outwards: 4.7940 4.8595 4.9538 4.9829 5.0274 5.0577 5.1243 5.1642 5.1832 5.2137 5.2540

Pattern 3, reversed: 12 cycles, energy −2719.7079 eV, root mean square force 0.399 eV/Å.

```
 k-point     2 :       0.0000   -0.5000    0.0000
  band No.  band energies     occupation
    507       1.7981      2.00000
    508       1.8275      2.00000
    509       1.8659      2.00000
    510       1.9025      2.00000
    511       1.9676      2.00000
    512       2.0222      2.00000
    513       4.8349      0.00000
    514       4.8654      0.00000
    515       4.9111      0.00000
    516       4.9210      0.00000
    517       4.9881      0.00000
    518       5.0301      0.00000
 k-point     3 :      -0.5000   -0.2500    0.0000
  band No.  band energies     occupation
    507       1.7675      2.00000
    508       1.8328      2.00000
    509       1.8831      2.00000
    510       1.9083      2.00000
    511       1.9409      2.00000
    512       2.0037      2.00000
    513       4.8021      0.00000
    514       4.8249      0.00000
    515       4.8909      0.00000
    516       4.9799      0.00000
    517       4.9919      0.00000
    518       5.0284      0.00000
```
The first 8 valence levels, from the gap outwards: 2.0222 1.9676 1.9025 1.8659 1.8275 1.7981 1.6942 1.6498
The first 11 conduction levels, from the gap outwards: 4.8021 4.8249 4.8909 4.9799 4.9919 5.0284 5.0758 5.0970 5.1149 5.1633 5.2062

| Pattern | Separation, forward (eV) | Reversed (eV) | Their mean (eV) | Less that at rest (meV) | Valence edge's shift (meV) | Conduction edge's shift (meV) |
| --- | --- | --- | --- | --- | --- | --- |
| 1 | 2.8121 | 2.7656 | 2.7888 | −115.4 | +50.4 | −65.0 |
| 2 | 2.7802 | 2.7769 | 2.7785 | −125.7 | +68.6 | −57.1 |
| 3 | 2.8105 | 2.8186 | 2.8145 | −89.7 | +24.6 | −65.1 |

The mean shift of the gap is −110.3 meV, with a standard error of 10.7 meV over the 3 patterns.

#### Main supercell at 300 K

Pattern 1, forward: 12 cycles, energy −2717.1916 eV, root mean square force 0.505 eV/Å.

```
 k-point     2 :       0.0000   -0.5000    0.0000
  band No.  band energies     occupation
    507       1.8030      2.00000
    508       1.8365      2.00000
    509       1.8902      2.00000
    510       1.9581      2.00000
    511       1.9764      2.00000
    512       2.1319      2.00000
    513       4.6720      0.00000
    514       4.7784      0.00000
    515       4.8759      0.00000
    516       4.9002      0.00000
    517       4.9501      0.00000
    518       5.0188      0.00000
 k-point     3 :      -0.5000   -0.2500    0.0000
  band No.  band energies     occupation
    507       1.7684      2.00000
    508       1.8206      2.00000
    509       1.8734      2.00000
    510       1.9452      2.00000
    511       1.9881      2.00000
    512       2.1113      2.00000
    513       4.6885      0.00000
    514       4.7741      0.00000
    515       4.8377      0.00000
    516       4.9350      0.00000
    517       4.9596      0.00000
    518       5.0185      0.00000
```
The first 8 valence levels, from the gap outwards: 2.1319 1.9764 1.9581 1.8902 1.8365 1.8030 1.7574 1.6919
The first 11 conduction levels, from the gap outwards: 4.6885 4.7741 4.8377 4.9350 4.9596 5.0185 5.0395 5.0882 5.1175 5.1845 5.2023

Pattern 1, reversed: 12 cycles, energy −2717.2071 eV, root mean square force 0.507 eV/Å.

```
 k-point     2 :       0.0000   -0.5000    0.0000
  band No.  band energies     occupation
    507       1.8453      2.00000
    508       1.9228      2.00000
    509       1.9406      2.00000
    510       1.9837      2.00000
    511       2.0386      2.00000
    512       2.1169      2.00000
    513       4.7295      0.00000
    514       4.8061      0.00000
    515       4.8365      0.00000
    516       4.8974      0.00000
    517       4.9213      0.00000
    518       4.9619      0.00000
 k-point     3 :      -0.5000   -0.2500    0.0000
  band No.  band energies     occupation
    507       1.8277      2.00000
    508       1.8998      2.00000
    509       1.9617      2.00000
    510       1.9842      2.00000
    511       2.0263      2.00000
    512       2.0920      2.00000
    513       4.6984      0.00000
    514       4.7737      0.00000
    515       4.8450      0.00000
    516       4.8881      0.00000
    517       4.9198      0.00000
    518       4.9886      0.00000
```
The first 8 valence levels, from the gap outwards: 2.1169 2.0386 1.9837 1.9406 1.9228 1.8453 1.7133 1.6522
The first 11 conduction levels, from the gap outwards: 4.6984 4.7737 4.8450 4.8881 4.9198 4.9886 5.0186 5.0526 5.1117 5.1358 5.1829

Pattern 2, forward: 12 cycles, energy −2717.3193 eV, root mean square force 0.509 eV/Å.

```
 k-point     2 :       0.0000   -0.5000    0.0000
  band No.  band energies     occupation
    507       1.8325      2.00000
    508       1.8571      2.00000
    509       1.9161      2.00000
    510       1.9752      2.00000
    511       2.0392      2.00000
    512       2.1966      2.00000
    513       4.7178      0.00000
    514       4.7681      0.00000
    515       4.8129      0.00000
    516       4.9418      0.00000
    517       5.0042      0.00000
    518       5.0324      0.00000
 k-point     3 :      -0.5000   -0.2500    0.0000
  band No.  band energies     occupation
    507       1.8179      2.00000
    508       1.8586      2.00000
    509       1.8967      2.00000
    510       1.9629      2.00000
    511       2.0197      2.00000
    512       2.1874      2.00000
    513       4.7008      0.00000
    514       4.7929      0.00000
    515       4.8334      0.00000
    516       4.9279      0.00000
    517       4.9608      0.00000
    518       4.9854      0.00000
```
The first 8 valence levels, from the gap outwards: 2.1966 2.0392 1.9752 1.9161 1.8571 1.8325 1.7294 1.7085
The first 11 conduction levels, from the gap outwards: 4.7008 4.7929 4.8334 4.9279 4.9608 4.9854 5.0333 5.1037 5.1334 5.1747 5.2145

Pattern 2, reversed: 12 cycles, energy −2716.9086 eV, root mean square force 0.547 eV/Å.

```
 k-point     2 :       0.0000   -0.5000    0.0000
  band No.  band energies     occupation
    507       1.8113      2.00000
    508       1.8624      2.00000
    509       1.8845      2.00000
    510       1.9478      2.00000
    511       2.0575      2.00000
    512       2.0832      2.00000
    513       4.6880      0.00000
    514       4.7642      0.00000
    515       4.8339      0.00000
    516       4.8822      0.00000
    517       4.9584      0.00000
    518       5.0204      0.00000
 k-point     3 :      -0.5000   -0.2500    0.0000
  band No.  band energies     occupation
    507       1.7817      2.00000
    508       1.8582      2.00000
    509       1.9005      2.00000
    510       1.9321      2.00000
    511       2.0487      2.00000
    512       2.0874      2.00000
    513       4.6529      0.00000
    514       4.7417      0.00000
    515       4.8306      0.00000
    516       4.8704      0.00000
    517       4.9360      0.00000
    518       5.0218      0.00000
```
The first 8 valence levels, from the gap outwards: 2.0832 2.0575 1.9478 1.8845 1.8624 1.8113 1.6736 1.6085
The first 11 conduction levels, from the gap outwards: 4.6529 4.7417 4.8306 4.8704 4.9360 5.0218 5.0512 5.0801 5.1037 5.1484 5.1831

Pattern 3, forward: 12 cycles, energy −2717.2220 eV, root mean square force 0.495 eV/Å.

```
 k-point     2 :       0.0000   -0.5000    0.0000
  band No.  band energies     occupation
    507       1.8643      2.00000
    508       1.8876      2.00000
    509       1.9460      2.00000
    510       1.9772      2.00000
    511       2.0326      2.00000
    512       2.0651      2.00000
    513       4.6755      0.00000
    514       4.7685      0.00000
    515       4.8303      0.00000
    516       4.8420      0.00000
    517       4.9256      0.00000
    518       5.0125      0.00000
 k-point     3 :      -0.5000   -0.2500    0.0000
  band No.  band energies     occupation
    507       1.8506      2.00000
    508       1.8924      2.00000
    509       1.9341      2.00000
    510       1.9893      2.00000
    511       2.0252      2.00000
    512       2.0697      2.00000
    513       4.6663      0.00000
    514       4.7789      0.00000
    515       4.8070      0.00000
    516       4.8665      0.00000
    517       4.9317      0.00000
    518       4.9653      0.00000
```
The first 8 valence levels, from the gap outwards: 2.0651 2.0326 1.9772 1.9460 1.8876 1.8643 1.7765 1.7123
The first 11 conduction levels, from the gap outwards: 4.6663 4.7789 4.8070 4.8665 4.9317 4.9653 5.0603 5.1063 5.1642 5.2094 5.2594

Pattern 3, reversed: 12 cycles, energy −2717.0290 eV, root mean square force 0.514 eV/Å.

```
 k-point     2 :       0.0000   -0.5000    0.0000
  band No.  band energies     occupation
    507       1.7794      2.00000
    508       1.8383      2.00000
    509       1.8700      2.00000
    510       1.8893      2.00000
    511       1.9636      2.00000
    512       2.0735      2.00000
    513       4.6713      0.00000
    514       4.7722      0.00000
    515       4.7950      0.00000
    516       4.8369      0.00000
    517       4.8459      0.00000
    518       4.9022      0.00000
 k-point     3 :      -0.5000   -0.2500    0.0000
  band No.  band energies     occupation
    507       1.7772      2.00000
    508       1.8266      2.00000
    509       1.8618      2.00000
    510       1.8939      2.00000
    511       1.9362      2.00000
    512       2.0438      2.00000
    513       4.6005      0.00000
    514       4.7192      0.00000
    515       4.7570      0.00000
    516       4.8585      0.00000
    517       4.8854      0.00000
    518       4.9431      0.00000
```
The first 8 valence levels, from the gap outwards: 2.0735 1.9636 1.8893 1.8700 1.8383 1.7794 1.7040 1.6392
The first 11 conduction levels, from the gap outwards: 4.6005 4.7192 4.7570 4.8585 4.8854 4.9431 4.9879 5.0354 5.0707 5.1114 5.1589

| Pattern | Separation, forward (eV) | Reversed (eV) | Their mean (eV) | Less that at rest (meV) | Valence edge's shift (meV) | Conduction edge's shift (meV) |
| --- | --- | --- | --- | --- | --- | --- |
| 1 | 2.6772 | 2.6583 | 2.6677 | −236.5 | +84.9 | −151.6 |
| 2 | 2.6290 | 2.6269 | 2.6280 | −276.3 | +113.1 | −163.2 |
| 3 | 2.6738 | 2.6413 | 2.6575 | −246.7 | +52.7 | −194.0 |

The mean shift of the gap is −253.2 meV, with a standard error of 11.9 meV over the 3 patterns.

#### Main supercell at 600 K

Pattern 1, forward: 12 cycles, energy −2713.2280 eV, root mean square force 0.692 eV/Å.

```
 k-point     2 :       0.0000   -0.5000    0.0000
  band No.  band energies     occupation
    507       1.8453      2.00000
    508       1.9028      2.00000
    509       1.9319      2.00000
    510       1.9730      2.00000
    511       2.0949      2.00000
    512       2.2145      2.00000
    513       4.5192      0.00000
    514       4.6402      0.00000
    515       4.7648      0.00000
    516       4.7943      0.00000
    517       4.8922      0.00000
    518       4.9118      0.00000
 k-point     3 :      -0.5000   -0.2500    0.0000
  band No.  band energies     occupation
    507       1.8224      2.00000
    508       1.8635      2.00000
    509       1.9445      2.00000
    510       1.9758      2.00000
    511       2.0966      2.00000
    512       2.1934      2.00000
    513       4.5465      0.00000
    514       4.6384      0.00000
    515       4.7592      0.00000
    516       4.8257      0.00000
    517       4.8344      0.00000
    518       4.9474      0.00000
```
The first 8 valence levels, from the gap outwards: 2.2145 2.0949 1.9730 1.9319 1.9028 1.8453 1.7923 1.7108
The first 11 conduction levels, from the gap outwards: 4.5465 4.6384 4.7592 4.8257 4.8344 4.9474 5.0020 5.0245 5.0641 5.1371 5.1676

Pattern 1, reversed: 12 cycles, energy −2713.2594 eV, root mean square force 0.693 eV/Å.

```
 k-point     2 :       0.0000   -0.5000    0.0000
  band No.  band energies     occupation
    507       1.8613      2.00000
    508       1.9501      2.00000
    509       1.9715      2.00000
    510       2.0363      2.00000
    511       2.0865      2.00000
    512       2.2016      2.00000
    513       4.6246      0.00000
    514       4.6837      0.00000
    515       4.7503      0.00000
    516       4.8044      0.00000
    517       4.8402      0.00000
    518       4.8443      0.00000
 k-point     3 :      -0.5000   -0.2500    0.0000
  band No.  band energies     occupation
    507       1.8766      2.00000
    508       1.9489      2.00000
    509       1.9708      2.00000
    510       2.0269      2.00000
    511       2.0771      2.00000
    512       2.1719      2.00000
    513       4.5821      0.00000
    514       4.6736      0.00000
    515       4.7341      0.00000
    516       4.7771      0.00000
    517       4.8259      0.00000
    518       4.9086      0.00000
```
The first 8 valence levels, from the gap outwards: 2.2016 2.0865 2.0363 1.9715 1.9501 1.8613 1.7304 1.6569
The first 11 conduction levels, from the gap outwards: 4.5821 4.6736 4.7341 4.7771 4.8259 4.9086 4.9370 4.9798 5.0358 5.0682 5.1294

Pattern 2, forward: 12 cycles, energy −2713.6283 eV, root mean square force 0.683 eV/Å.

```
 k-point     2 :       0.0000   -0.5000    0.0000
  band No.  band energies     occupation
    507       1.8675      2.00000
    508       1.8866      2.00000
    509       1.9416      2.00000
    510       2.0261      2.00000
    511       2.0742      2.00000
    512       2.3176      2.00000
    513       4.5992      0.00000
    514       4.6261      0.00000
    515       4.7334      0.00000
    516       4.8691      0.00000
    517       4.9146      0.00000
    518       4.9474      0.00000
 k-point     3 :      -0.5000   -0.2500    0.0000
  band No.  band energies     occupation
    507       1.8525      2.00000
    508       1.8806      2.00000
    509       1.9066      2.00000
    510       2.0142      2.00000
    511       2.0576      2.00000
    512       2.3064      2.00000
    513       4.5713      0.00000
    514       4.6763      0.00000
    515       4.7331      0.00000
    516       4.8369      0.00000
    517       4.8807      0.00000
    518       4.9177      0.00000
```
The first 8 valence levels, from the gap outwards: 2.3176 2.0742 2.0261 1.9416 1.8866 1.8675 1.8242 1.7359
The first 11 conduction levels, from the gap outwards: 4.5713 4.6763 4.7331 4.8369 4.8807 4.9177 4.9569 5.0579 5.0797 5.1355 5.1937

Pattern 2, reversed: 12 cycles, energy −2712.5860 eV, root mean square force 0.780 eV/Å.

```
 k-point     2 :       0.0000   -0.5000    0.0000
  band No.  band energies     occupation
    507       1.8257      2.00000
    508       1.8879      2.00000
    509       1.8933      2.00000
    510       1.9916      2.00000
    511       2.1094      2.00000
    512       2.1351      2.00000
    513       4.5513      0.00000
    514       4.6455      0.00000
    515       4.7141      0.00000
    516       4.7610      0.00000
    517       4.8587      0.00000
    518       4.9232      0.00000
 k-point     3 :      -0.5000   -0.2500    0.0000
  band No.  band energies     occupation
    507       1.8019      2.00000
    508       1.8767      2.00000
    509       1.9093      2.00000
    510       1.9681      2.00000
    511       2.1010      2.00000
    512       2.1443      2.00000
    513       4.5157      0.00000
    514       4.6120      0.00000
    515       4.7312      0.00000
    516       4.7401      0.00000
    517       4.8270      0.00000
    518       4.9246      0.00000
```
The first 8 valence levels, from the gap outwards: 2.1351 2.1094 1.9916 1.8933 1.8879 1.8257 1.7242 1.6561
The first 11 conduction levels, from the gap outwards: 4.5157 4.6120 4.7312 4.7401 4.8270 4.9246 4.9823 5.0178 5.0575 5.1013 5.1371

Pattern 3, forward: 12 cycles, energy −2713.3318 eV, root mean square force 0.673 eV/Å.

```
 k-point     2 :       0.0000   -0.5000    0.0000
  band No.  band energies     occupation
    507       1.8675      2.00000
    508       1.9056      2.00000
    509       1.9706      2.00000
    510       2.0058      2.00000
    511       2.1032      2.00000
    512       2.1376      2.00000
    513       4.5099      0.00000
    514       4.6080      0.00000
    515       4.7059      0.00000
    516       4.7526      0.00000
    517       4.8278      0.00000
    518       4.9408      0.00000
 k-point     3 :      -0.5000   -0.2500    0.0000
  band No.  band energies     occupation
    507       1.8561      2.00000
    508       1.9138      2.00000
    509       1.9704      2.00000
    510       2.0197      2.00000
    511       2.0896      2.00000
    512       2.1460      2.00000
    513       4.5179      0.00000
    514       4.6155      0.00000
    515       4.6925      0.00000
    516       4.7499      0.00000
    517       4.8369      0.00000
    518       4.8941      0.00000
```
The first 8 valence levels, from the gap outwards: 2.1376 2.1032 2.0058 1.9706 1.9056 1.8675 1.8080 1.7272
The first 11 conduction levels, from the gap outwards: 4.5179 4.6155 4.6925 4.7499 4.8369 4.8941 4.9956 5.0223 5.1266 5.1696 5.2377

Pattern 3, reversed: 12 cycles, energy −2712.7939 eV, root mean square force 0.701 eV/Å.

```
 k-point     2 :       0.0000   -0.5000    0.0000
  band No.  band energies     occupation
    507       1.7716      2.00000
    508       1.8423      2.00000
    509       1.8874      2.00000
    510       1.9271      2.00000
    511       1.9693      2.00000
    512       2.1363      2.00000
    513       4.4757      0.00000
    514       4.5743      0.00000
    515       4.6280      0.00000
    516       4.7272      0.00000
    517       4.7450      0.00000
    518       4.8099      0.00000
 k-point     3 :      -0.5000   -0.2500    0.0000
  band No.  band energies     occupation
    507       1.7861      2.00000
    508       1.8409      2.00000
    509       1.8680      2.00000
    510       1.8941      2.00000
    511       1.9578      2.00000
    512       2.0998      2.00000
    513       4.3838      0.00000
    514       4.5737      0.00000
    515       4.5986      0.00000
    516       4.7491      0.00000
    517       4.7945      0.00000
    518       4.8448      0.00000
```
The first 8 valence levels, from the gap outwards: 2.1363 1.9693 1.9271 1.8874 1.8423 1.7716 1.7402 1.6805
The first 11 conduction levels, from the gap outwards: 4.3838 4.5737 4.5986 4.7491 4.7945 4.8448 4.9156 4.9421 5.0004 5.0585 5.1028

| Pattern | Separation, forward (eV) | Reversed (eV) | Their mean (eV) | Less that at rest (meV) | Valence edge's shift (meV) | Conduction edge's shift (meV) |
| --- | --- | --- | --- | --- | --- | --- |
| 1 | 2.4377 | 2.4838 | 2.4608 | −443.5 | +168.4 | −275.1 |
| 2 | 2.4279 | 2.4416 | 2.4348 | −469.5 | +178.1 | −291.4 |
| 3 | 2.4463 | 2.4259 | 2.4361 | −468.1 | +105.6 | −362.5 |

The mean shift of the gap is −460.4 meV, with a standard error of 8.5 meV over the 3 patterns.

### The small supercell, of 52 atoms

At rest its 512 electrons fill 256 bands. VASP's settings, its cycles and its levels round the gap were:

```
ENCUT = 500
EDIFF = 1.56e-05
NBANDS = 303
ISMEAR = 0
SIGMA = 0.02
METAGGA = R2SCAN
LUSE_VDW = True
BPARAM = 11.95
CPARAM = 0.0093
ISYM = -1
```

```
       N       E                     dE             d eps       ncg     rms          rms(c)
DAV:   1    -0.136086205038E+04   -0.13609E+04   -0.96901E+00  2520   0.155E+01    0.301E+00
DAV:   2    -0.136086916798E+04   -0.71176E-02   -0.13160E+00  3195   0.502E+00    0.147E+00
DAV:   3    -0.136086202611E+04    0.71419E-02   -0.20086E-01  3225   0.174E+00    0.952E-01
DAV:   4    -0.136086243618E+04   -0.41007E-03   -0.35780E-02  3285   0.124E+00    0.477E-01
DAV:   5    -0.136086249868E+04   -0.62507E-04   -0.17615E-02  3045   0.420E-01    0.185E-01
DAV:   6    -0.136086209308E+04    0.40560E-03   -0.29407E-03  3360   0.308E-01    0.749E-02
DAV:   7    -0.136086235202E+04   -0.25894E-03   -0.16729E-03  3015   0.102E-01    0.536E-02
DAV:   8    -0.136086233089E+04    0.21128E-04   -0.14001E-04  2505   0.787E-02    0.194E-02
DAV:   9    -0.136086228377E+04    0.47123E-04   -0.62536E-05  1860   0.309E-02    0.867E-03
DAV:  10    -0.136086226874E+04    0.15027E-04   -0.11976E-05  1350   0.257E-02    0.337E-03
DAV:  11    -0.136086227063E+04   -0.18923E-05   -0.66732E-06  1350   0.183E-02    0.193E-03
DAV:  12    -0.136086227171E+04   -0.10790E-05   -0.41195E-06  1350   0.140E-02
   1 F= -.13608623E+04 E0= -.13608623E+04  d E =0.000000E+00
```

```
 k-point     2 :      -0.5000    0.0000    0.0000
  band No.  band energies     occupation
    251       1.4939      2.00000
    252       1.4940      2.00000
    253       1.8453      2.00000
    254       1.8453      2.00000
    255       1.9801      2.00000
    256       1.9803      2.00000
    257       4.9974      0.00000
    258       4.9978      0.00000
    259       5.1239      0.00000
    260       5.1240      0.00000
    261       5.2634      0.00000
    262       5.2639      0.00000
 k-point     3 :       0.2500   -0.5000    0.0000
  band No.  band energies     occupation
    251       1.3269      2.00000
    252       1.3271      2.00000
    253       1.7590      2.00000
    254       1.7591      2.00000
    255       1.9342      2.00000
    256       1.9344      2.00000
    257       4.8845      0.00000
    258       4.8848      0.00000
    259       5.1432      0.00000
    260       5.1433      0.00000
    261       5.1634      0.00000
    262       5.1640      0.00000
```

In the supercell's zone the valence edge lies at (−0.5, 0, 0), and the conduction edge at (0.25, −0.5, 0). The gap at rest is 4.8845 − 1.9803 = 2.9042 eV, the energy is −1360.8623 eV, and the root mean square force 0.020 eV/Å.

Vibrations mix levels that are closer than a phonon's energy, which here reaches 71 meV. So each edge is followed as the mean of a group of levels, cut off at the widest spacing that starts within 71 meV of the edge and ends beyond 35 meV. That is the mean of 2 levels within 0.000 eV for the valence edge, at 1.9802 eV, and the mean of 2 levels within 0.000 eV for the conduction edge, at 4.8847 eV. Their separation at rest is 2.9045 eV, and its change is taken as the gap's shift.

#### Small supercell at 300 K

Pattern 1, forward: 12 cycles, energy −1358.6691 eV, root mean square force 0.496 eV/Å.

```
 k-point     2 :      -0.5000    0.0000    0.0000
  band No.  band energies     occupation
    251       1.5139      2.00000
    252       1.5720      2.00000
    253       1.7246      2.00000
    254       1.8804      2.00000
    255       2.0234      2.00000
    256       2.1960      2.00000
    257       4.7801      0.00000
    258       4.9177      0.00000
    259       4.9975      0.00000
    260       5.0405      0.00000
    261       5.1090      0.00000
    262       5.2156      0.00000
 k-point     3 :       0.2500   -0.5000    0.0000
  band No.  band energies     occupation
    251       1.3869      2.00000
    252       1.4464      2.00000
    253       1.6255      2.00000
    254       1.8321      2.00000
    255       1.9601      2.00000
    256       2.1188      2.00000
    257       4.7082      0.00000
    258       4.7748      0.00000
    259       4.9244      0.00000
    260       4.9562      0.00000
    261       5.0694      0.00000
    262       5.1594      0.00000
```

Pattern 1, reversed: 12 cycles, energy −1358.5832 eV, root mean square force 0.540 eV/Å.

```
 k-point     2 :      -0.5000    0.0000    0.0000
  band No.  band energies     occupation
    251       1.5264      2.00000
    252       1.5819      2.00000
    253       1.8069      2.00000
    254       1.8949      2.00000
    255       2.0242      2.00000
    256       2.1231      2.00000
    257       4.7863      0.00000
    258       4.9188      0.00000
    259       5.0177      0.00000
    260       5.1522      0.00000
    261       5.2148      0.00000
    262       5.2718      0.00000
 k-point     3 :       0.2500   -0.5000    0.0000
  band No.  band energies     occupation
    251       1.4399      2.00000
    252       1.5141      2.00000
    253       1.6951      2.00000
    254       1.8614      2.00000
    255       1.9445      2.00000
    256       2.0543      2.00000
    257       4.6798      0.00000
    258       4.8148      0.00000
    259       5.0064      0.00000
    260       5.0730      0.00000
    261       5.1297      0.00000
    262       5.2215      0.00000
```

Pattern 2, forward: 12 cycles, energy −1358.5668 eV, root mean square force 0.533 eV/Å.

```
 k-point     2 :      -0.5000    0.0000    0.0000
  band No.  band energies     occupation
    251       1.5451      2.00000
    252       1.6401      2.00000
    253       1.8728      2.00000
    254       1.9355      2.00000
    255       2.0283      2.00000
    256       2.1010      2.00000
    257       4.8771      0.00000
    258       4.9223      0.00000
    259       4.9894      0.00000
    260       5.0382      0.00000
    261       5.2187      0.00000
    262       5.2591      0.00000
 k-point     3 :       0.2500   -0.5000    0.0000
  band No.  band energies     occupation
    251       1.4418      2.00000
    252       1.5573      2.00000
    253       1.7946      2.00000
    254       1.8402      2.00000
    255       1.9617      2.00000
    256       2.0430      2.00000
    257       4.7480      0.00000
    258       4.7726      0.00000
    259       4.9577      0.00000
    260       5.0481      0.00000
    261       5.1177      0.00000
    262       5.1523      0.00000
```

Pattern 2, reversed: 12 cycles, energy −1358.6925 eV, root mean square force 0.489 eV/Å.

```
 k-point     2 :      -0.5000    0.0000    0.0000
  band No.  band energies     occupation
    251       1.4407      2.00000
    252       1.5321      2.00000
    253       1.7767      2.00000
    254       1.8437      2.00000
    255       1.9862      2.00000
    256       2.0635      2.00000
    257       4.8398      0.00000
    258       4.8852      0.00000
    259       5.0112      0.00000
    260       5.0620      0.00000
    261       5.1616      0.00000
    262       5.2198      0.00000
 k-point     3 :       0.2500   -0.5000    0.0000
  band No.  band energies     occupation
    251       1.3469      2.00000
    252       1.4045      2.00000
    253       1.6918      2.00000
    254       1.7320      2.00000
    255       1.9088      2.00000
    256       1.9864      2.00000
    257       4.6950      0.00000
    258       4.8126      0.00000
    259       4.9176      0.00000
    260       5.0145      0.00000
    261       5.0520      0.00000
    262       5.1689      0.00000
```

| Pattern | Separation, forward (eV) | Reversed (eV) | Their mean (eV) | Less that at rest (meV) | Valence edge's shift (meV) | Conduction edge's shift (meV) |
| --- | --- | --- | --- | --- | --- | --- |
| 1 | 2.6318 | 2.6737 | 2.6527 | −251.7 | +111.5 | −140.2 |
| 2 | 2.6956 | 2.7290 | 2.7123 | −192.2 | +64.6 | −127.6 |

The mean shift of the gap is −221.9 meV, with a standard error of 29.8 meV over the 2 patterns.

### Wider groups of levels

Displacements also make the edge's levels repel those a little further out. That narrows the gap in the real crystal too, but a supercell holds only a few of those levels, and one that happens to lie close can push far too hard. In a flat band the outermost level is also just that of the site which the displacements favour most. The mean of a wider group, cut off at the widest spacing between 0.15 and 0.35 eV from the edge, has none of these effects among its own levels, real or not, though it keeps those with deeper ones, and may take in other bands that move differently. Its difference from the edge's own shift is counted as an error. In the main supercell the wide groups have 8 and 11 of the valence and conduction levels, whose means lie 3.2337 eV apart at rest. In the small supercell the wide groups have 4 and 2 of the valence and conduction levels, whose means lie 2.9719 eV apart at rest.

| Supercell | T (K) | Pattern | Separation, forward (eV) | Reversed (eV) | Their mean less that at rest (meV) |
| --- | --- | --- | --- | --- | --- |
| Main | 0 | 1 | 3.1997 | 3.1449 | −61.4 |
| Main | 0 | 2 | 3.1848 | 3.1726 | −55.0 |
| Main | 0 | 3 | 3.1694 | 3.1750 | −61.6 |
| Main | 300 | 1 | 3.1053 | 3.0633 | −149.4 |
| Main | 300 | 2 | 3.0805 | 3.0993 | −143.8 |
| Main | 300 | 3 | 3.0755 | 3.0761 | −158.0 |
| Main | 600 | 1 | 2.9711 | 2.9406 | −277.9 |
| Main | 600 | 2 | 2.9535 | 2.9741 | −270.0 |
| Main | 600 | 3 | 2.9555 | 2.9456 | −283.2 |
| Small | 300 | 1 | 2.7854 | 2.7850 | −186.7 |
| Small | 300 | 2 | 2.7759 | 2.8363 | −165.8 |

### The amplitudes against DFT's forces

The displaced supercells also test the amplitudes. DFT's forces F do the work W = −F·u against the displacements u, which for harmonic motion is twice the energy E above rest. So 2E − W/2 is the quadratic part of DFT's energy, which should equal the potential's harmonic energy, and W/2 − E is the quartic part.

| T (K) | Pattern | Potential's harmonic energy (eV) | E, mean of the pair (eV) | W, mean of the pair (eV) | Quadratic part (eV) | Quartic part (eV) |
| --- | --- | --- | --- | --- | --- | --- |
| 0 | 1 | 1.945 | 1.878 | 3.862 | 1.825 | 0.053 |
| 0 | 2 | 1.945 | 1.921 | 3.922 | 1.881 | 0.040 |
| 0 | 3 | 1.945 | 1.899 | 3.884 | 1.856 | 0.043 |
| 300 | 1 | 4.468 | 4.432 | 9.137 | 4.296 | 0.136 |
| 300 | 2 | 4.468 | 4.517 | 9.294 | 4.388 | 0.129 |
| 300 | 3 | 4.468 | 4.506 | 9.311 | 4.356 | 0.150 |
| 600 | 1 | 8.236 | 8.388 | 17.496 | 8.028 | 0.360 |
| 600 | 2 | 8.236 | 8.524 | 17.711 | 8.193 | 0.331 |
| 600 | 3 | 8.236 | 8.569 | 17.971 | 8.152 | 0.417 |

The mean work over twice the potential's mean harmonic energy is r = 1.000 at 0 K, r = 1.035 at 300 K and r = 1.076 at 600 K. A ratio above 1, from either part, means that DFT's own amplitudes would be smaller. Their squares, and with them the shift, go as 1/√r at 0 K and nearer to 1/r when warm.

### Polar waves longer than the supercell

A periodic supercell holds no wave longer than itself, and so misses the long-range field of those longitudinal optical phonons, which binds a free electron and a free hole. That part is added by Fröhlich's model, to lowest order, over a sphere of wave vectors with the volume of the supercell's zone. Its radius is q = (6π²/2396)^(1/3) = 0.2913 Å⁻¹. A phonon of energy ħω and strength s moves an edge of mass m into the gap by s (e²k/π) [(n + 1) arctan(q/k) + (n/2) ln|(q − k)/(q + k)|], where k = √(2mω/ħ), n is its Bose occupation and e² = 14.400 eV Å. The second term, for absorption, works against the first, so this part need not grow on warming. Its singularity at q = k is rounded off over a tenth of k.

The phonons and strengths are the poles of the inverse of the direction-averaged permittivity, from this structure's Born charges, modes at Γ and electronic permittivity, ε∞ = 4.760. Those three are taken from the calculation of the permittivity and Born charges, by perturbation theory and finite displacements. The strengths add up to 0.1303, which is 1/ε∞ less the inverse of the static permittivity. The bands' curvatures are second differences of VASP's r²SCAN levels in the relaxed structure, at each edge and 0.05 Å⁻¹ to either side of it:

| Inverse mass (1/mₑ) | Along x | Along y | Along z |
| --- | --- | --- | --- |
| Holes | 0.105 | 1.186 | 0.283 |
| Electrons | 1.554 | 1.134 | 0.079 |

The masses are the inverses of these, and are capped at 50 electron masses. An inverse mass under 0.1 means that the level moves by under 1 meV over that step, or the wrong way, so it shows little more than that the band is flat there. The formula is averaged over 400 directions d, along each of which the inverse mass is the sum of d²/m over x, y and z.

| Phonon (meV) | Strength s | Hole at 0 K (meV) | Electron at 0 K (meV) | Hole at 300 K (meV) | Electron at 300 K (meV) | Hole at 600 K (meV) | Electron at 600 K (meV) |
| --- | --- | --- | --- | --- | --- | --- | --- |
| 3.73 | 0.0034 | 1.1 | 0.8 | 7.1 | 5.6 | 13.6 | 10.8 |
| 5.69 | 0.0031 | 1.2 | 0.9 | 5.1 | 4.1 | 9.4 | 7.6 |
| 6.39 | 0.0007 | 0.3 | 0.2 | 1.0 | 0.8 | 1.9 | 1.5 |
| 6.56 | 0.0009 | 0.4 | 0.3 | 1.4 | 1.2 | 2.6 | 2.1 |
| 7.70 | 0.0044 | 1.9 | 1.5 | 6.1 | 5.0 | 11.0 | 9.1 |
| 8.03 | 0.0031 | 1.3 | 1.0 | 4.2 | 3.5 | 7.6 | 6.3 |
| 8.76 | 0.0010 | 0.4 | 0.3 | 1.3 | 1.1 | 2.3 | 1.9 |
| 9.34 | 0.0009 | 0.4 | 0.3 | 1.2 | 1.0 | 2.0 | 1.7 |
| 10.48 | 0.0002 | 0.1 | 0.1 | 0.3 | 0.2 | 0.5 | 0.4 |
| 10.59 | 0.0004 | 0.2 | 0.2 | 0.5 | 0.4 | 0.9 | 0.8 |
| 11.38 | 0.0008 | 0.4 | 0.3 | 0.9 | 0.8 | 1.6 | 1.3 |
| 11.71 | 0.0026 | 1.3 | 1.0 | 3.0 | 2.5 | 5.1 | 4.3 |
| 12.59 | 0.0029 | 1.5 | 1.2 | 3.2 | 2.7 | 5.4 | 4.6 |
| 12.95 | 0.0018 | 0.9 | 0.7 | 1.9 | 1.6 | 3.2 | 2.7 |
| 13.86 | 0.0002 | 0.1 | 0.1 | 0.2 | 0.2 | 0.4 | 0.3 |
| 15.18 | 0.0003 | 0.2 | 0.1 | 0.3 | 0.3 | 0.5 | 0.4 |
| 17.06 | 0.0149 | 8.7 | 6.9 | 14.6 | 12.3 | 22.8 | 19.9 |
| 17.20 | 0.0012 | 0.7 | 0.5 | 1.2 | 1.0 | 1.8 | 1.6 |
| 19.11 | 0.0001 | 0.1 | 0.1 | 0.1 | 0.1 | 0.2 | 0.1 |
| 19.65 | 0.0009 | 0.5 | 0.4 | 0.8 | 0.7 | 1.3 | 1.1 |
| 27.83 | 0.0003 | 0.2 | 0.1 | 0.2 | 0.2 | 0.3 | 0.3 |
| 29.04 | 0.0042 | 2.9 | 2.4 | 3.6 | 3.1 | 4.7 | 4.3 |
| 30.01 | 0.0005 | 0.3 | 0.3 | 0.4 | 0.4 | 0.5 | 0.5 |
| 33.46 | 0.0020 | 1.5 | 1.2 | 1.7 | 1.5 | 2.1 | 2.0 |
| 36.64 | 0.0005 | 0.4 | 0.3 | 0.4 | 0.4 | 0.5 | 0.5 |
| 36.74 | 0.0028 | 2.1 | 1.7 | 2.3 | 2.0 | 2.7 | 2.6 |
| 37.60 | 0.0007 | 0.5 | 0.4 | 0.6 | 0.5 | 0.7 | 0.6 |
| 39.00 | 0.0004 | 0.3 | 0.3 | 0.3 | 0.3 | 0.4 | 0.4 |
| 42.31 | 0.0027 | 2.1 | 1.7 | 2.2 | 2.0 | 2.5 | 2.4 |
| 44.52 | 0.0009 | 0.7 | 0.6 | 0.7 | 0.6 | 0.8 | 0.8 |
| 46.59 | 0.0092 | 7.4 | 6.1 | 7.7 | 6.7 | 8.3 | 8.1 |
| 54.49 | 0.0014 | 1.2 | 1.0 | 1.2 | 1.0 | 1.2 | 1.2 |
| 56.28 | 0.0016 | 1.3 | 1.1 | 1.4 | 1.2 | 1.4 | 1.4 |
| 63.75 | 0.0380 | 33.1 | 27.9 | 33.1 | 28.8 | 32.8 | 32.0 |
| 70.25 | 0.0181 | 16.1 | 13.7 | 16.0 | 14.0 | 15.7 | 15.2 |
| 70.60 | 0.0032 | 2.8 | 2.4 | 2.8 | 2.5 | 2.8 | 2.7 |
| Sum | 0.1303 | 94.8 | 78.3 | 129.1 | 109.9 | 171.3 | 153.4 |

Both edges move into the gap, so its shift is minus their sum. A band isn't parabolic over the whole sphere, so the sum is repeated with every mass halved and doubled, and the larger change is its error bar.

| T (K) | Shift of the gap (meV) | With the masses halved | Doubled | Error bar |
| --- | --- | --- | --- | --- |
| 0 | −173.1 | −137.4 | −210.5 | 37.4 |
| 300 | −239.0 | −195.5 | −275.1 | 43.5 |
| 600 | −324.7 | −278.0 | −348.6 | 46.7 |

Fröhlich's coupling constant, the sum of s e²k/2ħω averaged over directions, is 4.70 for holes and 3.50 for electrons with these masses. The carriers' calculation uses its own bands' thermally averaged masses and one effective phonon, so its constants differ.

### Thermal expansion

The supercells keep the static lattice. In the calculation of compression and biaxial strain, VASP's relaxations under pressure changed this polymorph's gap by dE/d ln V = −0.12 eV. The calculation of thermal expansion and heat capacity works to first order in the phonons' Grüneisen tensors, in the structure search's learned potential, which isn't PET-MAD. It gave the volume's expansion coefficient, in 10⁻⁶/K, as 8.8 at 100 K, 15.0 at 200 K, 17.5 at 300 K, 18.6 at 400 K and 19.5 at 600 K. That is joined by straight lines from zero at 0 K and integrated. This leaves out the expansion by zero-point motion, and takes the cell to swell in the shape in which it shrinks under pressure.

| T (K) | ΔV/V | Shift of the gap (meV) |
| --- | --- | --- |
| 300 | 0.00325 | −0.12 eV × 0.00325 = −0.4 |
| 600 | 0.00887 | −0.12 eV × 0.00887 = −1.1 |

### Error bars and the sum

The sampling error is the standard error over the patterns. The error from the choice of levels is the difference from the wide groups' mean shifts, of −59.3 meV at 0 K, −150.4 meV at 300 K and −277.0 meV at 600 K. The error from the size is the difference between the two supercells' wide groups at 300 K, |−150.4 − (−176.3)| = 25.9 meV, or that difference's standard error of 11.2 meV if it is more. It includes the smaller supercell's sampling noise and its coarser sum over the electrons' wave vectors, and tests no direction in which the two are equally long. At another temperature it is multiplied by the ratio of the wide groups' shifts, capped at 2. The error from the amplitudes is the shift times |1/√r − 1| at 0 K, and times |1/r − 1| above.

| T (K) | Sampling (meV) | Choice of levels (meV) | Supercell's size, by the wider groups (meV) | Amplitudes (meV) | In quadrature (meV) | DFT's restoring work over the harmonic one |
| --- | --- | --- | --- | --- | --- | --- |
| 0 | 10.7 | 50.9 | 10.2 | 0.0 | 53.0 | 1.00 |
| 300 | 11.9 | 102.8 | 25.9 | 8.5 | 107.0 | 1.03 |
| 600 | 8.5 | 183.3 | 47.6 | 32.5 | 192.4 | 1.08 |

The parts add up as follows, and their bars in quadrature.

| T (K) | In the supercell (meV) | By longer polar waves (meV) | By expansion (meV) | In all (meV) |
| --- | --- | --- | --- | --- |
| 0 | −110 ± 53 | −173 ± 37 | 0 | −283 ± 65 |
| 300 | −253 ± 107 | −239 ± 44 | 0 | −492 ± 116 |
| 600 | −460 ± 192 | −325 ± 47 | −1 | −786 ± 198 |

Between 300 and 600 K the slope is (−786 − (−492))/300 = −0.980 meV/K. The patterns' own slopes in the supercell are −0.690, −0.644 and −0.738 meV/K, with a standard error of 0.027. The errors from the levels, the size and the amplitudes change between those temperatures by 0.269, 0.073 and 0.080 meV/K, and all four in quadrature give ±0.291 meV/K.

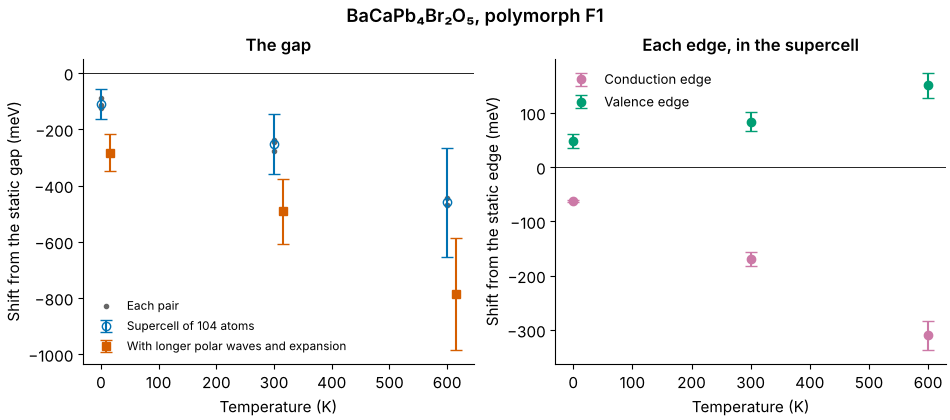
The gap's shift from its value with the atoms at rest, with its error bars (left), and each edge's shift in the main supercell, with its standard error (right). Points of one temperature are set a little apart.

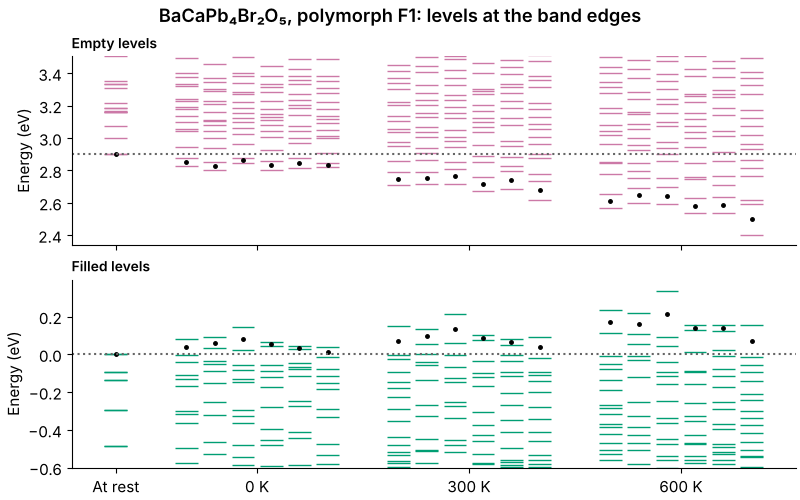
The levels at each band edge's wave vector in the main supercell, at rest and in each displaced arrangement that is used, measured from the highest filled level at rest. Black dots are the means that stand for the edges, and the dotted lines are those at rest.

### Limits

No bar covers the functional's error in the coupling, or the error of the expansion's part. Self-trapping and spin–orbit coupling are left out. Each edge is followed at one wave vector, and another may pass it.

The valence edge lies among many close levels, so its outermost ones pick out whichever sites the displacements favour. Reversal doesn't cancel that, and it grows with the supercell. Its wider group moves by +17, +35 and +74 meV, which that edge's standard errors don't cover, and the error from the choice of levels is one-sided, towards a smaller shift.

The conduction edge lies among many close levels, so its outermost ones pick out whichever sites the displacements favour. Reversal doesn't cancel that, and it grows with the supercell. Its wider group moves by −43, −115 and −203 meV, which that edge's standard errors don't cover, and the error from the choice of levels is one-sided, towards a smaller shift.

Fröhlich's coupling constant is 4.7 for holes and 3.5 for electrons, from the masses at the very edges and summed over all polar phonons (thermally averaged masses and one effective phonon, as used for mobility, give other values). The longer polar waves are taken only to lowest order, which no bar covers.

The longer polar waves' part is for a free electron and a free hole, and would be smaller for a bound pair. Its bar is from halving and doubling the masses.

The expansion by zero-point motion is left out.

### Wall time and hardware

Phonons by finite displacements in PET-MAD, supercells of 104 and 52 atoms: 144 s of wall time on 16 virtual x86-64 CPUs (Intel(R) Xeon(R) Processor), loading included

## Molecular dynamics of BaCaPb4Br2O5, polymorph F1

Classical molecular dynamics in a learned interatomic potential, by velocity Verlet with stochastic rescaling of the velocities and of the cell, which sample the constant-temperature, constant-pressure ensemble. It asks whether the structure survives heat, where it melts, and how its atoms move. The nuclei are classical, which overstates the heat capacity and the expansion of light or stiffly bound atoms near room temperature, and understates their motion. The potential has no explicit electrons. The runs last tens of picoseconds in small boxes, so surviving them shows that nothing happens quickly, and says nothing of slow decomposition.

Polymorph F1 has several orderings. Only F1-1 was run, and it stands for orderings that have 100% of the weight at 300 K. No run is long enough for the orderings to come to equilibrium, so each keeps the one that it began with unless atoms are seen to move.

### The box

Relaxed again in the learned potential, the cell has 52 atoms, with a = 5.932, b = 13.223 and c = 14.971 Å, α = 90.0°, β = 90.0° and γ = 90.0°. Its volume is 22.582 Å³ per atom, 2.0% less than in r²SCAN+rVV10. This is the smallest cell with its shortest edges, and all directions below refer to it.

| Atom | Element | x | y | z |
| --- | --- | --- | --- | --- |
| 1 | O | 0.0458 | 0.8503 | 0.1429 |
| 2 | O | 0.2895 | 0.5263 | 0.2500 |
| 3 | O | 0.0578 | 0.6313 | 0.8491 |
| 4 | O | 0.5578 | 0.8687 | 0.1509 |
| 5 | O | 0.5458 | 0.6497 | 0.8571 |
| 6 | O | 0.7895 | 0.9737 | 0.7500 |
| 7 | O | 0.0578 | 0.6313 | 0.6509 |
| 8 | O | 0.0458 | 0.8503 | 0.3571 |
| 9 | O | 0.5458 | 0.6497 | 0.6429 |
| 10 | O | 0.5578 | 0.8687 | 0.3491 |
| 11 | O | 0.9422 | 0.3687 | 0.1509 |
| 12 | O | 0.2105 | 0.0263 | 0.2500 |
| 13 | O | 0.9542 | 0.1497 | 0.8571 |
| 14 | O | 0.4542 | 0.3503 | 0.1429 |
| 15 | O | 0.4422 | 0.1313 | 0.8491 |
| 16 | O | 0.7105 | 0.4737 | 0.7500 |
| 17 | O | 0.9542 | 0.1497 | 0.6429 |
| 18 | O | 0.9422 | 0.3687 | 0.3491 |
| 19 | O | 0.4422 | 0.1313 | 0.6509 |
| 20 | O | 0.4542 | 0.3503 | 0.3571 |
| 21 | Ca | 0.8306 | 0.9355 | 0.2500 |
| 22 | Ca | 0.3306 | 0.5645 | 0.7500 |
| 23 | Ca | 0.6694 | 0.4355 | 0.2500 |
| 24 | Ca | 0.1694 | 0.0645 | 0.7500 |
| 25 | Br | 0.7321 | 0.6151 | 0.1221 |
| 26 | Br | 0.2321 | 0.8849 | 0.8779 |
| 27 | Br | 0.2321 | 0.8849 | 0.6221 |
| 28 | Br | 0.7321 | 0.6151 | 0.3779 |
| 29 | Br | 0.7679 | 0.1151 | 0.1221 |
| 30 | Br | 0.2679 | 0.3849 | 0.8779 |
| 31 | Br | 0.2679 | 0.3849 | 0.6221 |
| 32 | Br | 0.7679 | 0.1151 | 0.3779 |
| 33 | Ba | 0.3136 | 0.7368 | 0.2500 |
| 34 | Ba | 0.8136 | 0.7632 | 0.7500 |
| 35 | Ba | 0.1864 | 0.2368 | 0.2500 |
| 36 | Ba | 0.6864 | 0.2632 | 0.7500 |
| 37 | Pb | 0.2888 | 0.9755 | 0.1136 |
| 38 | Pb | 0.7888 | 0.5245 | 0.8864 |
| 39 | Pb | 0.7853 | 0.8183 | 0.0479 |
| 40 | Pb | 0.2853 | 0.6817 | 0.9521 |
| 41 | Pb | 0.2853 | 0.6817 | 0.5479 |
| 42 | Pb | 0.7853 | 0.8183 | 0.4521 |
| 43 | Pb | 0.7888 | 0.5245 | 0.6136 |
| 44 | Pb | 0.2888 | 0.9755 | 0.3864 |
| 45 | Pb | 0.2112 | 0.4755 | 0.1136 |
| 46 | Pb | 0.7112 | 0.0245 | 0.8864 |
| 47 | Pb | 0.7147 | 0.3183 | 0.0479 |
| 48 | Pb | 0.2147 | 0.1817 | 0.9521 |
| 49 | Pb | 0.2147 | 0.1817 | 0.5479 |
| 50 | Pb | 0.7147 | 0.3183 | 0.4521 |
| 51 | Pb | 0.7112 | 0.0245 | 0.6136 |
| 52 | Pb | 0.2112 | 0.4755 | 0.3864 |

It was repeated 3×2×1 times, which gives 312 atoms and a box 15.0 Å wide at its narrowest. The time step was 2 fs, set by the lightest atom.

### Heating until it flows

Three independent runs began at 100 K and were heated at 20 K/ps at zero pressure, with the cell free to change size and shape. The first run's table has every element. Each row is a mean over 2 ps. An element's order is the projection of its 20 strongest Bragg amplitudes on those of the crystal at rest, Re Σ F(hkl) F₀(hkl)* / Σ |F₀(hkl)|². Vibration lowers it gently, and melting takes it to 0. Its move is the mean squared shift, in Å², of its atoms' mean positions since two rows before. The order counts as lost from where its mean over the atoms stays under 0.25, which sliding layers or turning groups can bring about too. The box flows from where every element's move stays over 1.5 Å².

| T (K) | Enthalpy (meV/atom) | V (Å³/atom) | O order | Ca order | Br order | Ba order | Pb order | Mean order | O move | Ca move | Br move | Ba move | Pb move |
| --- | --- | --- | --- | --- | --- | --- | --- | --- | --- | --- | --- | --- | --- |
| 120 | 0.0 | 22.602 | 0.99 | 1.00 | 0.98 | 1.00 | 0.99 | 0.99 | 0.00 | 0.00 | 0.00 | 0.00 | 0.00 |
| 160 | 8.2 | 22.668 | 0.99 | 1.00 | 0.98 | 1.00 | 0.98 | 0.99 | 0.00 | 0.00 | 0.00 | 0.00 | 0.00 |
| 200 | 20.3 | 22.775 | 0.98 | 0.99 | 0.96 | 1.00 | 0.97 | 0.98 | 0.00 | 0.00 | 0.00 | 0.00 | 0.00 |
| 240 | 32.9 | 22.773 | 0.98 | 0.99 | 0.96 | 0.99 | 0.97 | 0.97 | 0.00 | 0.00 | 0.00 | 0.00 | 0.00 |
| 280 | 41.6 | 22.911 | 0.97 | 0.98 | 0.96 | 0.99 | 0.96 | 0.97 | 0.00 | 0.00 | 0.01 | 0.00 | 0.00 |
| 320 | 51.4 | 23.037 | 0.97 | 0.99 | 0.94 | 0.99 | 0.95 | 0.96 | 0.00 | 0.00 | 0.00 | 0.00 | 0.00 |
| 360 | 63.2 | 23.055 | 0.97 | 0.99 | 0.94 | 0.99 | 0.96 | 0.97 | 0.01 | 0.00 | 0.01 | 0.01 | 0.01 |
| 400 | 72.1 | 22.967 | 0.98 | 0.99 | 0.93 | 0.99 | 0.96 | 0.97 | 0.00 | 0.00 | 0.01 | 0.00 | 0.00 |
| 440 | 85.8 | 23.246 | 0.96 | 0.98 | 0.93 | 0.98 | 0.94 | 0.95 | 0.01 | 0.01 | 0.01 | 0.01 | 0.01 |
| 480 | 96.2 | 23.216 | 0.96 | 0.98 | 0.93 | 0.98 | 0.95 | 0.96 | 0.00 | 0.00 | 0.01 | 0.00 | 0.00 |
| 520 | 103.9 | 23.260 | 0.95 | 0.98 | 0.91 | 0.98 | 0.94 | 0.95 | 0.01 | 0.00 | 0.01 | 0.01 | 0.01 |
| 560 | 116.6 | 23.358 | 0.96 | 0.98 | 0.91 | 0.98 | 0.94 | 0.95 | 0.01 | 0.01 | 0.01 | 0.01 | 0.01 |
| 600 | 127.1 | 23.393 | 0.94 | 0.97 | 0.89 | 0.98 | 0.93 | 0.94 | 0.01 | 0.01 | 0.01 | 0.01 | 0.01 |
| 640 | 135.6 | 23.541 | 0.94 | 0.97 | 0.89 | 0.98 | 0.93 | 0.94 | 0.01 | 0.01 | 0.01 | 0.01 | 0.01 |
| 680 | 153.4 | 23.630 | 0.94 | 0.98 | 0.88 | 0.98 | 0.92 | 0.93 | 0.01 | 0.01 | 0.02 | 0.01 | 0.01 |
| 720 | 160.3 | 23.723 | 0.93 | 0.97 | 0.87 | 0.98 | 0.92 | 0.93 | 0.01 | 0.01 | 0.01 | 0.01 | 0.01 |
| 760 | 172.9 | 23.593 | 0.94 | 0.96 | 0.87 | 0.97 | 0.92 | 0.93 | 0.01 | 0.01 | 0.02 | 0.01 | 0.01 |
| 800 | 186.4 | 23.799 | 0.93 | 0.97 | 0.86 | 0.98 | 0.91 | 0.92 | 0.06 | 0.14 | 0.02 | 0.07 | 0.03 |
| 840 | 197.9 | 23.983 | 0.94 | 0.97 | 0.86 | 0.98 | 0.90 | 0.92 | 0.14 | 0.30 | 0.04 | 0.17 | 0.07 |
| 880 | 207.9 | 24.022 | 0.92 | 0.96 | 0.85 | 0.97 | 0.90 | 0.91 | 0.05 | 0.11 | 0.03 | 0.06 | 0.03 |
| 920 | 221.3 | 24.257 | 0.91 | 0.96 | 0.83 | 0.97 | 0.88 | 0.90 | 0.08 | 0.17 | 0.03 | 0.09 | 0.04 |
| 960 | 232.2 | 24.428 | 0.89 | 0.95 | 0.84 | 0.96 | 0.88 | 0.89 | 0.11 | 0.24 | 0.03 | 0.13 | 0.06 |
| 1000 | 252.5 | 24.465 | 0.89 | 0.93 | 0.83 | 0.96 | 0.87 | 0.88 | 0.01 | 0.01 | 0.03 | 0.01 | 0.01 |
| 1040 | 255.7 | 24.386 | 0.90 | 0.96 | 0.83 | 0.97 | 0.88 | 0.89 | 0.04 | 0.05 | 0.03 | 0.04 | 0.03 |
| 1080 | 271.8 | 24.538 | 0.87 | 0.93 | 0.79 | 0.95 | 0.86 | 0.87 | 0.03 | 0.05 | 0.04 | 0.03 | 0.03 |
| 1120 | 283.1 | 24.232 | 0.87 | 0.94 | 0.80 | 0.96 | 0.87 | 0.87 | 0.04 | 0.06 | 0.04 | 0.04 | 0.03 |
| 1160 | 287.1 | 24.408 | 0.90 | 0.95 | 0.80 | 0.96 | 0.87 | 0.88 | 0.08 | 0.15 | 0.05 | 0.09 | 0.05 |
| 1200 | 293.4 | 24.455 | 0.88 | 0.96 | 0.80 | 0.96 | 0.87 | 0.88 | 0.04 | 0.06 | 0.04 | 0.05 | 0.03 |
| 1240 | 318.1 | 24.908 | 0.86 | 0.94 | 0.78 | 0.95 | 0.85 | 0.86 | 0.08 | 0.11 | 0.08 | 0.06 | 0.06 |
| 1280 | 346.3 | 25.208 | 0.83 | 0.91 | 0.75 | 0.93 | 0.82 | 0.83 | 0.06 | 0.12 | 0.04 | 0.07 | 0.04 |
| 1320 | 344.0 | 24.895 | 0.84 | 0.92 | 0.76 | 0.95 | 0.85 | 0.85 | 0.09 | 0.13 | 0.06 | 0.09 | 0.06 |
| 1360 | 342.6 | 24.891 | 0.83 | 0.91 | 0.74 | 0.94 | 0.83 | 0.83 | 0.16 | 0.28 | 0.10 | 0.16 | 0.10 |
| 1400 | 376.2 | 24.949 | 0.81 | 0.89 | 0.73 | 0.92 | 0.80 | 0.81 | 0.10 | 0.17 | 0.09 | 0.10 | 0.06 |
| 1440 | 371.4 | 25.112 | 0.79 | 0.87 | 0.71 | 0.93 | 0.79 | 0.79 | 0.12 | 0.22 | 0.09 | 0.13 | 0.07 |
| 1480 | 375.8 | 25.232 | 0.81 | 0.92 | 0.76 | 0.94 | 0.81 | 0.82 | 0.07 | 0.11 | 0.08 | 0.07 | 0.04 |
| 1520 | 408.0 | 25.850 | 0.77 | 0.86 | 0.69 | 0.90 | 0.78 | 0.78 | 0.06 | 0.09 | 0.10 | 0.07 | 0.06 |
| 1560 | 413.0 | 25.920 | 0.73 | 0.86 | 0.68 | 0.90 | 0.75 | 0.75 | 0.09 | 0.12 | 0.11 | 0.09 | 0.06 |
| 1600 | 437.9 | 26.026 | 0.73 | 0.86 | 0.63 | 0.90 | 0.73 | 0.74 | 0.10 | 0.15 | 0.17 | 0.10 | 0.08 |
| 1640 | 431.0 | 26.116 | 0.73 | 0.85 | 0.64 | 0.89 | 0.67 | 0.72 | 0.12 | 0.19 | 0.12 | 0.12 | 0.10 |
| 1680 | 455.4 | 26.711 | 0.69 | 0.81 | 0.56 | 0.89 | 0.64 | 0.68 | 0.17 | 0.19 | 0.39 | 0.14 | 0.16 |
| 1720 | 459.6 | 26.541 | 0.70 | 0.84 | 0.58 | 0.87 | 0.67 | 0.70 | 0.13 | 0.14 | 0.28 | 0.13 | 0.12 |
| 1760 | 466.4 | 26.567 | 0.72 | 0.83 | 0.62 | 0.88 | 0.67 | 0.71 | 0.15 | 0.17 | 0.35 | 0.10 | 0.13 |
| 1800 | 469.0 | 26.257 | 0.70 | 0.81 | 0.63 | 0.89 | 0.71 | 0.72 | 0.12 | 0.13 | 0.32 | 0.12 | 0.11 |
| 1840 | 482.2 | 26.004 | 0.71 | 0.83 | 0.62 | 0.89 | 0.72 | 0.72 | 0.11 | 0.13 | 0.27 | 0.11 | 0.10 |
| 1880 | 523.1 | 26.353 | 0.65 | 0.81 | 0.56 | 0.86 | 0.67 | 0.67 | 0.16 | 0.09 | 0.29 | 0.09 | 0.11 |
| 1920 | 561.1 | 26.795 | 0.55 | 0.72 | 0.50 | 0.83 | 0.59 | 0.59 | 0.34 | 0.24 | 0.60 | 0.18 | 0.26 |
| 1960 | 590.0 | 27.346 | 0.46 | 0.61 | 0.38 | 0.72 | 0.52 | 0.50 | 0.82 | 0.64 | 2.20 | 0.48 | 0.56 |
| 2000 | 611.4 | 27.817 | 0.34 | 0.58 | 0.28 | 0.68 | 0.39 | 0.39 | 1.05 | 0.82 | 4.06 | 0.60 | 0.82 |
| 2040 | 670.0 | 28.617 | 0.19 | 0.41 | 0.12 | 0.48 | 0.20 | 0.22 | 3.36 | 1.76 | 10.20 | 2.75 | 2.37 |
| 2080 | 685.8 | 28.497 | 0.06 | 0.15 | 0.07 | 0.23 | 0.09 | 0.09 | 8.39 | 5.20 | 11.38 | 5.19 | 6.50 |
| 2120 | 749.0 | 29.414 | 0.02 | 0.06 | 0.01 | 0.03 | 0.02 | 0.02 | 13.52 | 8.69 | 16.18 | 9.03 | 10.84 |
| 2160 | 783.0 | 30.792 | 0.02 | -0.01 | -0.01 | 0.05 | 0.01 | 0.01 | 14.16 | 10.24 | 20.68 | 7.64 | 12.99 |
| 2200 | 790.4 | 31.354 | 0.02 | 0.01 | 0.01 | 0.05 | 0.02 | 0.02 | 16.23 | 12.86 | 23.56 | 10.17 | 14.06 |
| 2240 | 810.9 | 31.590 | -0.01 | 0.00 | 0.00 | 0.02 | 0.02 | 0.01 | 16.54 | 12.00 | 28.86 | 12.77 | 13.11 |

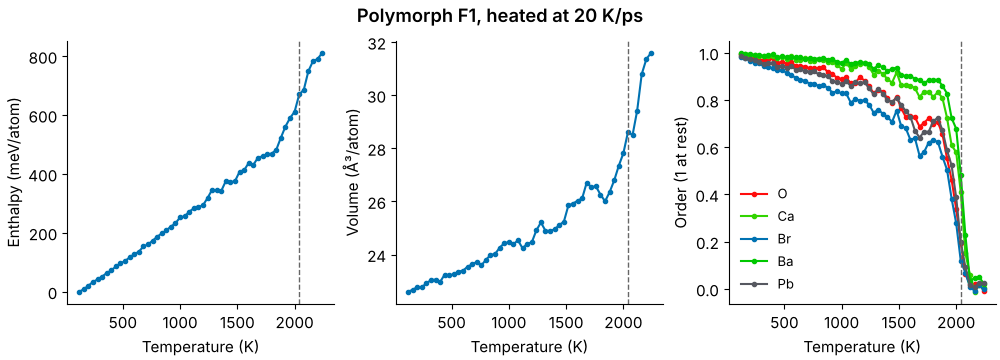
The enthalpy (from the first point), volume and each element's order as polymorph F1 is heated at 20 K/ps in the learned potential. The dashed line, at 2040 K, is where the order's mean over the atoms falls under 0.25 for good.

Heated at 20 K/ps, the crystal lost its order at about 2040 K and flowed from there. A perfect crystal with no surface superheats at this rate, so it would melt below where it flowed.

Another run, with the order's mean over the atoms, and the least move among the elements:

| T (K) | Enthalpy (meV/atom) | V (Å³/atom) | Mean order | Move |
| --- | --- | --- | --- | --- |
| 120 | 0.0 | 22.718 | 0.99 | 0.00 |
| 160 | 9.5 | 22.792 | 0.99 | 0.00 |
| 200 | 21.2 | 22.727 | 0.99 | 0.00 |
| 240 | 31.6 | 22.778 | 0.98 | 0.00 |
| 280 | 40.6 | 22.905 | 0.98 | 0.00 |
| 320 | 53.6 | 22.897 | 0.97 | 0.00 |
| 360 | 60.0 | 23.001 | 0.97 | 0.00 |
| 400 | 70.3 | 23.077 | 0.97 | 0.00 |
| 440 | 83.9 | 23.209 | 0.96 | 0.00 |
| 480 | 94.3 | 23.177 | 0.96 | 0.00 |
| 520 | 109.7 | 23.160 | 0.96 | 0.00 |
| 560 | 117.6 | 23.197 | 0.96 | 0.00 |
| 600 | 128.4 | 23.245 | 0.96 | 0.01 |
| 640 | 145.6 | 23.521 | 0.94 | 0.00 |
| 680 | 148.8 | 23.434 | 0.94 | 0.01 |
| 720 | 163.1 | 23.721 | 0.92 | 0.02 |
| 760 | 171.2 | 23.842 | 0.93 | 0.02 |
| 800 | 182.7 | 23.772 | 0.92 | 0.03 |
| 840 | 197.6 | 23.877 | 0.90 | 0.03 |
| 880 | 210.7 | 24.161 | 0.88 | 0.03 |
| 920 | 224.7 | 24.404 | 0.87 | 0.05 |
| 960 | 236.8 | 24.411 | 0.86 | 0.03 |
| 1000 | 242.5 | 24.675 | 0.87 | 0.07 |
| 1040 | 246.4 | 24.474 | 0.87 | 0.05 |
| 1080 | 261.5 | 24.845 | 0.86 | 0.05 |
| 1120 | 274.1 | 24.629 | 0.83 | 0.05 |
| 1160 | 276.0 | 24.390 | 0.85 | 0.03 |
| 1200 | 304.1 | 24.783 | 0.82 | 0.06 |
| 1240 | 313.5 | 24.988 | 0.81 | 0.04 |
| 1280 | 334.5 | 25.294 | 0.81 | 0.06 |
| 1320 | 329.5 | 25.473 | 0.82 | 0.06 |
| 1360 | 355.6 | 25.204 | 0.81 | 0.07 |
| 1400 | 362.7 | 25.364 | 0.79 | 0.04 |
| 1440 | 388.5 | 25.455 | 0.77 | 0.04 |
| 1480 | 388.8 | 25.593 | 0.77 | 0.06 |
| 1520 | 393.3 | 25.611 | 0.77 | 0.08 |
| 1560 | 415.7 | 25.754 | 0.77 | 0.08 |
| 1600 | 414.2 | 25.694 | 0.74 | 0.14 |
| 1640 | 449.8 | 25.728 | 0.73 | 0.08 |
| 1680 | 450.8 | 26.011 | 0.73 | 0.11 |
| 1720 | 474.9 | 26.159 | 0.65 | 0.13 |
| 1760 | 492.7 | 26.589 | 0.70 | 0.11 |
| 1800 | 510.4 | 27.023 | 0.66 | 0.25 |
| 1840 | 541.3 | 27.436 | 0.62 | 0.22 |
| 1880 | 562.1 | 27.432 | 0.55 | 0.19 |
| 1920 | 584.2 | 27.867 | 0.51 | 0.43 |
| 1960 | 625.2 | 28.639 | 0.33 | 1.50 |
| 2000 | 710.5 | 29.755 | 0.16 | 3.62 |
| 2040 | 734.4 | 31.002 | 0.09 | 5.91 |
| 2080 | 744.1 | 31.912 | 0.03 | 9.77 |
| 2120 | 757.0 | 31.202 | 0.02 | 10.52 |
| 2160 | 802.2 | 31.089 | 0.00 | 9.81 |
| 2200 | 831.8 | 31.563 | 0.00 | 6.33 |

Another run, with the order's mean over the atoms, and the least move among the elements:

| T (K) | Enthalpy (meV/atom) | V (Å³/atom) | Mean order | Move |
| --- | --- | --- | --- | --- |
| 120 | 0.0 | 22.711 | 0.99 | 0.00 |
| 160 | 8.3 | 22.724 | 0.99 | 0.00 |
| 200 | 17.9 | 22.713 | 0.99 | 0.00 |
| 240 | 31.3 | 22.822 | 0.98 | 0.00 |
| 280 | 40.6 | 23.026 | 0.98 | 0.00 |
| 320 | 51.9 | 23.117 | 0.97 | 0.00 |
| 360 | 65.1 | 22.982 | 0.97 | 0.00 |
| 400 | 75.9 | 23.065 | 0.95 | 0.00 |
| 440 | 84.0 | 23.207 | 0.96 | 0.00 |
| 480 | 97.1 | 23.551 | 0.93 | 0.01 |
| 520 | 107.2 | 23.598 | 0.93 | 0.01 |
| 560 | 117.3 | 23.461 | 0.94 | 0.02 |
| 600 | 129.2 | 23.323 | 0.94 | 0.01 |
| 640 | 132.0 | 23.541 | 0.94 | 0.02 |
| 680 | 151.4 | 23.771 | 0.93 | 0.01 |
| 720 | 161.8 | 23.595 | 0.92 | 0.01 |
| 760 | 169.8 | 23.770 | 0.92 | 0.01 |
| 800 | 179.3 | 23.570 | 0.93 | 0.03 |
| 840 | 200.4 | 23.741 | 0.93 | 0.03 |
| 880 | 205.0 | 24.022 | 0.91 | 0.02 |
| 920 | 211.2 | 23.988 | 0.91 | 0.02 |
| 960 | 234.0 | 24.634 | 0.89 | 0.03 |
| 1000 | 246.9 | 24.627 | 0.88 | 0.03 |
| 1040 | 249.2 | 24.248 | 0.89 | 0.04 |
| 1080 | 259.5 | 24.455 | 0.87 | 0.03 |
| 1120 | 284.0 | 24.648 | 0.86 | 0.04 |
| 1160 | 285.8 | 24.233 | 0.86 | 0.02 |
| 1200 | 287.9 | 24.445 | 0.84 | 0.05 |
| 1240 | 314.9 | 24.675 | 0.85 | 0.03 |
| 1280 | 327.4 | 24.996 | 0.86 | 0.04 |
| 1320 | 335.6 | 24.765 | 0.84 | 0.06 |
| 1360 | 344.0 | 24.875 | 0.83 | 0.03 |
| 1400 | 366.9 | 25.111 | 0.82 | 0.05 |
| 1440 | 371.0 | 24.534 | 0.81 | 0.03 |
| 1480 | 396.5 | 25.291 | 0.79 | 0.06 |
| 1520 | 412.2 | 25.906 | 0.77 | 0.05 |
| 1560 | 410.7 | 25.759 | 0.75 | 0.05 |
| 1600 | 421.8 | 25.442 | 0.78 | 0.07 |
| 1640 | 440.1 | 25.928 | 0.74 | 0.09 |
| 1680 | 448.4 | 25.641 | 0.76 | 0.05 |
| 1720 | 462.4 | 26.037 | 0.72 | 0.08 |
| 1760 | 500.8 | 26.809 | 0.64 | 0.16 |
| 1800 | 530.2 | 27.024 | 0.66 | 0.19 |
| 1840 | 508.4 | 26.776 | 0.68 | 0.18 |
| 1880 | 527.1 | 26.575 | 0.64 | 0.25 |
| 1920 | 525.0 | 26.776 | 0.67 | 0.14 |
| 1960 | 573.0 | 27.062 | 0.56 | 0.30 |
| 2000 | 591.6 | 27.802 | 0.50 | 0.26 |
| 2040 | 642.0 | 27.742 | 0.28 | 1.60 |
| 2080 | 701.4 | 28.620 | 0.21 | 1.75 |
| 2120 | 739.0 | 29.572 | 0.07 | 4.28 |
| 2160 | 755.3 | 30.364 | 0.02 | 8.36 |
| 2200 | 789.2 | 30.716 | 0.02 | 8.45 |
| 2240 | 774.1 | 30.578 | 0.00 | 8.69 |
| 2280 | 822.2 | 31.079 | 0.01 | 8.03 |

Read in the same way, the runs give:

| Run | Order lost (K) | Flows (K) |
| --- | --- | --- |
| 1 | 2040 | 2040 |
| 2 | 2000 | 2000 |
| 3 | 2080 | 2040 |

Over 3 independent heating runs the order was lost at 2040 ± 23 K. That error is the runs' scatter, and leaves out the potential's own. It is the standard error of the mean, or half the step between rows if that is larger.

### The crystal beside its own melt

A second copy of the box was melted, and cooled to 1440 K. That melt and the crystal were each followed there for 8 ps at zero pressure. The enthalpy is from the crystal at rest. Errors are from five blocks, and are doubled, since blocks so short are correlated.

|  | Enthalpy (meV/atom) | V (Å³/atom) |
| --- | --- | --- |
| Crystal | 405.6 ± 7.7 | 25.251 ± 0.178 |
| Melt | 548.5 ± 9.9 | 28.405 ± 0.419 |

So the heat of melting at that temperature is 548.5 − 405.6 = 143 ± 13 meV per atom, and the volume changes by 28.405/25.251 − 1 = 12%. A melt that is thick at that temperature may not have had time to settle, which those errors leave out.

A surface takes away the barrier to melting, so such a melt was stacked on a slab of the crystal 31.7 Å thick, cut across the c axis where that leaves the least dipole. That gave 936 atoms, 50.6 Å long, with two interfaces of 495 Å². Copies settled for 4 ps at each temperature and then ran for 40 ps at zero pressure. Melting takes up heat and freezing gives it out, so the enthalpy shows which side grows. The table has it in meV per atom, from the mean of each run's first three values.

| Time (ps) | 1160 K | 1310 K | 1460 K | 1600 K | 1750 K | 1890 K |
| --- | --- | --- | --- | --- | --- | --- |
| 1 | -2.6 | 10.0 | 6.8 | 1.4 | -1.5 | -19.8 |
| 3 | -2.9 | -9.8 | -2.7 | -1.9 | -8.8 | 3.7 |
| 5 | 5.6 | -0.2 | -4.0 | 0.6 | 10.3 | 16.1 |
| 7 | -2.2 | -5.3 | 0.6 | 9.8 | 16.0 | 13.7 |
| 9 | 0.5 | -5.8 | -0.5 | 8.1 | 18.4 | 17.1 |
| 11 | -4.2 | -12.0 | -13.9 | 5.7 | 23.6 | 19.8 |
| 13 | -9.1 | -17.2 | -15.2 | 10.9 | 40.9 | 34.7 |
| 15 | 4.2 | -20.7 | -9.6 | 13.4 | 49.4 | 30.0 |
| 17 | -4.5 | -13.9 | -1.0 | 14.2 | 43.0 | 36.4 |
| 19 | -1.4 | -15.9 | 0.1 | 14.1 | 59.5 | 36.0 |
| 21 | -3.7 | -9.1 | 2.4 | 19.6 | 69.9 | 43.1 |
| 23 | -4.7 | -9.9 | 0.9 | 23.0 | 55.2 | 29.6 |
| 25 | -1.9 | -9.9 | -1.6 | 44.5 | 63.7 | 28.1 |
| 27 | -8.2 | -11.6 | 5.8 | 41.8 | 70.6 | 42.3 |
| 29 | -5.5 | -12.7 | 7.3 | 39.6 | 65.0 | 35.1 |
| 31 | -6.6 | -20.3 | 16.0 | 42.2 | 67.6 | 34.8 |
| 33 | -9.9 | -17.9 | 21.4 | 50.1 | 65.9 | 49.8 |
| 35 | -3.9 | -18.1 | 17.6 | 60.5 | 69.5 | 43.6 |
| 37 | 0.5 | -21.4 | 17.2 | 61.9 | 73.9 | 34.4 |
| 39 | -1.5 | -27.2 | 29.6 | 69.7 | 76.5 | 49.3 |

The mean of the last three values, over the heat of melting of 143 meV per atom, is the run's rise, which is about the share of the box that melted between those times. It misses what melted sooner, so it can be small in a hot run whose slab has gone. Its error is from the scatter between successive values, taken 1.6 times since they are correlated. The table also gives the share of each element's atoms in the slab that ended within 1.5 Å of where they began, and the share of the melt's atoms within 0.7 Å of the crystal's lattice, carried on beyond its faces, at the start and at the end. A run melts if its rise is over 6% and over twice its error. If instead no element kept 30% of its places, its slab counts as gone, by melting while it settled, provided that a colder run melted. Otherwise it has only left its places, as sliding would do too. It grows if half the melt ends on the lattice, or if the enthalpy fell by 6% and the share on the lattice rose by 10 points, since a cold melt also gives out heat by relaxing.

| T (K) | Rise (%) | O kept (%) | Ca kept (%) | Br kept (%) | Ba kept (%) | Pb kept (%) | Melt on the lattice (%) | Verdict |
| --- | --- | --- | --- | --- | --- | --- | --- | --- |
| 1160 | -1 ± 4 | 100 | 100 | 89 | 100 | 99 | 2 to 3 | steady |
| 1310 | -16 ± 4 | 95 | 98 | 79 | 98 | 97 | 2 to 3 | steady |
| 1460 | 15 ± 4 | 64 | 71 | 53 | 71 | 67 | 3 to 3 | melts |
| 1600 | 45 ± 4 | 26 | 29 | 18 | 33 | 27 | 2 to 2 | melts |
| 1750 | 51 ± 5 | 0 | 0 | 0 | 4 | 1 | 2 to 2 | melts |
| 1890 | 30 ± 6 | 1 | 0 | 0 | 2 | 1 | 1 to 3 | melts |

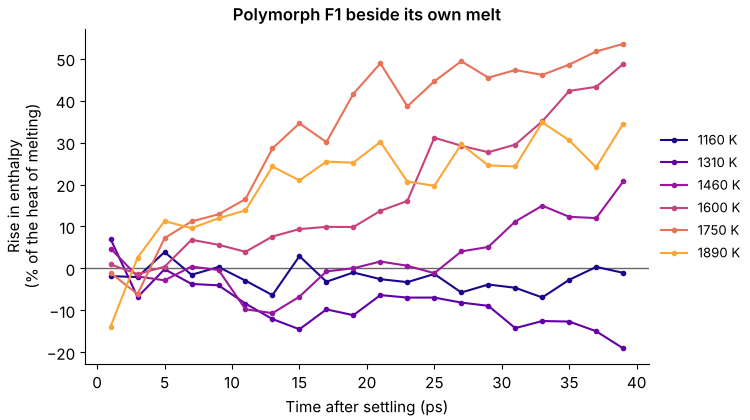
The enthalpy of a box of polymorph F1 and its melt against time, at 6 temperatures, from each run's start and as a share of the heat of melting. A rising line is melting, and a falling one is growth or a relaxing melt. A level line is a slab that neither melts nor grows, or one that has already gone.

Beside its own melt it melted from 1460 K, and at 1310 K did not clearly melt in 40 ps. It was never seen to grow, so the melting point may be well below 1460 K, and below runs in which the slab stood. A complex crystal grows far more slowly than it melts, and a slab this thin can melt a little below the bulk. This is melting to a liquid of the same composition, and a real sample may first split into other compounds, which takes longer than any of these runs.

### Runs at fixed temperatures

Independent runs began from the crystal at rest. Each settled for 10 ps and was measured for 20 ps at zero pressure, and then ran for 20 ps in its mean cell with a weak thermostat, so that the vibrations are undisturbed. The temperatures were chosen from the runs above. The enthalpy is measured from the crystal at rest, and errors are from five blocks.

| T set (K) | T found (K) | Enthalpy (meV/atom) | V (Å³/atom) | a (Å) | b (Å) | c (Å) | α (°) | β (°) | γ (°) |
| --- | --- | --- | --- | --- | --- | --- | --- | --- | --- |
| 300 | 298 | 78.3 ± 0.6 | 22.994 ± 0.029 | 5.943 ± 0.003 | 13.315 ± 0.012 | 15.111 ± 0.021 | 89.89 ± 0.06 | 90.00 ± 0.15 | 89.89 ± 0.08 |
| 550 | 550 | 146.8 ± 1.4 | 23.483 ± 0.059 | 5.984 ± 0.008 | 13.329 ± 0.016 | 15.312 ± 0.044 | 90.03 ± 0.16 | 90.04 ± 0.14 | 89.89 ± 0.14 |
| 825 | 821 | 222.4 ± 1.5 | 23.877 ± 0.095 | 6.002 ± 0.007 | 13.392 ± 0.032 | 15.451 ± 0.077 | 90.07 ± 0.06 | 89.82 ± 0.17 | 90.23 ± 0.20 |
| 1100 | 1080 | 297.1 ± 4.2 | 24.336 ± 0.110 | 6.022 ± 0.008 | 13.465 ± 0.048 | 15.613 ± 0.075 | 90.37 ± 0.19 | 90.26 ± 0.18 | 89.70 ± 0.47 |
| 1350 | 1336 | 377.0 ± 3.8 | 25.069 ± 0.051 | 6.036 ± 0.007 | 13.684 ± 0.037 | 15.788 ± 0.034 | 89.96 ± 0.24 | 89.27 ± 0.43 | 89.53 ± 0.16 |

A run that is still changing shows a drift. These are successive tenths of each measured stretch, as the enthalpy in meV per atom and V in Å³ per atom.

| Tenth | 300 K | 550 K | 825 K | 1100 K | 1350 K |
| --- | --- | --- | --- | --- | --- |
| 1 | 78.2, 23.003 | 143.9, 23.294 | 233.1, 23.811 | 311.3, 24.351 | 381.2, 25.225 |
| 2 | 77.8, 23.007 | 142.6, 23.325 | 218.1, 23.669 | 309.1, 24.723 | 384.0, 25.314 |
| 3 | 75.8, 23.042 | 139.5, 23.346 | 227.6, 23.689 | 300.4, 24.344 | 374.4, 25.128 |
| 4 | 76.4, 23.025 | 150.6, 23.546 | 221.0, 23.793 | 292.5, 23.871 | 376.0, 24.901 |
| 5 | 79.2, 23.127 | 149.1, 23.582 | 223.2, 23.646 | 284.0, 23.906 | 394.5, 25.099 |
| 6 | 79.5, 22.998 | 144.1, 23.739 | 225.0, 23.822 | 285.3, 24.253 | 382.3, 24.990 |
| 7 | 79.4, 22.848 | 147.1, 23.514 | 219.7, 24.207 | 295.5, 24.430 | 358.6, 24.749 |
| 8 | 79.3, 22.942 | 148.5, 23.598 | 215.6, 24.238 | 292.7, 24.239 | 377.5, 25.238 |
| 9 | 80.1, 22.895 | 150.6, 23.466 | 218.2, 23.815 | 298.8, 24.504 | 375.0, 25.111 |
| 10 | 77.5, 23.054 | 151.9, 23.420 | 222.6, 24.085 | 301.3, 24.741 | 366.8, 24.934 |

Straight lines were put through the runs at 300, 550, 825, 1100 and 1350 K. They take the two coldest runs, and further ones for as long as the framework stands, no element diffuses and the relaxed frame stays within 3 meV per atom of the coldest's (below). A line's slope is Σ (T − T̄) y / Σ (T − T̄)², where T is the temperature found and Σ (T − T̄)² = 679196 K². With y = ln V, the volume's expansion is 54.290/679196 = 80 ± 5 × 10⁻⁶/K. The same for a, b and c gives 14 ± 2, 25 ± 6 and 41 ± 3 × 10⁻⁶/K. With y the enthalpy in meV, the heat capacity is 194868/679196 = 0.2869 meV/K per atom, or 3.33 ± 0.05 k. The errors are from the blocks' errors, or from the points' scatter about the line where that is larger. These are means over that range with classical nuclei, and a classical harmonic crystal has exactly 3 k.

### Whether it survives

The last frame of each run was relaxed at 0 K, cell and all. A crystal that only vibrated returns to its starting energy, one that gathered defects ends above it, and an end below it is a lower structure or distortion that this box can hold. The framework counts as standing if the order's mean over the atoms is over 0.2 and some element's is over 0.3.

| T (K) | O order | Ca order | Br order | Ba order | Pb order | Mean order | Relaxed energy (meV/atom) | Relaxed V (Å³/atom) | Atoms off their sites |
| --- | --- | --- | --- | --- | --- | --- | --- | --- | --- |
| 300 | 0.98 | 0.99 | 0.96 | 1.00 | 0.97 | 0.98 | 0.0 | 22.583 | 0 |
| 550 | 0.94 | 0.97 | 0.91 | 0.98 | 0.93 | 0.94 | 0.0 | 22.573 | 24 Ca, 24 Ba |
| 825 | 0.93 | 0.97 | 0.86 | 0.98 | 0.91 | 0.92 | 1.5 | 22.552 | 12 Ca |
| 1100 | 0.86 | 0.93 | 0.78 | 0.95 | 0.84 | 0.85 | 2.4 | 22.414 | 24 O, 12 Ca, 6 Ba |
| 1350 | 0.81 | 0.90 | 0.73 | 0.93 | 0.80 | 0.81 | 2.2 | 22.482 | 12 O, 15 Ca, 6 Ba |

The framework stood for 50 ps at 300, 550, 825, 1100 and 1350 K. Relaxed at 0 K, the last frame from 300 K returned to the starting structure. That from 1100 K ended 2.4 meV per atom above the starting structure, with 42 atoms more than 0.7 Å from any starting site of their element, and 825 and 1350 K gave a higher state too. That from 550 K ended level with the starting structure, with 48 atoms more than 0.7 Å from any starting site of their element. Most Ca atoms were at some time over 1 Å from their first site at 550, 825 and 1350 K, though no D was resolved. Wide swings, groups that turn or tilt, and a few hops can each do that. No element's own diffusion was resolved while the framework stood.

### Thermal motion

The atoms' paths were followed over the last 40 ps of each run.

The mean squared displacement of O, in Å²:

| Time (ps) | 300 K | 550 K | 825 K | 1100 K | 1350 K |
| --- | --- | --- | --- | --- | --- |
| 0.05 | 0.044 | 0.084 | 0.126 | 0.175 | 0.226 |
| 0.10 | 0.043 | 0.088 | 0.143 | 0.210 | 0.285 |
| 0.15 | 0.058 | 0.117 | 0.187 | 0.267 | 0.348 |
| 0.25 | 0.078 | 0.160 | 0.265 | 0.381 | 0.499 |
| 0.45 | 0.090 | 0.188 | 0.331 | 0.468 | 0.625 |
| 0.75 | 0.098 | 0.207 | 0.369 | 0.518 | 0.701 |
| 1.35 | 0.087 | 0.190 | 0.359 | 0.513 | 0.692 |
| 2.30 | 0.079 | 0.162 | 0.331 | 0.473 | 0.673 |
| 4.00 | 0.080 | 0.180 | 0.392 | 0.515 | 0.641 |
| 6.00 | 0.082 | 0.175 | 0.415 | 0.516 | 0.664 |
| 8.00 | 0.079 | 0.171 | 0.425 | 0.514 | 0.652 |
| 10.00 | 0.082 | 0.173 | 0.429 | 0.504 | 0.674 |
| 12.00 | 0.090 | 0.186 | 0.428 | 0.473 | 0.658 |
| 14.00 | 0.089 | 0.202 | 0.414 | 0.476 | 0.696 |
| 16.00 | 0.091 | 0.180 | 0.375 | 0.502 | 0.672 |

The mean squared displacement of Ca, in Å²:

| Time (ps) | 300 K | 550 K | 825 K | 1100 K | 1350 K |
| --- | --- | --- | --- | --- | --- |
| 0.05 | 0.033 | 0.061 | 0.090 | 0.122 | 0.149 |
| 0.10 | 0.053 | 0.103 | 0.163 | 0.231 | 0.290 |
| 0.15 | 0.047 | 0.099 | 0.169 | 0.247 | 0.321 |
| 0.25 | 0.067 | 0.138 | 0.235 | 0.340 | 0.437 |
| 0.45 | 0.082 | 0.163 | 0.293 | 0.410 | 0.526 |
| 0.75 | 0.088 | 0.194 | 0.383 | 0.553 | 0.705 |
| 1.35 | 0.075 | 0.173 | 0.404 | 0.567 | 0.738 |
| 2.30 | 0.068 | 0.147 | 0.383 | 0.535 | 0.725 |
| 4.00 | 0.067 | 0.161 | 0.464 | 0.575 | 0.645 |
| 6.00 | 0.069 | 0.158 | 0.543 | 0.582 | 0.700 |
| 8.00 | 0.066 | 0.153 | 0.546 | 0.569 | 0.672 |
| 10.00 | 0.066 | 0.155 | 0.556 | 0.561 | 0.714 |
| 12.00 | 0.074 | 0.167 | 0.556 | 0.570 | 0.705 |
| 14.00 | 0.080 | 0.184 | 0.549 | 0.567 | 0.768 |
| 16.00 | 0.081 | 0.156 | 0.487 | 0.530 | 0.686 |

The mean squared displacement of Br, in Å²:

| Time (ps) | 300 K | 550 K | 825 K | 1100 K | 1350 K |
| --- | --- | --- | --- | --- | --- |
| 0.05 | 0.022 | 0.041 | 0.062 | 0.082 | 0.100 |
| 0.10 | 0.075 | 0.137 | 0.210 | 0.281 | 0.343 |
| 0.15 | 0.131 | 0.241 | 0.374 | 0.507 | 0.626 |
| 0.25 | 0.192 | 0.362 | 0.579 | 0.807 | 1.030 |
| 0.45 | 0.198 | 0.383 | 0.628 | 0.850 | 1.150 |
| 0.75 | 0.169 | 0.353 | 0.622 | 0.825 | 1.108 |
| 1.35 | 0.174 | 0.340 | 0.548 | 0.762 | 1.032 |
| 2.30 | 0.153 | 0.304 | 0.525 | 0.738 | 1.017 |
| 4.00 | 0.152 | 0.296 | 0.526 | 0.755 | 1.009 |
| 6.00 | 0.157 | 0.311 | 0.539 | 0.756 | 0.976 |
| 8.00 | 0.150 | 0.310 | 0.562 | 0.741 | 0.986 |
| 10.00 | 0.161 | 0.314 | 0.554 | 0.734 | 1.011 |
| 12.00 | 0.164 | 0.315 | 0.541 | 0.725 | 1.032 |
| 14.00 | 0.165 | 0.324 | 0.556 | 0.712 | 1.026 |
| 16.00 | 0.170 | 0.306 | 0.533 | 0.732 | 0.986 |

The mean squared displacement of Ba, in Å²:

| Time (ps) | 300 K | 550 K | 825 K | 1100 K | 1350 K |
| --- | --- | --- | --- | --- | --- |
| 0.05 | 0.013 | 0.025 | 0.036 | 0.048 | 0.058 |
| 0.10 | 0.042 | 0.080 | 0.118 | 0.159 | 0.195 |
| 0.15 | 0.071 | 0.136 | 0.205 | 0.279 | 0.348 |
| 0.25 | 0.090 | 0.185 | 0.293 | 0.410 | 0.536 |
| 0.45 | 0.085 | 0.180 | 0.299 | 0.420 | 0.556 |
| 0.75 | 0.103 | 0.223 | 0.386 | 0.527 | 0.679 |
| 1.35 | 0.083 | 0.181 | 0.350 | 0.484 | 0.649 |
| 2.30 | 0.075 | 0.157 | 0.334 | 0.469 | 0.633 |
| 4.00 | 0.072 | 0.175 | 0.397 | 0.481 | 0.575 |
| 6.00 | 0.078 | 0.174 | 0.421 | 0.504 | 0.620 |
| 8.00 | 0.073 | 0.175 | 0.435 | 0.479 | 0.608 |
| 10.00 | 0.080 | 0.172 | 0.438 | 0.466 | 0.614 |
| 12.00 | 0.084 | 0.181 | 0.436 | 0.485 | 0.593 |
| 14.00 | 0.079 | 0.201 | 0.440 | 0.461 | 0.637 |
| 16.00 | 0.083 | 0.183 | 0.388 | 0.473 | 0.620 |

The mean squared displacement of Pb, in Å²:

| Time (ps) | 300 K | 550 K | 825 K | 1100 K | 1350 K |
| --- | --- | --- | --- | --- | --- |
| 0.05 | 0.008 | 0.017 | 0.024 | 0.032 | 0.039 |
| 0.10 | 0.028 | 0.055 | 0.081 | 0.108 | 0.132 |
| 0.15 | 0.051 | 0.099 | 0.148 | 0.198 | 0.244 |
| 0.25 | 0.078 | 0.157 | 0.242 | 0.330 | 0.419 |
| 0.45 | 0.086 | 0.176 | 0.290 | 0.394 | 0.523 |
| 0.75 | 0.088 | 0.180 | 0.311 | 0.422 | 0.570 |
| 1.35 | 0.077 | 0.167 | 0.291 | 0.406 | 0.539 |
| 2.30 | 0.069 | 0.138 | 0.258 | 0.365 | 0.523 |
| 4.00 | 0.071 | 0.154 | 0.305 | 0.406 | 0.494 |
| 6.00 | 0.071 | 0.153 | 0.308 | 0.406 | 0.516 |
| 8.00 | 0.068 | 0.147 | 0.325 | 0.398 | 0.511 |
| 10.00 | 0.075 | 0.150 | 0.318 | 0.383 | 0.525 |
| 12.00 | 0.079 | 0.162 | 0.318 | 0.359 | 0.524 |
| 14.00 | 0.076 | 0.166 | 0.317 | 0.378 | 0.530 |
| 16.00 | 0.081 | 0.153 | 0.300 | 0.408 | 0.513 |

U is the variance of an atom's position along one direction, for the atoms that kept to one site, with their mean position over each picosecond within 1 Å of it, and B = 8π²U is the thermal factor that diffraction would measure. Their errors are from the scatter among copies of one site, and from how far the run was off its temperature, and are doubled, since the copies don't move independently. The counts and the furthest move compare an atom's mean position in the last picosecond with that in the first, so they leave out vibration and fast turning. D is a sixth of the slope of the mean squared displacement, between a tenth and four tenths of the run. It is resolved if it's over three times its error, from resampling the atoms, and ten atoms went beyond 2 Å, or if it's over twice its error and five went beyond 6 Å. The element then diffuses if two went beyond 6 Å, and otherwise D is an upper limit. Short of that, it changes place if any atom went beyond 2 Å, and strays if over a quarter of its atoms didn't keep to one site. Otherwise it vibrates, off its site if half its atoms ended over 0.5 Å from any.

| T (K) | Element | Atoms | Kept one site | Median from a site (Å) | U (Å²) | B (Å²) | Over 2 Å | Over 6 Å | Furthest (Å) | D (cm²/s) | Verdict |
| --- | --- | --- | --- | --- | --- | --- | --- | --- | --- | --- | --- |
| 300 | O | 120 | 120 | 0.07 | 0.0140 ± 0.0002 | 1.10 ± 0.02 | 0 | 0 | 0.2 | not resolved | vibrates |
| 300 | Ca | 24 | 24 | 0.07 | 0.0122 ± 0.0002 | 0.97 ± 0.02 | 0 | 0 | 0.1 | not resolved | vibrates |
| 300 | Br | 48 | 48 | 0.07 | 0.0270 ± 0.0007 | 2.14 ± 0.05 | 0 | 0 | 0.2 | not resolved | vibrates |
| 300 | Ba | 24 | 24 | 0.08 | 0.0136 ± 0.0003 | 1.07 ± 0.02 | 0 | 0 | 0.1 | not resolved | vibrates |
| 300 | Pb | 96 | 96 | 0.07 | 0.0125 ± 0.0002 | 0.98 ± 0.02 | 0 | 0 | 0.2 | not resolved | vibrates |
| 550 | O | 120 | 120 | 0.63 | 0.0298 ± 0.0003 | 2.35 ± 0.02 | 0 | 0 | 0.3 | not resolved | vibrates off its site |
| 550 | Ca | 24 | 0 | 0.91 | none | none | 0 | 0 | 0.3 | not resolved | strays |
| 550 | Br | 48 | 48 | 0.22 | 0.0529 ± 0.0013 | 4.18 ± 0.10 | 0 | 0 | 0.3 | not resolved | vibrates |
| 550 | Ba | 24 | 24 | 0.72 | 0.0296 ± 0.0007 | 2.34 ± 0.06 | 0 | 0 | 0.3 | not resolved | vibrates off its site |
| 550 | Pb | 96 | 96 | 0.43 | 0.0262 ± 0.0004 | 2.07 ± 0.03 | 0 | 0 | 0.3 | not resolved | vibrates |
| 825 | O | 120 | 120 | 0.35 | 0.0636 ± 0.0008 | 5.02 ± 0.06 | 0 | 0 | 0.6 | not resolved | vibrates |
| 825 | Ca | 24 | 1 | 0.53 | none | none | 0 | 0 | 0.9 | not resolved | strays |
| 825 | Br | 48 | 48 | 0.18 | 0.0891 ± 0.0020 | 7.04 ± 0.16 | 0 | 0 | 0.6 | not resolved | vibrates |
| 825 | Ba | 24 | 24 | 0.42 | 0.0645 ± 0.0012 | 5.09 ± 0.10 | 0 | 0 | 0.6 | not resolved | vibrates |
| 825 | Pb | 96 | 96 | 0.23 | 0.0488 ± 0.0007 | 3.85 ± 0.05 | 0 | 0 | 0.5 | not resolved | vibrates |
| 1100 | O | 120 | 120 | 0.33 | 0.0813 ± 0.0030 | 6.42 ± 0.24 | 0 | 0 | 0.7 | not resolved | vibrates |
| 1100 | Ca | 24 | 14 | 0.46 | 0.0883 ± 0.0037 | 6.97 ± 0.29 | 0 | 0 | 0.9 | not resolved | strays |
| 1100 | Br | 48 | 48 | 0.27 | 0.1233 ± 0.0053 | 9.74 ± 0.42 | 0 | 0 | 0.7 | not resolved | vibrates |
| 1100 | Ba | 24 | 24 | 0.35 | 0.0781 ± 0.0035 | 6.16 ± 0.27 | 0 | 0 | 0.6 | not resolved | vibrates |
| 1100 | Pb | 96 | 96 | 0.30 | 0.0634 ± 0.0024 | 5.00 ± 0.19 | 0 | 0 | 0.6 | not resolved | vibrates |
| 1350 | O | 120 | 119 | 0.44 | 0.1082 ± 0.0025 | 8.55 ± 0.20 | 0 | 0 | 0.6 | not resolved | vibrates |
| 1350 | Ca | 24 | 6 | 0.64 | 0.1061 ± 0.0043 | 8.38 ± 0.34 | 0 | 0 | 0.6 | not resolved | strays |
| 1350 | Br | 48 | 48 | 0.23 | 0.1675 ± 0.0057 | 13.22 ± 0.45 | 0 | 0 | 0.9 | not resolved | vibrates |
| 1350 | Ba | 24 | 21 | 0.48 | 0.1003 ± 0.0028 | 7.92 ± 0.22 | 0 | 0 | 0.5 | not resolved | vibrates |
| 1350 | Pb | 96 | 96 | 0.38 | 0.0844 ± 0.0020 | 6.66 ± 0.16 | 0 | 0 | 0.6 | not resolved | vibrates |

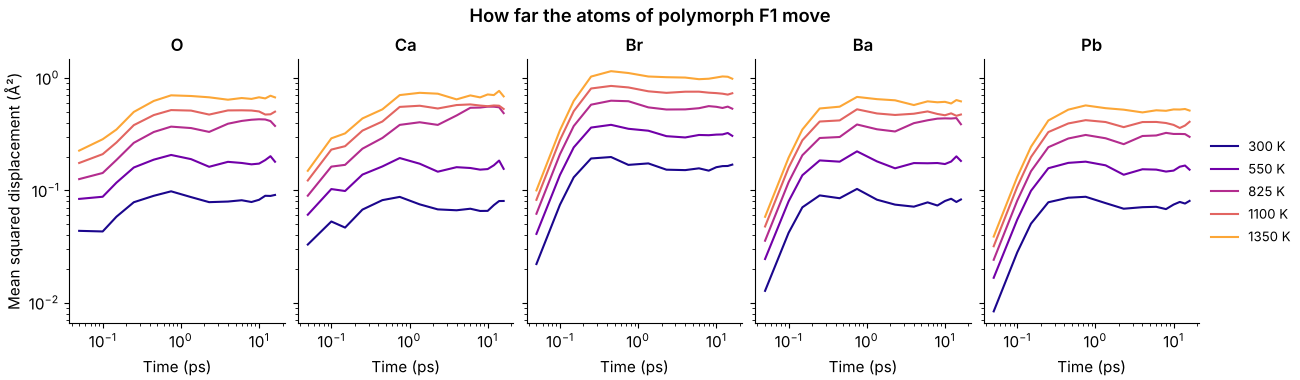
Each element's mean squared displacement against time in polymorph F1, with no defects put in. A level line is bounded motion, such as vibration or a group's turning, and one that keeps rising is hopping, diffusion or the sliding of layers or chains.

### Radial distributions

g(r) is the density of one element's atoms at a distance r from another's, over their mean density. It was gathered in the mean cell in steps of 0.05 Å, and is printed in steps of 0.1 Å from the first that isn't empty.

At 300 K:

| r (Å) | O–O | O–Ca | O–Br | O–Ba | O–Pb | Ca–Ca | Ca–Br | Ca–Ba | Ca–Pb | Br–Br | Br–Ba | Br–Pb | Ba–Ba | Ba–Pb | Pb–Pb |
| --- | --- | --- | --- | --- | --- | --- | --- | --- | --- | --- | --- | --- | --- | --- | --- |
| 2.05 | 0 | 0 | 0 | 0 | 1.95 | 0 | 0 | 0 | 0 | 0 | 0 | 0 | 0 | 0 | 0 |
| 2.15 | 0 | 0.73 | 0 | 0 | 12.72 | 0 | 0 | 0 | 0 | 0 | 0 | 0 | 0 | 0 | 0 |
| 2.25 | 0 | 8.18 | 0 | 0 | 8.64 | 0 | 0 | 0 | 0 | 0 | 0 | 0 | 0 | 0 | 0 |
| 2.35 | 0 | 15.57 | 0 | 0.01 | 1.40 | 0 | 0 | 0 | 0 | 0 | 0 | 0 | 0 | 0 | 0 |
| 2.45 | 0 | 9.82 | 0 | 0.23 | 0.08 | 0 | 0 | 0 | 0 | 0 | 0 | 0 | 0 | 0 | 0 |
| 2.55 | 0 | 3.88 | 0 | 3.04 | 0 | 0 | 0 | 0 | 0 | 0 | 0 | 0 | 0 | 0 | 0 |
| 2.65 | 0.02 | 1.86 | 0 | 9.02 | 0 | 0 | 0 | 0 | 0 | 0 | 0 | 0.03 | 0 | 0 | 0 |
| 2.75 | 0.51 | 0.83 | 0 | 10.69 | 0 | 0 | 0.09 | 0 | 0 | 0 | 0 | 0.45 | 0 | 0 | 0 |
| 2.85 | 2.72 | 0.27 | 0 | 6.18 | 0 | 0 | 0.88 | 0 | 0 | 0 | 0 | 2.14 | 0 | 0 | 0 |
| 2.95 | 5.10 | 0.10 | 0 | 1.98 | 0 | 0 | 4.57 | 0 | 0 | 0 | 0 | 2.69 | 0 | 0 | 0 |
| 3.05 | 4.67 | 0.05 | 0.01 | 0.47 | 0 | 0 | 7.43 | 0 | 0 | 0 | 0.01 | 1.21 | 0 | 0 | 0 |
| 3.15 | 3.13 | 0.02 | 0.11 | 0.07 | 0 | 0 | 6.55 | 0 | 0.03 | 0 | 0.09 | 0.65 | 0 | 0 | 0 |
| 3.25 | 2.17 | 0 | 0.50 | 0.01 | 0 | 0 | 3.46 | 0 | 1.11 | 0 | 0.55 | 0.94 | 0 | 0 | 0 |
| 3.35 | 1.29 | 0.01 | 1.64 | 0 | 0 | 0 | 1.24 | 0 | 6.34 | 0.03 | 2.13 | 1.81 | 0 | 0 | 0.03 |
| 3.45 | 0.54 | 0.05 | 3.16 | 0 | 0 | 0 | 0.33 | 0 | 8.42 | 0.12 | 3.87 | 2.41 | 0 | 0 | 0.29 |
| 3.55 | 0.11 | 0.11 | 4.19 | 0.03 | 0.01 | 0 | 0.12 | 0.06 | 3.63 | 0.51 | 4.34 | 2.51 | 0 | 0.16 | 1.39 |
| 3.65 | 0.01 | 0.42 | 3.58 | 0.15 | 0.06 | 0 | 0.01 | 0.40 | 1.34 | 1.00 | 3.96 | 2.65 | 0 | 1.44 | 3.83 |
| 3.75 | 0 | 0.66 | 2.52 | 0.44 | 0.17 | 0 | 0 | 2.30 | 2.25 | 1.75 | 2.74 | 2.54 | 0 | 3.37 | 5.29 |
| 3.85 | 0 | 0.83 | 1.95 | 0.88 | 0.36 | 0 | 0 | 6.06 | 2.88 | 1.73 | 2.21 | 2.34 | 0 | 3.10 | 3.95 |
| 3.95 | 0.03 | 0.64 | 1.69 | 0.95 | 0.60 | 0 | 0.01 | 7.80 | 1.75 | 1.52 | 1.79 | 2.06 | 0 | 2.29 | 1.81 |
| 4.05 | 0.20 | 0.36 | 1.49 | 0.49 | 0.94 | 0 | 0.01 | 7.26 | 0.45 | 0.84 | 1.76 | 1.94 | 0 | 2.75 | 1.25 |
| 4.15 | 0.74 | 0.13 | 1.22 | 0.15 | 1.20 | 0 | 0.06 | 4.46 | 0.05 | 0.35 | 2.03 | 1.86 | 0 | 3.29 | 0.90 |
| 4.25 | 1.16 | 0.01 | 0.92 | 0.02 | 1.18 | 0 | 0.18 | 1.66 | 0 | 0.17 | 2.28 | 1.46 | 0 | 3.33 | 0.45 |
| 4.35 | 1.16 | 0.03 | 0.83 | 0 | 0.83 | 0 | 0.48 | 1.21 | 0 | 0.04 | 1.63 | 1.00 | 0 | 3.47 | 0.54 |
| 4.45 | 0.79 | 0.24 | 0.83 | 0 | 0.70 | 0 | 0.98 | 2.37 | 0 | 0.01 | 1.31 | 0.52 | 0 | 3.76 | 0.67 |
| 4.55 | 0.63 | 0.92 | 0.83 | 0.04 | 1.06 | 0 | 1.73 | 3.37 | 0 | 0 | 0.81 | 0.21 | 0 | 2.99 | 0.86 |
| 4.65 | 0.72 | 1.66 | 0.94 | 0.23 | 1.72 | 0 | 2.06 | 2.74 | 0 | 0 | 0.43 | 0.09 | 0 | 1.93 | 0.90 |
| 4.75 | 0.81 | 1.13 | 1.05 | 0.73 | 2.18 | 0 | 2.14 | 1.28 | 0 | 0.01 | 0.15 | 0.06 | 0 | 1.04 | 0.78 |
| 4.85 | 0.80 | 0.60 | 1.16 | 1.63 | 2.21 | 0 | 1.73 | 0.35 | 0 | 0.05 | 0.05 | 0.11 | 0 | 0.42 | 0.55 |
| 4.95 | 0.80 | 0.90 | 1.34 | 1.93 | 1.66 | 0 | 0.86 | 0.09 | 0 | 0.05 | 0.01 | 0.19 | 0 | 0.18 | 0.40 |
| 5.05 | 0.71 | 1.34 | 1.39 | 1.76 | 1.03 | 0 | 0.42 | 0.02 | 0 | 0.12 | 0 | 0.38 | 0 | 0.04 | 0.27 |
| 5.15 | 0.54 | 0.93 | 1.43 | 1.13 | 0.75 | 0 | 0.10 | 0.19 | 0.01 | 0.21 | 0 | 0.59 | 0 | 0 | 0.31 |
| 5.25 | 0.42 | 0.30 | 1.22 | 0.73 | 0.71 | 0 | 0.03 | 0.66 | 0.04 | 0.41 | 0 | 1.06 | 0 | 0 | 0.52 |
| 5.35 | 0.39 | 0.04 | 1.04 | 1.08 | 0.73 | 0 | 0 | 1.58 | 0.18 | 0.58 | 0.02 | 1.41 | 0 | 0 | 0.59 |
| 5.45 | 0.38 | 0 | 0.91 | 1.69 | 0.71 | 0 | 0 | 2.00 | 0.38 | 0.95 | 0.06 | 1.54 | 0 | 0 | 0.56 |
| 5.55 | 0.43 | 0.01 | 1.01 | 1.61 | 0.80 | 0.04 | 0.01 | 1.80 | 0.68 | 1.32 | 0.14 | 1.29 | 0.12 | 0 | 0.57 |
| 5.65 | 0.64 | 0.05 | 1.16 | 1.01 | 1.06 | 0.22 | 0.06 | 1.03 | 0.97 | 2.02 | 0.43 | 1.10 | 0.43 | 0 | 0.78 |
| 5.75 | 0.94 | 0.24 | 1.19 | 0.39 | 1.33 | 1.22 | 0.20 | 0.47 | 1.24 | 2.77 | 0.97 | 0.87 | 1.71 | 0 | 1.14 |
| 5.85 | 1.34 | 0.61 | 1.13 | 0.16 | 1.47 | 3.25 | 0.45 | 0.14 | 1.58 | 3.43 | 1.76 | 0.64 | 3.10 | 0 | 1.46 |
| 5.95 | 1.54 | 1.17 | 0.98 | 0.25 | 1.30 | 4.69 | 0.83 | 0.01 | 1.93 | 3.22 | 2.79 | 0.43 | 3.62 | 0 | 1.69 |

At 550 K:

| r (Å) | O–O | O–Ca | O–Br | O–Ba | O–Pb | Ca–Ca | Ca–Br | Ca–Ba | Ca–Pb | Br–Br | Br–Ba | Br–Pb | Ba–Ba | Ba–Pb | Pb–Pb |
| --- | --- | --- | --- | --- | --- | --- | --- | --- | --- | --- | --- | --- | --- | --- | --- |
| 1.95 | 0 | 0 | 0 | 0 | 0.07 | 0 | 0 | 0 | 0 | 0 | 0 | 0 | 0 | 0 | 0 |
| 2.05 | 0 | 0.09 | 0 | 0 | 3.18 | 0 | 0 | 0 | 0 | 0 | 0 | 0 | 0 | 0 | 0 |
| 2.15 | 0 | 2.11 | 0 | 0 | 10.61 | 0 | 0 | 0 | 0 | 0 | 0 | 0 | 0 | 0 | 0 |
| 2.25 | 0 | 8.89 | 0 | 0 | 8.28 | 0 | 0 | 0 | 0 | 0 | 0 | 0 | 0 | 0 | 0 |
| 2.35 | 0 | 12.23 | 0 | 0.07 | 2.48 | 0 | 0 | 0 | 0 | 0 | 0 | 0 | 0 | 0 | 0 |
| 2.45 | 0 | 8.89 | 0 | 1.14 | 0.44 | 0 | 0 | 0 | 0 | 0 | 0 | 0 | 0 | 0 | 0 |
| 2.55 | 0 | 4.48 | 0 | 4.31 | 0.07 | 0 | 0 | 0 | 0 | 0 | 0 | 0 | 0 | 0 | 0 |
| 2.65 | 0.14 | 2.24 | 0 | 7.62 | 0.01 | 0 | 0.01 | 0 | 0 | 0 | 0 | 0.11 | 0 | 0 | 0 |
| 2.75 | 0.83 | 1.20 | 0 | 8.12 | 0 | 0 | 0.33 | 0 | 0 | 0 | 0 | 0.72 | 0 | 0 | 0 |
| 2.85 | 2.49 | 0.59 | 0 | 5.74 | 0 | 0 | 1.67 | 0 | 0 | 0 | 0 | 1.85 | 0 | 0 | 0 |
| 2.95 | 4.05 | 0.35 | 0.01 | 3.14 | 0 | 0 | 4.26 | 0 | 0 | 0 | 0.01 | 1.95 | 0 | 0 | 0 |
| 3.05 | 4.40 | 0.26 | 0.09 | 1.25 | 0 | 0 | 5.76 | 0 | 0.01 | 0 | 0.05 | 1.43 | 0 | 0 | 0 |
| 3.15 | 3.53 | 0.18 | 0.33 | 0.49 | 0 | 0 | 5.30 | 0 | 0.36 | 0 | 0.27 | 1.08 | 0 | 0 | 0 |
| 3.25 | 2.33 | 0.13 | 0.82 | 0.15 | 0 | 0 | 3.64 | 0 | 1.84 | 0.04 | 1.14 | 1.37 | 0 | 0 | 0.03 |
| 3.35 | 1.51 | 0.14 | 1.73 | 0.05 | 0 | 0 | 2.09 | 0 | 4.94 | 0.12 | 2.09 | 1.85 | 0 | 0 | 0.17 |
| 3.45 | 0.73 | 0.17 | 2.79 | 0.04 | 0.01 | 0 | 1.07 | 0 | 6.73 | 0.27 | 2.82 | 2.10 | 0 | 0.09 | 0.61 |
| 3.55 | 0.31 | 0.23 | 3.30 | 0.11 | 0.03 | 0 | 0.48 | 0.06 | 4.45 | 0.48 | 3.34 | 2.55 | 0 | 0.50 | 1.64 |
| 3.65 | 0.09 | 0.39 | 3.18 | 0.28 | 0.07 | 0 | 0.18 | 0.97 | 2.78 | 0.77 | 3.50 | 2.38 | 0 | 1.65 | 2.93 |
| 3.75 | 0.02 | 0.54 | 2.86 | 0.51 | 0.17 | 0 | 0.04 | 3.04 | 2.32 | 1.25 | 3.00 | 2.31 | 0 | 2.85 | 3.81 |
| 3.85 | 0.03 | 0.57 | 2.32 | 0.63 | 0.31 | 0 | 0.03 | 5.06 | 2.27 | 1.20 | 2.72 | 2.24 | 0 | 3.13 | 3.53 |
| 3.95 | 0.08 | 0.58 | 1.77 | 0.69 | 0.50 | 0 | 0.06 | 7.04 | 1.69 | 1.15 | 2.65 | 2.10 | 0 | 2.54 | 2.70 |
| 4.05 | 0.29 | 0.36 | 1.46 | 0.51 | 0.80 | 0 | 0.08 | 6.44 | 0.82 | 0.98 | 2.00 | 1.83 | 0 | 2.52 | 1.71 |
| 4.15 | 0.61 | 0.20 | 1.18 | 0.28 | 1.05 | 0 | 0.16 | 4.62 | 0.30 | 0.77 | 1.95 | 1.76 | 0 | 2.88 | 1.22 |
| 4.25 | 0.94 | 0.09 | 0.98 | 0.10 | 1.08 | 0 | 0.37 | 2.55 | 0.07 | 0.42 | 1.46 | 1.42 | 0 | 3.26 | 0.69 |
| 4.35 | 0.97 | 0.10 | 0.95 | 0.03 | 0.90 | 0 | 0.69 | 1.78 | 0.02 | 0.26 | 1.31 | 1.01 | 0 | 3.45 | 0.57 |
| 4.45 | 0.89 | 0.26 | 0.88 | 0.03 | 0.89 | 0 | 1.14 | 2.18 | 0 | 0.16 | 1.43 | 0.77 | 0 | 3.20 | 0.60 |
| 4.55 | 0.78 | 0.74 | 0.90 | 0.10 | 1.10 | 0 | 1.34 | 2.01 | 0 | 0.04 | 0.92 | 0.51 | 0 | 2.63 | 0.72 |
| 4.65 | 0.76 | 1.12 | 0.91 | 0.37 | 1.50 | 0 | 1.62 | 2.28 | 0 | 0.03 | 0.65 | 0.30 | 0 | 1.94 | 0.77 |
| 4.75 | 0.76 | 1.17 | 1.04 | 0.73 | 1.96 | 0 | 1.55 | 2.00 | 0 | 0.06 | 0.41 | 0.20 | 0 | 1.35 | 0.77 |
| 4.85 | 0.79 | 1.05 | 1.12 | 1.22 | 2.00 | 0 | 1.44 | 1.16 | 0 | 0.09 | 0.28 | 0.17 | 0 | 0.83 | 0.67 |
| 4.95 | 0.74 | 1.00 | 1.21 | 1.64 | 1.71 | 0 | 1.17 | 0.49 | 0 | 0.11 | 0.16 | 0.26 | 0 | 0.56 | 0.48 |
| 5.05 | 0.69 | 1.03 | 1.21 | 1.63 | 1.28 | 0 | 0.70 | 0.56 | 0.01 | 0.24 | 0.06 | 0.37 | 0 | 0.26 | 0.44 |
| 5.15 | 0.60 | 0.88 | 1.27 | 1.33 | 0.98 | 0 | 0.37 | 0.63 | 0.02 | 0.35 | 0.03 | 0.65 | 0 | 0.14 | 0.42 |
| 5.25 | 0.50 | 0.54 | 1.20 | 1.23 | 0.86 | 0 | 0.15 | 1.00 | 0.05 | 0.46 | 0.01 | 0.92 | 0 | 0.06 | 0.48 |
| 5.35 | 0.44 | 0.22 | 1.18 | 1.24 | 0.79 | 0 | 0.07 | 1.23 | 0.16 | 0.73 | 0.04 | 1.17 | 0.03 | 0.02 | 0.52 |
| 5.45 | 0.42 | 0.07 | 1.16 | 1.41 | 0.75 | 0.03 | 0.04 | 1.44 | 0.30 | 1.03 | 0.14 | 1.30 | 0.15 | 0.02 | 0.61 |
| 5.55 | 0.52 | 0.07 | 1.19 | 1.32 | 0.85 | 0.12 | 0.03 | 1.32 | 0.48 | 1.44 | 0.23 | 1.27 | 0.25 | 0 | 0.71 |
| 5.65 | 0.62 | 0.17 | 1.15 | 0.99 | 0.98 | 0.53 | 0.08 | 0.98 | 0.74 | 1.72 | 0.49 | 1.10 | 0.85 | 0 | 0.78 |
| 5.75 | 0.80 | 0.39 | 1.17 | 0.64 | 1.14 | 1.22 | 0.27 | 0.64 | 1.05 | 2.33 | 0.98 | 0.95 | 1.33 | 0 | 1.00 |
| 5.85 | 1.07 | 0.70 | 1.05 | 0.41 | 1.23 | 2.42 | 0.45 | 0.33 | 1.53 | 2.47 | 1.59 | 0.71 | 2.04 | 0 | 1.28 |
| 5.95 | 1.32 | 1.11 | 0.99 | 0.38 | 1.28 | 3.37 | 0.71 | 0.13 | 1.67 | 2.52 | 2.34 | 0.59 | 2.52 | 0 | 1.42 |

At 825 K:

| r (Å) | O–O | O–Ca | O–Br | O–Ba | O–Pb | Ca–Ca | Ca–Br | Ca–Ba | Ca–Pb | Br–Br | Br–Ba | Br–Pb | Ba–Ba | Ba–Pb | Pb–Pb |
| --- | --- | --- | --- | --- | --- | --- | --- | --- | --- | --- | --- | --- | --- | --- | --- |
| 1.95 | 0 | 0.02 | 0 | 0 | 0.23 | 0 | 0 | 0 | 0 | 0 | 0 | 0 | 0 | 0 | 0 |
| 2.05 | 0 | 0.42 | 0 | 0 | 3.86 | 0 | 0 | 0 | 0 | 0 | 0 | 0 | 0 | 0 | 0 |
| 2.15 | 0 | 3.38 | 0 | 0 | 9.45 | 0 | 0 | 0 | 0 | 0 | 0 | 0 | 0 | 0 | 0 |
| 2.25 | 0 | 8.46 | 0 | 0 | 7.56 | 0 | 0 | 0 | 0 | 0 | 0 | 0 | 0 | 0 | 0 |
| 2.35 | 0 | 10.57 | 0 | 0.36 | 3.19 | 0 | 0 | 0 | 0 | 0 | 0 | 0 | 0 | 0 | 0 |
| 2.45 | 0.01 | 7.80 | 0 | 2.09 | 0.86 | 0 | 0 | 0 | 0 | 0 | 0 | 0 | 0 | 0 | 0 |
| 2.55 | 0.06 | 4.45 | 0 | 4.62 | 0.19 | 0 | 0.02 | 0 | 0 | 0 | 0 | 0.04 | 0 | 0 | 0 |
| 2.65 | 0.31 | 2.52 | 0 | 6.56 | 0.05 | 0 | 0.23 | 0 | 0 | 0 | 0 | 0.22 | 0 | 0 | 0 |
| 2.75 | 1.06 | 1.55 | 0 | 6.75 | 0.02 | 0 | 0.77 | 0 | 0 | 0 | 0 | 0.90 | 0 | 0 | 0 |
| 2.85 | 2.31 | 0.79 | 0.02 | 5.12 | 0 | 0 | 2.02 | 0 | 0 | 0 | 0 | 1.45 | 0 | 0 | 0 |
| 2.95 | 3.61 | 0.63 | 0.04 | 3.12 | 0 | 0 | 3.61 | 0 | 0.01 | 0 | 0.04 | 1.73 | 0 | 0 | 0 |
| 3.05 | 3.95 | 0.44 | 0.16 | 1.86 | 0 | 0 | 4.63 | 0 | 0.12 | 0 | 0.18 | 1.44 | 0 | 0 | 0 |
| 3.15 | 3.50 | 0.40 | 0.52 | 0.94 | 0 | 0 | 4.45 | 0 | 0.68 | 0.02 | 0.52 | 1.46 | 0 | 0 | 0.02 |
| 3.25 | 2.45 | 0.32 | 1.05 | 0.50 | 0 | 0 | 3.22 | 0 | 2.03 | 0.02 | 1.09 | 1.62 | 0 | 0 | 0.10 |
| 3.35 | 1.66 | 0.40 | 1.78 | 0.28 | 0.01 | 0 | 2.38 | 0 | 4.25 | 0.18 | 1.97 | 1.84 | 0 | 0.03 | 0.34 |
| 3.45 | 0.91 | 0.35 | 2.35 | 0.19 | 0.02 | 0 | 1.56 | 0.12 | 5.46 | 0.34 | 2.43 | 2.18 | 0 | 0.22 | 0.83 |
| 3.55 | 0.42 | 0.37 | 2.80 | 0.24 | 0.06 | 0 | 0.94 | 0.52 | 4.70 | 0.56 | 2.65 | 2.16 | 0 | 0.78 | 1.59 |
| 3.65 | 0.23 | 0.41 | 2.84 | 0.29 | 0.10 | 0 | 0.60 | 1.62 | 3.60 | 0.76 | 3.24 | 2.39 | 0 | 1.76 | 2.58 |
| 3.75 | 0.11 | 0.46 | 2.74 | 0.41 | 0.16 | 0 | 0.24 | 2.86 | 2.67 | 0.89 | 2.90 | 2.10 | 0 | 2.58 | 3.21 |
| 3.85 | 0.08 | 0.46 | 2.47 | 0.59 | 0.31 | 0 | 0.14 | 5.34 | 2.21 | 0.97 | 2.76 | 2.15 | 0 | 2.77 | 3.14 |
| 3.95 | 0.16 | 0.33 | 2.06 | 0.56 | 0.48 | 0 | 0.20 | 5.73 | 1.60 | 0.89 | 2.63 | 2.06 | 0 | 2.67 | 2.58 |
| 4.05 | 0.31 | 0.31 | 1.60 | 0.50 | 0.66 | 0 | 0.23 | 5.35 | 0.88 | 0.93 | 2.65 | 1.81 | 0 | 2.62 | 1.98 |
| 4.15 | 0.56 | 0.21 | 1.22 | 0.30 | 0.90 | 0 | 0.26 | 4.47 | 0.42 | 0.78 | 2.16 | 1.65 | 0 | 2.58 | 1.42 |
| 4.25 | 0.77 | 0.14 | 1.14 | 0.17 | 0.96 | 0 | 0.60 | 2.89 | 0.17 | 0.52 | 1.61 | 1.33 | 0 | 3.10 | 0.96 |
| 4.35 | 0.85 | 0.13 | 1.02 | 0.12 | 1.01 | 0 | 0.68 | 1.86 | 0.04 | 0.33 | 1.46 | 1.13 | 0 | 3.33 | 0.69 |
| 4.45 | 0.90 | 0.27 | 0.92 | 0.11 | 1.03 | 0 | 0.91 | 1.57 | 0.02 | 0.27 | 1.19 | 0.82 | 0 | 3.04 | 0.60 |
| 4.55 | 0.76 | 0.61 | 0.91 | 0.22 | 1.14 | 0 | 1.19 | 1.72 | 0.01 | 0.24 | 0.93 | 0.65 | 0 | 2.40 | 0.65 |
| 4.65 | 0.79 | 0.88 | 0.92 | 0.38 | 1.46 | 0 | 1.50 | 1.83 | 0 | 0.17 | 0.71 | 0.42 | 0 | 2.04 | 0.72 |
| 4.75 | 0.76 | 1.10 | 0.92 | 0.74 | 1.75 | 0 | 1.22 | 1.85 | 0 | 0.16 | 0.46 | 0.37 | 0 | 1.39 | 0.77 |
| 4.85 | 0.73 | 1.24 | 1.02 | 1.16 | 1.81 | 0 | 1.24 | 1.81 | 0 | 0.15 | 0.28 | 0.31 | 0 | 1.04 | 0.68 |
| 4.95 | 0.71 | 1.22 | 1.08 | 1.42 | 1.71 | 0 | 1.02 | 1.63 | 0.01 | 0.22 | 0.22 | 0.34 | 0 | 0.69 | 0.59 |
| 5.05 | 0.69 | 1.02 | 1.15 | 1.49 | 1.38 | 0 | 0.75 | 1.45 | 0.02 | 0.29 | 0.13 | 0.43 | 0 | 0.48 | 0.50 |
| 5.15 | 0.65 | 0.77 | 1.22 | 1.38 | 1.14 | 0.02 | 0.57 | 1.30 | 0.04 | 0.51 | 0.11 | 0.61 | 0.03 | 0.28 | 0.51 |
| 5.25 | 0.59 | 0.56 | 1.17 | 1.43 | 1.00 | 0.03 | 0.36 | 1.36 | 0.07 | 0.65 | 0.10 | 0.83 | 0.04 | 0.19 | 0.49 |
| 5.35 | 0.51 | 0.31 | 1.19 | 1.21 | 0.88 | 0.03 | 0.18 | 1.41 | 0.16 | 0.90 | 0.15 | 1.00 | 0.16 | 0.08 | 0.49 |
| 5.45 | 0.51 | 0.17 | 1.23 | 1.25 | 0.85 | 0.11 | 0.15 | 1.05 | 0.31 | 1.05 | 0.20 | 1.13 | 0.19 | 0.03 | 0.61 |
| 5.55 | 0.56 | 0.16 | 1.27 | 1.20 | 0.87 | 0.25 | 0.11 | 0.94 | 0.39 | 1.43 | 0.34 | 1.14 | 0.43 | 0.02 | 0.76 |
| 5.65 | 0.65 | 0.28 | 1.26 | 0.98 | 0.94 | 0.71 | 0.14 | 0.65 | 0.68 | 1.74 | 0.54 | 1.06 | 1.02 | 0.01 | 0.88 |
| 5.75 | 0.77 | 0.41 | 1.21 | 0.74 | 1.04 | 1.15 | 0.30 | 0.61 | 1.01 | 1.86 | 0.99 | 0.93 | 1.41 | 0 | 1.07 |
| 5.85 | 0.95 | 0.69 | 1.12 | 0.61 | 1.12 | 2.14 | 0.41 | 0.27 | 1.20 | 1.96 | 1.61 | 0.86 | 1.76 | 0 | 1.18 |
| 5.95 | 1.16 | 0.93 | 1.02 | 0.47 | 1.17 | 2.66 | 0.75 | 0.09 | 1.41 | 2.08 | 1.90 | 0.69 | 2.13 | 0 | 1.36 |

At 1100 K:

| r (Å) | O–O | O–Ca | O–Br | O–Ba | O–Pb | Ca–Ca | Ca–Br | Ca–Ba | Ca–Pb | Br–Br | Br–Ba | Br–Pb | Ba–Ba | Ba–Pb | Pb–Pb |
| --- | --- | --- | --- | --- | --- | --- | --- | --- | --- | --- | --- | --- | --- | --- | --- |
| 1.85 | 0 | 0 | 0 | 0 | 0.01 | 0 | 0 | 0 | 0 | 0 | 0 | 0 | 0 | 0 | 0 |
| 1.95 | 0 | 0.06 | 0 | 0 | 0.52 | 0 | 0 | 0 | 0 | 0 | 0 | 0 | 0 | 0 | 0 |
| 2.05 | 0 | 0.98 | 0 | 0 | 4.35 | 0 | 0 | 0 | 0 | 0 | 0 | 0 | 0 | 0 | 0 |
| 2.15 | 0 | 4.33 | 0 | 0 | 8.64 | 0 | 0 | 0 | 0 | 0 | 0 | 0 | 0 | 0 | 0 |
| 2.25 | 0 | 8.09 | 0 | 0.11 | 7.14 | 0 | 0 | 0 | 0 | 0 | 0 | 0 | 0 | 0 | 0 |
| 2.35 | 0 | 9.02 | 0 | 0.76 | 3.45 | 0 | 0 | 0 | 0 | 0 | 0 | 0 | 0 | 0 | 0 |
| 2.45 | 0.03 | 7.14 | 0 | 2.31 | 1.18 | 0 | 0.02 | 0 | 0 | 0 | 0 | 0 | 0 | 0 | 0 |
| 2.55 | 0.15 | 4.53 | 0 | 4.77 | 0.37 | 0 | 0.03 | 0 | 0 | 0 | 0 | 0.11 | 0 | 0 | 0 |
| 2.65 | 0.44 | 2.76 | 0 | 5.65 | 0.11 | 0 | 0.33 | 0 | 0 | 0 | 0 | 0.38 | 0 | 0 | 0 |
| 2.75 | 1.31 | 1.77 | 0.01 | 5.82 | 0.02 | 0 | 1.19 | 0 | 0 | 0 | 0 | 0.90 | 0 | 0 | 0 |
| 2.85 | 2.37 | 1.07 | 0.07 | 4.60 | 0.01 | 0 | 2.23 | 0 | 0.01 | 0 | 0 | 1.36 | 0 | 0 | 0 |
| 2.95 | 3.18 | 0.78 | 0.13 | 3.19 | 0 | 0 | 3.55 | 0 | 0.03 | 0 | 0.08 | 1.50 | 0 | 0 | 0 |
| 3.05 | 3.57 | 0.65 | 0.30 | 2.15 | 0 | 0 | 3.86 | 0 | 0.24 | 0.03 | 0.29 | 1.51 | 0 | 0 | 0.01 |
| 3.15 | 3.11 | 0.48 | 0.61 | 1.34 | 0 | 0 | 3.29 | 0 | 1.04 | 0.03 | 0.92 | 1.72 | 0 | 0.01 | 0.08 |
| 3.25 | 2.53 | 0.49 | 1.13 | 0.78 | 0.02 | 0 | 2.79 | 0.02 | 2.29 | 0.12 | 1.67 | 1.70 | 0 | 0.01 | 0.20 |
| 3.35 | 1.72 | 0.44 | 1.73 | 0.57 | 0.02 | 0 | 2.16 | 0.07 | 4.02 | 0.28 | 1.98 | 1.80 | 0 | 0.09 | 0.52 |
| 3.45 | 1.14 | 0.36 | 2.10 | 0.34 | 0.03 | 0 | 1.70 | 0.48 | 4.59 | 0.46 | 2.32 | 2.09 | 0 | 0.40 | 0.99 |
| 3.55 | 0.62 | 0.43 | 2.51 | 0.28 | 0.07 | 0 | 1.29 | 0.78 | 4.57 | 0.51 | 2.63 | 2.21 | 0 | 0.83 | 1.64 |
| 3.65 | 0.36 | 0.37 | 2.63 | 0.36 | 0.12 | 0 | 0.95 | 1.51 | 3.81 | 0.63 | 2.90 | 2.04 | 0 | 1.76 | 2.30 |
| 3.75 | 0.21 | 0.44 | 2.61 | 0.42 | 0.21 | 0 | 0.53 | 2.71 | 2.90 | 0.69 | 2.55 | 2.14 | 0 | 2.32 | 2.59 |
| 3.85 | 0.18 | 0.44 | 2.29 | 0.48 | 0.31 | 0 | 0.53 | 3.93 | 2.20 | 0.66 | 2.60 | 1.92 | 0 | 2.76 | 2.63 |
| 3.95 | 0.24 | 0.32 | 1.96 | 0.49 | 0.43 | 0 | 0.48 | 5.20 | 1.48 | 0.79 | 2.48 | 1.77 | 0 | 2.61 | 2.42 |
| 4.05 | 0.36 | 0.29 | 1.71 | 0.40 | 0.64 | 0 | 0.51 | 5.15 | 0.99 | 0.75 | 2.37 | 1.77 | 0 | 2.61 | 2.02 |
| 4.15 | 0.54 | 0.22 | 1.50 | 0.40 | 0.80 | 0 | 0.43 | 4.48 | 0.62 | 0.60 | 1.84 | 1.53 | 0 | 2.88 | 1.62 |
| 4.25 | 0.67 | 0.17 | 1.30 | 0.27 | 0.90 | 0 | 0.59 | 3.31 | 0.30 | 0.64 | 1.82 | 1.32 | 0 | 2.98 | 1.13 |
| 4.35 | 0.75 | 0.26 | 1.07 | 0.20 | 1.00 | 0 | 0.68 | 2.65 | 0.13 | 0.57 | 1.42 | 1.15 | 0 | 2.98 | 0.90 |
| 4.45 | 0.82 | 0.33 | 0.96 | 0.16 | 1.06 | 0 | 0.80 | 1.92 | 0.05 | 0.44 | 1.33 | 0.95 | 0 | 2.63 | 0.77 |
| 4.55 | 0.78 | 0.57 | 0.97 | 0.28 | 1.26 | 0 | 0.92 | 1.87 | 0.02 | 0.36 | 1.04 | 0.80 | 0 | 2.35 | 0.65 |
| 4.65 | 0.77 | 0.74 | 0.93 | 0.51 | 1.40 | 0 | 1.10 | 1.64 | 0.01 | 0.27 | 0.83 | 0.63 | 0 | 1.92 | 0.68 |
| 4.75 | 0.72 | 1.07 | 0.92 | 0.74 | 1.60 | 0 | 1.24 | 1.70 | 0.01 | 0.21 | 0.57 | 0.55 | 0 | 1.55 | 0.67 |
| 4.85 | 0.77 | 1.16 | 1.00 | 0.97 | 1.63 | 0 | 1.07 | 1.90 | 0.01 | 0.31 | 0.38 | 0.52 | 0 | 1.02 | 0.67 |
| 4.95 | 0.71 | 1.13 | 1.03 | 1.29 | 1.59 | 0 | 1.04 | 1.93 | 0.02 | 0.36 | 0.28 | 0.48 | 0.02 | 0.87 | 0.58 |
| 5.05 | 0.68 | 0.97 | 1.05 | 1.33 | 1.40 | 0.02 | 0.72 | 1.45 | 0.05 | 0.46 | 0.23 | 0.56 | 0.05 | 0.62 | 0.58 |
| 5.15 | 0.64 | 0.77 | 1.12 | 1.46 | 1.23 | 0.05 | 0.66 | 1.72 | 0.06 | 0.51 | 0.18 | 0.60 | 0.06 | 0.41 | 0.55 |
| 5.25 | 0.61 | 0.62 | 1.15 | 1.31 | 1.04 | 0.05 | 0.54 | 1.33 | 0.10 | 0.72 | 0.19 | 0.75 | 0.06 | 0.28 | 0.53 |
| 5.35 | 0.57 | 0.44 | 1.22 | 1.36 | 0.95 | 0.16 | 0.32 | 1.25 | 0.21 | 0.81 | 0.22 | 0.90 | 0.28 | 0.23 | 0.57 |
| 5.45 | 0.59 | 0.29 | 1.25 | 1.30 | 0.92 | 0.25 | 0.27 | 0.89 | 0.30 | 1.13 | 0.31 | 1.00 | 0.38 | 0.14 | 0.65 |
| 5.55 | 0.64 | 0.30 | 1.25 | 1.16 | 0.90 | 0.53 | 0.25 | 0.97 | 0.43 | 1.21 | 0.46 | 1.01 | 0.71 | 0.08 | 0.77 |
| 5.65 | 0.66 | 0.36 | 1.28 | 1.02 | 0.97 | 0.71 | 0.26 | 0.69 | 0.68 | 1.43 | 0.62 | 1.06 | 0.76 | 0.05 | 0.85 |
| 5.75 | 0.77 | 0.47 | 1.24 | 0.81 | 1.04 | 1.18 | 0.46 | 0.49 | 0.81 | 1.66 | 0.87 | 0.94 | 1.14 | 0.03 | 1.09 |
| 5.85 | 0.95 | 0.65 | 1.22 | 0.65 | 1.09 | 1.93 | 0.48 | 0.33 | 1.06 | 1.86 | 1.27 | 0.88 | 1.78 | 0.01 | 1.23 |
| 5.95 | 1.04 | 0.83 | 1.07 | 0.61 | 1.15 | 1.78 | 0.69 | 0.23 | 1.16 | 1.76 | 1.52 | 0.75 | 1.75 | 0.02 | 1.28 |

At 1350 K:

| r (Å) | O–O | O–Ca | O–Br | O–Ba | O–Pb | Ca–Ca | Ca–Br | Ca–Ba | Ca–Pb | Br–Br | Br–Ba | Br–Pb | Ba–Ba | Ba–Pb | Pb–Pb |
| --- | --- | --- | --- | --- | --- | --- | --- | --- | --- | --- | --- | --- | --- | --- | --- |
| 1.85 | 0 | 0 | 0 | 0 | 0.03 | 0 | 0 | 0 | 0 | 0 | 0 | 0 | 0 | 0 | 0 |
| 1.95 | 0 | 0.19 | 0 | 0 | 0.81 | 0 | 0 | 0 | 0 | 0 | 0 | 0 | 0 | 0 | 0 |
| 2.05 | 0 | 1.56 | 0 | 0.01 | 4.63 | 0 | 0 | 0 | 0 | 0 | 0 | 0 | 0 | 0 | 0 |
| 2.15 | 0 | 4.47 | 0 | 0.03 | 7.93 | 0 | 0 | 0 | 0 | 0 | 0 | 0 | 0 | 0 | 0 |
| 2.25 | 0 | 8.02 | 0 | 0.21 | 6.60 | 0 | 0 | 0 | 0 | 0 | 0 | 0 | 0 | 0 | 0 |
| 2.35 | 0.01 | 8.32 | 0 | 1.15 | 3.73 | 0 | 0 | 0 | 0 | 0 | 0 | 0 | 0 | 0 | 0 |
| 2.45 | 0.06 | 6.64 | 0 | 2.96 | 1.55 | 0 | 0 | 0 | 0 | 0 | 0 | 0 | 0 | 0 | 0 |
| 2.55 | 0.22 | 4.74 | 0 | 4.65 | 0.64 | 0 | 0.08 | 0 | 0 | 0 | 0 | 0.09 | 0 | 0 | 0 |
| 2.65 | 0.68 | 3.04 | 0 | 4.95 | 0.22 | 0 | 0.43 | 0 | 0 | 0 | 0 | 0.51 | 0 | 0 | 0 |
| 2.75 | 1.32 | 2.03 | 0.01 | 4.94 | 0.10 | 0 | 1.08 | 0 | 0 | 0 | 0 | 0.89 | 0 | 0 | 0 |
| 2.85 | 2.20 | 1.33 | 0.07 | 4.06 | 0.06 | 0 | 1.97 | 0 | 0.01 | 0 | 0.04 | 1.20 | 0 | 0 | 0 |
| 2.95 | 2.96 | 0.83 | 0.19 | 2.84 | 0.01 | 0 | 2.80 | 0 | 0.09 | 0.01 | 0.19 | 1.51 | 0 | 0 | 0.01 |
| 3.05 | 3.17 | 0.70 | 0.40 | 2.25 | 0.01 | 0 | 3.06 | 0 | 0.37 | 0.02 | 0.49 | 1.60 | 0 | 0 | 0.03 |
| 3.15 | 3.11 | 0.54 | 0.68 | 1.53 | 0.02 | 0 | 2.94 | 0 | 1.11 | 0 | 0.91 | 1.60 | 0 | 0 | 0.10 |
| 3.25 | 2.42 | 0.51 | 1.13 | 1.27 | 0.02 | 0 | 2.70 | 0.04 | 2.35 | 0.16 | 1.78 | 1.82 | 0 | 0.04 | 0.26 |
| 3.35 | 1.80 | 0.45 | 1.48 | 0.76 | 0.03 | 0 | 2.27 | 0.21 | 3.76 | 0.23 | 2.10 | 1.75 | 0 | 0.13 | 0.51 |
| 3.45 | 1.28 | 0.42 | 1.84 | 0.69 | 0.05 | 0 | 1.72 | 0.43 | 4.59 | 0.28 | 2.37 | 2.06 | 0 | 0.41 | 0.96 |
| 3.55 | 0.85 | 0.42 | 2.20 | 0.46 | 0.09 | 0 | 1.53 | 1.16 | 4.26 | 0.50 | 2.50 | 2.00 | 0 | 1.01 | 1.49 |
| 3.65 | 0.51 | 0.35 | 2.33 | 0.44 | 0.13 | 0 | 1.12 | 1.98 | 3.94 | 0.55 | 2.54 | 2.06 | 0 | 1.65 | 1.96 |
| 3.75 | 0.34 | 0.38 | 2.38 | 0.50 | 0.19 | 0 | 0.95 | 3.07 | 2.70 | 0.53 | 2.46 | 1.99 | 0 | 2.15 | 2.32 |
| 3.85 | 0.29 | 0.39 | 2.39 | 0.57 | 0.28 | 0 | 0.77 | 3.86 | 2.37 | 0.79 | 2.56 | 1.87 | 0 | 2.27 | 2.49 |
| 3.95 | 0.29 | 0.32 | 2.01 | 0.47 | 0.40 | 0 | 0.60 | 4.83 | 1.64 | 0.68 | 2.30 | 1.75 | 0 | 2.48 | 2.45 |
| 4.05 | 0.41 | 0.35 | 1.79 | 0.39 | 0.58 | 0 | 0.53 | 4.41 | 1.13 | 0.72 | 2.04 | 1.67 | 0 | 2.60 | 2.08 |
| 4.15 | 0.51 | 0.25 | 1.62 | 0.33 | 0.72 | 0 | 0.60 | 3.74 | 0.74 | 0.68 | 1.90 | 1.46 | 0 | 2.77 | 1.70 |
| 4.25 | 0.60 | 0.28 | 1.42 | 0.34 | 0.82 | 0 | 0.81 | 3.16 | 0.42 | 0.55 | 1.72 | 1.40 | 0 | 2.90 | 1.35 |
| 4.35 | 0.76 | 0.33 | 1.18 | 0.27 | 0.97 | 0 | 0.76 | 2.57 | 0.20 | 0.54 | 1.40 | 1.15 | 0 | 2.91 | 0.99 |
| 4.45 | 0.78 | 0.45 | 1.07 | 0.26 | 1.10 | 0 | 0.75 | 2.20 | 0.13 | 0.50 | 1.29 | 0.99 | 0 | 2.71 | 0.79 |
| 4.55 | 0.78 | 0.56 | 1.05 | 0.33 | 1.24 | 0 | 0.79 | 1.94 | 0.05 | 0.45 | 1.07 | 0.91 | 0 | 2.40 | 0.70 |
| 4.65 | 0.75 | 0.76 | 0.93 | 0.51 | 1.37 | 0 | 1.06 | 1.83 | 0.03 | 0.36 | 0.93 | 0.76 | 0 | 1.98 | 0.71 |
| 4.75 | 0.71 | 0.92 | 1.00 | 0.77 | 1.51 | 0 | 1.02 | 1.67 | 0.01 | 0.44 | 0.68 | 0.68 | 0 | 1.55 | 0.65 |
| 4.85 | 0.68 | 0.96 | 1.00 | 0.99 | 1.58 | 0 | 0.90 | 1.74 | 0.02 | 0.43 | 0.66 | 0.62 | 0.06 | 1.27 | 0.63 |
| 4.95 | 0.63 | 1.02 | 0.98 | 1.14 | 1.52 | 0.02 | 0.89 | 1.53 | 0.01 | 0.46 | 0.42 | 0.54 | 0.02 | 0.92 | 0.60 |
| 5.05 | 0.65 | 0.98 | 1.02 | 1.27 | 1.44 | 0.02 | 0.82 | 1.49 | 0.03 | 0.56 | 0.39 | 0.62 | 0.02 | 0.79 | 0.65 |
| 5.15 | 0.66 | 0.95 | 1.07 | 1.27 | 1.26 | 0.10 | 0.67 | 1.48 | 0.05 | 0.60 | 0.33 | 0.61 | 0.11 | 0.57 | 0.61 |
| 5.25 | 0.62 | 0.66 | 1.12 | 1.21 | 1.12 | 0.08 | 0.71 | 1.56 | 0.10 | 0.69 | 0.30 | 0.73 | 0.14 | 0.40 | 0.59 |
| 5.35 | 0.60 | 0.49 | 1.25 | 1.13 | 0.99 | 0.24 | 0.51 | 1.45 | 0.12 | 0.92 | 0.29 | 0.86 | 0.41 | 0.32 | 0.60 |
| 5.45 | 0.60 | 0.42 | 1.26 | 1.12 | 0.97 | 0.29 | 0.46 | 1.14 | 0.23 | 1.21 | 0.34 | 0.95 | 0.51 | 0.22 | 0.70 |
| 5.55 | 0.67 | 0.34 | 1.30 | 1.05 | 0.95 | 0.57 | 0.39 | 0.95 | 0.43 | 1.23 | 0.43 | 0.98 | 0.76 | 0.15 | 0.76 |
| 5.65 | 0.67 | 0.34 | 1.32 | 1.05 | 0.98 | 0.98 | 0.39 | 0.91 | 0.56 | 1.33 | 0.68 | 0.94 | 0.99 | 0.08 | 0.88 |
| 5.75 | 0.79 | 0.42 | 1.23 | 0.91 | 1.00 | 1.14 | 0.52 | 0.74 | 0.65 | 1.55 | 0.82 | 0.92 | 1.06 | 0.05 | 1.00 |
| 5.85 | 0.89 | 0.53 | 1.18 | 0.82 | 1.09 | 1.58 | 0.53 | 0.46 | 0.95 | 1.55 | 1.25 | 0.96 | 1.39 | 0.04 | 1.13 |
| 5.95 | 1.05 | 0.62 | 1.18 | 0.75 | 1.10 | 1.63 | 0.82 | 0.45 | 1.11 | 1.59 | 1.35 | 0.83 | 1.66 | 0.04 | 1.22 |

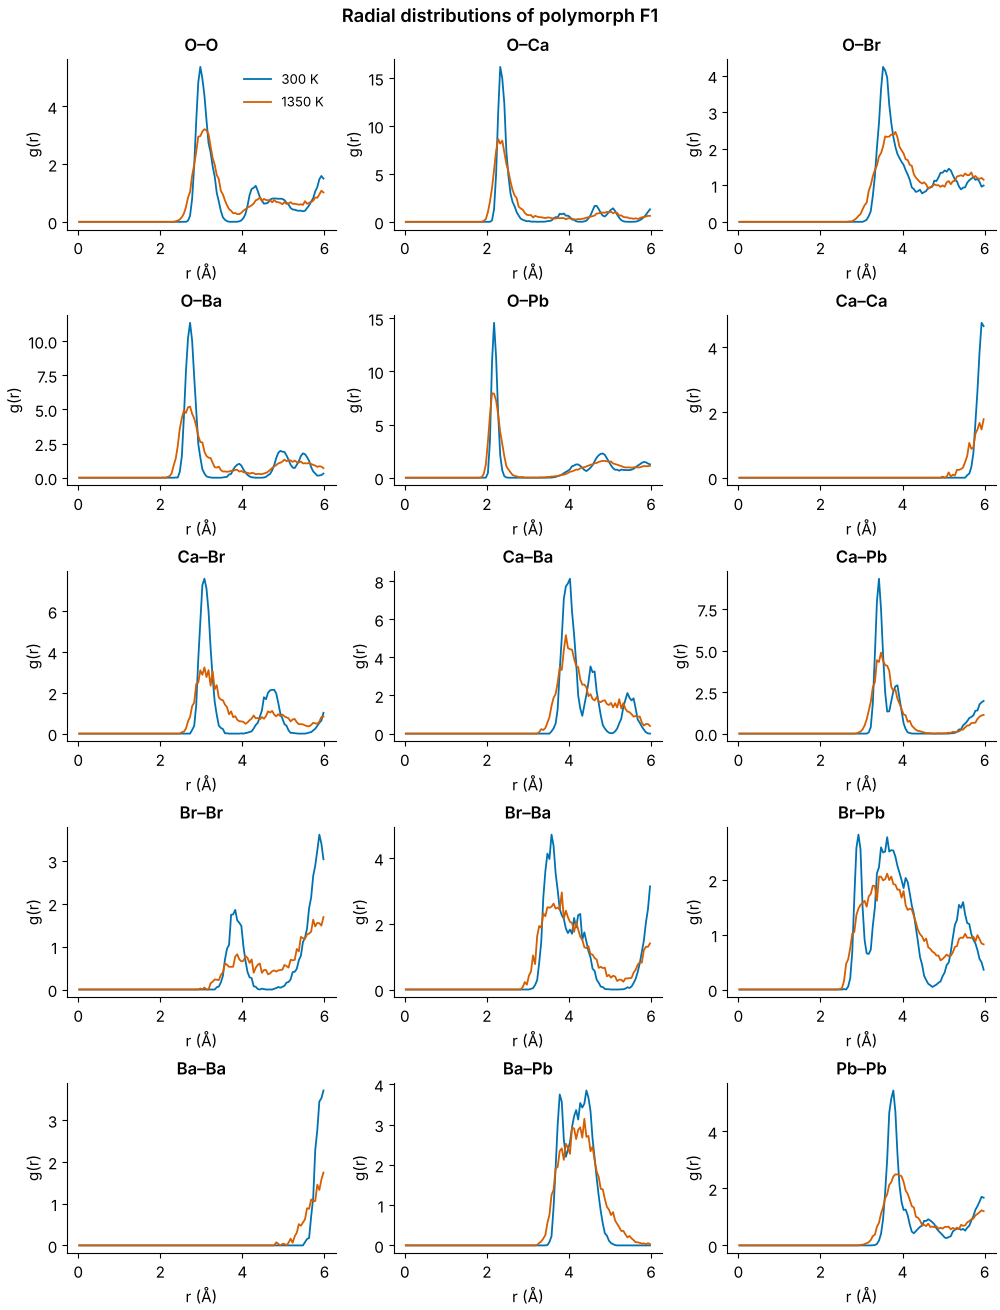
The radial distribution of each pair of elements in polymorph F1, at 300 and 1350 K.

The number of neighbours is the integral of 4πr²ρ g(r) out to the minimum after the first peak, on the finer steps. A peak under 0.8 doesn't count, and a pair is left out unless g(r), smoothed, then falls to under 1 and under 0.6 of the peak within the range gathered.

| T (K) | Pair | Peak (Å) | Height | Minimum (Å) | Of the second round the first | Of the first round the second |
| --- | --- | --- | --- | --- | --- | --- |
| 300 | O–O | 2.98 | 5.4 | 3.80 | 4.00 | 4.00 |
| 550 | O–O | 3.03 | 4.6 | 3.85 | 4.00 | 4.00 |
| 825 | O–O | 3.03 | 4.1 | 3.85 | 4.01 | 4.01 |
| 1100 | O–O | 3.03 | 3.6 | 3.85 | 4.00 | 4.00 |
| 1350 | O–O | 3.08 | 3.2 | 3.90 | 4.01 | 4.01 |
| 300 | O–Ca | 2.33 | 16.2 | 3.30 | 1.00 | 5.00 |
| 550 | O–Ca | 2.38 | 12.4 | 4.25 | 1.19 | 5.97 |
| 825 | O–Ca | 2.33 | 10.7 | 4.15 | 1.18 | 5.90 |
| 1100 | O–Ca | 2.33 | 9.2 | 4.15 | 1.17 | 5.86 |
| 1350 | O–Ca | 2.27 | 8.6 | 4.15 | 1.16 | 5.80 |
| 300 | O–Br | 3.53 | 4.2 | 4.50 | 2.93 | 7.31 |
| 550 | O–Br | 3.58 | 3.4 | 4.55 | 2.95 | 7.37 |
| 825 | O–Br | 3.73 | 3.0 | 4.65 | 3.08 | 7.70 |
| 1100 | O–Br | 3.68 | 2.6 | 4.75 | 3.19 | 7.97 |
| 1350 | O–Br | 3.83 | 2.5 | 4.70 | 3.01 | 7.52 |
| 300 | O–Ba | 2.73 | 11.3 | 3.40 | 1.00 | 5.00 |
| 550 | O–Ba | 2.73 | 8.8 | 4.40 | 1.20 | 6.00 |
| 825 | O–Ba | 2.73 | 7.3 | 4.45 | 1.20 | 6.02 |
| 1100 | O–Ba | 2.73 | 6.1 | 4.45 | 1.20 | 6.02 |
| 1350 | O–Ba | 2.73 | 5.2 | 4.45 | 1.20 | 6.02 |
| 300 | O–Pb | 2.18 | 14.6 | 2.70 | 2.00 | 2.50 |
| 550 | O–Pb | 2.18 | 11.8 | 2.85 | 2.00 | 2.50 |
| 825 | O–Pb | 2.18 | 10.2 | 3.10 | 2.00 | 2.50 |
| 1100 | O–Pb | 2.18 | 9.0 | 3.10 | 2.00 | 2.50 |
| 1350 | O–Pb | 2.12 | 7.9 | 3.05 | 2.00 | 2.50 |
| 300 | Ca–Br | 3.08 | 7.6 | 3.80 | 2.00 | 1.00 |
| 550 | Ca–Br | 3.03 | 6.2 | 3.85 | 2.00 | 1.00 |
| 825 | Ca–Br | 3.03 | 4.9 | 3.90 | 2.00 | 1.00 |
| 1100 | Ca–Br | 3.08 | 4.1 | 4.15 | 2.12 | 1.06 |
| 1350 | Ca–Br | 3.08 | 3.2 | 4.10 | 2.02 | 1.01 |
| 550 | Ca–Ba | 3.93 | 7.6 | 5.05 | 3.00 | 3.00 |
| 550 | Ca–Pb | 3.43 | 6.8 | 4.60 | 6.00 | 1.50 |
| 825 | Ca–Pb | 3.48 | 5.5 | 4.80 | 6.00 | 1.50 |
| 1100 | Ca–Pb | 3.53 | 4.9 | 4.75 | 6.00 | 1.50 |
| 1350 | Ca–Pb | 3.48 | 4.9 | 4.80 | 6.00 | 1.50 |
| 300 | Br–Br | 3.83 | 1.9 | 4.65 | 1.00 | 1.00 |
| 550 | Br–Br | 3.88 | 1.3 | 4.65 | 0.99 | 0.99 |
| 825 | Br–Br | 3.83 | 1.0 | 4.80 | 1.02 | 1.02 |
| 300 | Br–Ba | 3.58 | 4.7 | 5.15 | 2.00 | 4.00 |
| 550 | Br–Ba | 3.62 | 3.6 | 5.25 | 2.00 | 4.00 |
| 825 | Br–Ba | 3.68 | 3.4 | 5.25 | 2.00 | 4.01 |
| 1100 | Br–Ba | 3.62 | 3.0 | 5.20 | 1.99 | 3.97 |
| 1350 | Br–Ba | 3.83 | 3.0 | 5.30 | 2.00 | 4.00 |
| 300 | Br–Pb | 2.93 | 2.8 | 3.20 | 1.05 | 0.52 |
| 1100 | Br–Pb | 3.58 | 2.3 | 4.95 | 7.14 | 3.57 |
| 1350 | Br–Pb | 3.62 | 2.1 | 4.95 | 7.01 | 3.50 |
| 300 | Pb–Pb | 3.78 | 5.4 | 5.10 | 6.49 | 6.49 |
| 550 | Pb–Pb | 3.78 | 3.9 | 5.15 | 6.50 | 6.50 |
| 825 | Pb–Pb | 3.83 | 3.3 | 5.25 | 6.64 | 6.64 |
| 1100 | Pb–Pb | 3.78 | 2.7 | 5.25 | 6.49 | 6.49 |
| 1350 | Pb–Pb | 3.83 | 2.5 | 5.30 | 6.46 | 6.46 |

### Vibrational spectra

Each element's spectrum is the power of the Fourier transform of its velocities, in overlapping windows of 4 ps, with the frequencies corrected for the time step. For comparison the 936 harmonic modes of the same box were found at 0 K by finite displacements, up to 17.4 THz, and none is imaginary beyond 0.3i THz. The difference between the two is from expansion and anharmonic motion.

The spectrum of O in 1/THz, smoothed by a Gaussian of σ = 0.15 THz, up to 19.9 THz and without the empty rows:

| THz | Harmonic | 300 K | 550 K | 825 K | 1100 K | 1350 K |
| --- | --- | --- | --- | --- | --- | --- |
| 0.12 | 0.001 | 0.001 | 0.001 | 0.002 | 0.002 | 0.002 |
| 0.38 | 0.002 | 0.003 | 0.005 | 0.005 | 0.006 | 0.007 |
| 0.62 | 0.006 | 0.007 | 0.009 | 0.011 | 0.012 | 0.012 |
| 0.88 | 0.012 | 0.011 | 0.013 | 0.016 | 0.016 | 0.017 |
| 1.12 | 0.013 | 0.013 | 0.014 | 0.017 | 0.018 | 0.019 |
| 1.38 | 0.012 | 0.013 | 0.015 | 0.018 | 0.020 | 0.022 |
| 1.62 | 0.014 | 0.015 | 0.018 | 0.020 | 0.023 | 0.024 |
| 1.88 | 0.017 | 0.018 | 0.020 | 0.023 | 0.024 | 0.024 |
| 2.12 | 0.020 | 0.020 | 0.021 | 0.023 | 0.024 | 0.024 |
| 2.38 | 0.020 | 0.019 | 0.020 | 0.022 | 0.024 | 0.025 |
| 2.62 | 0.016 | 0.018 | 0.019 | 0.023 | 0.024 | 0.025 |
| 2.88 | 0.015 | 0.016 | 0.018 | 0.021 | 0.023 | 0.023 |
| 3.12 | 0.012 | 0.014 | 0.016 | 0.019 | 0.021 | 0.021 |
| 3.38 | 0.010 | 0.012 | 0.014 | 0.016 | 0.018 | 0.020 |
| 3.62 | 0.010 | 0.011 | 0.011 | 0.014 | 0.017 | 0.020 |
| 3.88 | 0.007 | 0.008 | 0.010 | 0.014 | 0.018 | 0.023 |
| 4.12 | 0.002 | 0.008 | 0.011 | 0.016 | 0.020 | 0.026 |
| 4.38 | 0.002 | 0.011 | 0.014 | 0.019 | 0.024 | 0.029 |
| 4.62 | 0.011 | 0.015 | 0.018 | 0.023 | 0.027 | 0.034 |
| 4.88 | 0.026 | 0.020 | 0.023 | 0.026 | 0.031 | 0.038 |
| 5.12 | 0.022 | 0.028 | 0.028 | 0.028 | 0.033 | 0.041 |
| 5.38 | 0.022 | 0.028 | 0.026 | 0.029 | 0.037 | 0.048 |
| 5.62 | 0.018 | 0.022 | 0.023 | 0.032 | 0.043 | 0.056 |
| 5.88 | 0.028 | 0.017 | 0.026 | 0.041 | 0.053 | 0.064 |
| 6.12 | 0.006 | 0.020 | 0.037 | 0.055 | 0.065 | 0.072 |
| 6.38 | 0.000 | 0.042 | 0.060 | 0.071 | 0.075 | 0.078 |
| 6.62 | 0.021 | 0.088 | 0.079 | 0.081 | 0.081 | 0.080 |
| 6.88 | 0.158 | 0.107 | 0.081 | 0.084 | 0.083 | 0.085 |
| 7.12 | 0.139 | 0.078 | 0.074 | 0.083 | 0.081 | 0.090 |
| 7.38 | 0.044 | 0.057 | 0.072 | 0.084 | 0.084 | 0.094 |
| 7.62 | 0.019 | 0.067 | 0.077 | 0.089 | 0.089 | 0.097 |
| 7.88 | 0.092 | 0.077 | 0.086 | 0.096 | 0.097 | 0.099 |
| 8.12 | 0.086 | 0.083 | 0.100 | 0.109 | 0.104 | 0.100 |
| 8.38 | 0.072 | 0.105 | 0.119 | 0.120 | 0.107 | 0.100 |
| 8.62 | 0.101 | 0.133 | 0.132 | 0.120 | 0.107 | 0.097 |
| 8.88 | 0.122 | 0.156 | 0.133 | 0.116 | 0.106 | 0.095 |
| 9.12 | 0.212 | 0.148 | 0.126 | 0.109 | 0.101 | 0.091 |
| 9.38 | 0.148 | 0.126 | 0.116 | 0.102 | 0.096 | 0.087 |
| 9.62 | 0.157 | 0.108 | 0.105 | 0.098 | 0.091 | 0.085 |
| 9.88 | 0.065 | 0.099 | 0.095 | 0.094 | 0.086 | 0.082 |
| 10.12 | 0.135 | 0.088 | 0.089 | 0.089 | 0.082 | 0.079 |
| 10.38 | 0.084 | 0.080 | 0.089 | 0.084 | 0.081 | 0.079 |
| 10.62 | 0.016 | 0.090 | 0.090 | 0.079 | 0.079 | 0.078 |
| 10.88 | 0.112 | 0.096 | 0.086 | 0.073 | 0.076 | 0.075 |
| 11.12 | 0.145 | 0.088 | 0.075 | 0.069 | 0.074 | 0.071 |
| 11.38 | 0.111 | 0.069 | 0.066 | 0.067 | 0.074 | 0.069 |
| 11.62 | 0.077 | 0.049 | 0.063 | 0.068 | 0.075 | 0.068 |
| 11.88 | 0.023 | 0.040 | 0.066 | 0.074 | 0.072 | 0.068 |
| 12.12 | 0.002 | 0.047 | 0.075 | 0.081 | 0.073 | 0.068 |
| 12.38 | 0.007 | 0.076 | 0.087 | 0.081 | 0.074 | 0.067 |
| 12.62 | 0.057 | 0.112 | 0.095 | 0.077 | 0.068 | 0.065 |
| 12.88 | 0.159 | 0.125 | 0.089 | 0.071 | 0.061 | 0.063 |
| 13.12 | 0.228 | 0.098 | 0.073 | 0.062 | 0.057 | 0.060 |
| 13.38 | 0.080 | 0.062 | 0.059 | 0.055 | 0.057 | 0.057 |
| 13.62 | 0.048 | 0.045 | 0.049 | 0.055 | 0.058 | 0.057 |
| 13.88 | 0.021 | 0.040 | 0.048 | 0.059 | 0.059 | 0.056 |
| 14.12 | 0.028 | 0.050 | 0.055 | 0.061 | 0.059 | 0.057 |
| 14.38 | 0.039 | 0.067 | 0.060 | 0.060 | 0.061 | 0.057 |
| 14.62 | 0.102 | 0.070 | 0.059 | 0.058 | 0.062 | 0.058 |
| 14.88 | 0.073 | 0.058 | 0.060 | 0.058 | 0.062 | 0.059 |
| 15.12 | 0.033 | 0.055 | 0.066 | 0.060 | 0.063 | 0.061 |
| 15.38 | 0.037 | 0.065 | 0.073 | 0.065 | 0.063 | 0.059 |
| 15.62 | 0.062 | 0.076 | 0.081 | 0.070 | 0.062 | 0.056 |
| 15.88 | 0.073 | 0.089 | 0.086 | 0.071 | 0.060 | 0.051 |
| 16.12 | 0.110 | 0.100 | 0.081 | 0.065 | 0.054 | 0.046 |
| 16.38 | 0.125 | 0.097 | 0.066 | 0.053 | 0.046 | 0.040 |
| 16.62 | 0.140 | 0.070 | 0.049 | 0.041 | 0.037 | 0.034 |
| 16.88 | 0.049 | 0.041 | 0.034 | 0.032 | 0.030 | 0.028 |
| 17.12 | 0.028 | 0.025 | 0.023 | 0.024 | 0.025 | 0.024 |
| 17.38 | 0.024 | 0.017 | 0.016 | 0.018 | 0.020 | 0.021 |
| 17.62 | 0.009 | 0.011 | 0.012 | 0.014 | 0.016 | 0.018 |
| 17.88 | 0.000 | 0.008 | 0.010 | 0.012 | 0.013 | 0.016 |
| 18.12 | 0.000 | 0.006 | 0.008 | 0.010 | 0.012 | 0.013 |
| 18.38 | 0.000 | 0.005 | 0.007 | 0.008 | 0.010 | 0.012 |
| 18.62 | 0.000 | 0.004 | 0.006 | 0.007 | 0.009 | 0.010 |
| 18.88 | 0.000 | 0.003 | 0.005 | 0.006 | 0.008 | 0.009 |
| 19.12 | 0.000 | 0.003 | 0.004 | 0.006 | 0.007 | 0.008 |
| 19.38 | 0.000 | 0.002 | 0.004 | 0.005 | 0.006 | 0.007 |
| 19.62 | 0.000 | 0.002 | 0.003 | 0.004 | 0.005 | 0.006 |
| 19.88 | 0.000 | 0.002 | 0.003 | 0.004 | 0.005 | 0.006 |

The spectrum of Ca in 1/THz, smoothed by a Gaussian of σ = 0.15 THz, up to 19.9 THz and without the empty rows:

| THz | Harmonic | 300 K | 550 K | 825 K | 1100 K | 1350 K |
| --- | --- | --- | --- | --- | --- | --- |
| 0.12 | 0.003 | 0.001 | 0.004 | 0.007 | 0.007 | 0.008 |
| 0.38 | 0.006 | 0.007 | 0.013 | 0.016 | 0.019 | 0.019 |
| 0.62 | 0.014 | 0.017 | 0.023 | 0.027 | 0.029 | 0.028 |
| 0.88 | 0.025 | 0.023 | 0.026 | 0.031 | 0.029 | 0.032 |
| 1.12 | 0.022 | 0.021 | 0.022 | 0.028 | 0.026 | 0.031 |
| 1.38 | 0.015 | 0.015 | 0.019 | 0.027 | 0.030 | 0.038 |
| 1.62 | 0.014 | 0.017 | 0.026 | 0.037 | 0.044 | 0.053 |
| 1.88 | 0.025 | 0.029 | 0.040 | 0.052 | 0.060 | 0.066 |
| 2.12 | 0.035 | 0.040 | 0.050 | 0.060 | 0.071 | 0.075 |
| 2.38 | 0.042 | 0.044 | 0.055 | 0.065 | 0.077 | 0.079 |
| 2.62 | 0.043 | 0.051 | 0.061 | 0.074 | 0.082 | 0.078 |
| 2.88 | 0.057 | 0.058 | 0.064 | 0.078 | 0.081 | 0.075 |
| 3.12 | 0.046 | 0.057 | 0.062 | 0.070 | 0.075 | 0.070 |
| 3.38 | 0.046 | 0.053 | 0.058 | 0.060 | 0.067 | 0.066 |
| 3.62 | 0.048 | 0.042 | 0.045 | 0.051 | 0.062 | 0.071 |
| 3.88 | 0.026 | 0.029 | 0.037 | 0.054 | 0.068 | 0.088 |
| 4.12 | 0.007 | 0.030 | 0.049 | 0.072 | 0.091 | 0.116 |
| 4.38 | 0.008 | 0.050 | 0.078 | 0.105 | 0.127 | 0.149 |
| 4.62 | 0.046 | 0.087 | 0.123 | 0.152 | 0.166 | 0.177 |
| 4.88 | 0.119 | 0.180 | 0.196 | 0.198 | 0.191 | 0.184 |
| 5.12 | 0.250 | 0.309 | 0.263 | 0.211 | 0.186 | 0.167 |
| 5.38 | 0.331 | 0.339 | 0.256 | 0.185 | 0.166 | 0.157 |
| 5.62 | 0.360 | 0.254 | 0.190 | 0.154 | 0.155 | 0.160 |
| 5.88 | 0.365 | 0.150 | 0.135 | 0.141 | 0.156 | 0.163 |
| 6.12 | 0.071 | 0.094 | 0.121 | 0.148 | 0.169 | 0.174 |
| 6.38 | 0.002 | 0.110 | 0.155 | 0.177 | 0.199 | 0.190 |
| 6.62 | 0.032 | 0.216 | 0.231 | 0.223 | 0.231 | 0.197 |
| 6.88 | 0.392 | 0.324 | 0.287 | 0.254 | 0.221 | 0.187 |
| 7.12 | 0.447 | 0.271 | 0.238 | 0.217 | 0.164 | 0.154 |
| 7.38 | 0.132 | 0.145 | 0.145 | 0.145 | 0.112 | 0.115 |
| 7.62 | 0.030 | 0.093 | 0.102 | 0.100 | 0.089 | 0.089 |
| 7.88 | 0.062 | 0.089 | 0.088 | 0.082 | 0.076 | 0.075 |
| 8.12 | 0.130 | 0.087 | 0.079 | 0.076 | 0.066 | 0.063 |
| 8.38 | 0.105 | 0.082 | 0.076 | 0.072 | 0.058 | 0.052 |
| 8.62 | 0.072 | 0.081 | 0.077 | 0.066 | 0.052 | 0.047 |
| 8.88 | 0.070 | 0.089 | 0.070 | 0.056 | 0.049 | 0.045 |
| 9.12 | 0.135 | 0.073 | 0.056 | 0.046 | 0.045 | 0.041 |
| 9.38 | 0.070 | 0.044 | 0.046 | 0.040 | 0.039 | 0.038 |
| 9.62 | 0.036 | 0.035 | 0.040 | 0.036 | 0.036 | 0.036 |
| 9.88 | 0.020 | 0.035 | 0.034 | 0.034 | 0.035 | 0.033 |
| 10.12 | 0.060 | 0.030 | 0.030 | 0.032 | 0.032 | 0.030 |
| 10.38 | 0.027 | 0.026 | 0.029 | 0.029 | 0.028 | 0.027 |
| 10.62 | 0.004 | 0.027 | 0.028 | 0.026 | 0.024 | 0.024 |
| 10.88 | 0.032 | 0.026 | 0.024 | 0.022 | 0.021 | 0.020 |
| 11.12 | 0.037 | 0.021 | 0.019 | 0.017 | 0.018 | 0.017 |
| 11.38 | 0.020 | 0.015 | 0.015 | 0.014 | 0.015 | 0.015 |
| 11.62 | 0.014 | 0.010 | 0.011 | 0.011 | 0.013 | 0.014 |
| 11.88 | 0.008 | 0.006 | 0.008 | 0.009 | 0.011 | 0.012 |
| 12.12 | 0.001 | 0.004 | 0.006 | 0.008 | 0.010 | 0.010 |
| 12.38 | 0.000 | 0.003 | 0.005 | 0.007 | 0.009 | 0.009 |
| 12.62 | 0.001 | 0.003 | 0.005 | 0.006 | 0.007 | 0.009 |
| 12.88 | 0.002 | 0.003 | 0.004 | 0.005 | 0.006 | 0.008 |
| 13.12 | 0.003 | 0.002 | 0.004 | 0.005 | 0.006 | 0.007 |
| 13.38 | 0.001 | 0.002 | 0.003 | 0.004 | 0.006 | 0.007 |
| 13.62 | 0.000 | 0.002 | 0.003 | 0.004 | 0.005 | 0.006 |
| 13.88 | 0.000 | 0.002 | 0.003 | 0.004 | 0.005 | 0.006 |
| 14.12 | 0.001 | 0.002 | 0.003 | 0.004 | 0.005 | 0.006 |
| 14.38 | 0.001 | 0.003 | 0.004 | 0.004 | 0.005 | 0.006 |
| 14.62 | 0.003 | 0.003 | 0.004 | 0.004 | 0.004 | 0.005 |
| 14.88 | 0.002 | 0.003 | 0.003 | 0.004 | 0.004 | 0.005 |
| 15.12 | 0.001 | 0.003 | 0.004 | 0.004 | 0.004 | 0.005 |
| 15.38 | 0.002 | 0.003 | 0.004 | 0.004 | 0.004 | 0.004 |
| 15.62 | 0.002 | 0.003 | 0.004 | 0.004 | 0.004 | 0.004 |
| 15.88 | 0.001 | 0.003 | 0.004 | 0.004 | 0.003 | 0.004 |
| 16.12 | 0.003 | 0.003 | 0.003 | 0.003 | 0.003 | 0.003 |
| 16.38 | 0.003 | 0.003 | 0.003 | 0.003 | 0.003 | 0.003 |
| 16.62 | 0.003 | 0.002 | 0.002 | 0.003 | 0.002 | 0.003 |
| 16.88 | 0.001 | 0.002 | 0.002 | 0.002 | 0.002 | 0.003 |
| 17.12 | 0.000 | 0.001 | 0.002 | 0.002 | 0.002 | 0.002 |
| 17.38 | 0.000 | 0.001 | 0.001 | 0.002 | 0.002 | 0.002 |
| 17.62 | 0.000 | 0.001 | 0.001 | 0.001 | 0.002 | 0.002 |
| 17.88 | 0.000 | 0.001 | 0.001 | 0.001 | 0.001 | 0.002 |
| 18.12 | 0.000 | 0.001 | 0.001 | 0.001 | 0.001 | 0.002 |
| 18.38 | 0.000 | 0.001 | 0.001 | 0.001 | 0.001 | 0.001 |
| 18.62 | 0.000 | 0.000 | 0.001 | 0.001 | 0.001 | 0.001 |
| 18.88 | 0.000 | 0.000 | 0.001 | 0.001 | 0.001 | 0.001 |
| 19.12 | 0.000 | 0.000 | 0.001 | 0.001 | 0.001 | 0.001 |
| 19.38 | 0.000 | 0.000 | 0.001 | 0.001 | 0.001 | 0.001 |
| 19.62 | 0.000 | 0.000 | 0.000 | 0.001 | 0.001 | 0.001 |
| 19.88 | 0.000 | 0.000 | 0.000 | 0.001 | 0.001 | 0.001 |

The spectrum of Br in 1/THz, smoothed by a Gaussian of σ = 0.15 THz, up to 19.9 THz and without the empty rows:

| THz | Harmonic | 300 K | 550 K | 825 K | 1100 K | 1350 K |
| --- | --- | --- | --- | --- | --- | --- |
| 0.12 | 0.006 | 0.004 | 0.006 | 0.007 | 0.009 | 0.012 |
| 0.38 | 0.010 | 0.020 | 0.028 | 0.032 | 0.037 | 0.045 |
| 0.62 | 0.034 | 0.074 | 0.087 | 0.099 | 0.102 | 0.119 |
| 0.88 | 0.103 | 0.176 | 0.179 | 0.190 | 0.189 | 0.215 |
| 1.12 | 0.209 | 0.282 | 0.250 | 0.245 | 0.263 | 0.286 |
| 1.38 | 0.290 | 0.290 | 0.266 | 0.270 | 0.314 | 0.335 |
| 1.62 | 0.254 | 0.279 | 0.314 | 0.339 | 0.380 | 0.405 |
| 1.88 | 0.346 | 0.336 | 0.400 | 0.451 | 0.454 | 0.450 |
| 2.12 | 0.388 | 0.412 | 0.446 | 0.481 | 0.442 | 0.404 |
| 2.38 | 0.440 | 0.444 | 0.394 | 0.374 | 0.336 | 0.317 |
| 2.62 | 0.428 | 0.340 | 0.262 | 0.243 | 0.250 | 0.265 |
| 2.88 | 0.285 | 0.192 | 0.182 | 0.200 | 0.235 | 0.249 |
| 3.12 | 0.102 | 0.150 | 0.229 | 0.244 | 0.239 | 0.214 |
| 3.38 | 0.104 | 0.263 | 0.315 | 0.253 | 0.200 | 0.155 |
| 3.62 | 0.460 | 0.318 | 0.252 | 0.170 | 0.133 | 0.111 |
| 3.88 | 0.385 | 0.183 | 0.115 | 0.093 | 0.086 | 0.082 |
| 4.12 | 0.053 | 0.064 | 0.056 | 0.062 | 0.061 | 0.060 |
| 4.38 | 0.023 | 0.032 | 0.038 | 0.046 | 0.047 | 0.047 |
| 4.62 | 0.005 | 0.019 | 0.028 | 0.034 | 0.038 | 0.040 |
| 4.88 | 0.003 | 0.014 | 0.023 | 0.028 | 0.030 | 0.032 |
| 5.12 | 0.005 | 0.016 | 0.023 | 0.025 | 0.025 | 0.025 |
| 5.38 | 0.008 | 0.018 | 0.020 | 0.020 | 0.020 | 0.020 |
| 5.62 | 0.014 | 0.015 | 0.014 | 0.014 | 0.016 | 0.016 |
| 5.88 | 0.010 | 0.008 | 0.009 | 0.010 | 0.012 | 0.013 |
| 6.12 | 0.002 | 0.004 | 0.007 | 0.009 | 0.011 | 0.011 |
| 6.38 | 0.000 | 0.004 | 0.006 | 0.008 | 0.009 | 0.009 |
| 6.62 | 0.001 | 0.005 | 0.006 | 0.007 | 0.008 | 0.007 |
| 6.88 | 0.005 | 0.005 | 0.005 | 0.005 | 0.006 | 0.006 |
| 7.12 | 0.004 | 0.004 | 0.004 | 0.004 | 0.005 | 0.005 |
| 7.38 | 0.001 | 0.002 | 0.003 | 0.003 | 0.004 | 0.004 |
| 7.62 | 0.000 | 0.002 | 0.002 | 0.003 | 0.004 | 0.004 |
| 7.88 | 0.001 | 0.001 | 0.002 | 0.002 | 0.003 | 0.003 |
| 8.12 | 0.001 | 0.001 | 0.002 | 0.002 | 0.003 | 0.003 |
| 8.38 | 0.000 | 0.001 | 0.002 | 0.002 | 0.002 | 0.003 |
| 8.62 | 0.001 | 0.002 | 0.002 | 0.002 | 0.002 | 0.002 |
| 8.88 | 0.001 | 0.001 | 0.002 | 0.001 | 0.002 | 0.002 |
| 9.12 | 0.002 | 0.001 | 0.001 | 0.001 | 0.002 | 0.002 |
| 9.38 | 0.001 | 0.001 | 0.001 | 0.001 | 0.001 | 0.001 |
| 9.62 | 0.001 | 0.001 | 0.001 | 0.001 | 0.001 | 0.001 |
| 9.88 | 0.000 | 0.001 | 0.001 | 0.001 | 0.001 | 0.001 |
| 10.12 | 0.000 | 0.000 | 0.001 | 0.001 | 0.001 | 0.001 |
| 10.38 | 0.000 | 0.000 | 0.001 | 0.001 | 0.001 | 0.001 |
| 10.62 | 0.000 | 0.000 | 0.001 | 0.001 | 0.001 | 0.001 |
| 10.88 | 0.000 | 0.001 | 0.001 | 0.001 | 0.001 | 0.001 |
| 11.12 | 0.001 | 0.001 | 0.001 | 0.001 | 0.001 | 0.001 |
| 11.38 | 0.001 | 0.001 | 0.000 | 0.000 | 0.001 | 0.001 |
| 11.62 | 0.001 | 0.000 | 0.000 | 0.000 | 0.000 | 0.000 |

The spectrum of Ba in 1/THz, smoothed by a Gaussian of σ = 0.15 THz, up to 19.9 THz and without the empty rows:

| THz | Harmonic | 300 K | 550 K | 825 K | 1100 K | 1350 K |
| --- | --- | --- | --- | --- | --- | --- |
| 0.12 | 0.011 | 0.005 | 0.011 | 0.017 | 0.016 | 0.021 |
| 0.38 | 0.018 | 0.023 | 0.040 | 0.047 | 0.052 | 0.054 |
| 0.62 | 0.047 | 0.066 | 0.087 | 0.095 | 0.106 | 0.105 |
| 0.88 | 0.104 | 0.110 | 0.131 | 0.138 | 0.147 | 0.144 |
| 1.12 | 0.127 | 0.122 | 0.138 | 0.146 | 0.155 | 0.171 |
| 1.38 | 0.105 | 0.123 | 0.144 | 0.162 | 0.186 | 0.255 |
| 1.62 | 0.125 | 0.181 | 0.234 | 0.260 | 0.302 | 0.396 |
| 1.88 | 0.249 | 0.323 | 0.396 | 0.431 | 0.453 | 0.491 |
| 2.12 | 0.438 | 0.478 | 0.517 | 0.506 | 0.483 | 0.448 |
| 2.38 | 0.611 | 0.475 | 0.440 | 0.396 | 0.387 | 0.352 |
| 2.62 | 0.307 | 0.335 | 0.303 | 0.327 | 0.336 | 0.310 |
| 2.88 | 0.186 | 0.361 | 0.340 | 0.359 | 0.330 | 0.279 |
| 3.12 | 0.540 | 0.447 | 0.368 | 0.316 | 0.272 | 0.222 |
| 3.38 | 0.526 | 0.349 | 0.276 | 0.216 | 0.192 | 0.166 |
| 3.62 | 0.236 | 0.203 | 0.167 | 0.140 | 0.131 | 0.124 |
| 3.88 | 0.122 | 0.105 | 0.093 | 0.094 | 0.089 | 0.088 |
| 4.12 | 0.045 | 0.051 | 0.058 | 0.067 | 0.063 | 0.061 |
| 4.38 | 0.023 | 0.032 | 0.038 | 0.046 | 0.047 | 0.048 |
| 4.62 | 0.012 | 0.023 | 0.028 | 0.035 | 0.038 | 0.041 |
| 4.88 | 0.023 | 0.025 | 0.027 | 0.030 | 0.033 | 0.034 |
| 5.12 | 0.024 | 0.032 | 0.029 | 0.028 | 0.028 | 0.028 |
| 5.38 | 0.029 | 0.030 | 0.026 | 0.024 | 0.022 | 0.023 |
| 5.62 | 0.020 | 0.021 | 0.019 | 0.018 | 0.018 | 0.019 |
| 5.88 | 0.027 | 0.013 | 0.013 | 0.014 | 0.015 | 0.015 |
| 6.12 | 0.006 | 0.008 | 0.010 | 0.011 | 0.012 | 0.012 |
| 6.38 | 0.000 | 0.007 | 0.009 | 0.009 | 0.010 | 0.010 |
| 6.62 | 0.001 | 0.007 | 0.007 | 0.007 | 0.008 | 0.009 |
| 6.88 | 0.006 | 0.006 | 0.006 | 0.006 | 0.007 | 0.007 |
| 7.12 | 0.005 | 0.004 | 0.004 | 0.005 | 0.005 | 0.006 |
| 7.38 | 0.001 | 0.002 | 0.003 | 0.004 | 0.004 | 0.005 |
| 7.62 | 0.000 | 0.002 | 0.002 | 0.003 | 0.003 | 0.004 |
| 7.88 | 0.000 | 0.001 | 0.002 | 0.002 | 0.003 | 0.003 |
| 8.12 | 0.001 | 0.001 | 0.002 | 0.002 | 0.003 | 0.003 |
| 8.38 | 0.001 | 0.001 | 0.002 | 0.002 | 0.002 | 0.003 |
| 8.62 | 0.001 | 0.002 | 0.002 | 0.002 | 0.002 | 0.002 |
| 8.88 | 0.001 | 0.001 | 0.002 | 0.002 | 0.002 | 0.002 |
| 9.12 | 0.001 | 0.001 | 0.001 | 0.002 | 0.002 | 0.002 |
| 9.38 | 0.000 | 0.001 | 0.001 | 0.001 | 0.002 | 0.002 |
| 9.62 | 0.000 | 0.001 | 0.001 | 0.001 | 0.001 | 0.002 |
| 9.88 | 0.000 | 0.001 | 0.001 | 0.001 | 0.001 | 0.002 |
| 10.12 | 0.001 | 0.001 | 0.001 | 0.001 | 0.001 | 0.001 |
| 10.38 | 0.000 | 0.001 | 0.001 | 0.001 | 0.001 | 0.001 |
| 10.62 | 0.000 | 0.001 | 0.001 | 0.001 | 0.001 | 0.001 |
| 10.88 | 0.000 | 0.001 | 0.001 | 0.001 | 0.001 | 0.001 |
| 11.12 | 0.001 | 0.001 | 0.001 | 0.001 | 0.001 | 0.001 |
| 11.38 | 0.001 | 0.001 | 0.001 | 0.001 | 0.001 | 0.001 |
| 11.62 | 0.001 | 0.001 | 0.001 | 0.001 | 0.001 | 0.001 |
| 11.88 | 0.001 | 0.001 | 0.001 | 0.001 | 0.001 | 0.001 |
| 12.12 | 0.000 | 0.000 | 0.001 | 0.001 | 0.001 | 0.001 |
| 12.38 | 0.000 | 0.000 | 0.001 | 0.001 | 0.001 | 0.001 |
| 12.62 | 0.000 | 0.000 | 0.000 | 0.000 | 0.001 | 0.001 |
| 12.88 | 0.000 | 0.000 | 0.000 | 0.000 | 0.001 | 0.001 |
| 13.12 | 0.000 | 0.000 | 0.000 | 0.000 | 0.001 | 0.001 |
| 13.38 | 0.000 | 0.000 | 0.000 | 0.000 | 0.000 | 0.001 |
| 13.62 | 0.000 | 0.000 | 0.000 | 0.000 | 0.000 | 0.001 |
| 16.38 | 0.001 | 0.000 | 0.000 | 0.000 | 0.000 | 0.000 |

The spectrum of Pb in 1/THz, smoothed by a Gaussian of σ = 0.15 THz, up to 19.9 THz and without the empty rows:

| THz | Harmonic | 300 K | 550 K | 825 K | 1100 K | 1350 K |
| --- | --- | --- | --- | --- | --- | --- |
| 0.12 | 0.017 | 0.008 | 0.016 | 0.019 | 0.022 | 0.026 |
| 0.38 | 0.032 | 0.038 | 0.058 | 0.061 | 0.073 | 0.080 |
| 0.62 | 0.080 | 0.104 | 0.126 | 0.137 | 0.151 | 0.171 |
| 0.88 | 0.173 | 0.173 | 0.192 | 0.214 | 0.225 | 0.254 |
| 1.12 | 0.206 | 0.229 | 0.246 | 0.261 | 0.274 | 0.294 |
| 1.38 | 0.271 | 0.297 | 0.310 | 0.302 | 0.317 | 0.337 |
| 1.62 | 0.375 | 0.346 | 0.365 | 0.344 | 0.369 | 0.384 |
| 1.88 | 0.368 | 0.366 | 0.386 | 0.385 | 0.400 | 0.391 |
| 2.12 | 0.397 | 0.389 | 0.390 | 0.397 | 0.391 | 0.377 |
| 2.38 | 0.397 | 0.394 | 0.380 | 0.396 | 0.368 | 0.359 |
| 2.62 | 0.348 | 0.372 | 0.353 | 0.367 | 0.331 | 0.309 |
| 2.88 | 0.310 | 0.306 | 0.284 | 0.274 | 0.259 | 0.230 |
| 3.12 | 0.220 | 0.227 | 0.207 | 0.193 | 0.184 | 0.158 |
| 3.38 | 0.193 | 0.182 | 0.166 | 0.140 | 0.122 | 0.104 |
| 3.62 | 0.178 | 0.138 | 0.108 | 0.087 | 0.076 | 0.070 |
| 3.88 | 0.103 | 0.074 | 0.051 | 0.049 | 0.048 | 0.048 |
| 4.12 | 0.025 | 0.028 | 0.027 | 0.032 | 0.033 | 0.035 |
| 4.38 | 0.011 | 0.014 | 0.018 | 0.023 | 0.026 | 0.029 |
| 4.62 | 0.003 | 0.010 | 0.014 | 0.018 | 0.022 | 0.024 |
| 4.88 | 0.005 | 0.012 | 0.015 | 0.017 | 0.019 | 0.020 |
| 5.12 | 0.011 | 0.016 | 0.016 | 0.015 | 0.016 | 0.016 |
| 5.38 | 0.013 | 0.015 | 0.013 | 0.012 | 0.013 | 0.014 |
| 5.62 | 0.012 | 0.011 | 0.010 | 0.010 | 0.012 | 0.013 |
| 5.88 | 0.013 | 0.007 | 0.007 | 0.009 | 0.011 | 0.012 |
| 6.12 | 0.003 | 0.005 | 0.007 | 0.009 | 0.011 | 0.012 |
| 6.38 | 0.000 | 0.007 | 0.009 | 0.010 | 0.011 | 0.012 |
| 6.62 | 0.002 | 0.012 | 0.012 | 0.011 | 0.012 | 0.012 |
| 6.88 | 0.020 | 0.016 | 0.013 | 0.012 | 0.012 | 0.012 |
| 7.12 | 0.020 | 0.012 | 0.010 | 0.010 | 0.010 | 0.011 |
| 7.38 | 0.006 | 0.007 | 0.006 | 0.008 | 0.008 | 0.010 |
| 7.62 | 0.001 | 0.004 | 0.005 | 0.006 | 0.007 | 0.009 |
| 7.88 | 0.003 | 0.003 | 0.005 | 0.006 | 0.007 | 0.008 |
| 8.12 | 0.003 | 0.004 | 0.006 | 0.007 | 0.008 | 0.008 |
| 8.38 | 0.003 | 0.005 | 0.007 | 0.008 | 0.008 | 0.008 |
| 8.62 | 0.005 | 0.007 | 0.008 | 0.008 | 0.008 | 0.007 |
| 8.88 | 0.006 | 0.009 | 0.009 | 0.008 | 0.007 | 0.007 |
| 9.12 | 0.012 | 0.010 | 0.009 | 0.007 | 0.007 | 0.006 |
| 9.38 | 0.011 | 0.010 | 0.008 | 0.006 | 0.006 | 0.006 |
| 9.62 | 0.015 | 0.008 | 0.006 | 0.006 | 0.005 | 0.005 |
| 9.88 | 0.005 | 0.005 | 0.005 | 0.005 | 0.005 | 0.005 |
| 10.12 | 0.004 | 0.004 | 0.005 | 0.005 | 0.005 | 0.005 |
| 10.38 | 0.003 | 0.005 | 0.006 | 0.005 | 0.005 | 0.005 |
| 10.62 | 0.001 | 0.006 | 0.006 | 0.005 | 0.005 | 0.005 |
| 10.88 | 0.008 | 0.006 | 0.005 | 0.004 | 0.004 | 0.004 |
| 11.12 | 0.010 | 0.006 | 0.005 | 0.004 | 0.004 | 0.004 |
| 11.38 | 0.007 | 0.004 | 0.004 | 0.004 | 0.004 | 0.004 |
| 11.62 | 0.005 | 0.003 | 0.004 | 0.004 | 0.004 | 0.004 |
| 11.88 | 0.001 | 0.002 | 0.004 | 0.004 | 0.004 | 0.004 |
| 12.12 | 0.000 | 0.003 | 0.004 | 0.004 | 0.004 | 0.004 |
| 12.38 | 0.000 | 0.004 | 0.005 | 0.004 | 0.004 | 0.004 |
| 12.62 | 0.003 | 0.006 | 0.005 | 0.004 | 0.004 | 0.003 |
| 12.88 | 0.008 | 0.007 | 0.005 | 0.004 | 0.003 | 0.003 |
| 13.12 | 0.013 | 0.006 | 0.004 | 0.003 | 0.003 | 0.003 |
| 13.38 | 0.005 | 0.004 | 0.003 | 0.003 | 0.003 | 0.003 |
| 13.62 | 0.003 | 0.002 | 0.003 | 0.003 | 0.003 | 0.003 |
| 13.88 | 0.001 | 0.002 | 0.002 | 0.003 | 0.003 | 0.003 |
| 14.12 | 0.001 | 0.002 | 0.002 | 0.003 | 0.003 | 0.003 |
| 14.38 | 0.002 | 0.003 | 0.003 | 0.003 | 0.003 | 0.003 |
| 14.62 | 0.004 | 0.003 | 0.003 | 0.002 | 0.003 | 0.003 |
| 14.88 | 0.003 | 0.003 | 0.003 | 0.002 | 0.003 | 0.003 |
| 15.12 | 0.002 | 0.002 | 0.003 | 0.003 | 0.003 | 0.003 |
| 15.38 | 0.002 | 0.003 | 0.003 | 0.003 | 0.003 | 0.003 |
| 15.62 | 0.003 | 0.003 | 0.003 | 0.003 | 0.003 | 0.002 |
| 15.88 | 0.003 | 0.004 | 0.004 | 0.003 | 0.002 | 0.002 |
| 16.12 | 0.004 | 0.004 | 0.003 | 0.003 | 0.002 | 0.002 |
| 16.38 | 0.005 | 0.004 | 0.003 | 0.002 | 0.002 | 0.002 |
| 16.62 | 0.006 | 0.003 | 0.002 | 0.002 | 0.002 | 0.002 |
| 16.88 | 0.002 | 0.002 | 0.001 | 0.001 | 0.001 | 0.001 |
| 17.12 | 0.001 | 0.001 | 0.001 | 0.001 | 0.001 | 0.001 |
| 17.38 | 0.001 | 0.001 | 0.001 | 0.001 | 0.001 | 0.001 |
| 17.62 | 0.000 | 0.001 | 0.001 | 0.001 | 0.001 | 0.001 |
| 17.88 | 0.000 | 0.000 | 0.000 | 0.001 | 0.001 | 0.001 |
| 18.12 | 0.000 | 0.000 | 0.000 | 0.000 | 0.001 | 0.001 |
| 18.38 | 0.000 | 0.000 | 0.000 | 0.000 | 0.000 | 0.001 |

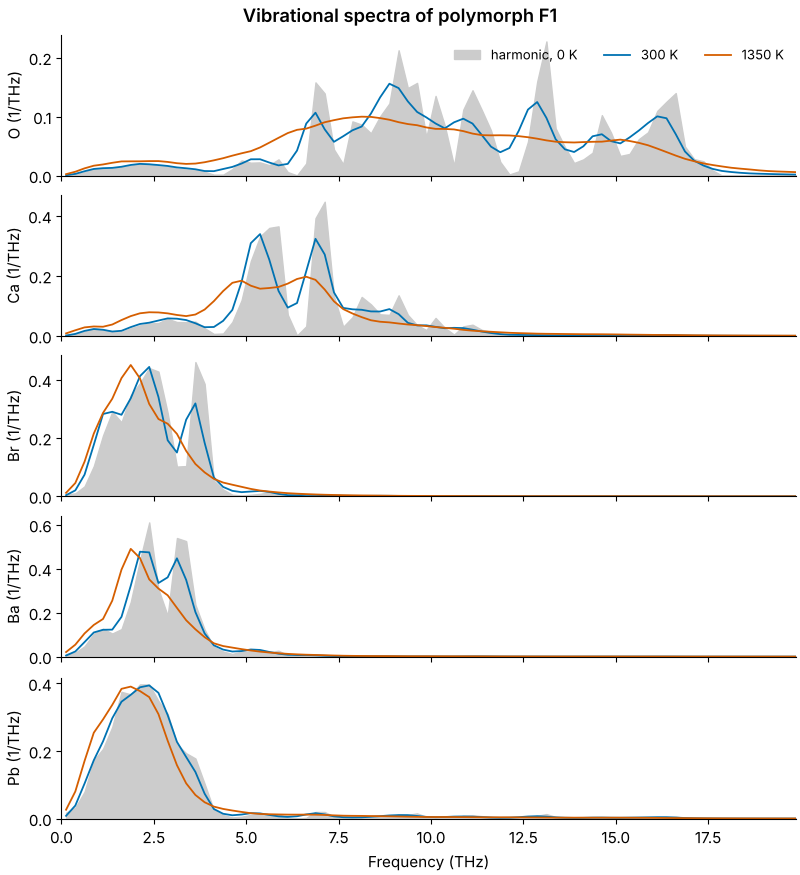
Each element's vibrational spectrum in polymorph F1, from its velocities at 300 and 1350 K, over the harmonic spectrum of the same box at 0 K (grey). Each curve has an area of 1.

Each element's mean frequency is the first moment of its spectrum before smoothing, from 0.2 THz to a quarter above the highest harmonic mode. Broad tails count in it, so it can rise while the peaks fall. The table has it in THz, with the error from the scatter between parts of the run, and its change from the harmonic one.

| Element | Harmonic | 300 K | 550 K | 825 K | 1100 K | 1350 K |
| --- | --- | --- | --- | --- | --- | --- |
| O | 10.91 | 10.74 ± 0.09 (−1.5%) | 10.57 ± 0.10 (−3.1%) | 10.30 ± 0.03 (−5.6%) | 10.18 ± 0.06 (−6.7%) | 10.00 ± 0.01 (−8.3%) |
| Ca | 6.45 | 6.32 ± 0.03 (−2.0%) | 6.23 ± 0.03 (−3.4%) | 6.09 ± 0.03 (−5.6%) | 5.97 ± 0.02 (−7.4%) | 5.91 ± 0.03 (−8.3%) |
| Br | 2.57 | 2.46 ± 0.02 (−4.2%) | 2.46 ± 0.02 (−4.4%) | 2.41 ± 0.01 (−6.2%) | 2.38 ± 0.02 (−7.3%) | 2.33 ± 0.01 (−9.4%) |
| Ba | 2.73 | 2.69 ± 0.03 (−1.5%) | 2.59 ± 0.02 (−5.1%) | 2.56 ± 0.01 (−6.3%) | 2.52 ± 0.01 (−7.6%) | 2.47 ± 0.02 (−9.5%) |
| Pb | 2.74 | 2.73 ± 0.03 (−0.6%) | 2.64 ± 0.01 (−3.7%) | 2.59 ± 0.02 (−5.4%) | 2.56 ± 0.01 (−6.8%) | 2.51 ± 0.03 (−8.4%) |

## Ion migration in BaCaPb4Br2O5, polymorph F1

Barriers to a vacancy's hops by the climbing-image nudged elastic band, in a learned interatomic potential that is given the cell's charge. It asks whether any ion moves easily enough to conduct. Only single vacancies are followed. Interstitials, the cost of making a vacancy, its trapping by dopants, grain boundaries and electronic conduction are left out, and the nuclei are classical. No run with vacancies was made. No barrier was checked in DFT.

Polymorph F1 has several orderings. Only F1-1 was run, and it stands for orderings that have 100% of the weight at 300 K. No run is long enough for the orderings to come to equilibrium, so each keeps the one that it began with unless atoms are seen to move.

### The cell

The hops below are between the numbered atoms of the cell as the potential relaxed it.

Relaxed again in the learned potential, the cell has 52 atoms, with a = 5.932, b = 13.223 and c = 14.971 Å, α = 90.0°, β = 90.0° and γ = 90.0°. Its volume is 22.582 Å³ per atom, 2.0% less than in r²SCAN+rVV10. This is the smallest cell with its shortest edges, and all directions below refer to it.

(This table is printed above, under “Molecular dynamics of BaCaPb4Br2O5, polymorph F1”.)

### Hops of an O vacancy

Taking out one O ion leaves a cell of charge +2, by the nominal charges, and that was given to the potential. The box was 2×1×1 cells, with 104 sites and a width of 11.9 Å. All energies are differences at one charge. In Pnma the cell's 20 O sites are of 3 kinds, with 26 distinct hops of up to 6.5 Å. All were calculated. A longer hop, or a way through another element's sites, can be easier, so the barriers below are upper bounds in that respect.

For each hop both ends were relaxed, and a band of seven images between them was relaxed with its highest image climbing to the saddle, until no nudged force was over 0.03 eV/Å. Each band follows, with the moving ion's fractional coordinates. Energies are measured from the lowest point of all the bands, which is the vacancy's lowest form and can lie between two sites. A band can settle on a ridge or fail to converge, so those that failed, and those within 0.25 eV of the highest crossing, were tried twice more from other starts. The lowest is kept.

Hop 1 takes the ion from the site of atom 4 in cell [−1 0 0] to that of atom 1. At the highest image its neighbours are Pb at 2.01, Ca at 2.16, Pb at 3.20, Br at 3.24, Pb at 3.39, O at 3.44 Å. The tries that converged had saddles at 1.289, 1.289 and 1.291 eV.

| Path (Å) | x | y | z | Energy (eV) |
| --- | --- | --- | --- | --- |
| 0.00 | -0.427 | 0.877 | 0.141 | 0.662 |
| 0.49 | -0.405 | 0.875 | 0.140 | 0.689 |
| 0.99 | -0.361 | 0.881 | 0.134 | 0.819 |
| 1.51 | -0.289 | 0.885 | 0.128 | 1.108 |
| 2.04 | -0.207 | 0.884 | 0.126 | 1.289 |
| 2.52 | -0.132 | 0.884 | 0.125 | 1.116 |
| 3.00 | -0.061 | 0.881 | 0.125 | 0.743 |
| 3.47 | -0.006 | 0.871 | 0.131 | 0.515 |
| 3.94 | 0.030 | 0.863 | 0.138 | 0.456 |

Hop 2 takes the ion from the site of atom 7 in cell [0 0 0] to that of atom 3. At the highest image its neighbours are Pb at 2.26, Pb at 2.31, Ca at 2.32, Ba at 2.75, O at 2.86, O at 3.12 Å. The tries that converged had saddles at 0.696, 0.696 and 0.696 eV.

| Path (Å) | x | y | z | Energy (eV) |
| --- | --- | --- | --- | --- |
| 0.00 | 0.059 | 0.632 | 0.676 | 0.460 |
| 0.80 | 0.050 | 0.627 | 0.690 | 0.517 |
| 1.60 | 0.024 | 0.618 | 0.723 | 0.678 |
| 2.39 | 0.008 | 0.614 | 0.747 | 0.679 |
| 3.18 | 0.018 | 0.616 | 0.769 | 0.696 |
| 3.90 | 0.040 | 0.621 | 0.793 | 0.526 |
| 4.63 | 0.032 | 0.624 | 0.799 | 0.510 |
| 5.33 | 0.050 | 0.628 | 0.812 | 0.513 |
| 6.04 | 0.059 | 0.632 | 0.824 | 0.459 |

Hop 3 takes the ion from the site of atom 13 in cell [0 1 0] to that of atom 6. At the highest image its neighbours are Pb at 2.13, Ca at 2.29, Pb at 2.48, O at 2.68, Ba at 2.82, O at 2.88 Å. The tries that converged had saddles at 0.979, 0.979 and 0.981 eV.

| Path (Å) | x | y | z | Energy (eV) |
| --- | --- | --- | --- | --- |
| 0.00 | 0.960 | 1.142 | 0.856 | 0.001 |
| 0.72 | 0.960 | 1.138 | 0.856 | 0.010 |
| 1.43 | 0.949 | 1.125 | 0.847 | 0.148 |
| 2.12 | 0.924 | 1.105 | 0.828 | 0.587 |
| 2.81 | 0.878 | 1.082 | 0.801 | 0.979 |
| 3.43 | 0.851 | 1.064 | 0.787 | 0.885 |
| 4.08 | 0.833 | 1.037 | 0.776 | 0.782 |
| 4.73 | 0.821 | 1.006 | 0.767 | 0.698 |
| 5.39 | 0.805 | 0.986 | 0.760 | 0.662 |

Hop 4 takes the ion from the site of atom 4 in cell [0 0 0] to that of atom 1. At the highest image its neighbours are Pb at 2.11, Ba at 2.57, Pb at 2.96, Pb at 3.05, O at 3.20, Pb at 3.23 Å. The tries that converged had saddles at 1.765, 1.764 and 1.763 eV.

| Path (Å) | x | y | z | Energy (eV) |
| --- | --- | --- | --- | --- |
| 0.00 | 0.545 | 0.864 | 0.150 | 0.662 |
| 0.58 | 0.513 | 0.859 | 0.144 | 0.749 |
| 1.17 | 0.455 | 0.848 | 0.130 | 1.037 |
| 1.76 | 0.384 | 0.839 | 0.120 | 1.438 |
| 2.34 | 0.297 | 0.834 | 0.118 | 1.763 |
| 2.90 | 0.213 | 0.835 | 0.119 | 1.400 |
| 3.44 | 0.139 | 0.841 | 0.128 | 0.878 |
| 3.98 | 0.081 | 0.849 | 0.140 | 0.530 |
| 4.55 | 0.053 | 0.849 | 0.147 | 0.458 |

Hop 5 takes the ion from the site of atom 9 in cell [0 0 0] to that of atom 5. At the highest image its neighbours are Pb at 2.26, Pb at 2.26, Ca at 2.31, Ba at 2.76, O at 2.84, O at 3.18 Å.

| Path (Å) | x | y | z | Energy (eV) |
| --- | --- | --- | --- | --- |
| 0.00 | 0.536 | 0.653 | 0.656 | 0.662 |
| 1.18 | 0.510 | 0.641 | 0.670 | 0.755 |
| 2.38 | 0.484 | 0.632 | 0.680 | 0.703 |
| 3.58 | 0.498 | 0.622 | 0.709 | 0.818 |
| 4.79 | 0.527 | 0.616 | 0.750 | 1.069 |
| 5.99 | 0.498 | 0.622 | 0.791 | 0.812 |
| 7.19 | 0.484 | 0.631 | 0.820 | 0.704 |
| 8.38 | 0.509 | 0.641 | 0.830 | 0.754 |
| 9.58 | 0.537 | 0.653 | 0.843 | 0.662 |

Hop 6 takes the ion from the site of atom 16 in cell [−1 0 0] to that of atom 3. At the highest image its neighbours are Pb at 2.13, Ca at 2.41, Pb at 2.47, O at 2.67, Ba at 2.77, O at 2.91 Å. The tries that converged had saddles at 0.940, 0.942 and 0.937 eV.

| Path (Å) | x | y | z | Energy (eV) |
| --- | --- | --- | --- | --- |
| 0.00 | -0.303 | 0.470 | 0.750 | 0.459 |
| 0.74 | -0.237 | 0.476 | 0.755 | 0.573 |
| 1.48 | -0.150 | 0.497 | 0.761 | 0.769 |
| 2.22 | -0.101 | 0.536 | 0.769 | 0.813 |
| 2.95 | -0.073 | 0.565 | 0.783 | 0.859 |
| 3.67 | -0.035 | 0.588 | 0.803 | 0.937 |
| 4.46 | 0.013 | 0.611 | 0.831 | 0.522 |
| 5.24 | 0.032 | 0.627 | 0.847 | 0.091 |
| 6.03 | 0.045 | 0.634 | 0.855 | 0.001 |

Hop 7 takes the ion from the site of atom 9 in cell [0 0 0] to that of atom 3. At the highest image its neighbours are Pb at 2.18, Ca at 2.22, Pb at 2.23, O at 2.63, O at 2.93, Ba at 3.13 Å.

| Path (Å) | x | y | z | Energy (eV) |
| --- | --- | --- | --- | --- |
| 0.00 | 0.550 | 0.647 | 0.644 | 0.458 |
| 1.77 | 0.482 | 0.656 | 0.685 | 1.977 |
| 3.56 | 0.323 | 0.675 | 0.740 | 2.921 |
| 4.50 | 0.209 | 0.662 | 0.757 | 2.580 |
| 5.43 | 0.128 | 0.641 | 0.780 | 2.075 |
| 6.36 | 0.092 | 0.631 | 0.808 | 1.970 |
| 7.28 | 0.074 | 0.630 | 0.825 | 1.481 |
| 8.20 | 0.061 | 0.631 | 0.838 | 0.856 |
| 9.13 | 0.052 | 0.630 | 0.846 | 0.662 |

Hop 8 takes the ion from the site of atom 9 in cell [−1 0 0] to that of atom 3. At the highest image its neighbours are Pb at 2.11, Pb at 2.19, Ba at 2.36, O at 2.74, O at 2.77, O at 2.78 Å.

| Path (Å) | x | y | z | Energy (eV) |
| --- | --- | --- | --- | --- |
| 0.00 | -0.455 | 0.650 | 0.640 | 0.461 |
| 1.07 | -0.446 | 0.652 | 0.645 | 0.636 |
| 2.13 | -0.416 | 0.660 | 0.663 | 1.332 |
| 3.20 | -0.325 | 0.663 | 0.698 | 2.708 |
| 4.27 | -0.202 | 0.673 | 0.721 | 3.170 |
| 5.55 | -0.071 | 0.653 | 0.754 | 2.556 |
| 6.82 | 0.016 | 0.646 | 0.807 | 1.794 |
| 8.09 | 0.038 | 0.640 | 0.831 | 1.057 |
| 9.36 | 0.057 | 0.636 | 0.850 | 0.662 |

Hop 10 takes the ion from the site of atom 16 in cell [0 0 0] to that of atom 13. At the highest image its neighbours are Pb at 2.25, Pb at 2.33, Ba at 2.58, Br at 3.20, O at 3.34, Br at 3.46 Å. The tries that converged had saddles at 2.529, 2.531 and 2.532 eV.

| Path (Å) | x | y | z | Energy (eV) |
| --- | --- | --- | --- | --- |
| 0.00 | 0.700 | 0.476 | 0.749 | 0.661 |
| 1.46 | 0.730 | 0.465 | 0.751 | 0.965 |
| 2.91 | 0.810 | 0.444 | 0.759 | 1.829 |
| 4.35 | 0.902 | 0.388 | 0.802 | 2.529 |
| 5.47 | 0.910 | 0.352 | 0.832 | 2.486 |
| 6.58 | 0.924 | 0.290 | 0.847 | 2.317 |
| 7.68 | 0.926 | 0.219 | 0.849 | 1.221 |
| 8.77 | 0.944 | 0.163 | 0.851 | 0.131 |
| 9.86 | 0.957 | 0.143 | 0.858 | 0.001 |

Hop 11 takes the ion from the site of atom 4 in cell [0 0 0] to that of atom 2. At the highest image its neighbours are Pb at 2.16, Ba at 2.64, Pb at 2.69, Br at 2.92, Pb at 2.93, O at 3.38 Å.

| Path (Å) | x | y | z | Energy (eV) |
| --- | --- | --- | --- | --- |
| 0.00 | 0.555 | 0.873 | 0.150 | 0.001 |
| 1.06 | 0.535 | 0.862 | 0.143 | 0.106 |
| 2.13 | 0.476 | 0.816 | 0.116 | 0.923 |
| 3.23 | 0.442 | 0.746 | 0.097 | 2.487 |
| 4.34 | 0.397 | 0.673 | 0.084 | 3.921 |
| 5.62 | 0.327 | 0.619 | 0.104 | 3.100 |
| 6.92 | 0.337 | 0.573 | 0.167 | 2.329 |
| 8.22 | 0.309 | 0.534 | 0.227 | 0.855 |
| 9.52 | 0.286 | 0.522 | 0.252 | 0.461 |

Hop 12 takes the ion from the site of atom 10 in cell [0 0 0] to that of atom 9. At the highest image its neighbours are Pb at 2.10, Pb at 2.14, Br at 3.05, Pb at 3.45, Br at 3.50, Pb at 3.52 Å. The tries that converged had saddles at 2.590, 2.594 and 2.582 eV.

| Path (Å) | x | y | z | Energy (eV) |
| --- | --- | --- | --- | --- |
| 0.00 | 0.556 | 0.867 | 0.350 | 0.662 |
| 1.00 | 0.536 | 0.859 | 0.364 | 0.794 |
| 2.00 | 0.487 | 0.832 | 0.405 | 1.463 |
| 3.00 | 0.488 | 0.815 | 0.456 | 2.179 |
| 4.00 | 0.535 | 0.793 | 0.507 | 2.582 |
| 4.97 | 0.580 | 0.755 | 0.555 | 2.234 |
| 5.95 | 0.603 | 0.705 | 0.588 | 1.483 |
| 6.92 | 0.572 | 0.668 | 0.625 | 0.660 |
| 7.89 | 0.547 | 0.652 | 0.642 | 0.458 |

Hop 15 takes the ion from the site of atom 9 in cell [−1 0 0] to that of atom 8. At the highest image its neighbours are Pb at 2.05, Pb at 2.60, O at 2.68, Ba at 2.72, Pb at 2.97, Br at 3.44 Å.

| Path (Å) | x | y | z | Energy (eV) |
| --- | --- | --- | --- | --- |
| 0.00 | -0.457 | 0.652 | 0.640 | 0.662 |
| 1.67 | -0.420 | 0.687 | 0.579 | 0.936 |
| 3.34 | -0.330 | 0.707 | 0.587 | 3.037 |
| 5.00 | -0.147 | 0.756 | 0.563 | 3.084 |
| 6.11 | -0.083 | 0.809 | 0.545 | 2.920 |
| 7.23 | -0.004 | 0.833 | 0.493 | 2.521 |
| 8.38 | 0.028 | 0.845 | 0.430 | 1.575 |
| 9.53 | 0.031 | 0.850 | 0.376 | 0.781 |
| 10.69 | 0.044 | 0.850 | 0.358 | 0.662 |

Hop 16 takes the ion from the site of atom 17 in cell [−1 1 0] to that of atom 8. At the highest image its neighbours are Pb at 2.23, Pb at 2.23, Pb at 2.72, Pb at 2.75, O at 3.39, O at 3.40 Å.

| Path (Å) | x | y | z | Energy (eV) |
| --- | --- | --- | --- | --- |
| 0.00 | -0.047 | 1.151 | 0.644 | 0.662 |
| 1.17 | -0.052 | 1.136 | 0.631 | 0.843 |
| 2.34 | -0.031 | 1.094 | 0.601 | 1.548 |
| 3.51 | -0.024 | 1.042 | 0.552 | 2.437 |
| 4.69 | -0.003 | 1.000 | 0.500 | 3.020 |
| 5.83 | 0.023 | 0.959 | 0.450 | 2.456 |
| 6.99 | 0.029 | 0.907 | 0.400 | 1.579 |
| 8.16 | 0.050 | 0.864 | 0.370 | 0.858 |
| 9.33 | 0.047 | 0.849 | 0.356 | 0.662 |

Hop 17 takes the ion from the site of atom 16 in cell [−1 0 0] to that of atom 16. At the highest image its neighbours are Ca at 2.28, Br at 2.55, Br at 2.55, Ba at 2.72, Ba at 3.73, O at 3.82 Å.

| Path (Å) | x | y | z | Energy (eV) |
| --- | --- | --- | --- | --- |
| 0.00 | -0.293 | 0.472 | 0.750 | 0.001 |
| 1.19 | -0.157 | 0.467 | 0.750 | 0.214 |
| 2.37 | -0.050 | 0.440 | 0.749 | 1.806 |
| 3.53 | 0.080 | 0.399 | 0.749 | 4.114 |
| 4.70 | 0.260 | 0.381 | 0.750 | 4.567 |
| 5.60 | 0.382 | 0.405 | 0.750 | 4.409 |
| 6.50 | 0.510 | 0.434 | 0.750 | 2.284 |
| 7.42 | 0.626 | 0.458 | 0.750 | 0.380 |
| 8.34 | 0.707 | 0.472 | 0.750 | 0.001 |

Hop 19 takes the ion from the site of atom 3 in cell [−1 0 0] to that of atom 3. At the highest image its neighbours are O at 1.48, Pb at 2.21, Ba at 2.70, Ca at 2.84, Br at 2.91, O at 3.48 Å.

| Path (Å) | x | y | z | Energy (eV) |
| --- | --- | --- | --- | --- |
| 0.00 | -0.943 | 0.632 | 0.846 | 0.456 |
| 1.45 | -0.855 | 0.660 | 0.837 | 1.212 |
| 2.90 | -0.677 | 0.712 | 0.819 | 3.743 |
| 4.35 | -0.512 | 0.725 | 0.856 | 5.191 |
| 5.56 | -0.388 | 0.730 | 0.895 | 5.069 |
| 6.77 | -0.310 | 0.739 | 0.907 | 3.505 |
| 8.00 | -0.172 | 0.697 | 0.899 | 2.456 |
| 9.23 | -0.038 | 0.660 | 0.874 | 1.062 |
| 10.46 | 0.056 | 0.633 | 0.847 | 0.460 |

Hop 21 takes the ion from the site of atom 10 in cell [−1 0 0] to that of atom 7. At the highest image its neighbours are Pb at 2.05, Pb at 2.17, O at 2.93, Br at 3.27, Pb at 3.41, Br at 3.41 Å.

| Path (Å) | x | y | z | Energy (eV) |
| --- | --- | --- | --- | --- |
| 0.00 | -0.441 | 0.870 | 0.349 | 0.460 |
| 1.05 | -0.438 | 0.860 | 0.370 | 0.734 |
| 2.09 | -0.467 | 0.843 | 0.422 | 1.813 |
| 3.14 | -0.438 | 0.829 | 0.471 | 3.006 |
| 4.20 | -0.360 | 0.809 | 0.519 | 3.560 |
| 5.96 | -0.261 | 0.785 | 0.560 | 2.825 |
| 7.71 | -0.075 | 0.729 | 0.564 | 1.321 |
| 9.46 | -0.008 | 0.675 | 0.584 | 0.747 |
| 11.21 | 0.060 | 0.631 | 0.651 | 0.456 |

Hop 22 takes the ion from the site of atom 6 in cell [−1 0 −1] to that of atom 1. At the highest image its neighbours are Pb at 2.10, Pb at 2.18, Pb at 3.25, O at 3.25, Br at 3.26, O at 3.31 Å.

| Path (Å) | x | y | z | Energy (eV) |
| --- | --- | --- | --- | --- |
| 0.00 | -0.212 | 0.974 | -0.250 | 0.662 |
| 1.75 | -0.236 | 0.951 | -0.207 | 1.503 |
| 3.51 | -0.257 | 0.906 | -0.117 | 2.084 |
| 5.25 | -0.263 | 0.887 | -0.085 | 2.054 |
| 7.00 | -0.240 | 0.908 | -0.113 | 2.091 |
| 8.76 | -0.113 | 0.926 | -0.039 | 2.442 |
| 10.38 | -0.039 | 0.916 | 0.050 | 1.661 |
| 11.99 | 0.021 | 0.865 | 0.115 | 0.332 |
| 13.61 | 0.045 | 0.848 | 0.143 | 0.001 |

Hop 23 takes the ion from the site of atom 7 in cell [0 0 0] to that of atom 2. At the highest image its neighbours are Pb at 2.08, Pb at 2.15, Br at 3.13, Pb at 3.33, O at 3.35, O at 3.52 Å. The tries that converged had saddles at 2.419, 2.417 and 2.417 eV.

| Path (Å) | x | y | z | Energy (eV) |
| --- | --- | --- | --- | --- |
| 0.00 | 0.056 | 0.632 | 0.651 | 0.001 |
| 1.66 | 0.098 | 0.595 | 0.609 | 0.639 |
| 3.32 | 0.150 | 0.543 | 0.531 | 1.443 |
| 4.97 | 0.261 | 0.501 | 0.491 | 1.419 |
| 6.60 | 0.149 | 0.553 | 0.517 | 1.617 |
| 8.23 | 0.159 | 0.583 | 0.468 | 2.417 |
| 9.93 | 0.263 | 0.593 | 0.386 | 2.035 |
| 11.64 | 0.281 | 0.550 | 0.297 | 1.348 |
| 13.35 | 0.291 | 0.527 | 0.250 | 0.458 |

Hop 24 takes the ion from the site of atom 13 in cell [−1 0 0] to that of atom 3. At the highest image its neighbours are Pb at 2.09, Ca at 2.47, Ba at 2.68, O at 2.76, Br at 2.95, Br at 3.26 Å.

| Path (Å) | x | y | z | Energy (eV) |
| --- | --- | --- | --- | --- |
| 0.00 | -0.045 | 0.151 | 0.857 | 0.458 |
| 1.35 | -0.053 | 0.183 | 0.843 | 0.737 |
| 2.71 | -0.044 | 0.269 | 0.838 | 2.540 |
| 4.07 | -0.026 | 0.342 | 0.824 | 3.339 |
| 5.42 | 0.015 | 0.400 | 0.793 | 4.434 |
| 6.81 | 0.001 | 0.454 | 0.769 | 4.064 |
| 8.19 | 0.035 | 0.520 | 0.813 | 3.496 |
| 9.57 | 0.053 | 0.596 | 0.842 | 1.096 |
| 10.94 | 0.055 | 0.626 | 0.850 | 0.662 |

Hop 25 takes the ion from the site of atom 2 in cell [−1 0 0] to that of atom 1. At the highest image its neighbours are Ca at 2.40, Br at 2.61, Br at 2.65, Ba at 3.00, Ba at 3.06, O at 3.36 Å.

| Path (Å) | x | y | z | Energy (eV) |
| --- | --- | --- | --- | --- |
| 0.00 | -0.699 | 0.529 | 0.248 | 0.662 |
| 1.54 | -0.580 | 0.555 | 0.240 | 1.904 |
| 3.07 | -0.385 | 0.604 | 0.243 | 4.470 |
| 4.62 | -0.175 | 0.638 | 0.247 | 4.864 |
| 5.87 | -0.035 | 0.597 | 0.221 | 4.350 |
| 7.15 | -0.006 | 0.639 | 0.187 | 3.859 |
| 8.41 | 0.013 | 0.714 | 0.163 | 2.092 |
| 9.67 | 0.038 | 0.797 | 0.157 | 0.578 |
| 10.94 | 0.041 | 0.847 | 0.143 | 0.000 |

Hop 26 takes the ion from the site of atom 4 in cell [−1 0 0] to that of atom 2. At the highest image its neighbours are Pb at 2.19, Br at 2.40, O at 2.54, Ba at 2.67, Br at 3.45, Pb at 3.64 Å.

| Path (Å) | x | y | z | Energy (eV) |
| --- | --- | --- | --- | --- |
| 0.00 | -0.445 | 0.868 | 0.150 | 0.001 |
| 1.17 | -0.412 | 0.853 | 0.156 | 0.174 |
| 2.34 | -0.312 | 0.800 | 0.178 | 1.780 |
| 3.51 | -0.180 | 0.748 | 0.189 | 3.071 |
| 4.68 | -0.069 | 0.703 | 0.160 | 4.173 |
| 6.62 | 0.094 | 0.645 | 0.145 | 2.317 |
| 8.58 | 0.120 | 0.615 | 0.161 | 1.871 |
| 10.57 | 0.179 | 0.550 | 0.238 | 1.111 |
| 12.57 | 0.293 | 0.528 | 0.251 | 0.458 |

A hop's forward barrier is its saddle less its start, and its backward one the saddle less its end. The last column is the furthest that any other atom ends from where it began, which is large when the hop rearranges its surroundings.

| Hop | Length (Å) | Start (eV) | Saddle (eV) | End (eV) | Forward (eV) | Back (eV) | Steps | Others move (Å) |
| --- | --- | --- | --- | --- | --- | --- | --- | --- |
| 1 | 2.91 | 0.662 | 1.289 | 0.456 | 0.627 | 0.833 | 64 | 0.86 |
| 2 | 2.97 | 0.460 | 0.696 | 0.459 | 0.236 | 0.236 | 100 | 0.69 |
| 3 | 2.99 | 0.001 | 0.979 | 0.662 | 0.978 | 0.317 | 99 | 0.61 |
| 4 | 3.05 | 0.662 | 1.763 | 0.458 | 1.101 | 1.305 | 68 | 0.67 |
| 5 | 3.21 | 0.662 | 1.069 | 0.662 | 0.407 | 0.407 | 90 | 0.72 |
| 6 | 3.28 | 0.459 | 0.937 | 0.001 | 0.479 | 0.936 | 109 | 0.62 |
| 7 | 4.24 | 0.458 | 2.921 | 0.662 | 2.462 | 2.259 | 190 | 0.71 |
| 8 | 4.34 | 0.461 | 3.170 | 0.662 | 2.709 | 2.508 | 109 | 0.61 |
| 9 | 4.64 | did not converge |  |  |  |  |  |  |
| 10 | 4.80 | 0.661 | 2.529 | 0.001 | 1.867 | 2.528 | 148 | 0.64 |
| 11 | 5.02 | 0.001 | 3.921 | 0.461 | 3.920 | 3.460 | 143 | 0.53 |
| 12 | 5.27 | 0.662 | 2.582 | 0.458 | 1.920 | 2.123 | 86 | 0.75 |
| 13 | 5.70 | did not converge |  |  |  |  |  |  |
| 14 | 5.74 | did not converge |  |  |  |  |  |  |
| 15 | 5.84 | 0.662 | 3.084 | 0.662 | 2.422 | 2.422 | 312 | 0.78 |
| 16 | 5.85 | 0.662 | 3.020 | 0.662 | 2.359 | 2.359 | 100 | 0.67 |
| 17 | 5.93 | 0.001 | 4.567 | 0.001 | 4.566 | 4.566 | 103 | 0.55 |
| 18 | 5.93 | did not converge |  |  |  |  |  |  |
| 19 | 5.93 | 0.456 | 5.191 | 0.460 | 4.735 | 4.731 | 375 | 0.51 |
| 20 | 6.22 | did not converge |  |  |  |  |  |  |
| 21 | 6.25 | 0.460 | 3.560 | 0.456 | 3.100 | 3.105 | 239 | 0.50 |
| 22 | 6.29 | 0.662 | 2.442 | 0.001 | 1.781 | 2.441 | 300 | 0.69 |
| 23 | 6.31 | 0.001 | 2.417 | 0.458 | 2.416 | 1.959 | 154 | 0.53 |
| 24 | 6.40 | 0.458 | 4.434 | 0.662 | 3.976 | 3.773 | 127 | 0.67 |
| 25 | 6.41 | 0.662 | 4.864 | 0.000 | 4.203 | 4.864 | 279 | 0.95 |
| 26 | 6.44 | 0.001 | 4.173 | 0.458 | 4.172 | 3.715 | 167 | 0.53 |

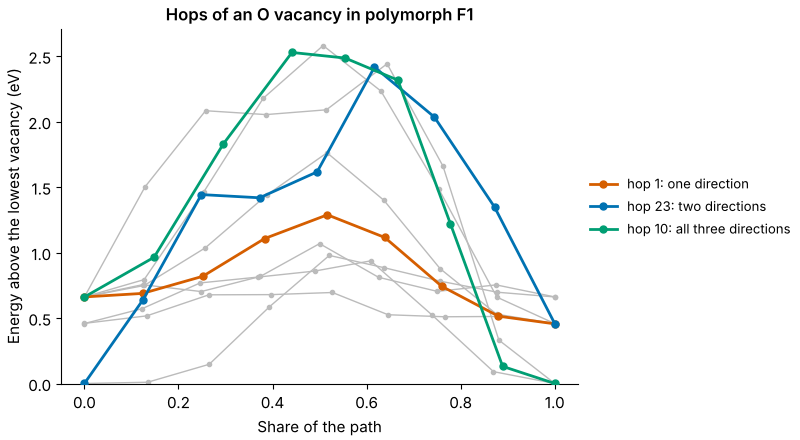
The energy along the ten lowest hops of an O vacancy in polymorph F1, with a point for each image of the band. The coloured ones are those that first open a way across the crystal.

The ends also give a vacancy's energy on each kind of site. Where the lowest and highest differ, the vacancy can relax in more than one way.

| Atoms | Lowest end (eV) | Highest end (eV) |
| --- | --- | --- |
| 2, 6, 12 and 16 | 0.000 | 0.001 |
| 3, 4, 7, 10, 11, 15, 18 and 19 | 0.456 | 0.461 |
| 1, 5, 8, 9, 13, 14, 17 and 20 | 0.661 | 0.662 |

An easy hop may only rattle a vacancy between two sites. So the hops and their copies under the symmetry were added in order of their saddles, until they joined a site to its own image in another cell. That saddle, measured from the lowest vacancy, is the barrier to crossing the crystal.

| Crosses | Barrier (eV) | Set by hop |
| --- | --- | --- |
| along [1 0 0] | 1.289 | 1 |
| within the (0 1 0) planes | 2.417 | 23 |
| in all three directions | 2.529 | 10 |

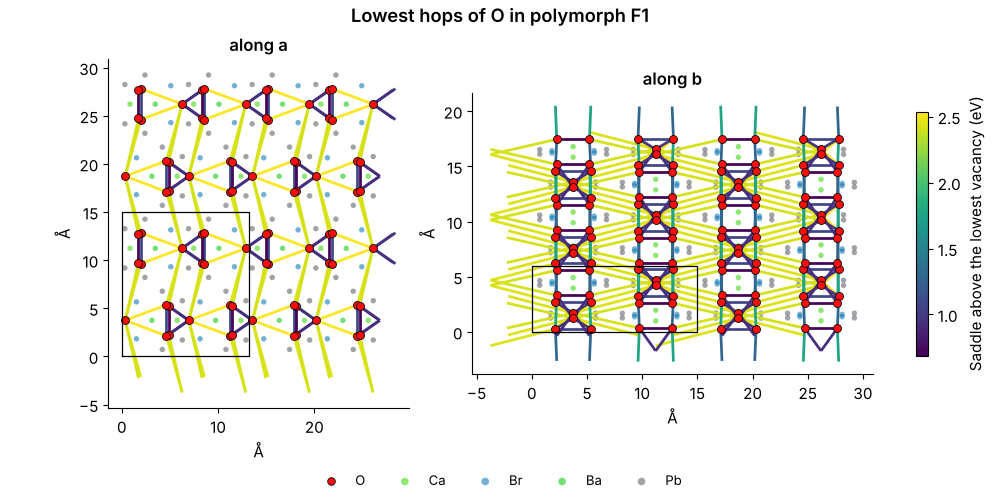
The O sites of polymorph F1 (outlined) and the hops between them whose saddles lie at most 2.53 eV above the lowest vacancy, drawn as straight lines and coloured by that height. They cross the crystal in all three directions. The black outline is the smallest cell (a, b, c = 5.93, 13.22, 14.97 Å; α, β, γ = 90°, 90°, 90°), whose axes needn't be the conventional cell's. Hops that overlap in projection may lie at different depths.

A vacancy's strain and charge reach its images, so the limiting hops were found again in 3×2×2 cells (624 sites, 17.8 Å wide). The largest of the changes in a hop's forward barrier, its backward barrier and its saddle's height above the band's lowest point is taken as the error, or 0.01 eV if it's less.

| Hop | The band's energies in the larger box (eV) | Forward and back there (eV) | In the first box (eV) |
| --- | --- | --- | --- |
| 1 | 0.000, 0.039, -0.100, -0.005, 0.379, 0.089, -0.274, -0.300, -0.106 | 0.379, 0.486 | 0.627, 0.833 |
| 10 | 0.000, 0.203, 0.911, 1.595, 1.556, 1.081, -0.573, -0.785, -0.193 | 1.595, 1.787 | 1.867, 2.528 |
| 23 | 0.000, 0.037, 0.851, 0.835, 1.290, 1.408, 1.314, 0.147, 0.084 | 1.408, 1.324 | 2.416, 1.959 |

In hops 23 and 10 the difference between the ends, or the band's dip below its start, changes by over 0.1 eV, so the vacancy relaxed differently in the larger box.

An O vacancy crosses the crystal along [1 0 0] over 1.29 ± 0.35 eV, within the (0 1 0) planes over 2.42 ± 1.01 eV and in all three directions over 2.53 ± 0.74 eV. The error is the change in the limiting hop's own barrier in a larger box,
  though a way in more directions may need an earlier row's hop too, and share its error. It leaves out any change in that hop's height above the lowest vacancy, and the potential's own error. Of the 26 bands, 5 did not converge and are left out, so an easier way may exist.

With no vacancies put in, no diffusion of O through the framework was resolved in 40 ps at up to 1350 K.

### Hops of a Ba vacancy

Taking out one Ba ion leaves a cell of charge -2, by the nominal charges, and that was given to the potential. The box was 2×1×1 cells, with 104 sites and a width of 11.9 Å. All energies are differences at one charge. In Pnma the cell's 4 Ba sites are of 1 kind, with 1 distinct hop of up to 6.5 Å. All were calculated. A longer hop, or a way through another element's sites, can be easier, so the barriers below are upper bounds in that respect.

For each hop both ends were relaxed, and a band of seven images between them was relaxed with its highest image climbing to the saddle, until no nudged force was over 0.03 eV/Å. Each band follows, with the moving ion's fractional coordinates. Energies are measured from the lowest point of all the bands, which is the vacancy's lowest form and can lie between two sites. A band can settle on a ridge or fail to converge, so those that failed, and those within 0.25 eV of the highest crossing, were tried twice more from other starts. The lowest is kept.

Hop 1 takes the ion from the site of atom 34 in cell [−1 0 0] to that of atom 34. At the highest image its neighbours are O at 2.67, O at 2.67, O at 2.69, O at 2.69, Br at 3.04, Br at 3.04 Å. The tries that converged had saddles at 2.906, 2.905 and 2.906 eV.

| Path (Å) | x | y | z | Energy (eV) |
| --- | --- | --- | --- | --- |
| 0.00 | -0.186 | 0.765 | 0.750 | 0.000 |
| 1.10 | -0.057 | 0.770 | 0.750 | 0.783 |
| 2.20 | 0.109 | 0.772 | 0.750 | 2.447 |
| 3.29 | 0.283 | 0.762 | 0.750 | 2.905 |
| 4.03 | 0.394 | 0.776 | 0.750 | 2.710 |
| 4.78 | 0.504 | 0.790 | 0.750 | 1.844 |
| 5.55 | 0.614 | 0.788 | 0.750 | 1.046 |
| 6.31 | 0.727 | 0.774 | 0.750 | 0.295 |
| 7.09 | 0.814 | 0.765 | 0.750 | 0.000 |

A hop's forward barrier is its saddle less its start, and its backward one the saddle less its end. The last column is the furthest that any other atom ends from where it began, which is large when the hop rearranges its surroundings.

| Hop | Length (Å) | Start (eV) | Saddle (eV) | End (eV) | Forward (eV) | Back (eV) | Steps | Others move (Å) |
| --- | --- | --- | --- | --- | --- | --- | --- | --- |
| 1 | 5.93 | 0.000 | 2.905 | 0.000 | 2.905 | 2.905 | 67 | 0.34 |

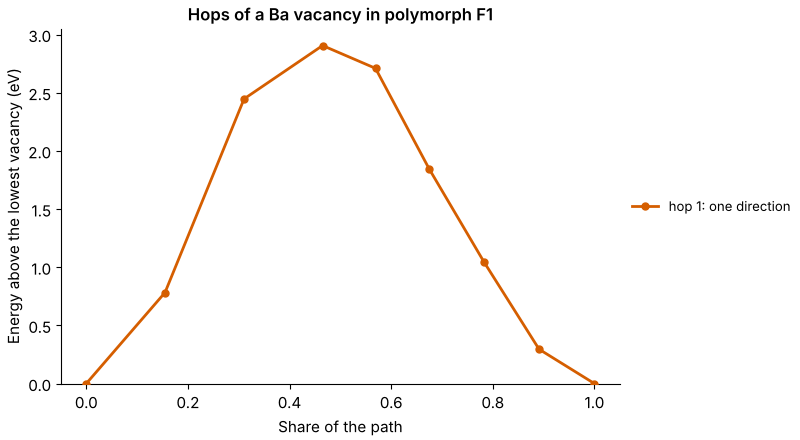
The energy along 1 hop of a Ba vacancy in polymorph F1, with a point for each image of the band.

The ends also give a vacancy's energy on each kind of site. Where the lowest and highest differ, the vacancy can relax in more than one way.

| Atoms | Lowest end (eV) | Highest end (eV) |
| --- | --- | --- |
| 33, 34, 35 and 36 | 0.000 | 0.000 |

An easy hop may only rattle a vacancy between two sites. So the hops and their copies under the symmetry were added in order of their saddles, until they joined a site to its own image in another cell. That saddle, measured from the lowest vacancy, is the barrier to crossing the crystal.

| Crosses | Barrier (eV) | Set by hop |
| --- | --- | --- |
| along [1 0 0] | 2.905 | 1 |

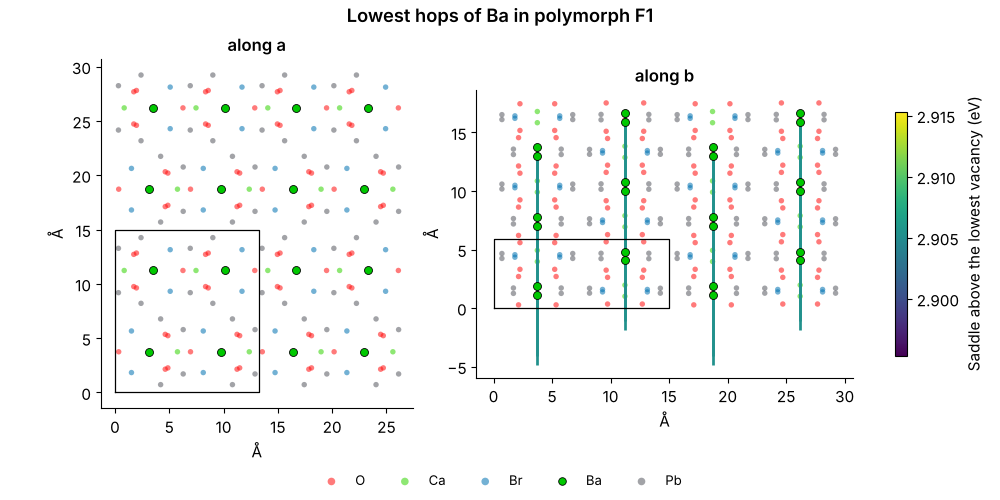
The Ba sites of polymorph F1 (outlined) and the hops between them whose saddles lie at most 2.91 eV above the lowest vacancy, drawn as straight lines and coloured by that height. They cross the crystal along [1 0 0]. The black outline is the smallest cell (a, b, c = 5.93, 13.22, 14.97 Å; α, β, γ = 90°, 90°, 90°), whose axes needn't be the conventional cell's. Hops that overlap in projection may lie at different depths.

A vacancy's strain and charge reach its images, so the limiting hop was found again in 3×2×2 cells (624 sites, 17.8 Å wide). The largest of the changes in a hop's forward barrier, its backward barrier and its saddle's height above the band's lowest point is taken as the error, or 0.01 eV if it's less.

| Hop | The band's energies in the larger box (eV) | Forward and back there (eV) | In the first box (eV) |
| --- | --- | --- | --- |
| 1 | 0.000, 0.243, 1.304, 2.453, 2.708, 2.300, 1.183, 0.326, 0.000 | 2.708, 2.708 | 2.905, 2.905 |

A Ba vacancy crosses the crystal along [1 0 0] over 2.91 ± 0.20 eV. The error is the change in the limiting hop's own barrier in a larger box,
  though a way in more directions may need an earlier row's hop too, and share its error. It leaves out any change in that hop's height above the lowest vacancy, and the potential's own error. No chain of the hops tried crosses it in another direction.

With no vacancies put in, no diffusion of Ba through the framework was resolved in 40 ps at up to 1350 K.

### Hops of a Ca vacancy

Taking out one Ca ion leaves a cell of charge -2, by the nominal charges, and that was given to the potential. The box was 2×1×1 cells, with 104 sites and a width of 11.9 Å. All energies are differences at one charge. In Pnma the cell's 4 Ca sites are of 1 kind, with 1 distinct hop of up to 6.5 Å. All were calculated. A longer hop, or a way through another element's sites, can be easier, so the barriers below are upper bounds in that respect.

For each hop both ends were relaxed, and a band of seven images between them was relaxed with its highest image climbing to the saddle, until no nudged force was over 0.03 eV/Å. Each band follows, with the moving ion's fractional coordinates. Energies are measured from the lowest point of all the bands, which is the vacancy's lowest form and can lie between two sites. A band can settle on a ridge or fail to converge, so those that failed, and those within 0.25 eV of the highest crossing, were tried twice more from other starts. The lowest is kept.

Hop 1 takes the ion from the site of atom 23 in cell [−1 0 0] to that of atom 23. At the highest image its neighbours are O at 2.11, O at 2.34, O at 2.37, O at 2.38, O at 2.39, Pb at 2.90 Å. The tries that converged had saddles at 4.650, 4.650 and 4.640 eV.

| Path (Å) | x | y | z | Energy (eV) |
| --- | --- | --- | --- | --- |
| 0.00 | -0.314 | 0.441 | 0.250 | 0.000 |
| 1.33 | -0.235 | 0.445 | 0.242 | 0.178 |
| 2.65 | -0.119 | 0.466 | 0.238 | 1.867 |
| 3.96 | 0.031 | 0.468 | 0.228 | 3.860 |
| 5.26 | 0.221 | 0.444 | 0.226 | 4.640 |
| 6.44 | 0.397 | 0.458 | 0.228 | 4.190 |
| 7.64 | 0.550 | 0.457 | 0.240 | 2.165 |
| 8.83 | 0.642 | 0.445 | 0.241 | 0.407 |
| 10.03 | 0.686 | 0.441 | 0.250 | 0.000 |

A hop's forward barrier is its saddle less its start, and its backward one the saddle less its end. The last column is the furthest that any other atom ends from where it began, which is large when the hop rearranges its surroundings.

| Hop | Length (Å) | Start (eV) | Saddle (eV) | End (eV) | Forward (eV) | Back (eV) | Steps | Others move (Å) |
| --- | --- | --- | --- | --- | --- | --- | --- | --- |
| 1 | 5.93 | 0.000 | 4.640 | 0.000 | 4.640 | 4.640 | 146 | 0.49 |

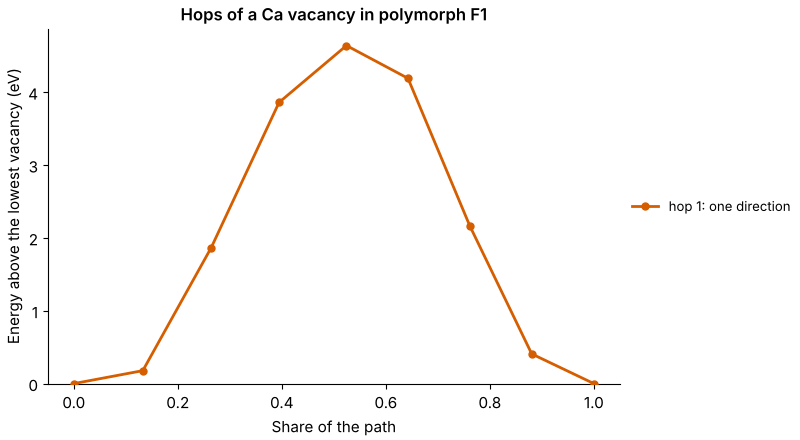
The energy along 1 hop of a Ca vacancy in polymorph F1, with a point for each image of the band.

The ends also give a vacancy's energy on each kind of site. Where the lowest and highest differ, the vacancy can relax in more than one way.

| Atoms | Lowest end (eV) | Highest end (eV) |
| --- | --- | --- |
| 21, 22, 23 and 24 | 0.000 | 0.000 |

An easy hop may only rattle a vacancy between two sites. So the hops and their copies under the symmetry were added in order of their saddles, until they joined a site to its own image in another cell. That saddle, measured from the lowest vacancy, is the barrier to crossing the crystal.

| Crosses | Barrier (eV) | Set by hop |
| --- | --- | --- |
| along [1 0 0] | 4.640 | 1 |

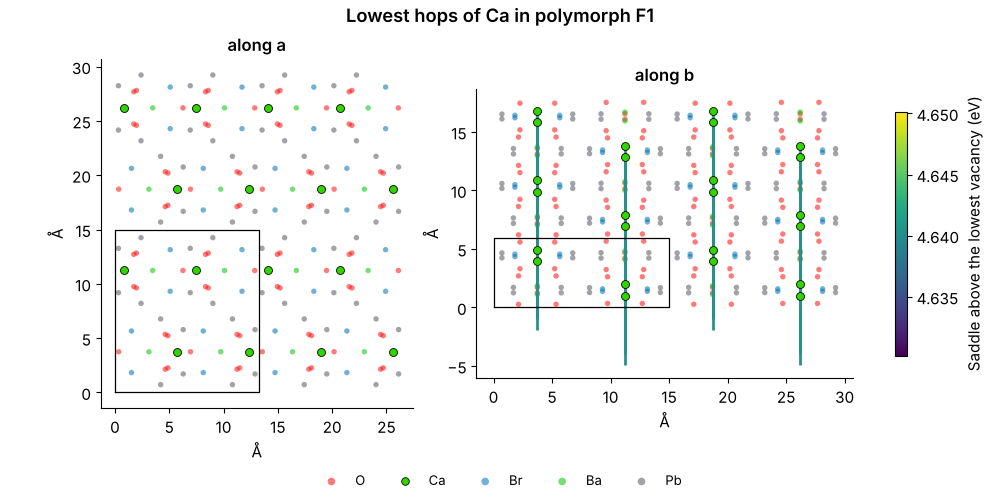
The Ca sites of polymorph F1 (outlined) and the hops between them whose saddles lie at most 4.64 eV above the lowest vacancy, drawn as straight lines and coloured by that height. They cross the crystal along [1 0 0]. The black outline is the smallest cell (a, b, c = 5.93, 13.22, 14.97 Å; α, β, γ = 90°, 90°, 90°), whose axes needn't be the conventional cell's. Hops that overlap in projection may lie at different depths.

A vacancy's strain and charge reach its images, so the limiting hop was found again in 3×2×2 cells (624 sites, 17.8 Å wide). The largest of the changes in a hop's forward barrier, its backward barrier and its saddle's height above the band's lowest point is taken as the error, or 0.01 eV if it's less.

| Hop | The band's energies in the larger box (eV) | Forward and back there (eV) | In the first box (eV) |
| --- | --- | --- | --- |
| 1 | 0.000, 0.119, 1.313, 2.531, 3.945, 4.174, 3.053, 1.000, -0.002 | 4.174, 4.176 | 4.640, 4.640 |

A Ca vacancy crosses the crystal along [1 0 0] over 4.64 ± 0.47 eV. The error is the change in the limiting hop's own barrier in a larger box,
  though a way in more directions may need an earlier row's hop too, and share its error. It leaves out any change in that hop's height above the lowest vacancy, and the potential's own error. No chain of the hops tried crosses it in another direction.

With no vacancies put in, no diffusion of Ca through the framework was resolved in 40 ps at up to 1350 K.

### Hops of a Pb vacancy

Taking out one Pb ion leaves a cell of charge -2, by the nominal charges, and that was given to the potential. The box was 2×1×1 cells, with 104 sites and a width of 11.9 Å. All energies are differences at one charge. In Pnma the cell's 16 Pb sites are of 2 kinds, with 17 distinct hops of up to 6.5 Å. The shortest, and any others needed to join the sites, were calculated, 8 in all. A longer hop, or a way through another element's sites, can be easier, so the barriers below are upper bounds in that respect.

For each hop both ends were relaxed, and a band of seven images between them was relaxed with its highest image climbing to the saddle, until no nudged force was over 0.03 eV/Å. Each band follows, with the moving ion's fractional coordinates. Energies are measured from the lowest point of all the bands, which is the vacancy's lowest form and can lie between two sites. A band can settle on a ridge or fail to converge, so those that failed, and those within 0.25 eV of the highest crossing, were tried twice more from other starts. The lowest is kept.

Hop 1 takes the ion from the site of atom 47 in cell [0 0 1] to that of atom 38. At the highest image its neighbours are O at 2.20, O at 2.54, O at 2.59, Br at 3.18, O at 3.44, Ca at 3.50 Å. The tries that converged had saddles at 1.713, 1.711 and 1.710 eV.

| Path (Å) | x | y | z | Energy (eV) |
| --- | --- | --- | --- | --- |
| 0.00 | 0.719 | 0.324 | 1.048 | 0.555 |
| 0.90 | 0.721 | 0.328 | 1.039 | 0.614 |
| 1.78 | 0.726 | 0.342 | 1.028 | 0.795 |
| 2.65 | 0.731 | 0.387 | 1.012 | 1.178 |
| 3.50 | 0.739 | 0.425 | 0.998 | 1.494 |
| 4.35 | 0.735 | 0.457 | 0.978 | 1.710 |
| 5.66 | 0.775 | 0.495 | 0.925 | 0.976 |
| 6.97 | 0.782 | 0.512 | 0.902 | 0.052 |
| 8.26 | 0.784 | 0.518 | 0.892 | 0.004 |

Hop 2 takes the ion from the site of atom 48 in cell [0 0 0] to that of atom 46. At the highest image its neighbours are O at 1.96, O at 2.89, Br at 3.24, O at 3.30, Pb at 3.34, Ca at 3.52 Å. The tries that converged had saddles at 1.983, 1.981 and 1.980 eV.

| Path (Å) | x | y | z | Energy (eV) |
| --- | --- | --- | --- | --- |
| 0.00 | 0.213 | 0.184 | 0.952 | 0.555 |
| 0.83 | 0.249 | 0.173 | 0.939 | 0.648 |
| 1.64 | 0.334 | 0.159 | 0.930 | 1.287 |
| 2.44 | 0.451 | 0.152 | 0.929 | 1.980 |
| 3.16 | 0.544 | 0.126 | 0.922 | 1.625 |
| 3.89 | 0.603 | 0.089 | 0.909 | 1.117 |
| 4.63 | 0.650 | 0.057 | 0.889 | 0.426 |
| 5.36 | 0.682 | 0.036 | 0.886 | 0.087 |
| 6.09 | 0.700 | 0.028 | 0.889 | 0.014 |

Hop 3 takes the ion from the site of atom 40 in cell [0 0 −1] to that of atom 39. At the highest image its neighbours are O at 2.25, O at 2.56, Br at 2.99, Br at 3.03, Pb at 3.63, Pb at 3.75 Å. The tries that converged had saddles at 1.153, 1.151 and 1.153 eV.

| Path (Å) | x | y | z | Energy (eV) |
| --- | --- | --- | --- | --- |
| 0.00 | 0.297 | 0.686 | -0.044 | 0.015 |
| 0.77 | 0.305 | 0.689 | -0.037 | 0.000 |
| 1.53 | 0.351 | 0.707 | -0.026 | 0.207 |
| 2.28 | 0.435 | 0.733 | -0.006 | 0.776 |
| 3.03 | 0.534 | 0.762 | -0.005 | 1.151 |
| 3.74 | 0.632 | 0.783 | 0.003 | 0.811 |
| 4.47 | 0.719 | 0.800 | 0.025 | 0.210 |
| 5.19 | 0.766 | 0.812 | 0.038 | 0.001 |
| 5.92 | 0.777 | 0.814 | 0.044 | 0.012 |

Hop 4 takes the ion from the site of atom 48 in cell [1 0 0] to that of atom 46. At the highest image its neighbours are O at 2.02, O at 2.50, O at 2.81, Ca at 2.93, Br at 3.32, Br at 3.63 Å. The tries that converged had saddles at 2.016, 2.035 and 2.020 eV.

| Path (Å) | x | y | z | Energy (eV) |
| --- | --- | --- | --- | --- |
| 0.00 | 1.202 | 0.182 | 0.948 | 0.554 |
| 0.70 | 1.168 | 0.166 | 0.941 | 0.677 |
| 1.40 | 1.116 | 0.134 | 0.934 | 1.195 |
| 2.11 | 1.058 | 0.098 | 0.924 | 1.745 |
| 2.82 | 0.990 | 0.073 | 0.909 | 2.016 |
| 3.52 | 0.895 | 0.062 | 0.898 | 1.527 |
| 4.21 | 0.805 | 0.057 | 0.891 | 0.553 |
| 4.90 | 0.752 | 0.044 | 0.890 | 0.094 |
| 5.59 | 0.727 | 0.034 | 0.893 | 0.004 |

Hop 5 takes the ion from the site of atom 44 in cell [0 0 0] to that of atom 37. At the highest image its neighbours are O at 2.05, O at 2.33, O at 2.74, O at 2.74, O at 2.78, Ca at 3.11 Å. The tries that converged had saddles at 2.601, 2.457 and 2.602 eV.

| Path (Å) | x | y | z | Energy (eV) |
| --- | --- | --- | --- | --- |
| 0.00 | 0.284 | 0.979 | 0.399 | 0.557 |
| 1.05 | 0.292 | 0.988 | 0.379 | 0.802 |
| 2.10 | 0.311 | 0.995 | 0.345 | 1.632 |
| 3.15 | 0.348 | 0.991 | 0.297 | 2.057 |
| 4.20 | 0.340 | 0.986 | 0.279 | 2.301 |
| 5.26 | 0.299 | 0.973 | 0.253 | 2.454 |
| 6.32 | 0.318 | 0.975 | 0.235 | 2.457 |
| 7.84 | 0.296 | 0.990 | 0.150 | 1.584 |
| 9.35 | 0.284 | 0.979 | 0.101 | 0.556 |

Hop 6 takes the ion from the site of atom 45 in cell [1 0 1] to that of atom 38. At the highest image its neighbours are O at 2.29, O at 2.58, Br at 2.95, Br at 2.98, Pb at 3.42, Pb at 3.42 Å.

| Path (Å) | x | y | z | Energy (eV) |
| --- | --- | --- | --- | --- |
| 0.00 | 1.214 | 0.477 | 1.115 | 0.555 |
| 1.00 | 1.201 | 0.478 | 1.105 | 0.642 |
| 1.99 | 1.170 | 0.480 | 1.085 | 1.134 |
| 2.97 | 1.094 | 0.486 | 1.041 | 2.591 |
| 3.94 | 0.985 | 0.502 | 1.001 | 3.418 |
| 4.90 | 0.891 | 0.520 | 0.959 | 2.496 |
| 5.88 | 0.826 | 0.521 | 0.914 | 1.110 |
| 6.87 | 0.798 | 0.522 | 0.895 | 0.640 |
| 7.87 | 0.784 | 0.523 | 0.885 | 0.554 |

Hop 7 takes the ion from the site of atom 47 in cell [0 0 1] to that of atom 46. At the highest image its neighbours are O at 2.15, O at 2.15, Br at 3.11, Pb at 3.18, Pb at 3.32, Ba at 3.60 Å. The tries that converged had saddles at 2.438, 2.438 and 2.439 eV.

| Path (Å) | x | y | z | Energy (eV) |
| --- | --- | --- | --- | --- |
| 0.00 | 0.711 | 0.317 | 1.047 | 0.553 |
| 0.86 | 0.710 | 0.305 | 1.037 | 0.657 |
| 1.73 | 0.700 | 0.277 | 1.012 | 1.506 |
| 2.59 | 0.699 | 0.245 | 0.974 | 1.912 |
| 3.45 | 0.689 | 0.216 | 0.963 | 2.109 |
| 4.32 | 0.685 | 0.166 | 0.955 | 2.438 |
| 5.29 | 0.694 | 0.099 | 0.934 | 1.562 |
| 6.25 | 0.706 | 0.052 | 0.901 | 0.289 |
| 7.21 | 0.711 | 0.026 | 0.889 | 0.012 |

Hop 8 takes the ion from the site of atom 45 in cell [0 0 1] to that of atom 38. At the highest image its neighbours are O at 2.17, O at 2.95, Br at 2.97, Br at 2.99, Pb at 3.20, Pb at 3.21 Å.

| Path (Å) | x | y | z | Energy (eV) |
| --- | --- | --- | --- | --- |
| 0.00 | 0.211 | 0.475 | 1.113 | 0.555 |
| 1.02 | 0.234 | 0.476 | 1.106 | 0.687 |
| 2.04 | 0.277 | 0.477 | 1.090 | 1.418 |
| 3.06 | 0.367 | 0.486 | 1.048 | 3.593 |
| 4.10 | 0.461 | 0.499 | 1.004 | 4.414 |
| 5.12 | 0.585 | 0.503 | 0.965 | 3.791 |
| 6.14 | 0.688 | 0.513 | 0.922 | 1.883 |
| 7.16 | 0.763 | 0.522 | 0.896 | 0.684 |
| 8.18 | 0.789 | 0.525 | 0.887 | 0.555 |

A hop's forward barrier is its saddle less its start, and its backward one the saddle less its end. The last column is the furthest that any other atom ends from where it began, which is large when the hop rearranges its surroundings.

| Hop | Length (Å) | Start (eV) | Saddle (eV) | End (eV) | Forward (eV) | Back (eV) | Steps | Others move (Å) |
| --- | --- | --- | --- | --- | --- | --- | --- | --- |
| 1 | 3.67 | 0.555 | 1.710 | 0.004 | 1.155 | 1.706 | 302 | 0.51 |
| 2 | 3.74 | 0.555 | 1.980 | 0.014 | 1.424 | 1.965 | 106 | 0.47 |
| 3 | 3.76 | 0.015 | 1.151 | 0.012 | 1.136 | 1.139 | 77 | 0.30 |
| 4 | 3.77 | 0.554 | 2.016 | 0.004 | 1.462 | 2.012 | 84 | 0.55 |
| 5 | 4.08 | 0.557 | 2.457 | 0.556 | 1.900 | 1.901 | 134 | 0.82 |
| 6 | 4.27 | 0.555 | 3.418 | 0.554 | 2.862 | 2.864 | 79 | 0.46 |
| 7 | 4.58 | 0.553 | 2.438 | 0.012 | 1.886 | 2.427 | 88 | 0.51 |
| 8 | 4.87 | 0.555 | 4.414 | 0.555 | 3.860 | 3.859 | 81 | 0.50 |

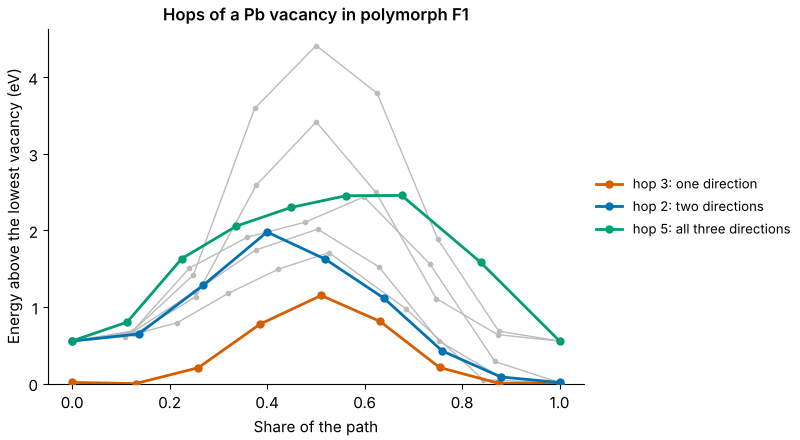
The energy along 8 hops of a Pb vacancy in polymorph F1, with a point for each image of the band. The coloured ones are those that first open a way across the crystal.

The ends also give a vacancy's energy on each kind of site. Where the lowest and highest differ, the vacancy can relax in more than one way.

| Atoms | Lowest end (eV) | Highest end (eV) |
| --- | --- | --- |
| 39, 40, 41, 42, 47, 48, 49 and 50 | 0.004 | 0.015 |
| 37, 38, 43, 44, 45, 46, 51 and 52 | 0.553 | 0.557 |

An easy hop may only rattle a vacancy between two sites. So the hops and their copies under the symmetry were added in order of their saddles, until they joined a site to its own image in another cell. That saddle, measured from the lowest vacancy, is the barrier to crossing the crystal.

| Crosses | Barrier (eV) | Set by hop |
| --- | --- | --- |
| along [1 0 0] | 1.151 | 3 |
| within the (0 0 1) planes | 1.980 | 2 |
| in all three directions | 2.457 | 5 |

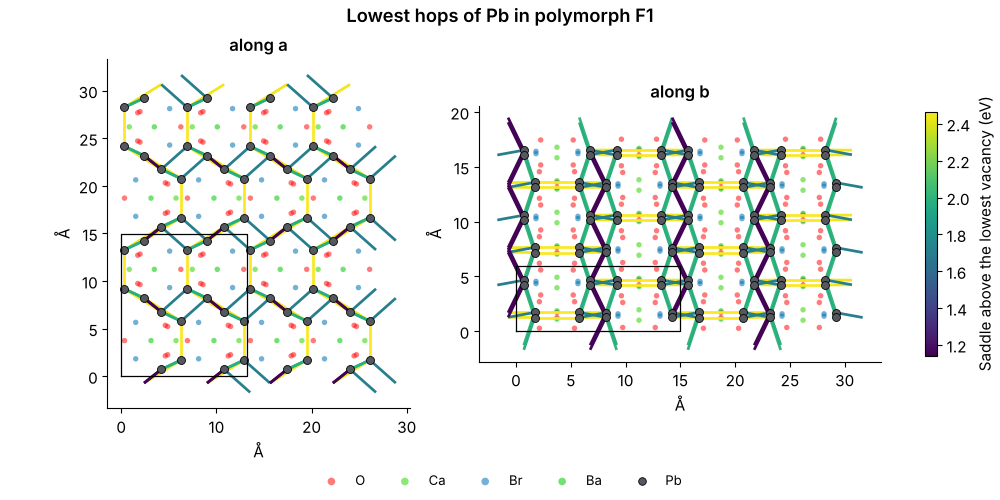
The Pb sites of polymorph F1 (outlined) and the hops between them whose saddles lie at most 2.46 eV above the lowest vacancy, drawn as straight lines and coloured by that height. They cross the crystal in all three directions. The black outline is the smallest cell (a, b, c = 5.93, 13.22, 14.97 Å; α, β, γ = 90°, 90°, 90°), whose axes needn't be the conventional cell's. Hops that overlap in projection may lie at different depths.

A vacancy's strain and charge reach its images, so the limiting hops were found again in 3×2×2 cells (624 sites, 17.8 Å wide). The largest of the changes in a hop's forward barrier, its backward barrier and its saddle's height above the band's lowest point is taken as the error, or 0.01 eV if it's less.

| Hop | The band's energies in the larger box (eV) | Forward and back there (eV) | In the first box (eV) |
| --- | --- | --- | --- |
| 2 | 0.000, 0.027, 0.212, 0.749, 1.289, 0.834, 0.095, -0.542, -0.660 | 1.289, 1.950 | 1.424, 1.965 |
| 3 | 0.000, 0.015, 0.330, 0.814, 1.181, 0.834, 0.284, 0.006, 0.004 | 1.181, 1.177 | 1.136, 1.139 |
| 5 | 0.000, 0.323, 1.668, 1.827, 1.815, 1.773, 1.239, 0.215, 0.000 | 1.827, 1.828 | 1.900, 1.901 |

In hop 2 the difference between the ends, or the band's dip below its start, changes by over 0.1 eV, so the vacancy relaxed differently in the larger box.

A Pb vacancy crosses the crystal along [1 0 0] over 1.15 ± 0.04 eV, within the (0 0 1) planes over 1.98 ± 0.13 eV and in all three directions over 2.46 ± 0.07 eV. The error is the change in the limiting hop's own barrier in a larger box,
  though a way in more directions may need an earlier row's hop too, and share its error. It leaves out any change in that hop's height above the lowest vacancy, and the potential's own error.

With no vacancies put in, no diffusion of Pb through the framework was resolved in 40 ps at up to 1350 K.

### Hops of a Br vacancy

Taking out one Br ion leaves a cell of charge +1, by the nominal charges, and that was given to the potential. The box was 2×1×1 cells, with 104 sites and a width of 11.9 Å. All energies are differences at one charge. In Pnma the cell's 8 Br sites are of 1 kind, with 5 distinct hops of up to 6.5 Å. All were calculated. A longer hop, or a way through another element's sites, can be easier, so the barriers below are upper bounds in that respect.

For each hop both ends were relaxed, and a band of seven images between them was relaxed with its highest image climbing to the saddle, until no nudged force was over 0.03 eV/Å. Each band follows, with the moving ion's fractional coordinates. Energies are measured from the lowest point of all the bands, which is the vacancy's lowest form and can lie between two sites. A band can settle on a ridge or fail to converge, so those that failed, and those within 0.25 eV of the highest crossing, were tried twice more from other starts. The lowest is kept.

Hop 1 takes the ion from the site of atom 28 in cell [0 0 0] to that of atom 25. At the highest image its neighbours are Ca at 2.94, Ba at 3.33, Ba at 3.38, O at 3.39, O at 3.40, Pb at 3.41 Å. The tries that converged had saddles at 0.035, 0.033 and 0.033 eV.

| Path (Å) | x | y | z | Energy (eV) |
| --- | --- | --- | --- | --- |
| 0.00 | 0.785 | 0.632 | 0.322 | 0.001 |
| 0.28 | 0.793 | 0.636 | 0.306 | 0.000 |
| 0.56 | 0.797 | 0.639 | 0.291 | 0.006 |
| 0.85 | 0.800 | 0.642 | 0.273 | 0.019 |
| 1.15 | 0.801 | 0.644 | 0.255 | 0.033 |
| 1.47 | 0.800 | 0.643 | 0.236 | 0.028 |
| 1.79 | 0.798 | 0.640 | 0.216 | 0.012 |
| 2.12 | 0.794 | 0.636 | 0.197 | 0.001 |
| 2.46 | 0.785 | 0.632 | 0.178 | 0.001 |

Hop 2 takes the ion from the site of atom 30 in cell [0 0 −1] to that of atom 25. At the highest image its neighbours are Pb at 2.93, Pb at 2.93, Pb at 3.00, Pb at 3.00, O at 3.28, O at 3.28 Å. The tries that converged had saddles at 1.928, 1.924 and 1.930 eV.

| Path (Å) | x | y | z | Energy (eV) |
| --- | --- | --- | --- | --- |
| 0.00 | 0.272 | 0.384 | -0.122 | 0.001 |
| 1.11 | 0.299 | 0.395 | -0.110 | 0.081 |
| 2.20 | 0.332 | 0.421 | -0.082 | 0.443 |
| 3.28 | 0.400 | 0.461 | -0.042 | 1.285 |
| 4.35 | 0.501 | 0.500 | 0.000 | 1.924 |
| 5.40 | 0.600 | 0.539 | 0.041 | 1.301 |
| 6.47 | 0.668 | 0.579 | 0.081 | 0.462 |
| 7.55 | 0.702 | 0.605 | 0.108 | 0.086 |
| 8.65 | 0.729 | 0.617 | 0.122 | 0.001 |

Hop 3 takes the ion from the site of atom 30 in cell [1 0 −1] to that of atom 25. At the highest image its neighbours are Pb at 2.90, Pb at 2.90, Pb at 3.07, Pb at 3.07, O at 3.30, O at 3.30 Å.

| Path (Å) | x | y | z | Energy (eV) |
| --- | --- | --- | --- | --- |
| 0.00 | 1.266 | 0.386 | -0.119 | 0.001 |
| 1.30 | 1.268 | 0.398 | -0.105 | 0.117 |
| 2.60 | 1.243 | 0.419 | -0.073 | 0.575 |
| 3.89 | 1.153 | 0.452 | -0.033 | 1.725 |
| 5.19 | 1.002 | 0.499 | -0.001 | 2.904 |
| 6.50 | 0.849 | 0.547 | 0.032 | 1.722 |
| 7.82 | 0.758 | 0.582 | 0.073 | 0.558 |
| 9.13 | 0.734 | 0.602 | 0.105 | 0.109 |
| 10.43 | 0.734 | 0.614 | 0.119 | 0.001 |

Hop 4 takes the ion from the site of atom 30 in cell [0 0 −1] to that of atom 29. At the highest image its neighbours are Pb at 2.75, Pb at 2.92, O at 3.00, O at 3.18, Ba at 3.20, O at 3.60 Å. The tries that converged had saddles at 2.383, 2.454 and 2.453 eV.

| Path (Å) | x | y | z | Energy (eV) |
| --- | --- | --- | --- | --- |
| 0.00 | 0.272 | 0.385 | -0.120 | 0.001 |
| 1.17 | 0.297 | 0.384 | -0.108 | 0.109 |
| 2.32 | 0.360 | 0.360 | -0.093 | 0.696 |
| 3.46 | 0.467 | 0.319 | -0.077 | 1.833 |
| 4.58 | 0.599 | 0.274 | -0.054 | 2.383 |
| 5.88 | 0.673 | 0.212 | -0.001 | 2.020 |
| 7.17 | 0.710 | 0.158 | 0.054 | 0.933 |
| 8.44 | 0.763 | 0.123 | 0.100 | 0.159 |
| 9.71 | 0.770 | 0.116 | 0.119 | 0.001 |

Hop 5 takes the ion from the site of atom 25 in cell [−1 0 0] to that of atom 25. At the highest image its neighbours are Pb at 2.85, Pb at 3.11, Pb at 3.17, O at 3.24, Ba at 3.26, O at 3.62 Å. The tries that converged had saddles at 2.297, 2.299 and 2.298 eV.

| Path (Å) | x | y | z | Energy (eV) |
| --- | --- | --- | --- | --- |
| 0.00 | -0.262 | 0.616 | 0.122 | 0.000 |
| 1.25 | -0.223 | 0.616 | 0.117 | 0.139 |
| 2.50 | -0.101 | 0.632 | 0.100 | 0.842 |
| 3.77 | 0.040 | 0.650 | 0.077 | 1.897 |
| 5.03 | 0.204 | 0.670 | 0.057 | 2.297 |
| 6.43 | 0.417 | 0.654 | 0.066 | 2.058 |
| 7.83 | 0.582 | 0.627 | 0.088 | 1.026 |
| 9.23 | 0.692 | 0.612 | 0.109 | 0.160 |
| 10.62 | 0.738 | 0.616 | 0.122 | 0.000 |

A hop's forward barrier is its saddle less its start, and its backward one the saddle less its end. The last column is the furthest that any other atom ends from where it began, which is large when the hop rearranges its surroundings.

| Hop | Length (Å) | Start (eV) | Saddle (eV) | End (eV) | Forward (eV) | Back (eV) | Steps | Others move (Å) |
| --- | --- | --- | --- | --- | --- | --- | --- | --- |
| 1 | 3.83 | 0.001 | 0.033 | 0.001 | 0.032 | 0.032 | 33 | 0.15 |
| 2 | 5.50 | 0.001 | 1.924 | 0.001 | 1.923 | 1.924 | 90 | 0.95 |
| 3 | 5.72 | 0.001 | 2.904 | 0.001 | 2.903 | 2.903 | 85 | 0.92 |
| 4 | 5.91 | 0.001 | 2.383 | 0.001 | 2.383 | 2.382 | 108 | 0.94 |
| 5 | 5.93 | 0.000 | 2.297 | 0.000 | 2.297 | 2.297 | 107 | 0.89 |

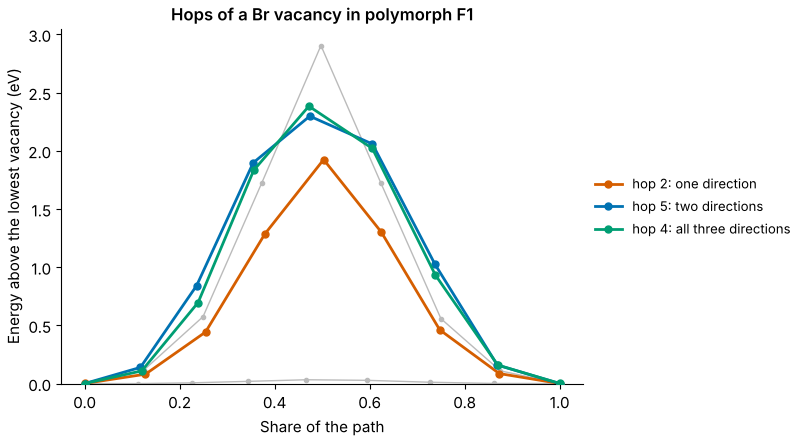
The energy along 5 hops of a Br vacancy in polymorph F1, with a point for each image of the band. The coloured ones are those that first open a way across the crystal.

The ends also give a vacancy's energy on each kind of site. Where the lowest and highest differ, the vacancy can relax in more than one way.

| Atoms | Lowest end (eV) | Highest end (eV) |
| --- | --- | --- |
| 25, 26, 27, 28, 29, 30, 31 and 32 | 0.000 | 0.001 |

An easy hop may only rattle a vacancy between two sites. So the hops and their copies under the symmetry were added in order of their saddles, until they joined a site to its own image in another cell. That saddle, measured from the lowest vacancy, is the barrier to crossing the crystal.

| Crosses | Barrier (eV) | Set by hop |
| --- | --- | --- |
| along [0 0 1] | 1.924 | 2 |
| within the (0 1 0) planes | 2.297 | 5 |
| in all three directions | 2.383 | 4 |

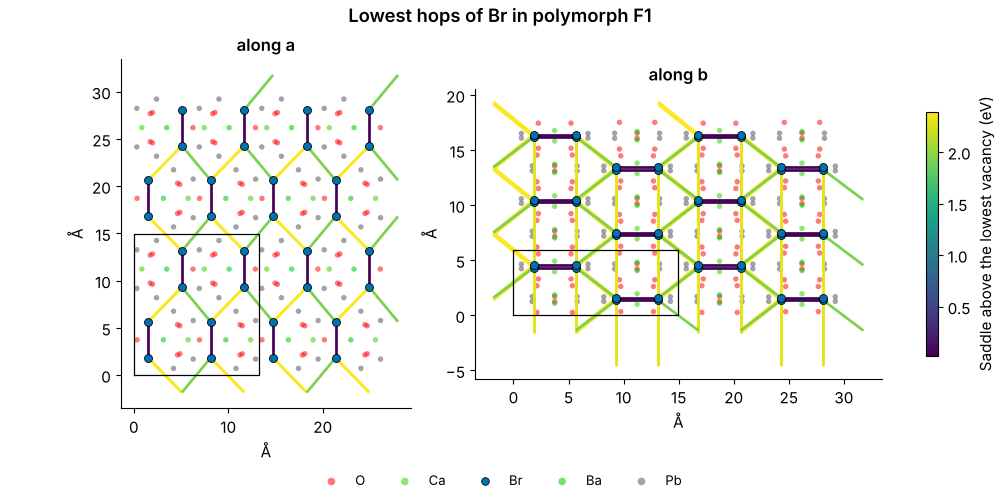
The Br sites of polymorph F1 (outlined) and the hops between them whose saddles lie at most 2.38 eV above the lowest vacancy, drawn as straight lines and coloured by that height. They cross the crystal in all three directions. The black outline is the smallest cell (a, b, c = 5.93, 13.22, 14.97 Å; α, β, γ = 90°, 90°, 90°), whose axes needn't be the conventional cell's. Hops that overlap in projection may lie at different depths.

A vacancy's strain and charge reach its images, so the limiting hops were found again in 3×2×2 cells (624 sites, 17.8 Å wide). The largest of the changes in a hop's forward barrier, its backward barrier and its saddle's height above the band's lowest point is taken as the error, or 0.01 eV if it's less.

| Hop | The band's energies in the larger box (eV) | Forward and back there (eV) | In the first box (eV) |
| --- | --- | --- | --- |
| 2 | 0.000, 0.063, 0.413, 1.389, 2.169, 1.363, 0.392, 0.058, 0.001 | 2.169, 2.169 | 1.923, 1.924 |
| 4 | 0.000, 0.094, 0.639, 1.972, 2.977, 2.347, 1.063, 0.161, 0.000 | 2.977, 2.977 | 2.383, 2.382 |
| 5 | 0.000, 0.084, 0.535, 1.336, 2.232, 2.647, 1.647, 0.267, 0.001 | 2.647, 2.646 | 2.297, 2.297 |

A Br vacancy crosses the crystal along [0 0 1] over 1.92 ± 0.25 eV, within the (0 1 0) planes over 2.30 ± 0.35 eV and in all three directions over 2.38 ± 0.60 eV. The error is the change in the limiting hop's own barrier in a larger box,
  though a way in more directions may need an earlier row's hop too, and share its error. It leaves out any change in that hop's height above the lowest vacancy, and the potential's own error.

With no vacancies put in, no diffusion of Br through the framework was resolved in 40 ps at up to 1350 K.

No run with vacancies was made.

## NMR shieldings of BaCaPb4Br2O5, polymorph F1

A magnetic field drives currents in the electrons, whose own field at a nucleus is −σB. The shielding tensor σ has principal values σ₁₁ ≤ σ₂₂ ≤ σ₃₃. Their mean is the isotropic shielding, which places a line under fast spinning. The span σ₃₃ − σ₁₁ and the skew, 3(mean − σ₂₂)/span, give the shape of a powder's line at rest. A spectrum shows shifts and not shieldings, δ = σ(reference) − σ, so each reference here is calculated too.

VASP finds the currents by linear response with gauge-including projectors (GIPAW), at a cutoff of 600 eV and with scalar relativity. It has that response neither for hybrids nor with the kinetic-energy density, so the functional is r²SCAN-L, the form of r²SCAN that takes the density's Laplacian in its place, on the structures as r²SCAN+rVV10 relaxed them. Its gaps are too narrow, which tends to stretch the differences between sites. The k-meshes are moved off Γ, which makes them converge faster, and each crystal is run on two. Their difference is the error bar, which leaves out the functional's error, vibrations and spin–orbit coupling. That last omission matters at and beside Br, Pb.

VASP lists each atom's tensor without and with the field of the sample's own magnetisation. The first is used here, and that field is added for a sphere from the valence electrons' susceptibility, since spherical cores add nothing to another nucleus's isotropic shielding. VASP has two approximations to that susceptibility, and this is the one called vGv, whereas its own second column takes pGv. The tensors are then averaged over the crystal's symmetry, of which VASP may use only a part.

Ordering of polymorph F1: F1-1, Pnma, 52 atoms, standing for orderings with 100% of the polymorph's weight at 300 K.

For reference, PbO, BaBr2 and CaO are relaxed in the same way and put through the same calculation. They made up the lowest mixture of competing phases at 0 K in the learned potential of the structure search. DFT may favour another mixture, so a sample that split could hold other phases, with other spectra.

### BaCaPb4Br2O5, polymorph F1, ordering F1-1

Within 0.02 Å its space group is Pnma, and its cell of 52 atoms has these vectors in Å, which fix x, y and z: a₁ = (0.0000, 0.0000, 5.9646); a₂ = (13.2583, 0.0000, 0.0000); a₃ = (0.0000, 15.1512, 0.0000). Each atom's number in VASP's tables for this cell (a supercell has its own), its site and its fractional coordinates are:

```
  1 O1    0.54475 0.34822 0.14421
  2 O2    0.79593 0.02608 0.25000
  3 O3    0.55756 0.13187 0.84757
  4 O3    0.05756 0.36813 0.15243
  5 O1    0.04475 0.15178 0.85579
  6 O2    0.29593 0.47392 0.75000
  7 O3    0.55756 0.13187 0.65243
  8 O1    0.54475 0.34822 0.35579
  9 O1    0.04475 0.15178 0.64421
 10 O3    0.05756 0.36813 0.34757
 11 O3    0.44244 0.86813 0.15243
 12 O2    0.70407 0.52608 0.25000
 13 O1    0.45525 0.65178 0.85579
 14 O1    0.95525 0.84822 0.14421
 15 O3    0.94244 0.63187 0.84757
 16 O2    0.20407 0.97392 0.75000
 17 O1    0.45525 0.65178 0.64421
 18 O3    0.44244 0.86813 0.34757
 19 O3    0.94244 0.63187 0.65243
 20 O1    0.95525 0.84822 0.35579
 21 Ca1   0.33119 0.43249 0.25000
 22 Ca1   0.83119 0.06751 0.75000
 23 Ca1   0.16881 0.93249 0.25000
 24 Ca1   0.66881 0.56751 0.75000
 25 Br1   0.23377 0.11382 0.12147
 26 Br1   0.73377 0.38618 0.87853
 27 Br1   0.73377 0.38618 0.62147
 28 Br1   0.23377 0.11382 0.37853
 29 Br1   0.26623 0.61382 0.12147
 30 Br1   0.76623 0.88618 0.87853
 31 Br1   0.76623 0.88618 0.62147
 32 Br1   0.26623 0.61382 0.37853
 33 Ba1   0.81332 0.23655 0.25000
 34 Ba1   0.31332 0.26345 0.75000
 35 Ba1   0.68668 0.73655 0.25000
 36 Ba1   0.18668 0.76345 0.75000
 37 Pb1   0.78691 0.47482 0.11466
 38 Pb1   0.28691 0.02518 0.88534
 39 Pb2   0.28355 0.31762 0.04915
 40 Pb2   0.78355 0.18238 0.95085
 41 Pb2   0.78355 0.18238 0.54915
 42 Pb2   0.28355 0.31762 0.45085
 43 Pb1   0.28691 0.02518 0.61466
 44 Pb1   0.78691 0.47482 0.38534
 45 Pb1   0.71309 0.97482 0.11466
 46 Pb1   0.21309 0.52518 0.88534
 47 Pb2   0.21645 0.81762 0.04915
 48 Pb2   0.71645 0.68238 0.95085
 49 Pb2   0.71645 0.68238 0.54915
 50 Pb2   0.21645 0.81762 0.45085
 51 Pb1   0.21309 0.52518 0.61466
 52 Pb1   0.71309 0.97482 0.38534
```

| Site | Atoms in the cell | Neighbours (within 1.2 times either atom's nearest, as they are or scaled by covalent radii, with no atom but hydrogen between; a cation among anions lists only those) |
| --- | --- | --- |
| O1 | 8 | 2 Pb at 2.16–2.26 Å; 1 Ca at 2.33 Å; 1 Ba at 2.71 Å |
| O2 | 4 | 2 Pb at 2.22 Å; 1 Ca at 2.55 Å; 1 Ba at 2.79 Å; 2 Br at 3.46 Å |
| O3 | 8 | 2 Pb at 2.17–2.22 Å; 1 Ca at 2.36 Å; 1 Ba at 2.71 Å |
| Ca1 | 4 | 5 O at 2.33–2.55 Å; 2 Br at 3.12 Å |
| Br1 | 8 | 1 Pb at 2.93 Å; 1 Ca at 3.12 Å; 1 Pb at 3.40 Å; 1 O at 3.46 Å; 1 Ba at 3.57 Å |
| Ba1 | 4 | 5 O at 2.71–2.79 Å; 2 Br at 3.57 Å |
| Pb1 | 8 | 3 O at 2.22–2.26 Å; 1 Br at 3.40 Å |
| Pb2 | 8 | 2 O at 2.16–2.17 Å; 1 Br at 2.93 Å |

The main mesh makes the crystal repeat after at least 23.9 Å, with 16 k-points. On it r²SCAN-L's least direct gap is 2.88 eV. VASP's susceptibility, in 10⁻⁶ cm³ per mole of cells, and its tensors, in ppm, are:

```
Approximate magnetic susceptibility, vGv (10^-6 cm^3/mole)
     1       -633.055841          0.000000          0.000000
     2          0.000000       -647.821042          0.000000
     3          0.000000          0.000000       -607.276676

CSA tensor (J. Mason, Solid State Nucl. Magn. Reson. 2, 285 (1993))
  for chemical shielding  (including the isotropic core contribution)
  BDIR labels direction of applied magnetic field (i.e. B0)
  For BDIR==1, B0 along x-axis, etc.
  Induced field listed along cartesian directions for each BDIR
 ------------------------------------------------------------------------------------------
                 EXCLUDING G=0 CONTRIBUTION              INCLUDING G=0 CONTRIBUTION
 ------------------------------------------------------------------------------------------
  ion  BDIR            X           Y           Z                X           Y           Z
          (   iso_shield        span        skew ) (   iso_shield        span        skew )
 ------------------------------------------------------------------------------------------
    1     1     -15.8869    -28.4922    -24.8825          -4.6714    -28.4922    -24.8825
          2      -2.7081    -43.3566     34.8216          -2.7081    -31.8822     34.8216
          3     -40.1603     36.5096   -118.3954         -40.1603     36.5096   -107.4709
          (     -59.2130    145.3843     -0.2435 ) (     -48.0082    145.6356     -0.2467 )
    2     1     -38.0430     -0.0000     -7.6470         -26.8275     -0.0000     -7.6470
          2       0.0000    -44.9899      0.0000           0.0000    -33.5155      0.0000
          3     -17.0838     -0.0000    -87.5865         -17.0838     -0.0000    -76.6621
          (     -56.8732     55.3730     -0.6438 ) (     -45.6683     55.6336     -0.6553 )
    3     1     -12.0024    -13.6502     -4.0356          -0.7869    -13.6502     -4.0356
          2       2.3721    -46.7606     15.2821           2.3721    -35.2862     15.2821
          3     -18.1566     22.6678   -104.6980         -18.1566     22.6678    -93.7735
          (     -54.4870    102.2734     -0.3265 ) (     -43.2822    102.5268     -0.3321 )
    4     1     -12.0024    -13.6502      4.0356          -0.7869    -13.6502      4.0356
          2       2.3721    -46.7606    -15.2821           2.3721    -35.2862    -15.2821
          3      18.1566    -22.6678   -104.6980          18.1566    -22.6678    -93.7735
          (     -54.4870    102.2734     -0.3265 ) (     -43.2822    102.5268     -0.3321 )
    5     1     -15.8869    -28.4922     24.8825          -4.6714    -28.4922     24.8825
          2      -2.7081    -43.3566    -34.8216          -2.7081    -31.8822    -34.8216
          3      40.1603    -36.5096   -118.3954          40.1603    -36.5096   -107.4709
          (     -59.2130    145.3843     -0.2435 ) (     -48.0082    145.6356     -0.2467 )
    6     1     -38.0430     -0.0000      7.6470         -26.8275     -0.0000      7.6470
          2      -0.0000    -44.9899      0.0000          -0.0000    -33.5155      0.0000
          3      17.0838     -0.0000    -87.5865          17.0838     -0.0000    -76.6621
          (     -56.8732     55.3730     -0.6438 ) (     -45.6683     55.6336     -0.6553 )
    7     1     -12.0024     13.6502     -4.0356          -0.7869     13.6502     -4.0356
          2      -2.3721    -46.7606    -15.2821          -2.3721    -35.2862    -15.2821
          3     -18.1566    -22.6678   -104.6980         -18.1566    -22.6678    -93.7735
          (     -54.4870    102.2734     -0.3265 ) (     -43.2822    102.5268     -0.3321 )
    8     1     -15.8869     28.4922    -24.8825          -4.6714     28.4922    -24.8825
          2       2.7081    -43.3566    -34.8216           2.7081    -31.8822    -34.8216
          3     -40.1603    -36.5096   -118.3954         -40.1603    -36.5096   -107.4709
          (     -59.2130    145.3843     -0.2435 ) (     -48.0082    145.6356     -0.2467 )
    9     1     -15.8869     28.4922     24.8825          -4.6714     28.4922     24.8825
          2       2.7081    -43.3566     34.8216           2.7081    -31.8822     34.8216
          3      40.1603     36.5096   -118.3954          40.1603     36.5096   -107.4709
          (     -59.2130    145.3843     -0.2435 ) (     -48.0082    145.6356     -0.2467 )
   10     1     -12.0024     13.6502      4.0356          -0.7869     13.6502      4.0356
          2      -2.3721    -46.7606     15.2821          -2.3721    -35.2862     15.2821
          3      18.1566     22.6678   -104.6980          18.1566     22.6678    -93.7735
          (     -54.4870    102.2734     -0.3265 ) (     -43.2822    102.5268     -0.3321 )
   11     1     -12.0024    -13.6502     -4.0356          -0.7869    -13.6502     -4.0356
          2       2.3721    -46.7606     15.2821           2.3721    -35.2862     15.2821
          3     -18.1566     22.6678   -104.6980         -18.1566     22.6678    -93.7735
          (     -54.4870    102.2734     -0.3265 ) (     -43.2822    102.5268     -0.3321 )
   12     1     -38.0430     -0.0000      7.6470         -26.8275     -0.0000      7.6470
          2      -0.0000    -44.9899      0.0000          -0.0000    -33.5155      0.0000
          3      17.0838     -0.0000    -87.5865          17.0838     -0.0000    -76.6621
          (     -56.8732     55.3730     -0.6438 ) (     -45.6683     55.6336     -0.6553 )
   13     1     -15.8869    -28.4922    -24.8825          -4.6714    -28.4922    -24.8825
          2      -2.7081    -43.3566     34.8216          -2.7081    -31.8822     34.8216
          3     -40.1603     36.5096   -118.3954         -40.1603     36.5096   -107.4709
          (     -59.2130    145.3843     -0.2435 ) (     -48.0082    145.6356     -0.2467 )
   14     1     -15.8869    -28.4922     24.8825          -4.6714    -28.4922     24.8825
          2      -2.7081    -43.3566    -34.8216          -2.7081    -31.8822    -34.8216
          3      40.1603    -36.5096   -118.3954          40.1603    -36.5096   -107.4709
          (     -59.2130    145.3843     -0.2435 ) (     -48.0082    145.6356     -0.2467 )
   15     1     -12.0024    -13.6502      4.0356          -0.7869    -13.6502      4.0356
          2       2.3721    -46.7606    -15.2821           2.3721    -35.2862    -15.2821
          3      18.1566    -22.6678   -104.6980          18.1566    -22.6678    -93.7735
          (     -54.4870    102.2734     -0.3265 ) (     -43.2822    102.5268     -0.3321 )
   16     1     -38.0430     -0.0000     -7.6470         -26.8275     -0.0000     -7.6470
          2       0.0000    -44.9899      0.0000           0.0000    -33.5155      0.0000
          3     -17.0838     -0.0000    -87.5865         -17.0838     -0.0000    -76.6621
          (     -56.8732     55.3730     -0.6438 ) (     -45.6683     55.6336     -0.6553 )
   17     1     -15.8869     28.4922    -24.8825          -4.6714     28.4922    -24.8825
          2       2.7081    -43.3566    -34.8216           2.7081    -31.8822    -34.8216
          3     -40.1603    -36.5096   -118.3954         -40.1603    -36.5096   -107.4709
          (     -59.2130    145.3843     -0.2435 ) (     -48.0082    145.6356     -0.2467 )
   18     1     -12.0024     13.6502     -4.0356          -0.7869     13.6502     -4.0356
          2      -2.3721    -46.7606    -15.2821          -2.3721    -35.2862    -15.2821
          3     -18.1566    -22.6678   -104.6980         -18.1566    -22.6678    -93.7735
          (     -54.4870    102.2734     -0.3265 ) (     -43.2822    102.5268     -0.3321 )
   19     1     -12.0024     13.6502      4.0356          -0.7869     13.6502      4.0356
          2      -2.3721    -46.7606     15.2821          -2.3721    -35.2862     15.2821
          3      18.1566     22.6678   -104.6980          18.1566     22.6678    -93.7735
          (     -54.4870    102.2734     -0.3265 ) (     -43.2822    102.5268     -0.3321 )
   20     1     -15.8869     28.4922     24.8825          -4.6714     28.4922     24.8825
          2       2.7081    -43.3566     34.8216           2.7081    -31.8822     34.8216
          3      40.1603     36.5096   -118.3954          40.1603     36.5096   -107.4709
          (     -59.2130    145.3843     -0.2435 ) (     -48.0082    145.6356     -0.2467 )
   21     1    1014.2561      0.0000      1.1670        1025.4717      0.0000      1.1670
          2       0.0000   1050.3604     -0.0000           0.0000   1061.8348     -0.0000
          3      21.8769      0.0000   1056.5204          21.8769      0.0000   1067.4449
          (    1040.3790     48.1383     -0.6220 ) (    1051.5838     47.8829     -0.6423 )
   22     1    1014.2561      0.0000     -1.1670        1025.4717      0.0000     -1.1670
          2       0.0000   1050.3604     -0.0000           0.0000   1061.8348     -0.0000
          3     -21.8769      0.0000   1056.5204         -21.8769      0.0000   1067.4449
          (    1040.3790     48.1383     -0.6220 ) (    1051.5838     47.8829     -0.6423 )
   23     1    1014.2561      0.0000     -1.1670        1025.4717      0.0000     -1.1670
          2       0.0000   1050.3604     -0.0000           0.0000   1061.8348     -0.0000
          3     -21.8769      0.0000   1056.5204         -21.8769      0.0000   1067.4449
          (    1040.3790     48.1383     -0.6220 ) (    1051.5838     47.8829     -0.6423 )
   24     1    1014.2561      0.0000      1.1670        1025.4717      0.0000      1.1670
          2       0.0000   1050.3604     -0.0000           0.0000   1061.8348     -0.0000
          3      21.8769      0.0000   1056.5204          21.8769      0.0000   1067.4449
          (    1040.3790     48.1383     -0.6220 ) (    1051.5838     47.8829     -0.6423 )
   25     1    2313.3714    -70.6243     21.8974        2324.5869    -70.6243     21.8974
          2     -83.0761   2239.3801     33.1429         -83.0761   2250.8545     33.1429
          3      45.9630     46.6185   2298.9473          45.9630     46.6185   2309.8717
          (    2283.8996    192.6535     -0.5416 ) (    2295.1044    192.5926     -0.5388 )
   26     1    2313.3714    -70.6243    -21.8974        2324.5869    -70.6243    -21.8974
          2     -83.0761   2239.3801    -33.1429         -83.0761   2250.8545    -33.1429
          3     -45.9630    -46.6185   2298.9473         -45.9630    -46.6185   2309.8717
          (    2283.8996    192.6535     -0.5416 ) (    2295.1044    192.5926     -0.5388 )
   27     1    2313.3714     70.6243    -21.8974        2324.5869     70.6243    -21.8974
          2      83.0761   2239.3801     33.1429          83.0761   2250.8545     33.1429
          3     -45.9630     46.6185   2298.9473         -45.9630     46.6185   2309.8717
          (    2283.8996    192.6535     -0.5416 ) (    2295.1044    192.5926     -0.5388 )
   28     1    2313.3714     70.6243     21.8974        2324.5869     70.6243     21.8974
          2      83.0761   2239.3801    -33.1429          83.0761   2250.8545    -33.1429
          3      45.9630    -46.6185   2298.9473          45.9630    -46.6185   2309.8717
          (    2283.8996    192.6535     -0.5416 ) (    2295.1044    192.5926     -0.5388 )
   29     1    2313.3714    -70.6243    -21.8974        2324.5869    -70.6243    -21.8974
          2     -83.0761   2239.3801    -33.1429         -83.0761   2250.8545    -33.1429
          3     -45.9630    -46.6185   2298.9473         -45.9630    -46.6185   2309.8717
          (    2283.8996    192.6535     -0.5416 ) (    2295.1044    192.5926     -0.5388 )
   30     1    2313.3714    -70.6243     21.8974        2324.5869    -70.6243     21.8974
          2     -83.0761   2239.3801     33.1429         -83.0761   2250.8545     33.1429
          3      45.9630     46.6185   2298.9473          45.9630     46.6185   2309.8717
          (    2283.8996    192.6535     -0.5416 ) (    2295.1044    192.5926     -0.5388 )
   31     1    2313.3714     70.6243     21.8974        2324.5869     70.6243     21.8974
          2      83.0761   2239.3801    -33.1429          83.0761   2250.8545    -33.1429
          3      45.9630    -46.6185   2298.9473          45.9630    -46.6185   2309.8717
          (    2283.8996    192.6535     -0.5416 ) (    2295.1044    192.5926     -0.5388 )
   32     1    2313.3714     70.6243    -21.8974        2324.5869     70.6243    -21.8974
          2      83.0761   2239.3801     33.1429          83.0761   2250.8545     33.1429
          3     -45.9630     46.6185   2298.9473         -45.9630     46.6185   2309.8717
          (    2283.8996    192.6535     -0.5416 ) (    2295.1044    192.5926     -0.5388 )
   33     1    5368.6046      0.0000    -36.8741        5379.8202      0.0000    -36.8741
          2       0.0000   4966.6569      0.0000           0.0000   4978.1313      0.0000
          3     -33.9133      0.0000   4981.5973         -33.9133      0.0000   4992.5217
          (    5105.6196    405.1581      0.9421 ) (    5116.8244    404.8968      0.9448 )
   34     1    5368.6046      0.0000     36.8741        5379.8202      0.0000     36.8741
          2       0.0000   4966.6569      0.0000           0.0000   4978.1313      0.0000
          3      33.9133     -0.0000   4981.5973          33.9133     -0.0000   4992.5217
          (    5105.6196    405.1581      0.9421 ) (    5116.8244    404.8968      0.9448 )
   35     1    5368.6046      0.0000     36.8741        5379.8202      0.0000     36.8741
          2       0.0000   4966.6569      0.0000           0.0000   4978.1313      0.0000
          3      33.9133     -0.0000   4981.5973          33.9133     -0.0000   4992.5217
          (    5105.6196    405.1581      0.9421 ) (    5116.8244    404.8968      0.9448 )
   36     1    5368.6046      0.0000    -36.8741        5379.8202      0.0000    -36.8741
          2       0.0000   4966.6569      0.0000           0.0000   4978.1313      0.0000
          3     -33.9133      0.0000   4981.5973         -33.9133      0.0000   4992.5217
          (    5105.6196    405.1581      0.9421 ) (    5116.8244    404.8968      0.9448 )
   37     1    6930.6183   -224.4741   -224.2228        6941.8339   -224.4741   -224.2228
          2    -190.7216   7544.1311    -71.0631        -190.7216   7555.6055    -71.0631
          3    -157.6905    -82.8179   6582.3356        -157.6905    -82.8179   6593.2601
          (    7019.0283   1133.3128      0.1186 ) (    7030.2331   1133.7728      0.1187 )
   38     1    6930.6183   -224.4741    224.2228        6941.8339   -224.4741    224.2228
          2    -190.7216   7544.1311     71.0631        -190.7216   7555.6055     71.0631
          3     157.6905     82.8179   6582.3356         157.6905     82.8179   6593.2601
          (    7019.0283   1133.3128      0.1186 ) (    7030.2331   1133.7728      0.1187 )
   39     1    6592.7829    313.5314     21.1151        6603.9984    313.5314     21.1151
          2     202.1086   7526.9306    146.8077         202.1086   7538.4050    146.8077
          3      29.6008     55.6347   6387.0918          29.6008     55.6347   6398.0163
          (    6835.6018   1224.1944      0.7578 ) (    6846.8066   1224.7204      0.7574 )
   40     1    6592.7829    313.5314    -21.1151        6603.9984    313.5314    -21.1151
          2     202.1086   7526.9306   -146.8077         202.1086   7538.4050   -146.8077
          3     -29.6008    -55.6347   6387.0918         -29.6008    -55.6347   6398.0163
          (    6835.6018   1224.1944      0.7578 ) (    6846.8066   1224.7204      0.7574 )
   41     1    6592.7829   -313.5314    -21.1151        6603.9984   -313.5314    -21.1151
          2    -202.1086   7526.9306    146.8077        -202.1086   7538.4050    146.8077
          3     -29.6008     55.6347   6387.0918         -29.6008     55.6347   6398.0163
          (    6835.6018   1224.1944      0.7578 ) (    6846.8066   1224.7204      0.7574 )
   42     1    6592.7829   -313.5314     21.1151        6603.9984   -313.5314     21.1151
          2    -202.1086   7526.9306   -146.8077        -202.1086   7538.4050   -146.8077
          3      29.6008    -55.6347   6387.0918          29.6008    -55.6347   6398.0163
          (    6835.6018   1224.1944      0.7578 ) (    6846.8066   1224.7204      0.7574 )
   43     1    6930.6183    224.4741    224.2228        6941.8339    224.4741    224.2228
          2     190.7216   7544.1311    -71.0631         190.7216   7555.6055    -71.0631
          3     157.6905    -82.8179   6582.3356         157.6905    -82.8179   6593.2601
          (    7019.0283   1133.3128      0.1186 ) (    7030.2331   1133.7728      0.1187 )
   44     1    6930.6183    224.4741   -224.2228        6941.8339    224.4741   -224.2228
          2     190.7216   7544.1311     71.0631         190.7216   7555.6055     71.0631
          3    -157.6905     82.8179   6582.3356        -157.6905     82.8179   6593.2601
          (    7019.0283   1133.3128      0.1186 ) (    7030.2331   1133.7728      0.1187 )
   45     1    6930.6183   -224.4741    224.2228        6941.8339   -224.4741    224.2228
          2    -190.7216   7544.1311     71.0631        -190.7216   7555.6055     71.0631
          3     157.6905     82.8179   6582.3356         157.6905     82.8179   6593.2601
          (    7019.0283   1133.3128      0.1186 ) (    7030.2331   1133.7728      0.1187 )
   46     1    6930.6183   -224.4741   -224.2228        6941.8339   -224.4741   -224.2228
          2    -190.7216   7544.1311    -71.0631        -190.7216   7555.6055    -71.0631
          3    -157.6905    -82.8179   6582.3356        -157.6905    -82.8179   6593.2601
          (    7019.0283   1133.3128      0.1186 ) (    7030.2331   1133.7728      0.1187 )
   47     1    6592.7829    313.5314    -21.1151        6603.9984    313.5314    -21.1151
          2     202.1086   7526.9306   -146.8077         202.1086   7538.4050   -146.8077
          3     -29.6008    -55.6347   6387.0918         -29.6008    -55.6347   6398.0163
          (    6835.6018   1224.1944      0.7578 ) (    6846.8066   1224.7204      0.7574 )
   48     1    6592.7829    313.5314     21.1151        6603.9984    313.5314     21.1151
          2     202.1086   7526.9306    146.8077         202.1086   7538.4050    146.8077
          3      29.6008     55.6347   6387.0918          29.6008     55.6347   6398.0163
          (    6835.6018   1224.1944      0.7578 ) (    6846.8066   1224.7204      0.7574 )
   49     1    6592.7829   -313.5314     21.1151        6603.9984   -313.5314     21.1151
          2    -202.1086   7526.9306   -146.8077        -202.1086   7538.4050   -146.8077
          3      29.6008    -55.6347   6387.0918          29.6008    -55.6347   6398.0163
          (    6835.6018   1224.1944      0.7578 ) (    6846.8066   1224.7204      0.7574 )
   50     1    6592.7829   -313.5314    -21.1151        6603.9984   -313.5314    -21.1151
          2    -202.1086   7526.9306    146.8077        -202.1086   7538.4050    146.8077
          3     -29.6008     55.6347   6387.0918         -29.6008     55.6347   6398.0163
          (    6835.6018   1224.1944      0.7578 ) (    6846.8066   1224.7204      0.7574 )
   51     1    6930.6183    224.4741   -224.2228        6941.8339    224.4741   -224.2228
          2     190.7216   7544.1311     71.0631         190.7216   7555.6055     71.0631
          3    -157.6905     82.8179   6582.3356        -157.6905     82.8179   6593.2601
          (    7019.0283   1133.3128      0.1186 ) (    7030.2331   1133.7728      0.1187 )
   52     1    6930.6183    224.4741    224.2228        6941.8339    224.4741    224.2228
          2     190.7216   7544.1311    -71.0631         190.7216   7555.6055    -71.0631
          3     157.6905    -82.8179   6582.3356         157.6905    -82.8179   6593.2601
          (    7019.0283   1133.3128      0.1186 ) (    7030.2331   1133.7728      0.1187 )
```

The susceptibility's mean is -629.4. For a cell of 1198.2 Å³ that is -0.872×10⁻⁶ by volume, so the sample's own field adds −(8π/3) × (-0.872) = 7.31 ppm. Atom 1's tensor without that term has the diagonal -15.89, -43.36, -118.40, whose mean is -59.21. With the term, and averaged over like atoms, O1 has -51.91 ppm. Like atoms differ by at most 0.00 ppm before they are averaged.

| Site | σ₁₁ | σ₂₂ | σ₃₃ | Isotropic |
| --- | --- | --- | --- | --- |
| O1 | -130.7 | -40.0 | 14.9 | -51.9 |
| O2 | -83.4 | -37.5 | -27.8 | -49.6 |
| O3 | -104.1 | -35.9 | -1.6 | -47.2 |
| Ca1 | 1018.7 | 1057.9 | 1066.5 | 1047.7 |
| Br1 | 2177.6 | 2325.8 | 2370.2 | 2291.2 |
| Ba1 | 4974.2 | 4985.4 | 5379.2 | 5112.9 |
| Pb1 | 6481.9 | 6981.5 | 7615.6 | 7026.3 |
| Pb2 | 6385.2 | 6533.7 | 7609.8 | 6842.9 |

The coarser mesh makes the crystal repeat after at least 15.2 Å, with 6 k-points. On it r²SCAN-L's least direct gap is 3.03 eV. VASP's susceptibility, in 10⁻⁶ cm³ per mole of cells, and its tensors, in ppm, are:

```
Approximate magnetic susceptibility, vGv (10^-6 cm^3/mole)
     1       -618.483400          0.000000          0.000000
     2          0.000000       -642.572753          0.000000
     3          0.000000          0.000000       -568.434955

CSA tensor (J. Mason, Solid State Nucl. Magn. Reson. 2, 285 (1993))
  for chemical shielding  (including the isotropic core contribution)
  BDIR labels direction of applied magnetic field (i.e. B0)
  For BDIR==1, B0 along x-axis, etc.
  Induced field listed along cartesian directions for each BDIR
 ------------------------------------------------------------------------------------------
                 EXCLUDING G=0 CONTRIBUTION              INCLUDING G=0 CONTRIBUTION
 ------------------------------------------------------------------------------------------
  ion  BDIR            X           Y           Z                X           Y           Z
          (   iso_shield        span        skew ) (   iso_shield        span        skew )
 ------------------------------------------------------------------------------------------
    1     1      -8.0721    -23.9581    -36.0397           2.9294    -23.9581    -36.0397
          2       0.5222    -40.9442     32.4667           0.5222    -29.5293     32.4667
          3     -43.4348     38.6699   -107.8715         -43.4348     38.6699    -97.4166
          (     -52.2959    147.9705     -0.2273 ) (     -41.3389    148.3706     -0.2334 )
    2     1      12.0309      0.0000    -33.3763          23.0324      0.0000    -33.3763
          2       0.0000    -38.4651      0.0000           0.0000    -27.0502      0.0000
          3     -66.5332      0.0000    -56.0306         -66.5332      0.0000    -45.5757
          (     -27.4883    120.8895      0.2724 ) (     -16.5312    121.1981      0.2604 )
    3     1      -0.2183    -14.5013    -20.6796          10.7832    -14.5013    -20.6796
          2       6.3970    -48.7713     11.2419           6.3970    -37.3564     11.2419
          3     -23.0670     23.8567    -91.3639         -23.0670     23.8567    -80.9091
          (     -46.7845    107.3315     -0.0527 ) (     -35.8274    107.7520     -0.0629 )
    4     1      -0.2183    -14.5013     20.6796          10.7832    -14.5013     20.6796
          2       6.3970    -48.7713    -11.2419           6.3970    -37.3564    -11.2419
          3      23.0670    -23.8567    -91.3639          23.0670    -23.8567    -80.9091
          (     -46.7845    107.3315     -0.0527 ) (     -35.8274    107.7520     -0.0629 )
    5     1      -8.0721    -23.9581     36.0397           2.9294    -23.9581     36.0397
          2       0.5222    -40.9442    -32.4667           0.5222    -29.5293    -32.4667
          3      43.4348    -38.6699   -107.8715          43.4348    -38.6699    -97.4166
          (     -52.2959    147.9705     -0.2273 ) (     -41.3389    148.3706     -0.2334 )
    6     1      12.0309      0.0000     33.3763          23.0324      0.0000     33.3763
          2       0.0000    -38.4651      0.0000           0.0000    -27.0502      0.0000
          3      66.5332      0.0000    -56.0306          66.5332      0.0000    -45.5757
          (     -27.4883    120.8895      0.2724 ) (     -16.5312    121.1981      0.2604 )
    7     1      -0.2183     14.5013    -20.6796          10.7832     14.5013    -20.6796
          2      -6.3970    -48.7713    -11.2419          -6.3970    -37.3564    -11.2419
          3     -23.0670    -23.8567    -91.3639         -23.0670    -23.8567    -80.9091
          (     -46.7845    107.3315     -0.0527 ) (     -35.8274    107.7520     -0.0629 )
    8     1      -8.0721     23.9581    -36.0397           2.9294     23.9581    -36.0397
          2      -0.5222    -40.9442    -32.4667          -0.5222    -29.5293    -32.4667
          3     -43.4348    -38.6699   -107.8715         -43.4348    -38.6699    -97.4166
          (     -52.2959    147.9705     -0.2273 ) (     -41.3389    148.3706     -0.2334 )
    9     1      -8.0721     23.9581     36.0397           2.9294     23.9581     36.0397
          2      -0.5222    -40.9442     32.4667          -0.5222    -29.5293     32.4667
          3      43.4348     38.6699   -107.8715          43.4348     38.6699    -97.4166
          (     -52.2959    147.9705     -0.2273 ) (     -41.3389    148.3706     -0.2334 )
   10     1      -0.2183     14.5013     20.6796          10.7832     14.5013     20.6796
          2      -6.3970    -48.7713     11.2419          -6.3970    -37.3564     11.2419
          3      23.0670     23.8567    -91.3639          23.0670     23.8567    -80.9091
          (     -46.7845    107.3315     -0.0527 ) (     -35.8274    107.7520     -0.0629 )
   11     1      -0.2183    -14.5013    -20.6796          10.7832    -14.5013    -20.6796
          2       6.3970    -48.7713     11.2419           6.3970    -37.3564     11.2419
          3     -23.0670     23.8567    -91.3639         -23.0670     23.8567    -80.9091
          (     -46.7845    107.3315     -0.0527 ) (     -35.8274    107.7520     -0.0629 )
   12     1      12.0309      0.0000     33.3763          23.0324      0.0000     33.3763
          2      -0.0000    -38.4651      0.0000          -0.0000    -27.0502      0.0000
          3      66.5332      0.0000    -56.0306          66.5332      0.0000    -45.5757
          (     -27.4883    120.8895      0.2724 ) (     -16.5312    121.1981      0.2604 )
   13     1      -8.0721    -23.9581    -36.0397           2.9294    -23.9581    -36.0397
          2       0.5222    -40.9442     32.4667           0.5222    -29.5293     32.4667
          3     -43.4348     38.6699   -107.8715         -43.4348     38.6699    -97.4166
          (     -52.2959    147.9705     -0.2273 ) (     -41.3389    148.3706     -0.2334 )
   14     1      -8.0721    -23.9581     36.0397           2.9294    -23.9581     36.0397
          2       0.5222    -40.9442    -32.4667           0.5222    -29.5293    -32.4667
          3      43.4348    -38.6699   -107.8715          43.4348    -38.6699    -97.4166
          (     -52.2959    147.9705     -0.2273 ) (     -41.3389    148.3706     -0.2334 )
   15     1      -0.2183    -14.5013     20.6796          10.7832    -14.5013     20.6796
          2       6.3970    -48.7713    -11.2419           6.3970    -37.3564    -11.2419
          3      23.0670    -23.8567    -91.3639          23.0670    -23.8567    -80.9091
          (     -46.7845    107.3315     -0.0527 ) (     -35.8274    107.7520     -0.0629 )
   16     1      12.0309      0.0000    -33.3763          23.0324      0.0000    -33.3763
          2       0.0000    -38.4651      0.0000           0.0000    -27.0502      0.0000
          3     -66.5332     -0.0000    -56.0306         -66.5332     -0.0000    -45.5757
          (     -27.4883    120.8895      0.2724 ) (     -16.5312    121.1981      0.2604 )
   17     1      -8.0721     23.9581    -36.0397           2.9294     23.9581    -36.0397
          2      -0.5222    -40.9442    -32.4667          -0.5222    -29.5293    -32.4667
          3     -43.4348    -38.6699   -107.8715         -43.4348    -38.6699    -97.4166
          (     -52.2959    147.9705     -0.2273 ) (     -41.3389    148.3706     -0.2334 )
   18     1      -0.2183     14.5013    -20.6796          10.7832     14.5013    -20.6796
          2      -6.3970    -48.7713    -11.2419          -6.3970    -37.3564    -11.2419
          3     -23.0670    -23.8567    -91.3639         -23.0670    -23.8567    -80.9091
          (     -46.7845    107.3315     -0.0527 ) (     -35.8274    107.7520     -0.0629 )
   19     1      -0.2183     14.5013     20.6796          10.7832     14.5013     20.6796
          2      -6.3970    -48.7713     11.2419          -6.3970    -37.3564     11.2419
          3      23.0670     23.8567    -91.3639          23.0670     23.8567    -80.9091
          (     -46.7845    107.3315     -0.0527 ) (     -35.8274    107.7520     -0.0629 )
   20     1      -8.0721     23.9581     36.0397           2.9294     23.9581     36.0397
          2      -0.5222    -40.9442     32.4667          -0.5222    -29.5293     32.4667
          3      43.4348     38.6699   -107.8715          43.4348     38.6699    -97.4166
          (     -52.2959    147.9705     -0.2273 ) (     -41.3389    148.3706     -0.2334 )
   21     1    1020.2008     -0.0000      6.6601        1031.2024     -0.0000      6.6601
          2       0.0000   1050.2280      0.0000           0.0000   1061.6429      0.0000
          3      27.9244     -0.0000   1070.2192          27.9244     -0.0000   1080.6740
          (    1046.8827     60.8106     -0.1650 ) (    1057.8397     60.3617     -0.1890 )
   22     1    1020.2008      0.0000     -6.6601        1031.2024      0.0000     -6.6601
          2       0.0000   1050.2280      0.0000           0.0000   1061.6429      0.0000
          3     -27.9244      0.0000   1070.2192         -27.9244      0.0000   1080.6740
          (    1046.8827     60.8106     -0.1650 ) (    1057.8397     60.3617     -0.1890 )
   23     1    1020.2008      0.0000     -6.6601        1031.2024      0.0000     -6.6601
          2       0.0000   1050.2280      0.0000           0.0000   1061.6429      0.0000
          3     -27.9244     -0.0000   1070.2192         -27.9244     -0.0000   1080.6740
          (    1046.8827     60.8106     -0.1650 ) (    1057.8397     60.3617     -0.1890 )
   24     1    1020.2008      0.0000      6.6601        1031.2024      0.0000      6.6601
          2       0.0000   1050.2280      0.0000           0.0000   1061.6429      0.0000
          3      27.9244      0.0000   1070.2192          27.9244      0.0000   1080.6740
          (    1046.8827     60.8106     -0.1650 ) (    1057.8397     60.3617     -0.1890 )
   25     1    2388.3236    -86.7157     30.7692        2399.3251    -86.7157     30.7692
          2     -92.6438   2241.8884     37.3001         -92.6438   2253.3033     37.3001
          3      65.1427     33.8128   2387.2167          65.1427     33.8128   2397.6715
          (    2339.1429    261.7221     -0.5254 ) (    2350.1000    261.3496     -0.5233 )
   26     1    2388.3236    -86.7157    -30.7692        2399.3251    -86.7157    -30.7692
          2     -92.6438   2241.8884    -37.3001         -92.6438   2253.3033    -37.3001
          3     -65.1427    -33.8128   2387.2167         -65.1427    -33.8128   2397.6715
          (    2339.1429    261.7221     -0.5254 ) (    2350.1000    261.3496     -0.5233 )
   27     1    2388.3236     86.7157    -30.7692        2399.3251     86.7157    -30.7692
          2      92.6438   2241.8884     37.3001          92.6438   2253.3033     37.3001
          3     -65.1427     33.8128   2387.2167         -65.1427     33.8128   2397.6715
          (    2339.1429    261.7221     -0.5254 ) (    2350.1000    261.3496     -0.5233 )
   28     1    2388.3236     86.7157     30.7692        2399.3251     86.7157     30.7692
          2      92.6438   2241.8884    -37.3001          92.6438   2253.3033    -37.3001
          3      65.1427    -33.8128   2387.2167          65.1427    -33.8128   2397.6715
          (    2339.1429    261.7221     -0.5254 ) (    2350.1000    261.3496     -0.5233 )
   29     1    2388.3236    -86.7157    -30.7692        2399.3251    -86.7157    -30.7692
          2     -92.6438   2241.8884    -37.3001         -92.6438   2253.3033    -37.3001
          3     -65.1427    -33.8128   2387.2167         -65.1427    -33.8128   2397.6715
          (    2339.1429    261.7221     -0.5254 ) (    2350.1000    261.3496     -0.5233 )
   30     1    2388.3236    -86.7157     30.7692        2399.3251    -86.7157     30.7692
          2     -92.6438   2241.8884     37.3001         -92.6438   2253.3033     37.3001
          3      65.1427     33.8128   2387.2167          65.1427     33.8128   2397.6715
          (    2339.1429    261.7221     -0.5254 ) (    2350.1000    261.3496     -0.5233 )
   31     1    2388.3236     86.7157     30.7692        2399.3251     86.7157     30.7692
          2      92.6438   2241.8884    -37.3001          92.6438   2253.3033    -37.3001
          3      65.1427    -33.8128   2387.2167          65.1427    -33.8128   2397.6715
          (    2339.1429    261.7221     -0.5254 ) (    2350.1000    261.3496     -0.5233 )
   32     1    2388.3236     86.7157    -30.7692        2399.3251     86.7157    -30.7692
          2      92.6438   2241.8884     37.3001          92.6438   2253.3033     37.3001
          3     -65.1427     33.8128   2387.2167         -65.1427     33.8128   2397.6715
          (    2339.1429    261.7221     -0.5254 ) (    2350.1000    261.3496     -0.5233 )
   33     1    5415.9276      0.0000    -25.4398        5426.9291      0.0000    -25.4398
          2       0.0000   4972.2113     -0.0000           0.0000   4983.6262     -0.0000
          3     -15.8213     -0.0000   4992.5340         -15.8213     -0.0000   5002.9888
          (    5126.8910    444.7192      0.9131 ) (    5137.8481    444.3045      0.9173 )
   34     1    5415.9276      0.0000     25.4398        5426.9291      0.0000     25.4398
          2      -0.0000   4972.2113     -0.0000          -0.0000   4983.6262     -0.0000
          3      15.8213     -0.0000   4992.5340          15.8213     -0.0000   5002.9888
          (    5126.8910    444.7192      0.9131 ) (    5137.8481    444.3045      0.9173 )
   35     1    5415.9276      0.0000     25.4398        5426.9291      0.0000     25.4398
          2       0.0000   4972.2113     -0.0000           0.0000   4983.6262     -0.0000
          3      15.8213     -0.0000   4992.5340          15.8213     -0.0000   5002.9888
          (    5126.8910    444.7192      0.9131 ) (    5137.8481    444.3045      0.9173 )
   36     1    5415.9276     -0.0000    -25.4398        5426.9291     -0.0000    -25.4398
          2       0.0000   4972.2113     -0.0000           0.0000   4983.6262     -0.0000
          3     -15.8213     -0.0000   4992.5340         -15.8213     -0.0000   5002.9888
          (    5126.8910    444.7192      0.9131 ) (    5137.8481    444.3045      0.9173 )
   37     1    6977.6582   -243.6964   -232.0623        6988.6597   -243.6964   -232.0623
          2    -190.4350   7544.0237    -61.2637        -190.4350   7555.4386    -61.2637
          3    -156.6454    -78.9036   6578.5331        -156.6454    -78.9036   6588.9879
          (    7033.4050   1139.3671      0.0767 ) (    7044.3621   1140.1723      0.0768 )
   38     1    6977.6582   -243.6964    232.0623        6988.6597   -243.6964    232.0623
          2    -190.4350   7544.0237     61.2637        -190.4350   7555.4386     61.2637
          3     156.6454     78.9036   6578.5331         156.6454     78.9036   6588.9879
          (    7033.4050   1139.3671      0.0767 ) (    7044.3621   1140.1723      0.0768 )
   39     1    6573.9580    307.2682     26.0716        6584.9595    307.2682     26.0716
          2     194.2423   7525.6902    142.9540         194.2423   7537.1051    142.9540
          3      32.0470     55.4204   6384.2701          32.0470     55.4204   6394.7249
          (    6827.9728   1221.1781      0.7761 ) (    6838.9299   1222.1007      0.7753 )
   40     1    6573.9580    307.2682    -26.0716        6584.9595    307.2682    -26.0716
          2     194.2423   7525.6902   -142.9540         194.2423   7537.1051   -142.9540
          3     -32.0470    -55.4204   6384.2701         -32.0470    -55.4204   6394.7249
          (    6827.9728   1221.1781      0.7761 ) (    6838.9299   1222.1007      0.7753 )
   41     1    6573.9580   -307.2682    -26.0716        6584.9595   -307.2682    -26.0716
          2    -194.2423   7525.6902    142.9540        -194.2423   7537.1051    142.9540
          3     -32.0470     55.4204   6384.2701         -32.0470     55.4204   6394.7249
          (    6827.9728   1221.1781      0.7761 ) (    6838.9299   1222.1007      0.7753 )
   42     1    6573.9580   -307.2682     26.0716        6584.9595   -307.2682     26.0716
          2    -194.2423   7525.6902   -142.9540        -194.2423   7537.1051   -142.9540
          3      32.0470    -55.4204   6384.2701          32.0470    -55.4204   6394.7249
          (    6827.9728   1221.1781      0.7761 ) (    6838.9299   1222.1007      0.7753 )
   43     1    6977.6582    243.6964    232.0623        6988.6597    243.6964    232.0623
          2     190.4350   7544.0237    -61.2637         190.4350   7555.4386    -61.2637
          3     156.6454    -78.9036   6578.5331         156.6454    -78.9036   6588.9879
          (    7033.4050   1139.3671      0.0767 ) (    7044.3621   1140.1723      0.0768 )
   44     1    6977.6582    243.6964   -232.0623        6988.6597    243.6964   -232.0623
          2     190.4350   7544.0237     61.2637         190.4350   7555.4386     61.2637
          3    -156.6454     78.9036   6578.5331        -156.6454     78.9036   6588.9879
          (    7033.4050   1139.3671      0.0767 ) (    7044.3621   1140.1723      0.0768 )
   45     1    6977.6582   -243.6964    232.0623        6988.6597   -243.6964    232.0623
          2    -190.4350   7544.0237     61.2637        -190.4350   7555.4386     61.2637
          3     156.6454     78.9036   6578.5331         156.6454     78.9036   6588.9879
          (    7033.4050   1139.3671      0.0767 ) (    7044.3621   1140.1723      0.0768 )
   46     1    6977.6582   -243.6964   -232.0623        6988.6597   -243.6964   -232.0623
          2    -190.4350   7544.0237    -61.2637        -190.4350   7555.4386    -61.2637
          3    -156.6454    -78.9036   6578.5331        -156.6454    -78.9036   6588.9879
          (    7033.4050   1139.3671      0.0767 ) (    7044.3621   1140.1723      0.0768 )
   47     1    6573.9580    307.2682    -26.0716        6584.9595    307.2682    -26.0716
          2     194.2423   7525.6902   -142.9540         194.2423   7537.1051   -142.9540
          3     -32.0470    -55.4204   6384.2701         -32.0470    -55.4204   6394.7249
          (    6827.9728   1221.1781      0.7761 ) (    6838.9299   1222.1007      0.7753 )
   48     1    6573.9580    307.2682     26.0716        6584.9595    307.2682     26.0716
          2     194.2423   7525.6902    142.9540         194.2423   7537.1051    142.9540
          3      32.0470     55.4204   6384.2701          32.0470     55.4204   6394.7249
          (    6827.9728   1221.1781      0.7761 ) (    6838.9299   1222.1007      0.7753 )
   49     1    6573.9580   -307.2682     26.0716        6584.9595   -307.2682     26.0716
          2    -194.2423   7525.6902   -142.9540        -194.2423   7537.1051   -142.9540
          3      32.0470    -55.4204   6384.2701          32.0470    -55.4204   6394.7249
          (    6827.9728   1221.1781      0.7761 ) (    6838.9299   1222.1007      0.7753 )
   50     1    6573.9580   -307.2682    -26.0716        6584.9595   -307.2682    -26.0716
          2    -194.2423   7525.6902    142.9540        -194.2423   7537.1051    142.9540
          3     -32.0470     55.4204   6384.2701         -32.0470     55.4204   6394.7249
          (    6827.9728   1221.1781      0.7761 ) (    6838.9299   1222.1007      0.7753 )
   51     1    6977.6582    243.6964   -232.0623        6988.6597    243.6964   -232.0623
          2     190.4350   7544.0237     61.2637         190.4350   7555.4386     61.2637
          3    -156.6454     78.9036   6578.5331        -156.6454     78.9036   6588.9879
          (    7033.4050   1139.3671      0.0767 ) (    7044.3621   1140.1723      0.0768 )
   52     1    6977.6582    243.6964    232.0623        6988.6597    243.6964    232.0623
          2     190.4350   7544.0237    -61.2637         190.4350   7555.4386    -61.2637
          3     156.6454    -78.9036   6578.5331         156.6454    -78.9036   6588.9879
          (    7033.4050   1139.3671      0.0767 ) (    7044.3621   1140.1723      0.0768 )
```

The susceptibility's mean is -609.8. For a cell of 1198.2 Å³ that is -0.845×10⁻⁶ by volume, so the sample's own field adds −(8π/3) × (-0.845) = 7.08 ppm. Atom 1's tensor without that term has the diagonal -8.07, -40.94, -107.87, whose mean is -52.30. With the term, and averaged over like atoms, O1 has -45.22 ppm. Like atoms differ by at most 0.00 ppm before they are averaged.

| Site | σ₁₁ | σ₂₂ | σ₃₃ | Isotropic |
| --- | --- | --- | --- | --- |
| O1 | -125.2 | -33.7 | 23.2 | -45.2 |
| O2 | -75.7 | -31.0 | 45.5 | -20.4 |
| O3 | -94.7 | -37.5 | 13.1 | -39.7 |
| Ca1 | 1021.9 | 1057.7 | 1082.3 | 1054.0 |
| Br1 | 2192.7 | 2391.8 | 2454.1 | 2346.2 |
| Ba1 | 4979.7 | 4998.1 | 5424.1 | 5134.0 |
| Pb1 | 6485.0 | 7011.4 | 7625.1 | 7040.5 |
| Pb2 | 6381.9 | 6519.3 | 7603.9 | 6835.1 |

| Site | Atoms | Isotropic shielding (ppm) | Span (ppm) | Skew |
| --- | --- | --- | --- | --- |
| O1 | 8 | -51.9 ± 6.7 | 145.6 ± 2.8 | -0.25 |
| O2 | 4 | -49.6 ± 29.2 | 55.6 ± 65.6 | -0.65 |
| O3 | 8 | -47.2 ± 7.5 | 102.5 ± 5.3 | -0.33 |
| Ca1 | 4 | 1047.7 ± 6.3 | 47.9 ± 12.5 | -0.64 |
| Br1 | 8 | 2291.2 ± 55.0 | 192.6 ± 68.8 | -0.54 |
| Ba1 | 4 | 5112.9 ± 21.0 | 405.0 ± 39.5 | +0.94 |
| Pb1 | 8 | 7026.3 ± 14.1 | 1133.7 ± 6.4 | +0.12 |
| Pb2 | 8 | 6842.9 ± 7.9 | 1224.6 ± 2.6 | +0.76 |

### PbO, a competing phase

Within 0.02 Å its space group is Pbcm, and its cell of 64 atoms has these vectors in Å, which fix x, y and z: a₁ = (5.0235, 0.0000, 0.0000); a₂ = (0.0000, 5.6371, 0.0000); a₃ = (0.0000, 0.0000, 45.0620). Each atom's number in VASP's tables for this cell (a supercell has its own), its site and its fractional coordinates are:

```
  1 O1    0.99689 0.97557 0.40624
  2 O2    0.99300 0.48030 0.78126
  3 O2    0.99300 0.01970 0.21874
  4 O2    0.00700 0.98030 0.71874
  5 O2    0.00700 0.51970 0.28126
  6 O1    0.00311 0.47557 0.09376
  7 O2    0.99300 0.48030 0.71874
  8 O3    0.98757 0.00481 0.65626
  9 O4    0.98885 0.98582 0.03124
 10 O2    0.99300 0.01970 0.28126
 11 O4    0.01115 0.01418 0.96876
 12 O4    0.01115 0.48582 0.03124
 13 O3    0.98757 0.49519 0.15626
 14 O4    0.98885 0.51418 0.96876
 15 O4    0.01115 0.01418 0.53124
 16 O3    0.01243 0.99519 0.15626
 17 O4    0.01115 0.48582 0.46876
 18 O3    0.98757 0.00481 0.84374
 19 O1    0.00311 0.47557 0.40624
 20 O2    0.00700 0.98030 0.78126
 21 O4    0.98885 0.98582 0.46876
 22 O3    0.98757 0.49519 0.34374
 23 O1    0.99689 0.52443 0.90624
 24 O1    0.99689 0.97557 0.09376
 25 O4    0.98885 0.51418 0.53124
 26 O3    0.01243 0.99519 0.34374
 27 O3    0.01243 0.50481 0.65626
 28 O1    0.99689 0.52443 0.59376
 29 O1    0.00311 0.02443 0.90624
 30 O1    0.00311 0.02443 0.59376
 31 O2    0.00700 0.51970 0.21874
 32 O3    0.01243 0.50481 0.84374
 33 Pb1   0.23605 0.76614 0.62503
 34 Pb2   0.23611 0.22812 0.43751
 35 Pb1   0.76394 0.23386 0.37497
 36 Pb3   0.76396 0.74153 0.68749
 37 Pb4   0.76387 0.22786 0.75000
 38 Pb2   0.76389 0.72812 0.06249
 39 Pb2   0.76389 0.77188 0.56249
 40 Pb3   0.23604 0.25847 0.31251
 41 Pb4   0.76387 0.27214 0.25000
 42 Pb4   0.23613 0.72786 0.75000
 43 Pb4   0.23613 0.77214 0.25000
 44 Pb3   0.76396 0.75847 0.31251
 45 Pb2   0.23611 0.27187 0.93751
 46 Pb1   0.76394 0.26614 0.87497
 47 Pb1   0.23605 0.73386 0.37497
 48 Pb1   0.23605 0.76614 0.87497
 49 Pb5   0.76404 0.25000 0.00000
 50 Pb1   0.23605 0.73386 0.12503
 51 Pb5   0.23596 0.75000 0.50000
 52 Pb5   0.23596 0.75000 0.00000
 53 Pb3   0.23604 0.25847 0.18749
 54 Pb5   0.76404 0.25000 0.50000
 55 Pb2   0.76389 0.72812 0.43751
 56 Pb2   0.76389 0.77188 0.93751
 57 Pb3   0.76396 0.74153 0.81251
 58 Pb1   0.76394 0.23386 0.12503
 59 Pb1   0.76394 0.26614 0.62503
 60 Pb2   0.23611 0.22812 0.06249
 61 Pb3   0.23604 0.24153 0.68749
 62 Pb2   0.23611 0.27187 0.56249
 63 Pb3   0.76396 0.75847 0.18749
 64 Pb3   0.23604 0.24153 0.81251
```

| Site | Atoms in the cell | Neighbours (within 1.2 times either atom's nearest, as they are or scaled by covalent radii, with no atom but hydrogen between; a cation among anions lists only those) |
| --- | --- | --- |
| O1 | 8 | 4 Pb at 2.30–2.34 Å |
| O2 | 8 | 4 Pb at 2.30–2.34 Å |
| O3 | 8 | 4 Pb at 2.31–2.33 Å |
| O4 | 8 | 4 Pb at 2.30–2.34 Å |
| Pb1 | 8 | 4 O at 2.30–2.34 Å |
| Pb2 | 8 | 4 O at 2.30–2.34 Å |
| Pb3 | 8 | 4 O at 2.30–2.34 Å |
| Pb4 | 4 | 4 O at 2.31–2.33 Å |
| Pb5 | 4 | 4 O at 2.30–2.34 Å |

The main mesh makes the crystal repeat after at least 15.1 Å, with 9 k-points. On it r²SCAN-L's least direct gap is 2.29 eV. VASP's susceptibility, in 10⁻⁶ cm³ per mole of cells, and its tensors, in ppm, are:

```
Approximate magnetic susceptibility, vGv (10^-6 cm^3/mole)
     1       -397.126023          0.000000          0.000000
     2          0.000000       -618.977346          0.000000
     3          0.000000          0.000000       -606.961857

CSA tensor (J. Mason, Solid State Nucl. Magn. Reson. 2, 285 (1993))
  for chemical shielding  (including the isotropic core contribution)
  BDIR labels direction of applied magnetic field (i.e. B0)
  For BDIR==1, B0 along x-axis, etc.
  Induced field listed along cartesian directions for each BDIR
 ------------------------------------------------------------------------------------------
                 EXCLUDING G=0 CONTRIBUTION              INCLUDING G=0 CONTRIBUTION
 ------------------------------------------------------------------------------------------
  ion  BDIR            X           Y           Z                X           Y           Z
          (   iso_shield        span        skew ) (   iso_shield        span        skew )
 ------------------------------------------------------------------------------------------
    1     1     -97.0533     -0.1057     -0.8289         -87.5002     -0.1057     -0.8289
          2       0.0252    -90.9201      0.8406           0.0252    -79.2977      0.8406
          3      -1.4293     -2.7907    -55.7037          -1.4293     -2.7907    -44.2981
          (     -81.2257     41.4389      0.7037 ) (     -70.3653     43.2886      0.6209 )
    2     1     -96.4674     -0.1921      0.6627         -86.9142     -0.1921      0.6627
          2       0.2106    -91.1472     -0.7119           0.2106    -79.5248     -0.7119
          3       1.1179      5.9754    -55.3791           1.1179      5.9754    -43.9735
          (     -80.9979     41.3197      0.7508 ) (     -70.1375     43.1715      0.6658 )
    3     1     -96.4674      0.1921     -0.6627         -86.9142      0.1921     -0.6627
          2      -0.2106    -91.1472     -0.7119          -0.2106    -79.5248     -0.7119
          3      -1.1179      5.9754    -55.3791          -1.1179      5.9754    -43.9735
          (     -80.9979     41.3197      0.7508 ) (     -70.1375     43.1715      0.6658 )
    4     1     -96.4674      0.1921      0.6627         -86.9142      0.1921      0.6627
          2      -0.2106    -91.1472      0.7119          -0.2106    -79.5248      0.7119
          3       1.1179     -5.9754    -55.3791           1.1179     -5.9754    -43.9735
          (     -80.9979     41.3197      0.7508 ) (     -70.1375     43.1715      0.6658 )
    5     1     -96.4674     -0.1921     -0.6627         -86.9142     -0.1921     -0.6627
          2       0.2106    -91.1472      0.7119           0.2106    -79.5248      0.7119
          3      -1.1179     -5.9754    -55.3791          -1.1179     -5.9754    -43.9735
          (     -80.9979     41.3197      0.7508 ) (     -70.1375     43.1715      0.6658 )
    6     1     -97.0533      0.1057     -0.8289         -87.5002      0.1057     -0.8289
          2      -0.0252    -90.9201     -0.8406          -0.0252    -79.2977     -0.8406
          3      -1.4293      2.7907    -55.7037          -1.4293      2.7907    -44.2981
          (     -81.2257     41.4389      0.7037 ) (     -70.3653     43.2886      0.6209 )
    7     1     -96.4674     -0.1921     -0.6627         -86.9142     -0.1921     -0.6627
          2       0.2106    -91.1472      0.7119           0.2106    -79.5248      0.7119
          3      -1.1179     -5.9754    -55.3791          -1.1179     -5.9754    -43.9735
          (     -80.9979     41.3197      0.7508 ) (     -70.1375     43.1715      0.6658 )
    8     1     -94.9192      0.0682      0.0760         -85.3661      0.0682      0.0760
          2      -0.0926    -91.4495      1.1008          -0.0926    -79.8271      1.1008
          3       0.2317    -10.4740    -54.7186           0.2317    -10.4740    -43.3130
          (     -80.3624     40.7904      0.8587 ) (     -69.5021     42.6461      0.7680 )
    9     1     -95.3648     -0.1994     -0.6100         -85.8117     -0.1994     -0.6100
          2       0.2097    -91.1169      1.3669           0.2097    -79.4945      1.3669
          3      -0.7763     -9.6160    -55.0051          -0.7763     -9.6160    -43.5995
          (     -80.4956     40.8495      0.8141 ) (     -69.6352     42.7032      0.7254 )
   10     1     -96.4674      0.1921      0.6627         -86.9142      0.1921      0.6627
          2      -0.2106    -91.1472      0.7119          -0.2106    -79.5248      0.7119
          3       1.1179     -5.9754    -55.3791           1.1179     -5.9754    -43.9735
          (     -80.9979     41.3197      0.7508 ) (     -70.1375     43.1715      0.6658 )
   11     1     -95.3648     -0.1994     -0.6100         -85.8117     -0.1994     -0.6100
          2       0.2097    -91.1169      1.3669           0.2097    -79.4945      1.3669
          3      -0.7763     -9.6160    -55.0051          -0.7763     -9.6160    -43.5995
          (     -80.4956     40.8495      0.8141 ) (     -69.6352     42.7032      0.7254 )
   12     1     -95.3648      0.1994      0.6100         -85.8117      0.1994      0.6100
          2      -0.2097    -91.1169      1.3669          -0.2097    -79.4945      1.3669
          3       0.7763     -9.6160    -55.0051           0.7763     -9.6160    -43.5995
          (     -80.4956     40.8495      0.8141 ) (     -69.6352     42.7032      0.7254 )
   13     1     -94.9192     -0.0682      0.0760         -85.3661     -0.0682      0.0760
          2       0.0926    -91.4495     -1.1008           0.0926    -79.8271     -1.1008
          3       0.2317     10.4740    -54.7186           0.2317     10.4740    -43.3130
          (     -80.3624     40.7904      0.8587 ) (     -69.5021     42.6461      0.7680 )
   14     1     -95.3648      0.1994      0.6100         -85.8117      0.1994      0.6100
          2      -0.2097    -91.1169      1.3669          -0.2097    -79.4945      1.3669
          3       0.7763     -9.6160    -55.0051           0.7763     -9.6160    -43.5995
          (     -80.4956     40.8495      0.8141 ) (     -69.6352     42.7032      0.7254 )
   15     1     -95.3648     -0.1994      0.6100         -85.8117     -0.1994      0.6100
          2       0.2097    -91.1169     -1.3669           0.2097    -79.4945     -1.3669
          3       0.7763      9.6160    -55.0051           0.7763      9.6160    -43.5995
          (     -80.4956     40.8495      0.8141 ) (     -69.6352     42.7032      0.7254 )
   16     1     -94.9192      0.0682     -0.0760         -85.3661      0.0682     -0.0760
          2      -0.0926    -91.4495     -1.1008          -0.0926    -79.8271     -1.1008
          3      -0.2317     10.4740    -54.7186          -0.2317     10.4740    -43.3130
          (     -80.3624     40.7904      0.8587 ) (     -69.5021     42.6461      0.7680 )
   17     1     -95.3648      0.1994     -0.6100         -85.8117      0.1994     -0.6100
          2      -0.2097    -91.1169     -1.3669          -0.2097    -79.4945     -1.3669
          3      -0.7763      9.6160    -55.0051          -0.7763      9.6160    -43.5995
          (     -80.4956     40.8495      0.8141 ) (     -69.6352     42.7032      0.7254 )
   18     1     -94.9192      0.0682     -0.0760         -85.3661      0.0682     -0.0760
          2      -0.0926    -91.4495     -1.1008          -0.0926    -79.8271     -1.1008
          3      -0.2317     10.4740    -54.7186          -0.2317     10.4740    -43.3130
          (     -80.3624     40.7904      0.8587 ) (     -69.5021     42.6461      0.7680 )
   19     1     -97.0533      0.1057      0.8289         -87.5002      0.1057      0.8289
          2      -0.0252    -90.9201      0.8406          -0.0252    -79.2977      0.8406
          3       1.4293     -2.7907    -55.7037           1.4293     -2.7907    -44.2981
          (     -81.2257     41.4389      0.7037 ) (     -70.3653     43.2886      0.6209 )
   20     1     -96.4674      0.1921     -0.6627         -86.9142      0.1921     -0.6627
          2      -0.2106    -91.1472     -0.7119          -0.2106    -79.5248     -0.7119
          3      -1.1179      5.9754    -55.3791          -1.1179      5.9754    -43.9735
          (     -80.9979     41.3197      0.7508 ) (     -70.1375     43.1715      0.6658 )
   21     1     -95.3648     -0.1994      0.6100         -85.8117     -0.1994      0.6100
          2       0.2097    -91.1169     -1.3669           0.2097    -79.4945     -1.3669
          3       0.7763      9.6160    -55.0051           0.7763      9.6160    -43.5995
          (     -80.4956     40.8495      0.8141 ) (     -69.6352     42.7032      0.7254 )
   22     1     -94.9192     -0.0682     -0.0760         -85.3661     -0.0682     -0.0760
          2       0.0926    -91.4495      1.1008           0.0926    -79.8271      1.1008
          3      -0.2317    -10.4740    -54.7186          -0.2317    -10.4740    -43.3130
          (     -80.3624     40.7904      0.8587 ) (     -69.5021     42.6461      0.7680 )
   23     1     -97.0533      0.1057     -0.8289         -87.5002      0.1057     -0.8289
          2      -0.0252    -90.9201     -0.8406          -0.0252    -79.2977     -0.8406
          3      -1.4293      2.7907    -55.7037          -1.4293      2.7907    -44.2981
          (     -81.2257     41.4389      0.7037 ) (     -70.3653     43.2886      0.6209 )
   24     1     -97.0533     -0.1057      0.8289         -87.5002     -0.1057      0.8289
          2       0.0252    -90.9201     -0.8406           0.0252    -79.2977     -0.8406
          3       1.4293      2.7907    -55.7037           1.4293      2.7907    -44.2981
          (     -81.2257     41.4389      0.7037 ) (     -70.3653     43.2886      0.6209 )
   25     1     -95.3648      0.1994     -0.6100         -85.8117      0.1994     -0.6100
          2      -0.2097    -91.1169     -1.3669          -0.2097    -79.4945     -1.3669
          3      -0.7763      9.6160    -55.0051          -0.7763      9.6160    -43.5995
          (     -80.4956     40.8495      0.8141 ) (     -69.6352     42.7032      0.7254 )
   26     1     -94.9192      0.0682      0.0760         -85.3661      0.0682      0.0760
          2      -0.0926    -91.4495      1.1008          -0.0926    -79.8271      1.1008
          3       0.2317    -10.4740    -54.7186           0.2317    -10.4740    -43.3130
          (     -80.3624     40.7904      0.8587 ) (     -69.5021     42.6461      0.7680 )
   27     1     -94.9192     -0.0682     -0.0760         -85.3661     -0.0682     -0.0760
          2       0.0926    -91.4495      1.1008           0.0926    -79.8271      1.1008
          3      -0.2317    -10.4740    -54.7186          -0.2317    -10.4740    -43.3130
          (     -80.3624     40.7904      0.8587 ) (     -69.5021     42.6461      0.7680 )
   28     1     -97.0533      0.1057      0.8289         -87.5002      0.1057      0.8289
          2      -0.0252    -90.9201      0.8406          -0.0252    -79.2977      0.8406
          3       1.4293     -2.7907    -55.7037           1.4293     -2.7907    -44.2981
          (     -81.2257     41.4389      0.7037 ) (     -70.3653     43.2886      0.6209 )
   29     1     -97.0533     -0.1057      0.8289         -87.5002     -0.1057      0.8289
          2       0.0252    -90.9201     -0.8406           0.0252    -79.2977     -0.8406
          3       1.4293      2.7907    -55.7037           1.4293      2.7907    -44.2981
          (     -81.2257     41.4389      0.7037 ) (     -70.3653     43.2886      0.6209 )
   30     1     -97.0533     -0.1057     -0.8289         -87.5002     -0.1057     -0.8289
          2       0.0252    -90.9201      0.8406           0.0252    -79.2977      0.8406
          3      -1.4293     -2.7907    -55.7037          -1.4293     -2.7907    -44.2981
          (     -81.2257     41.4389      0.7037 ) (     -70.3653     43.2886      0.6209 )
   31     1     -96.4674     -0.1921      0.6627         -86.9142     -0.1921      0.6627
          2       0.2106    -91.1472     -0.7119           0.2106    -79.5248     -0.7119
          3       1.1179      5.9754    -55.3791           1.1179      5.9754    -43.9735
          (     -80.9979     41.3197      0.7508 ) (     -70.1375     43.1715      0.6658 )
   32     1     -94.9192     -0.0682      0.0760         -85.3661     -0.0682      0.0760
          2       0.0926    -91.4495     -1.1008           0.0926    -79.8271     -1.1008
          3       0.2317     10.4740    -54.7186           0.2317     10.4740    -43.3130
          (     -80.3624     40.7904      0.8587 ) (     -69.5021     42.6461      0.7680 )
   33     1    7705.2921     14.3208     -2.3702        7714.8452     14.3208     -2.3702
          2      31.5782   6754.6884     34.7130          31.5782   6766.3108     34.7130
          3       1.5531     43.0058   6741.4241           1.5531     43.0058   6752.8297
          (    7067.1349    997.4411      0.8421 ) (    7077.9953    995.4996      0.8417 )
   34     1    7704.1171    -19.8027     -2.0331        7713.6703    -19.8027     -2.0331
          2     -47.1663   6758.0295    -18.2717         -47.1663   6769.6518    -18.2717
          3       1.0795    -22.3714   6739.5592           1.0795    -22.3714   6750.9648
          (    7067.2353    979.1855      0.9098 ) (    7078.0956    977.2707      0.9094 )
   35     1    7705.2921     14.3208     -2.3702        7714.8452     14.3208     -2.3702
          2      31.5782   6754.6884     34.7130          31.5782   6766.3108     34.7130
          3       1.5531     43.0058   6741.4241           1.5531     43.0058   6752.8297
          (    7067.1349    997.4411      0.8421 ) (    7077.9953    995.4996      0.8417 )
   36     1    7706.0809      7.5206     -1.8855        7715.6340      7.5206     -1.8855
          2      17.7027   6753.0656     43.0219          17.7027   6764.6879     43.0219
          3       0.9066     53.0349   6742.6470           0.9066     53.0349   6754.0525
          (    7067.2645   1006.7783      0.8081 ) (    7078.1248   1004.8297      0.8077 )
   37     1    7704.1563     20.0512      0.0000        7713.7095     20.0512      0.0000
          2      46.7984   6758.5815      0.0000          46.7984   6770.2038      0.0000
          3       0.0000      0.0000   6738.8637           0.0000      0.0000   6750.2693
          (    7067.2005    966.4727      0.9616 ) (    7078.0609    964.6229      0.9611 )
   38     1    7704.1171     19.8027     -2.0331        7713.6703     19.8027     -2.0331
          2      47.1663   6758.0295     18.2717          47.1663   6769.6518     18.2717
          3       1.0795     22.3714   6739.5592           1.0795     22.3714   6750.9648
          (    7067.2353    979.1855      0.9098 ) (    7078.0956    977.2707      0.9094 )
   39     1    7704.1171    -19.8027     -2.0331        7713.6703    -19.8027     -2.0331
          2     -47.1663   6758.0295    -18.2717         -47.1663   6769.6518    -18.2717
          3       1.0795    -22.3714   6739.5592           1.0795    -22.3714   6750.9648
          (    7067.2353    979.1855      0.9098 ) (    7078.0956    977.2707      0.9094 )
   40     1    7706.0809      7.5206     -1.8855        7715.6340      7.5206     -1.8855
          2      17.7027   6753.0656     43.0219          17.7027   6764.6879     43.0219
          3       0.9066     53.0349   6742.6470           0.9066     53.0349   6754.0525
          (    7067.2645   1006.7783      0.8081 ) (    7078.1248   1004.8297      0.8077 )
   41     1    7704.1563    -20.0512      0.0000        7713.7095    -20.0512      0.0000
          2     -46.7984   6758.5815      0.0000         -46.7984   6770.2038      0.0000
          3       0.0000     -0.0000   6738.8637           0.0000     -0.0000   6750.2693
          (    7067.2005    966.4727      0.9616 ) (    7078.0609    964.6229      0.9611 )
   42     1    7704.1563    -20.0512      0.0000        7713.7095    -20.0512      0.0000
          2     -46.7984   6758.5815      0.0000         -46.7984   6770.2038      0.0000
          3       0.0000      0.0000   6738.8637           0.0000      0.0000   6750.2693
          (    7067.2005    966.4727      0.9616 ) (    7078.0609    964.6229      0.9611 )
   43     1    7704.1563     20.0512      0.0000        7713.7095     20.0512      0.0000
          2      46.7984   6758.5815      0.0000          46.7984   6770.2038      0.0000
          3       0.0000      0.0000   6738.8637           0.0000      0.0000   6750.2693
          (    7067.2005    966.4727      0.9616 ) (    7078.0609    964.6229      0.9611 )
   44     1    7706.0809     -7.5206      1.8855        7715.6340     -7.5206      1.8855
          2     -17.7027   6753.0656     43.0219         -17.7027   6764.6879     43.0219
          3      -0.9066     53.0349   6742.6470          -0.9066     53.0349   6754.0525
          (    7067.2645   1006.7783      0.8081 ) (    7078.1248   1004.8297      0.8077 )
   45     1    7704.1171     19.8027     -2.0331        7713.6703     19.8027     -2.0331
          2      47.1663   6758.0295     18.2717          47.1663   6769.6518     18.2717
          3       1.0795     22.3714   6739.5592           1.0795     22.3714   6750.9648
          (    7067.2353    979.1855      0.9098 ) (    7078.0956    977.2707      0.9094 )
   46     1    7705.2921    -14.3208     -2.3702        7714.8452    -14.3208     -2.3702
          2     -31.5782   6754.6884    -34.7130         -31.5782   6766.3108    -34.7130
          3       1.5531    -43.0058   6741.4241           1.5531    -43.0058   6752.8297
          (    7067.1349    997.4411      0.8421 ) (    7077.9953    995.4996      0.8417 )
   47     1    7705.2921    -14.3208      2.3702        7714.8452    -14.3208      2.3702
          2     -31.5782   6754.6884     34.7130         -31.5782   6766.3108     34.7130
          3      -1.5531     43.0058   6741.4241          -1.5531     43.0058   6752.8297
          (    7067.1349    997.4411      0.8421 ) (    7077.9953    995.4996      0.8417 )
   48     1    7705.2921     14.3208      2.3702        7714.8452     14.3208      2.3702
          2      31.5782   6754.6884    -34.7130          31.5782   6766.3108    -34.7130
          3      -1.5531    -43.0058   6741.4241          -1.5531    -43.0058   6752.8297
          (    7067.1349    997.4411      0.8421 ) (    7077.9953    995.4996      0.8417 )
   49     1    7706.7145     -0.0000      0.0000        7716.2677     -0.0000      0.0000
          2       0.0000   6751.4087     49.4504           0.0000   6763.0311     49.4504
          3       0.0000     61.3476   6743.7804           0.0000     61.3476   6755.1860
          (    7067.3012   1014.6501      0.7811 ) (    7078.1616   1012.6968      0.7806 )
   50     1    7705.2921    -14.3208     -2.3702        7714.8452    -14.3208     -2.3702
          2     -31.5782   6754.6884    -34.7130         -31.5782   6766.3108    -34.7130
          3       1.5531    -43.0058   6741.4241           1.5531    -43.0058   6752.8297
          (    7067.1349    997.4411      0.8421 ) (    7077.9953    995.4996      0.8417 )
   51     1    7706.7145     -0.0000      0.0000        7716.2677     -0.0000      0.0000
          2       0.0000   6751.4087    -49.4504           0.0000   6763.0311    -49.4504
          3       0.0000    -61.3476   6743.7804           0.0000    -61.3476   6755.1860
          (    7067.3012   1014.6501      0.7811 ) (    7078.1616   1012.6968      0.7806 )
   52     1    7706.7145      0.0000      0.0000        7716.2677      0.0000      0.0000
          2       0.0000   6751.4087     49.4504           0.0000   6763.0311     49.4504
          3       0.0000     61.3476   6743.7804           0.0000     61.3476   6755.1860
          (    7067.3012   1014.6501      0.7811 ) (    7078.1616   1012.6968      0.7806 )
   53     1    7706.0809      7.5206      1.8855        7715.6340      7.5206      1.8855
          2      17.7027   6753.0656    -43.0219          17.7027   6764.6879    -43.0219
          3      -0.9066    -53.0349   6742.6470          -0.9066    -53.0349   6754.0525
          (    7067.2645   1006.7783      0.8081 ) (    7078.1248   1004.8297      0.8077 )
   54     1    7706.7145      0.0000      0.0000        7716.2677      0.0000      0.0000
          2       0.0000   6751.4087    -49.4504           0.0000   6763.0311    -49.4504
          3      -0.0000    -61.3476   6743.7804          -0.0000    -61.3476   6755.1860
          (    7067.3012   1014.6501      0.7811 ) (    7078.1616   1012.6968      0.7806 )
   55     1    7704.1171     19.8027      2.0331        7713.6703     19.8027      2.0331
          2      47.1663   6758.0295    -18.2717          47.1663   6769.6518    -18.2717
          3      -1.0795    -22.3714   6739.5592          -1.0795    -22.3714   6750.9648
          (    7067.2353    979.1855      0.9098 ) (    7078.0956    977.2707      0.9094 )
   56     1    7704.1171    -19.8027      2.0331        7713.6703    -19.8027      2.0331
          2     -47.1663   6758.0295     18.2717         -47.1663   6769.6518     18.2717
          3      -1.0795     22.3714   6739.5592          -1.0795     22.3714   6750.9648
          (    7067.2353    979.1855      0.9098 ) (    7078.0956    977.2707      0.9094 )
   57     1    7706.0809      7.5206      1.8855        7715.6340      7.5206      1.8855
          2      17.7027   6753.0656    -43.0219          17.7027   6764.6879    -43.0219
          3      -0.9066    -53.0349   6742.6470          -0.9066    -53.0349   6754.0525
          (    7067.2645   1006.7783      0.8081 ) (    7078.1248   1004.8297      0.8077 )
   58     1    7705.2921     14.3208      2.3702        7714.8452     14.3208      2.3702
          2      31.5782   6754.6884    -34.7130          31.5782   6766.3108    -34.7130
          3      -1.5531    -43.0058   6741.4241          -1.5531    -43.0058   6752.8297
          (    7067.1349    997.4411      0.8421 ) (    7077.9953    995.4996      0.8417 )
   59     1    7705.2921    -14.3208      2.3702        7714.8452    -14.3208      2.3702
          2     -31.5782   6754.6884     34.7130         -31.5782   6766.3108     34.7130
          3      -1.5531     43.0058   6741.4241          -1.5531     43.0058   6752.8297
          (    7067.1349    997.4411      0.8421 ) (    7077.9953    995.4996      0.8417 )
   60     1    7704.1171    -19.8027      2.0331        7713.6703    -19.8027      2.0331
          2     -47.1663   6758.0295     18.2717         -47.1663   6769.6518     18.2717
          3      -1.0795     22.3714   6739.5592          -1.0795     22.3714   6750.9648
          (    7067.2353    979.1855      0.9098 ) (    7078.0956    977.2707      0.9094 )
   61     1    7706.0809     -7.5206      1.8855        7715.6340     -7.5206      1.8855
          2     -17.7027   6753.0656     43.0219         -17.7027   6764.6879     43.0219
          3      -0.9066     53.0349   6742.6470          -0.9066     53.0349   6754.0525
          (    7067.2645   1006.7783      0.8081 ) (    7078.1248   1004.8297      0.8077 )
   62     1    7704.1171     19.8027      2.0331        7713.6703     19.8027      2.0331
          2      47.1663   6758.0295    -18.2717          47.1663   6769.6518    -18.2717
          3      -1.0795    -22.3714   6739.5592          -1.0795    -22.3714   6750.9648
          (    7067.2353    979.1855      0.9098 ) (    7078.0956    977.2707      0.9094 )
   63     1    7706.0809     -7.5206     -1.8855        7715.6340     -7.5206     -1.8855
          2     -17.7027   6753.0656    -43.0219         -17.7027   6764.6879    -43.0219
          3       0.9066    -53.0349   6742.6470           0.9066    -53.0349   6754.0525
          (    7067.2645   1006.7783      0.8081 ) (    7078.1248   1004.8297      0.8077 )
   64     1    7706.0809     -7.5206     -1.8855        7715.6340     -7.5206     -1.8855
          2     -17.7027   6753.0656    -43.0219         -17.7027   6764.6879    -43.0219
          3       0.9066    -53.0349   6742.6470           0.9066    -53.0349   6754.0525
          (    7067.2645   1006.7783      0.8081 ) (    7078.1248   1004.8297      0.8077 )
```

The susceptibility's mean is -541.0. For a cell of 1276.1 Å³ that is -0.704×10⁻⁶ by volume, so the sample's own field adds −(8π/3) × (-0.704) = 5.90 ppm. Atom 1's tensor without that term has the diagonal -97.05, -90.92, -55.70, whose mean is -81.23. With the term, and averaged over like atoms, O1 has -75.33 ppm. Like atoms differ by at most 0.00 ppm before they are averaged.

| Site | σ₁₁ | σ₂₂ | σ₃₃ | Isotropic |
| --- | --- | --- | --- | --- |
| O1 | -92.8 | -84.2 | -49.0 | -75.3 |
| O2 | -92.2 | -84.6 | -48.6 | -75.1 |
| O3 | -90.6 | -85.3 | -47.5 | -74.5 |
| O4 | -91.0 | -84.8 | -47.9 | -74.6 |
| Pb1 | 6715.1 | 6793.8 | 7710.2 | 7073.0 |
| Pb2 | 6732.8 | 6777.0 | 7709.6 | 7073.1 |
| Pb3 | 6706.1 | 6802.8 | 7710.6 | 7073.2 |
| Pb4 | 6745.5 | 6764.1 | 7709.7 | 7073.1 |
| Pb5 | 6698.7 | 6809.8 | 7711.0 | 7073.2 |

The coarser mesh makes the crystal repeat after at least 10 Å, with 4 k-points. On it r²SCAN-L's least direct gap is 3.01 eV. VASP's susceptibility, in 10⁻⁶ cm³ per mole of cells, and its tensors, in ppm, are:

```
Approximate magnetic susceptibility, vGv (10^-6 cm^3/mole)
     1       -328.738362          0.000000          0.000000
     2          0.000000       -582.072842          0.000000
     3          0.000000          0.000000       -696.482933

CSA tensor (J. Mason, Solid State Nucl. Magn. Reson. 2, 285 (1993))
  for chemical shielding  (including the isotropic core contribution)
  BDIR labels direction of applied magnetic field (i.e. B0)
  For BDIR==1, B0 along x-axis, etc.
  Induced field listed along cartesian directions for each BDIR
 ------------------------------------------------------------------------------------------
                 EXCLUDING G=0 CONTRIBUTION              INCLUDING G=0 CONTRIBUTION
 ------------------------------------------------------------------------------------------
  ion  BDIR            X           Y           Z                X           Y           Z
          (   iso_shield        span        skew ) (   iso_shield        span        skew )
 ------------------------------------------------------------------------------------------
    1     1    -128.7729      0.4318      6.0589        -119.6447      0.4318      6.0589
          2       0.0630   -148.9323      0.0107           0.0630   -137.5420      0.0107
          3      -0.6242     -3.6069     31.1644          -0.6242     -3.6069     43.6201
          (     -82.1803    180.1824      0.7765 ) (     -71.1889    181.2471      0.8027 )
    2     1    -129.1762      1.1918     -4.9874        -120.0480      1.1918     -4.9874
          2       0.1387   -149.3235      0.9907           0.1387   -137.9331      0.9907
          3       0.3274      7.4353     31.3928           0.3274      7.4353     43.8485
          (     -82.3689    180.9715      0.7761 ) (     -71.3775    182.0383      0.8022 )
    3     1    -129.1762     -1.1918      4.9874        -120.0480     -1.1918      4.9874
          2      -0.1387   -149.3235      0.9907          -0.1387   -137.9331      0.9907
          3      -0.3274      7.4353     31.3928          -0.3274      7.4353     43.8485
          (     -82.3689    180.9715      0.7761 ) (     -71.3775    182.0383      0.8022 )
    4     1    -129.1762     -1.1918     -4.9874        -120.0480     -1.1918     -4.9874
          2      -0.1387   -149.3235     -0.9907          -0.1387   -137.9331     -0.9907
          3       0.3274     -7.4353     31.3928           0.3274     -7.4353     43.8485
          (     -82.3689    180.9715      0.7761 ) (     -71.3775    182.0383      0.8022 )
    5     1    -129.1762      1.1918      4.9874        -120.0480      1.1918      4.9874
          2       0.1387   -149.3235     -0.9907           0.1387   -137.9331     -0.9907
          3      -0.3274     -7.4353     31.3928          -0.3274     -7.4353     43.8485
          (     -82.3689    180.9715      0.7761 ) (     -71.3775    182.0383      0.8022 )
    6     1    -128.7729     -0.4318      6.0589        -119.6447     -0.4318      6.0589
          2      -0.0630   -148.9323     -0.0107          -0.0630   -137.5420     -0.0107
          3      -0.6242      3.6069     31.1644          -0.6242      3.6069     43.6201
          (     -82.1803    180.1824      0.7765 ) (     -71.1889    181.2471      0.8027 )
    7     1    -129.1762      1.1918      4.9874        -120.0480      1.1918      4.9874
          2       0.1387   -149.3235     -0.9907           0.1387   -137.9331     -0.9907
          3      -0.3274     -7.4353     31.3928          -0.3274     -7.4353     43.8485
          (     -82.3689    180.9715      0.7761 ) (     -71.3775    182.0383      0.8022 )
    8     1    -129.5836     -0.4195     -1.1373        -120.4554     -0.4195     -1.1373
          2      -0.1266   -149.8394     -1.7624          -0.1266   -138.4491     -1.7624
          3      -0.0222    -13.0546     31.7362          -0.0222    -13.0546     44.1919
          (     -82.5623    182.1855      0.7743 ) (     -71.5709    183.2478      0.8003 )
    9     1    -129.0696      1.3878      3.5959        -119.9414      1.3878      3.5959
          2       0.0991   -149.2556     -1.3636           0.0991   -137.8653     -1.3636
          3      -0.5231    -12.1478     31.5477          -0.5231    -12.1478     44.0034
          (     -82.2592    181.3529      0.7741 ) (     -71.2678    182.4189      0.8001 )
   10     1    -129.1762     -1.1918     -4.9874        -120.0480     -1.1918     -4.9874
          2      -0.1387   -149.3235     -0.9907          -0.1387   -137.9331     -0.9907
          3       0.3274     -7.4353     31.3928           0.3274     -7.4353     43.8485
          (     -82.3689    180.9715      0.7761 ) (     -71.3775    182.0383      0.8022 )
   11     1    -129.0696      1.3878      3.5959        -119.9414      1.3878      3.5959
          2       0.0991   -149.2556     -1.3636           0.0991   -137.8653     -1.3636
          3      -0.5231    -12.1478     31.5477          -0.5231    -12.1478     44.0034
          (     -82.2592    181.3529      0.7741 ) (     -71.2678    182.4189      0.8001 )
   12     1    -129.0696     -1.3878     -3.5959        -119.9414     -1.3878     -3.5959
          2      -0.0991   -149.2556     -1.3636          -0.0991   -137.8653     -1.3636
          3       0.5231    -12.1478     31.5477           0.5231    -12.1478     44.0034
          (     -82.2592    181.3529      0.7741 ) (     -71.2678    182.4189      0.8001 )
   13     1    -129.5836      0.4195     -1.1373        -120.4554      0.4195     -1.1373
          2       0.1266   -149.8394      1.7624           0.1266   -138.4491      1.7624
          3      -0.0222     13.0546     31.7362          -0.0222     13.0546     44.1919
          (     -82.5623    182.1855      0.7743 ) (     -71.5709    183.2478      0.8003 )
   14     1    -129.0696     -1.3878     -3.5959        -119.9414     -1.3878     -3.5959
          2      -0.0991   -149.2556     -1.3636          -0.0991   -137.8653     -1.3636
          3       0.5231    -12.1478     31.5477           0.5231    -12.1478     44.0034
          (     -82.2592    181.3529      0.7741 ) (     -71.2678    182.4189      0.8001 )
   15     1    -129.0696      1.3878     -3.5959        -119.9414      1.3878     -3.5959
          2       0.0991   -149.2556      1.3636           0.0991   -137.8653      1.3636
          3       0.5231     12.1478     31.5477           0.5231     12.1478     44.0034
          (     -82.2592    181.3529      0.7741 ) (     -71.2678    182.4189      0.8001 )
   16     1    -129.5836     -0.4195      1.1373        -120.4554     -0.4195      1.1373
          2      -0.1266   -149.8394      1.7624          -0.1266   -138.4491      1.7624
          3       0.0222     13.0546     31.7362           0.0222     13.0546     44.1919
          (     -82.5623    182.1855      0.7743 ) (     -71.5709    183.2478      0.8003 )
   17     1    -129.0696     -1.3878      3.5959        -119.9414     -1.3878      3.5959
          2      -0.0991   -149.2556      1.3636          -0.0991   -137.8653      1.3636
          3      -0.5231     12.1478     31.5477          -0.5231     12.1478     44.0034
          (     -82.2592    181.3529      0.7741 ) (     -71.2678    182.4189      0.8001 )
   18     1    -129.5836     -0.4195      1.1373        -120.4554     -0.4195      1.1373
          2      -0.1266   -149.8394      1.7624          -0.1266   -138.4491      1.7624
          3       0.0222     13.0546     31.7362           0.0222     13.0546     44.1919
          (     -82.5623    182.1855      0.7743 ) (     -71.5709    183.2478      0.8003 )
   19     1    -128.7729     -0.4318     -6.0589        -119.6447     -0.4318     -6.0589
          2      -0.0630   -148.9323      0.0107          -0.0630   -137.5420      0.0107
          3       0.6242     -3.6069     31.1644           0.6242     -3.6069     43.6201
          (     -82.1803    180.1824      0.7765 ) (     -71.1889    181.2471      0.8027 )
   20     1    -129.1762     -1.1918      4.9874        -120.0480     -1.1918      4.9874
          2      -0.1387   -149.3235      0.9907          -0.1387   -137.9331      0.9907
          3      -0.3274      7.4353     31.3928          -0.3274      7.4353     43.8485
          (     -82.3689    180.9715      0.7761 ) (     -71.3775    182.0383      0.8022 )
   21     1    -129.0696      1.3878     -3.5959        -119.9414      1.3878     -3.5959
          2       0.0991   -149.2556      1.3636           0.0991   -137.8653      1.3636
          3       0.5231     12.1478     31.5477           0.5231     12.1478     44.0034
          (     -82.2592    181.3529      0.7741 ) (     -71.2678    182.4189      0.8001 )
   22     1    -129.5836      0.4195      1.1373        -120.4554      0.4195      1.1373
          2       0.1266   -149.8394     -1.7624           0.1266   -138.4491     -1.7624
          3       0.0222    -13.0546     31.7362           0.0222    -13.0546     44.1919
          (     -82.5623    182.1855      0.7743 ) (     -71.5709    183.2478      0.8003 )
   23     1    -128.7729     -0.4318      6.0589        -119.6447     -0.4318      6.0589
          2      -0.0630   -148.9323     -0.0107          -0.0630   -137.5420     -0.0107
          3      -0.6242      3.6069     31.1644          -0.6242      3.6069     43.6201
          (     -82.1803    180.1824      0.7765 ) (     -71.1889    181.2471      0.8027 )
   24     1    -128.7729      0.4318     -6.0589        -119.6447      0.4318     -6.0589
          2       0.0630   -148.9323     -0.0107           0.0630   -137.5420     -0.0107
          3       0.6242      3.6069     31.1644           0.6242      3.6069     43.6201
          (     -82.1803    180.1824      0.7765 ) (     -71.1889    181.2471      0.8027 )
   25     1    -129.0696     -1.3878      3.5959        -119.9414     -1.3878      3.5959
          2      -0.0991   -149.2556      1.3636          -0.0991   -137.8653      1.3636
          3      -0.5231     12.1478     31.5477          -0.5231     12.1478     44.0034
          (     -82.2592    181.3529      0.7741 ) (     -71.2678    182.4189      0.8001 )
   26     1    -129.5836     -0.4195     -1.1373        -120.4554     -0.4195     -1.1373
          2      -0.1266   -149.8394     -1.7624          -0.1266   -138.4491     -1.7624
          3      -0.0222    -13.0546     31.7362          -0.0222    -13.0546     44.1919
          (     -82.5623    182.1855      0.7743 ) (     -71.5709    183.2478      0.8003 )
   27     1    -129.5836      0.4195      1.1373        -120.4554      0.4195      1.1373
          2       0.1266   -149.8394     -1.7624           0.1266   -138.4491     -1.7624
          3       0.0222    -13.0546     31.7362           0.0222    -13.0546     44.1919
          (     -82.5623    182.1855      0.7743 ) (     -71.5709    183.2478      0.8003 )
   28     1    -128.7729     -0.4318     -6.0589        -119.6447     -0.4318     -6.0589
          2      -0.0630   -148.9323      0.0107          -0.0630   -137.5420      0.0107
          3       0.6242     -3.6069     31.1644           0.6242     -3.6069     43.6201
          (     -82.1803    180.1824      0.7765 ) (     -71.1889    181.2471      0.8027 )
   29     1    -128.7729      0.4318     -6.0589        -119.6447      0.4318     -6.0589
          2       0.0630   -148.9323     -0.0107           0.0630   -137.5420     -0.0107
          3       0.6242      3.6069     31.1644           0.6242      3.6069     43.6201
          (     -82.1803    180.1824      0.7765 ) (     -71.1889    181.2471      0.8027 )
   30     1    -128.7729      0.4318      6.0589        -119.6447      0.4318      6.0589
          2       0.0630   -148.9323      0.0107           0.0630   -137.5420      0.0107
          3      -0.6242     -3.6069     31.1644          -0.6242     -3.6069     43.6201
          (     -82.1803    180.1824      0.7765 ) (     -71.1889    181.2471      0.8027 )
   31     1    -129.1762      1.1918     -4.9874        -120.0480      1.1918     -4.9874
          2       0.1387   -149.3235      0.9907           0.1387   -137.9331      0.9907
          3       0.3274      7.4353     31.3928           0.3274      7.4353     43.8485
          (     -82.3689    180.9715      0.7761 ) (     -71.3775    182.0383      0.8022 )
   32     1    -129.5836      0.4195     -1.1373        -120.4554      0.4195     -1.1373
          2       0.1266   -149.8394      1.7624           0.1266   -138.4491      1.7624
          3      -0.0222     13.0546     31.7362          -0.0222     13.0546     44.1919
          (     -82.5623    182.1855      0.7743 ) (     -71.5709    183.2478      0.8003 )
   33     1    7791.6172     15.3984     -6.4959        7800.7454     15.3984     -6.4959
          2      35.6309   6717.1839     32.5880          35.6309   6728.5742     32.5880
          3       0.0748     58.4573   6632.8951           0.0748     58.4573   6645.3508
          (    7047.2321   1179.3705      0.7901 ) (    7058.2235   1176.2183      0.7908 )
   34     1    7789.8115    -20.8121     -5.1881        7798.9397    -20.8121     -5.1881
          2     -53.2556   6720.1089    -16.8188         -53.2556   6731.4992    -16.8188
          3      -0.0658    -30.4565   6629.2853          -0.0658    -30.4565   6641.7410
          (    7046.4019   1167.7049      0.8264 ) (    7057.3933   1164.4429      0.8276 )
   35     1    7791.6172     15.3984     -6.4959        7800.7454     15.3984     -6.4959
          2      35.6309   6717.1839     32.5880          35.6309   6728.5742     32.5880
          3       0.0748     58.4573   6632.8951           0.0748     58.4573   6645.3508
          (    7047.2321   1179.3705      0.7901 ) (    7058.2235   1176.2183      0.7908 )
   36     1    7792.7470      8.0572     -4.8407        7801.8752      8.0572     -4.8407
          2      19.9518   6716.0124     39.9819          19.9518   6727.4027     39.9819
          3      -0.1469     72.0293   6635.7443          -0.1469     72.0293   6648.2000
          (    7048.1679   1186.0173      0.7677 ) (    7059.1593   1182.9146      0.7682 )
   37     1    7789.9657     21.3559      0.0000        7799.0939     21.3559      0.0000
          2      52.7743   6720.2524      0.0000          52.7743   6731.6427      0.0000
          3       0.0000      0.0000   6627.2948           0.0000      0.0000   6639.7505
          (    7045.8376   1163.9536      0.8425 ) (    7056.8291   1160.6289      0.8439 )
   38     1    7789.8115     20.8121     -5.1881        7798.9397     20.8121     -5.1881
          2      53.2556   6720.1089     16.8188          53.2556   6731.4992     16.8188
          3      -0.0658     30.4565   6629.2853          -0.0658     30.4565   6641.7410
          (    7046.4019   1167.7049      0.8264 ) (    7057.3933   1164.4429      0.8276 )
   39     1    7789.8115    -20.8121     -5.1881        7798.9397    -20.8121     -5.1881
          2     -53.2556   6720.1089    -16.8188         -53.2556   6731.4992    -16.8188
          3      -0.0658    -30.4565   6629.2853          -0.0658    -30.4565   6641.7410
          (    7046.4019   1167.7049      0.8264 ) (    7057.3933   1164.4429      0.8276 )
   40     1    7792.7470      8.0572     -4.8407        7801.8752      8.0572     -4.8407
          2      19.9518   6716.0124     39.9819          19.9518   6727.4027     39.9819
          3      -0.1469     72.0293   6635.7443          -0.1469     72.0293   6648.2000
          (    7048.1679   1186.0173      0.7677 ) (    7059.1593   1182.9146      0.7682 )
   41     1    7789.9657    -21.3559      0.0000        7799.0939    -21.3559      0.0000
          2     -52.7743   6720.2524      0.0000         -52.7743   6731.6427      0.0000
          3       0.0000      0.0000   6627.2948           0.0000      0.0000   6639.7505
          (    7045.8376   1163.9536      0.8425 ) (    7056.8291   1160.6289      0.8439 )
   42     1    7789.9657    -21.3559      0.0000        7799.0939    -21.3559      0.0000
          2     -52.7743   6720.2524     -0.0000         -52.7743   6731.6427     -0.0000
          3       0.0000      0.0000   6627.2948           0.0000      0.0000   6639.7505
          (    7045.8376   1163.9536      0.8425 ) (    7056.8291   1160.6289      0.8439 )
   43     1    7789.9657     21.3559      0.0000        7799.0939     21.3559      0.0000
          2      52.7743   6720.2524      0.0000          52.7743   6731.6427      0.0000
          3       0.0000      0.0000   6627.2948           0.0000      0.0000   6639.7505
          (    7045.8376   1163.9536      0.8425 ) (    7056.8291   1160.6289      0.8439 )
   44     1    7792.7470     -8.0572      4.8407        7801.8752     -8.0572      4.8407
          2     -19.9518   6716.0124     39.9819         -19.9518   6727.4027     39.9819
          3       0.1469     72.0293   6635.7443           0.1469     72.0293   6648.2000
          (    7048.1679   1186.0173      0.7677 ) (    7059.1593   1182.9146      0.7682 )
   45     1    7789.8115     20.8121     -5.1881        7798.9397     20.8121     -5.1881
          2      53.2556   6720.1089     16.8188          53.2556   6731.4992     16.8188
          3      -0.0658     30.4565   6629.2853          -0.0658     30.4565   6641.7410
          (    7046.4019   1167.7049      0.8264 ) (    7057.3933   1164.4429      0.8276 )
   46     1    7791.6172    -15.3984     -6.4959        7800.7454    -15.3984     -6.4959
          2     -35.6309   6717.1839    -32.5880         -35.6309   6728.5742    -32.5880
          3       0.0748    -58.4573   6632.8951           0.0748    -58.4573   6645.3508
          (    7047.2321   1179.3705      0.7901 ) (    7058.2235   1176.2183      0.7908 )
   47     1    7791.6172    -15.3984      6.4959        7800.7454    -15.3984      6.4959
          2     -35.6309   6717.1839     32.5880         -35.6309   6728.5742     32.5880
          3      -0.0748     58.4573   6632.8951          -0.0748     58.4573   6645.3508
          (    7047.2321   1179.3705      0.7901 ) (    7058.2235   1176.2183      0.7908 )
   48     1    7791.6172     15.3984      6.4959        7800.7454     15.3984      6.4959
          2      35.6309   6717.1839    -32.5880          35.6309   6728.5742    -32.5880
          3      -0.0748    -58.4573   6632.8951          -0.0748    -58.4573   6645.3508
          (    7047.2321   1179.3705      0.7901 ) (    7058.2235   1176.2183      0.7908 )
   49     1    7793.4573     -0.0000     -0.0000        7802.5855     -0.0000     -0.0000
          2      -0.0000   6714.9972     46.4504          -0.0000   6726.3875     46.4504
          3      -0.0000     83.3398   6638.5826          -0.0000     83.3398   6651.0383
          (    7049.0124   1191.9745      0.7473 ) (    7060.0038   1188.9109      0.7475 )
   50     1    7791.6172    -15.3984     -6.4959        7800.7454    -15.3984     -6.4959
          2     -35.6309   6717.1839    -32.5880         -35.6309   6728.5742    -32.5880
          3       0.0748    -58.4573   6632.8951           0.0748    -58.4573   6645.3508
          (    7047.2321   1179.3705      0.7901 ) (    7058.2235   1176.2183      0.7908 )
   51     1    7793.4573     -0.0000      0.0000        7802.5855     -0.0000      0.0000
          2      -0.0000   6714.9972    -46.4504          -0.0000   6726.3875    -46.4504
          3       0.0000    -83.3398   6638.5826           0.0000    -83.3398   6651.0383
          (    7049.0124   1191.9745      0.7473 ) (    7060.0038   1188.9109      0.7475 )
   52     1    7793.4573     -0.0000     -0.0000        7802.5855     -0.0000     -0.0000
          2       0.0000   6714.9972     46.4504           0.0000   6726.3875     46.4504
          3      -0.0000     83.3398   6638.5826          -0.0000     83.3398   6651.0383
          (    7049.0124   1191.9745      0.7473 ) (    7060.0038   1188.9109      0.7475 )
   53     1    7792.7470      8.0572      4.8407        7801.8752      8.0572      4.8407
          2      19.9518   6716.0124    -39.9819          19.9518   6727.4027    -39.9819
          3       0.1469    -72.0293   6635.7443           0.1469    -72.0293   6648.2000
          (    7048.1679   1186.0173      0.7677 ) (    7059.1593   1182.9146      0.7682 )
   54     1    7793.4573     -0.0000      0.0000        7802.5855     -0.0000      0.0000
          2      -0.0000   6714.9972    -46.4504          -0.0000   6726.3875    -46.4504
          3       0.0000    -83.3398   6638.5826           0.0000    -83.3398   6651.0383
          (    7049.0124   1191.9745      0.7473 ) (    7060.0038   1188.9109      0.7475 )
   55     1    7789.8115     20.8121      5.1881        7798.9397     20.8121      5.1881
          2      53.2556   6720.1089    -16.8188          53.2556   6731.4992    -16.8188
          3       0.0658    -30.4565   6629.2853           0.0658    -30.4565   6641.7410
          (    7046.4019   1167.7049      0.8264 ) (    7057.3933   1164.4429      0.8276 )
   56     1    7789.8115    -20.8121      5.1881        7798.9397    -20.8121      5.1881
          2     -53.2556   6720.1089     16.8188         -53.2556   6731.4992     16.8188
          3       0.0658     30.4565   6629.2853           0.0658     30.4565   6641.7410
          (    7046.4019   1167.7049      0.8264 ) (    7057.3933   1164.4429      0.8276 )
   57     1    7792.7470      8.0572      4.8407        7801.8752      8.0572      4.8407
          2      19.9518   6716.0124    -39.9819          19.9518   6727.4027    -39.9819
          3       0.1469    -72.0293   6635.7443           0.1469    -72.0293   6648.2000
          (    7048.1679   1186.0173      0.7677 ) (    7059.1593   1182.9146      0.7682 )
   58     1    7791.6172     15.3984      6.4959        7800.7454     15.3984      6.4959
          2      35.6309   6717.1839    -32.5880          35.6309   6728.5742    -32.5880
          3      -0.0748    -58.4573   6632.8951          -0.0748    -58.4573   6645.3508
          (    7047.2321   1179.3705      0.7901 ) (    7058.2235   1176.2183      0.7908 )
   59     1    7791.6172    -15.3984      6.4959        7800.7454    -15.3984      6.4959
          2     -35.6309   6717.1839     32.5880         -35.6309   6728.5742     32.5880
          3      -0.0748     58.4573   6632.8951          -0.0748     58.4573   6645.3508
          (    7047.2321   1179.3705      0.7901 ) (    7058.2235   1176.2183      0.7908 )
   60     1    7789.8115    -20.8121      5.1881        7798.9397    -20.8121      5.1881
          2     -53.2556   6720.1089     16.8188         -53.2556   6731.4992     16.8188
          3       0.0658     30.4565   6629.2853           0.0658     30.4565   6641.7410
          (    7046.4019   1167.7049      0.8264 ) (    7057.3933   1164.4429      0.8276 )
   61     1    7792.7470     -8.0572      4.8407        7801.8752     -8.0572      4.8407
          2     -19.9518   6716.0124     39.9819         -19.9518   6727.4027     39.9819
          3       0.1469     72.0293   6635.7443           0.1469     72.0293   6648.2000
          (    7048.1679   1186.0173      0.7677 ) (    7059.1593   1182.9146      0.7682 )
   62     1    7789.8115     20.8121      5.1881        7798.9397     20.8121      5.1881
          2      53.2556   6720.1089    -16.8188          53.2556   6731.4992    -16.8188
          3       0.0658    -30.4565   6629.2853           0.0658    -30.4565   6641.7410
          (    7046.4019   1167.7049      0.8264 ) (    7057.3933   1164.4429      0.8276 )
   63     1    7792.7470     -8.0572     -4.8407        7801.8752     -8.0572     -4.8407
          2     -19.9518   6716.0124    -39.9819         -19.9518   6727.4027    -39.9819
          3      -0.1469    -72.0293   6635.7443          -0.1469    -72.0293   6648.2000
          (    7048.1679   1186.0173      0.7677 ) (    7059.1593   1182.9146      0.7682 )
   64     1    7792.7470     -8.0572     -4.8407        7801.8752     -8.0572     -4.8407
          2     -19.9518   6716.0124    -39.9819         -19.9518   6727.4027    -39.9819
          3      -0.1469    -72.0293   6635.7443          -0.1469    -72.0293   6648.2000
          (    7048.1679   1186.0173      0.7677 ) (    7059.1593   1182.9146      0.7682 )
```

The susceptibility's mean is -535.8. For a cell of 1276.1 Å³ that is -0.697×10⁻⁶ by volume, so the sample's own field adds −(8π/3) × (-0.697) = 5.84 ppm. Atom 1's tensor without that term has the diagonal -128.77, -148.93, 31.16, whose mean is -82.18. With the term, and averaged over like atoms, O1 has -76.34 ppm. Like atoms differ by at most 0.00 ppm before they are averaged.

| Site | σ₁₁ | σ₂₂ | σ₃₃ | Isotropic |
| --- | --- | --- | --- | --- |
| O1 | -142.6 | -125.2 | 38.8 | -76.3 |
| O2 | -143.1 | -125.6 | 39.1 | -76.5 |
| O3 | -143.8 | -126.0 | 39.6 | -76.7 |
| O4 | -143.2 | -125.5 | 39.4 | -76.4 |
| Pb1 | 6620.2 | 6743.2 | 7795.8 | 7053.1 |
| Pb2 | 6630.9 | 6731.1 | 7794.7 | 7052.2 |
| Pb3 | 6614.2 | 6751.3 | 7796.5 | 7054.0 |
| Pb4 | 6634.9 | 6725.3 | 7794.8 | 7051.7 |
| Pb5 | 6608.8 | 6758.8 | 7797.0 | 7054.9 |

| Site | Atoms | Isotropic shielding (ppm) | Span (ppm) | Skew |
| --- | --- | --- | --- | --- |
| O1 | 8 | -75.3 ± 1.0 | 43.7 ± 137.7 | +0.61 |
| O2 | 8 | -75.1 ± 1.4 | 43.6 ± 138.6 | +0.65 |
| O3 | 8 | -74.5 ± 2.3 | 43.1 ± 140.3 | +0.75 |
| O4 | 8 | -74.6 ± 1.8 | 43.1 ± 139.5 | +0.71 |
| Pb1 | 8 | 7073.0 ± 20.0 | 995.1 ± 180.5 | +0.84 |
| Pb2 | 8 | 7073.1 ± 20.9 | 976.9 ± 186.9 | +0.91 |
| Pb3 | 8 | 7073.2 ± 19.2 | 1004.4 ± 177.8 | +0.81 |
| Pb4 | 4 | 7073.1 ± 21.4 | 964.2 ± 195.8 | +0.96 |
| Pb5 | 4 | 7073.2 ± 18.3 | 1012.3 ± 176.0 | +0.78 |

### BaBr2, a competing phase

Within 0.02 Å its space group is Pnma, and its cell of 12 atoms has these vectors in Å, which fix x, y and z: a₁ = (0.0000, -4.9363, 0.0000); a₂ = (-8.2428, 0.0000, 0.0000); a₃ = (0.0000, 0.0000, -9.9259). Each atom's number in VASP's tables for this cell (a supercell has its own), its site and its fractional coordinates are:

```
  1 Br1   0.75000 0.47099 0.82974
  2 Br1   0.25000 0.52901 0.17026
  3 Br1   0.75000 0.97099 0.67026
  4 Br1   0.25000 0.02901 0.32974
  5 Br2   0.25000 0.14363 0.93104
  6 Br2   0.75000 0.85637 0.06896
  7 Br2   0.25000 0.64363 0.56896
  8 Br2   0.75000 0.35637 0.43104
  9 Ba1   0.75000 0.25139 0.11975
 10 Ba1   0.25000 0.74861 0.88025
 11 Ba1   0.75000 0.75139 0.38025
 12 Ba1   0.25000 0.24861 0.61975
```

| Site | Atoms in the cell | Neighbours (within 1.2 times either atom's nearest, as they are or scaled by covalent radii, with no atom but hydrogen between; a cation among anions lists only those) |
| --- | --- | --- |
| Br1 | 4 | 5 Ba at 3.40–3.71 Å; 6 Br at 3.79–4.07 Å |
| Br2 | 4 | 4 Ba at 3.21–3.29 Å; 8 Br at 3.68–4.07 Å |
| Ba1 | 4 | 9 Br at 3.21–3.71 Å |

The main mesh makes the crystal repeat after at least 29.6 Å, with 72 k-points. On it r²SCAN-L's least direct gap is 4.72 eV. VASP's susceptibility, in 10⁻⁶ cm³ per mole of cells, and its tensors, in ppm, are:

```
Approximate magnetic susceptibility, vGv (10^-6 cm^3/mole)
     1       -237.772125          0.000000          0.000000
     2         -0.000000       -240.025597          0.000000
     3          0.000000          0.000000       -241.116214

CSA tensor (J. Mason, Solid State Nucl. Magn. Reson. 2, 285 (1993))
  for chemical shielding  (including the isotropic core contribution)
  BDIR labels direction of applied magnetic field (i.e. B0)
  For BDIR==1, B0 along x-axis, etc.
  Induced field listed along cartesian directions for each BDIR
 ------------------------------------------------------------------------------------------
                 EXCLUDING G=0 CONTRIBUTION              INCLUDING G=0 CONTRIBUTION
 ------------------------------------------------------------------------------------------
  ion  BDIR            X           Y           Z                X           Y           Z
          (   iso_shield        span        skew ) (   iso_shield        span        skew )
 ------------------------------------------------------------------------------------------
    1     1    2481.1193     -0.0000    -37.7116        2493.0216     -0.0000    -37.7116
          2       0.0000   2447.5664     -0.0000           0.0000   2459.5361     -0.0000
          3     -21.7611     -0.0000   2248.2069         -21.7611     -0.0000   2260.2313
          (    2392.2975    240.3855     -0.6898 ) (    2404.2630    240.2673     -0.6901 )
    2     1    2481.1193     -0.0000    -37.7116        2493.0216     -0.0000    -37.7116
          2       0.0000   2447.5664      0.0000           0.0000   2459.5361      0.0000
          3     -21.7611     -0.0000   2248.2069         -21.7611     -0.0000   2260.2313
          (    2392.2975    240.3855     -0.6898 ) (    2404.2630    240.2673     -0.6901 )
    3     1    2481.1193     -0.0000     37.7116        2493.0216     -0.0000     37.7116
          2      -0.0000   2447.5664     -0.0000          -0.0000   2459.5361     -0.0000
          3      21.7611      0.0000   2248.2069          21.7611      0.0000   2260.2313
          (    2392.2975    240.3855     -0.6898 ) (    2404.2630    240.2673     -0.6901 )
    4     1    2481.1193     -0.0000     37.7116        2493.0216     -0.0000     37.7116
          2       0.0000   2447.5664     -0.0000           0.0000   2459.5361     -0.0000
          3      21.7611      0.0000   2248.2069          21.7611      0.0000   2260.2313
          (    2392.2975    240.3855     -0.6898 ) (    2404.2630    240.2673     -0.6901 )
    5     1    2069.4471     -0.0000     23.9172        2081.3495     -0.0000     23.9172
          2       0.0000   2150.4818      0.0000           0.0000   2162.4515      0.0000
          3      22.5920      0.0000   2266.4966          22.5920      0.0000   2278.5209
          (    2162.1418    202.4638      0.1728 ) (    2174.1073    202.5826      0.1726 )
    6     1    2069.4471     -0.0000     23.9172        2081.3495     -0.0000     23.9172
          2       0.0000   2150.4818      0.0000           0.0000   2162.4515      0.0000
          3      22.5920      0.0000   2266.4966          22.5920      0.0000   2278.5209
          (    2162.1418    202.4638      0.1728 ) (    2174.1073    202.5826      0.1726 )
    7     1    2069.4471      0.0000    -23.9172        2081.3495      0.0000    -23.9172
          2      -0.0000   2150.4818      0.0000          -0.0000   2162.4515      0.0000
          3     -22.5920     -0.0000   2266.4966         -22.5920     -0.0000   2278.5209
          (    2162.1418    202.4638      0.1728 ) (    2174.1073    202.5826      0.1726 )
    8     1    2069.4471      0.0000    -23.9172        2081.3495      0.0000    -23.9172
          2       0.0000   2150.4818      0.0000           0.0000   2162.4515      0.0000
          3     -22.5920      0.0000   2266.4966         -22.5920      0.0000   2278.5209
          (    2162.1418    202.4638      0.1728 ) (    2174.1073    202.5826      0.1726 )
    9     1    5082.4719     -0.0000     74.8412        5094.3742     -0.0000     74.8412
          2       0.0000   5105.2231     -0.0000           0.0000   5117.1928     -0.0000
          3      87.0068     -0.0000   5190.9185          87.0068     -0.0000   5202.9429
          (    5126.2045    194.8215      0.3231 ) (    5138.1700    194.8895      0.3229 )
   10     1    5082.4719     -0.0000     74.8412        5094.3742     -0.0000     74.8412
          2       0.0000   5105.2231     -0.0000           0.0000   5117.1928     -0.0000
          3      87.0068     -0.0000   5190.9185          87.0068     -0.0000   5202.9429
          (    5126.2045    194.8215      0.3231 ) (    5138.1700    194.8895      0.3229 )
   11     1    5082.4719      0.0000    -74.8412        5094.3742      0.0000    -74.8412
          2      -0.0000   5105.2231      0.0000          -0.0000   5117.1928      0.0000
          3     -87.0068      0.0000   5190.9185         -87.0068      0.0000   5202.9429
          (    5126.2045    194.8215      0.3231 ) (    5138.1700    194.8895      0.3229 )
   12     1    5082.4719      0.0000    -74.8412        5094.3742      0.0000    -74.8412
          2      -0.0000   5105.2231      0.0000          -0.0000   5117.1928      0.0000
          3     -87.0068      0.0000   5190.9185         -87.0068      0.0000   5202.9429
          (    5126.2045    194.8215      0.3231 ) (    5138.1700    194.8895      0.3229 )
```

The susceptibility's mean is -239.6. For a cell of 403.9 Å³ that is -0.985×10⁻⁶ by volume, so the sample's own field adds −(8π/3) × (-0.985) = 8.25 ppm. Atom 1's tensor without that term has the diagonal 2481.12, 2447.57, 2248.21, whose mean is 2392.30. With the term, and averaged over like atoms, Br1 has 2400.55 ppm. Like atoms differ by at most 0.00 ppm before they are averaged.

| Site | σ₁₁ | σ₂₂ | σ₃₃ | Isotropic |
| --- | --- | --- | --- | --- |
| Br1 | 2252.8 | 2455.8 | 2493.0 | 2400.6 |
| Br2 | 2074.9 | 2158.7 | 2277.5 | 2170.4 |
| Ba1 | 5047.5 | 5113.5 | 5242.4 | 5134.5 |

The coarser mesh makes the crystal repeat after at least 19.9 Å, with 30 k-points. On it r²SCAN-L's least direct gap is 4.87 eV. VASP's susceptibility, in 10⁻⁶ cm³ per mole of cells, and its tensors, in ppm, are:

```
Approximate magnetic susceptibility, vGv (10^-6 cm^3/mole)
     1       -239.112058         -0.000000          0.000000
     2          0.000000       -241.554260          0.000000
     3          0.000000          0.000000       -242.075126

CSA tensor (J. Mason, Solid State Nucl. Magn. Reson. 2, 285 (1993))
  for chemical shielding  (including the isotropic core contribution)
  BDIR labels direction of applied magnetic field (i.e. B0)
  For BDIR==1, B0 along x-axis, etc.
  Induced field listed along cartesian directions for each BDIR
 ------------------------------------------------------------------------------------------
                 EXCLUDING G=0 CONTRIBUTION              INCLUDING G=0 CONTRIBUTION
 ------------------------------------------------------------------------------------------
  ion  BDIR            X           Y           Z                X           Y           Z
          (   iso_shield        span        skew ) (   iso_shield        span        skew )
 ------------------------------------------------------------------------------------------
    1     1    2485.5165     -0.0000    -37.4081        2497.4550     -0.0000    -37.4081
          2       0.0000   2450.6243      0.0000           0.0000   2462.6384      0.0000
          3     -21.7482      0.0000   2248.6181         -21.7482      0.0000   2260.6719
          (    2394.9196    244.1727     -0.6844 ) (    2406.9218    244.0609     -0.6849 )
    2     1    2485.5165     -0.0000    -37.4081        2497.4550     -0.0000    -37.4081
          2       0.0000   2450.6243      0.0000           0.0000   2462.6384      0.0000
          3     -21.7482      0.0000   2248.6181         -21.7482      0.0000   2260.6719
          (    2394.9196    244.1727     -0.6844 ) (    2406.9218    244.0609     -0.6849 )
    3     1    2485.5165     -0.0000     37.4081        2497.4550     -0.0000     37.4081
          2       0.0000   2450.6243      0.0000          -0.0000   2462.6384      0.0000
          3      21.7482     -0.0000   2248.6181          21.7482     -0.0000   2260.6719
          (    2394.9196    244.1727     -0.6844 ) (    2406.9218    244.0609     -0.6849 )
    4     1    2485.5165     -0.0000     37.4081        2497.4550     -0.0000     37.4081
          2       0.0000   2450.6243      0.0000          -0.0000   2462.6384      0.0000
          3      21.7482     -0.0000   2248.6181          21.7482     -0.0000   2260.6719
          (    2394.9196    244.1727     -0.6844 ) (    2406.9218    244.0609     -0.6849 )
    5     1    2071.6731     -0.0000     25.6314        2083.6117     -0.0000     25.6314
          2      -0.0000   2152.4944     -0.0000          -0.0000   2164.5085     -0.0000
          3      22.4202      0.0000   2267.2384          22.4202      0.0000   2279.2923
          (    2163.8020    201.3821      0.1684 ) (    2175.8041    201.4941      0.1682 )
    6     1    2071.6731     -0.0000     25.6314        2083.6117     -0.0000     25.6314
          2       0.0000   2152.4944     -0.0000           0.0000   2164.5085     -0.0000
          3      22.4202      0.0000   2267.2384          22.4202      0.0000   2279.2923
          (    2163.8020    201.3821      0.1684 ) (    2175.8041    201.4941      0.1682 )
    7     1    2071.6731      0.0000    -25.6314        2083.6117     -0.0000    -25.6314
          2      -0.0000   2152.4944     -0.0000          -0.0000   2164.5085     -0.0000
          3     -22.4202      0.0000   2267.2384         -22.4202      0.0000   2279.2923
          (    2163.8020    201.3821      0.1684 ) (    2175.8041    201.4941      0.1682 )
    8     1    2071.6731      0.0000    -25.6314        2083.6117      0.0000    -25.6314
          2      -0.0000   2152.4944     -0.0000          -0.0000   2164.5085     -0.0000
          3     -22.4202      0.0000   2267.2384         -22.4202      0.0000   2279.2923
          (    2163.8020    201.3821      0.1684 ) (    2175.8041    201.4941      0.1682 )
    9     1    5084.3315      0.0000     75.1983        5096.2700     -0.0000     75.1983
          2      -0.0000   5107.1142     -0.0000          -0.0000   5119.1283     -0.0000
          3      86.9082      0.0000   5190.9149          86.9082      0.0000   5202.9687
          (    5127.4535    194.0066      0.3145 ) (    5139.4557    194.0700      0.3142 )
   10     1    5084.3315      0.0000     75.1983        5096.2700     -0.0000     75.1983
          2      -0.0000   5107.1142     -0.0000          -0.0000   5119.1283     -0.0000
          3      86.9082      0.0000   5190.9149          86.9082      0.0000   5202.9687
          (    5127.4535    194.0066      0.3145 ) (    5139.4557    194.0700      0.3142 )
   11     1    5084.3315      0.0000    -75.1983        5096.2700      0.0000    -75.1983
          2       0.0000   5107.1142      0.0000           0.0000   5119.1283      0.0000
          3     -86.9082      0.0000   5190.9149         -86.9082      0.0000   5202.9687
          (    5127.4535    194.0066      0.3145 ) (    5139.4557    194.0700      0.3142 )
   12     1    5084.3315      0.0000    -75.1983        5096.2700      0.0000    -75.1983
          2       0.0000   5107.1142      0.0000           0.0000   5119.1283      0.0000
          3     -86.9082      0.0000   5190.9149         -86.9082      0.0000   5202.9687
          (    5127.4535    194.0066      0.3145 ) (    5139.4557    194.0700      0.3142 )
```

The susceptibility's mean is -240.9. For a cell of 403.9 Å³ that is -0.991×10⁻⁶ by volume, so the sample's own field adds −(8π/3) × (-0.991) = 8.30 ppm. Atom 1's tensor without that term has the diagonal 2485.52, 2450.62, 2248.62, whose mean is 2394.92. With the term, and averaged over like atoms, Br1 has 2403.22 ppm. Like atoms differ by at most 0.00 ppm before they are averaged.

| Site | σ₁₁ | σ₂₂ | σ₃₃ | Isotropic |
| --- | --- | --- | --- | --- |
| Br1 | 2253.3 | 2458.9 | 2497.4 | 2403.2 |
| Br2 | 2077.0 | 2160.8 | 2278.5 | 2172.1 |
| Ba1 | 5048.9 | 5115.4 | 5242.9 | 5135.8 |

| Site | Atoms | Isotropic shielding (ppm) | Span (ppm) | Skew |
| --- | --- | --- | --- | --- |
| Br1 | 4 | 2400.6 ± 2.7 | 240.3 ± 3.8 | -0.69 |
| Br2 | 4 | 2170.4 ± 1.7 | 202.6 ± 1.1 | +0.17 |
| Ba1 | 4 | 5134.5 ± 1.3 | 194.9 ± 0.8 | +0.32 |

### CaO, a competing phase

Within 0.02 Å its space group is Fm-3m, and its cell of 2 atoms has these vectors in Å, which fix x, y and z: a₁ = (0.0000, 2.3885, 2.3885); a₂ = (2.3885, 0.0000, 2.3885); a₃ = (2.3885, 2.3885, 0.0000). Each atom's number in VASP's tables for this cell (a supercell has its own), its site and its fractional coordinates are:

```
  1 O1    0.50000 0.50000 0.50000
  2 Ca1   0.00000 0.00000 0.00000
```

| Site | Atoms in the cell | Neighbours (within 1.2 times either atom's nearest, as they are or scaled by covalent radii, with no atom but hydrogen between; a cation among anions lists only those) |
| --- | --- | --- |
| O1 | 1 | 6 Ca at 2.39 Å |
| Ca1 | 1 | 6 O at 2.39 Å |

The main mesh makes the crystal repeat after at least 28.7 Å, with 864 k-points. On it r²SCAN-L's least direct gap is 4.53 eV. VASP's susceptibility, in 10⁻⁶ cm³ per mole of cells, and its tensors, in ppm, are:

```
Approximate magnetic susceptibility, vGv (10^-6 cm^3/mole)
     1        -12.068628         -0.000000         -0.000000
     2         -0.000000        -12.068628          0.000000
     3         -0.000000          0.000000        -12.068628

CSA tensor (J. Mason, Solid State Nucl. Magn. Reson. 2, 285 (1993))
  for chemical shielding  (including the isotropic core contribution)
  BDIR labels direction of applied magnetic field (i.e. B0)
  For BDIR==1, B0 along x-axis, etc.
  Induced field listed along cartesian directions for each BDIR
 ------------------------------------------------------------------------------------------
                 EXCLUDING G=0 CONTRIBUTION              INCLUDING G=0 CONTRIBUTION
 ------------------------------------------------------------------------------------------
  ion  BDIR            X           Y           Z                X           Y           Z
          (   iso_shield        span        skew ) (   iso_shield        span        skew )
 ------------------------------------------------------------------------------------------
    1     1    -116.8210     -0.0000      0.0000        -110.0443     -0.0000      0.0000
          2      -0.0000   -116.8210      0.0000          -0.0000   -110.0443      0.0000
          3      -0.0000      0.0000   -116.8210          -0.0000      0.0000   -110.0443
          (    -116.8210      0.0000      0.0000 ) (    -110.0443      0.0000      0.0000 )
    2     1    1000.8093     -0.0000     -0.0000        1007.5859     -0.0000     -0.0000
          2      -0.0000   1000.8093      0.0000          -0.0000   1007.5859      0.0000
          3      -0.0000      0.0000   1000.8093          -0.0000      0.0000   1007.5859
          (    1000.8093      0.0000      0.0000 ) (    1007.5859      0.0000      0.0000 )
```

The susceptibility's mean is -12.1. For a cell of 27.3 Å³ that is -0.735×10⁻⁶ by volume, so the sample's own field adds −(8π/3) × (-0.735) = 6.16 ppm. Atom 1's tensor without that term has the diagonal -116.82, -116.82, -116.82, whose mean is -116.82. With the term, and averaged over like atoms, O1 has -110.66 ppm. Like atoms differ by at most 0.00 ppm before they are averaged.

| Site | σ₁₁ | σ₂₂ | σ₃₃ | Isotropic |
| --- | --- | --- | --- | --- |
| O1 | -110.7 | -110.7 | -110.7 | -110.7 |
| Ca1 | 1007.0 | 1007.0 | 1007.0 | 1007.0 |

The coarser mesh makes the crystal repeat after at least 23.9 Å, with 500 k-points. On it r²SCAN-L's least direct gap is 4.65 eV. VASP's susceptibility, in 10⁻⁶ cm³ per mole of cells, and its tensors, in ppm, are:

```
Approximate magnetic susceptibility, vGv (10^-6 cm^3/mole)
     1        -11.818481          0.000000          0.000000
     2          0.000000        -11.818481          0.000000
     3          0.000000         -0.000000        -11.818481

CSA tensor (J. Mason, Solid State Nucl. Magn. Reson. 2, 285 (1993))
  for chemical shielding  (including the isotropic core contribution)
  BDIR labels direction of applied magnetic field (i.e. B0)
  For BDIR==1, B0 along x-axis, etc.
  Induced field listed along cartesian directions for each BDIR
 ------------------------------------------------------------------------------------------
                 EXCLUDING G=0 CONTRIBUTION              INCLUDING G=0 CONTRIBUTION
 ------------------------------------------------------------------------------------------
  ion  BDIR            X           Y           Z                X           Y           Z
          (   iso_shield        span        skew ) (   iso_shield        span        skew )
 ------------------------------------------------------------------------------------------
    1     1    -116.6918      0.0000      0.0000        -110.0613      0.0000      0.0000
          2       0.0000   -116.6918      0.0000           0.0000   -110.0613     -0.0000
          3      -0.0000     -0.0000   -116.6918          -0.0000     -0.0000   -110.0613
          (    -116.6918      0.0000      0.0000 ) (    -110.0613      0.0000      0.0000 )
    2     1    1000.7801      0.0000      0.0000        1007.4106      0.0000      0.0000
          2       0.0000   1000.7801      0.0000           0.0000   1007.4106      0.0000
          3       0.0000      0.0000   1000.7801           0.0000      0.0000   1007.4106
          (    1000.7801      0.0000      0.0000 ) (    1007.4106      0.0000      0.0000 )
```

The susceptibility's mean is -11.8. For a cell of 27.3 Å³ that is -0.720×10⁻⁶ by volume, so the sample's own field adds −(8π/3) × (-0.720) = 6.03 ppm. Atom 1's tensor without that term has the diagonal -116.69, -116.69, -116.69, whose mean is -116.69. With the term, and averaged over like atoms, O1 has -110.66 ppm. Like atoms differ by at most 0.00 ppm before they are averaged.

| Site | σ₁₁ | σ₂₂ | σ₃₃ | Isotropic |
| --- | --- | --- | --- | --- |
| O1 | -110.7 | -110.7 | -110.7 | -110.7 |
| Ca1 | 1006.8 | 1006.8 | 1006.8 | 1006.8 |

| Site | Atoms | Isotropic shielding (ppm) | Span (ppm) | Skew |
| --- | --- | --- | --- | --- |
| O1 | 1 | -110.7 ± <0.1 | 0.0 ± <0.1 | none |
| Ca1 | 1 | 1007.0 ± 0.2 | 0.0 ± <0.1 | none |

### Shifts

O's mean shielding in PbO is -74.9 ppm, so O1 has a shift of -74.9 − (-51.9) = -23.0 ppm. The others follow in the same way.

| Element | Reference | Its mean shielding (ppm) |
| --- | --- | --- |
| O | PbO | -74.9 |
| Ca | CaO | 1007.0 |
| Br | BaBr2 | 2285.5 |
| Ba | BaBr2 | 5134.5 |
| Pb | PbO | 7073.1 |

| Phase | Site | Reference | Shift (ppm) |
| --- | --- | --- | --- |
| F1-1 | O1 | PbO | -23.0 ± 8.3 |
| F1-1 | O2 | PbO | -25.3 ± 30.8 |
| F1-1 | O3 | PbO | -27.7 ± 9.1 |
| PbO | O1 | PbO | +0.5 ± 0.6 |
| PbO | O2 | PbO | +0.2 ± 0.2 |
| PbO | O3 | PbO | -0.4 ± 0.6 |
| PbO | O4 | PbO | -0.3 ± 0.2 |
| CaO | O1 | PbO | +35.8 ± 1.6 |
| F1-1 | Ca1 | CaO | -40.7 ± 6.4 |
| F1-1 | Br1 | BaBr2 | -5.7 ± 52.8 |
| BaBr2 | Br1 | BaBr2 | -115.1 ± 0.5 |
| BaBr2 | Br2 | BaBr2 | +115.1 ± 0.5 |
| F1-1 | Ba1 | BaBr2 | +21.5 ± 19.8 |
| F1-1 | Pb1 | PbO | +46.8 ± 34.1 |
| F1-1 | Pb2 | PbO | +230.2 ± 12.1 |
| PbO | Pb1 | PbO | +0.1 ± <0.1 |
| PbO | Pb2 | PbO | +0.0 ± 0.9 |
| PbO | Pb3 | PbO | +0.0 ± 0.8 |
| PbO | Pb4 | PbO | +0.0 ± 1.4 |
| PbO | Pb5 | PbO | -0.1 ± 1.6 |

### Pictures

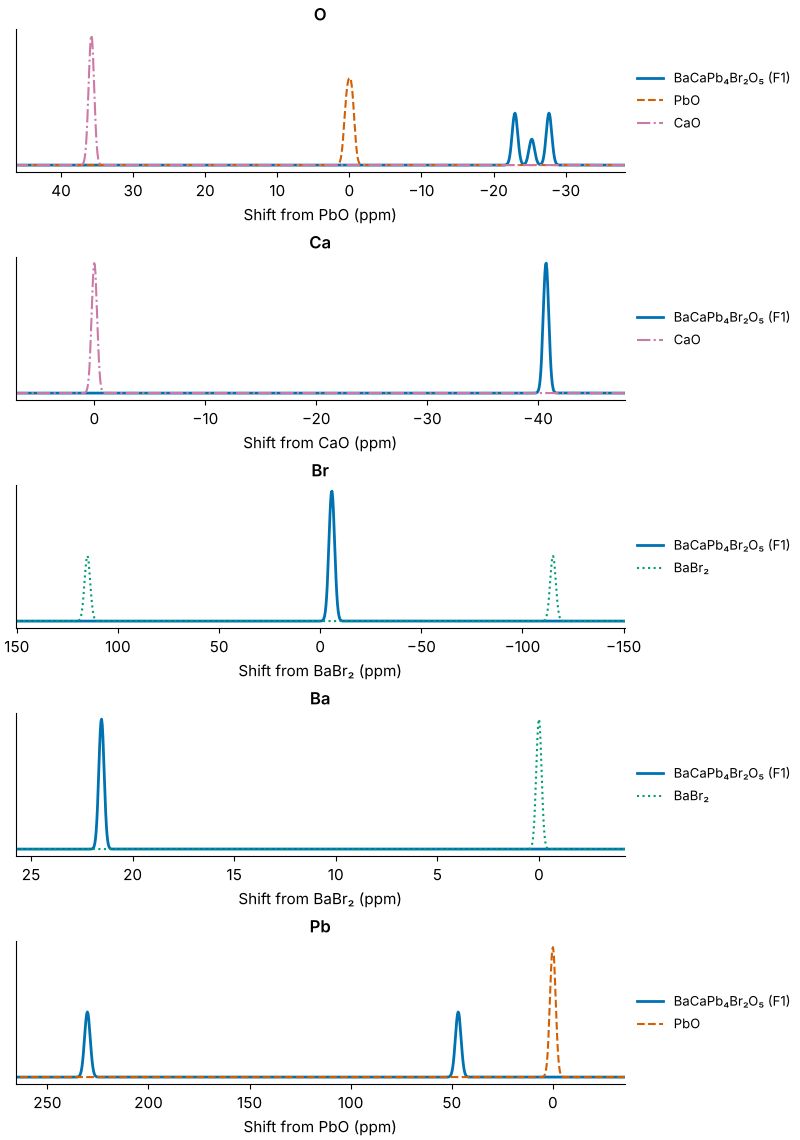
The isotropic NMR lines of BaCaPb4Br2O5 (F1) and of its competing phases, as fast spinning would leave them, in r²SCAN-L. Areas follow the numbers of atoms. The widths are only for drawing, and quadrupolar shifts and broadening are left out.

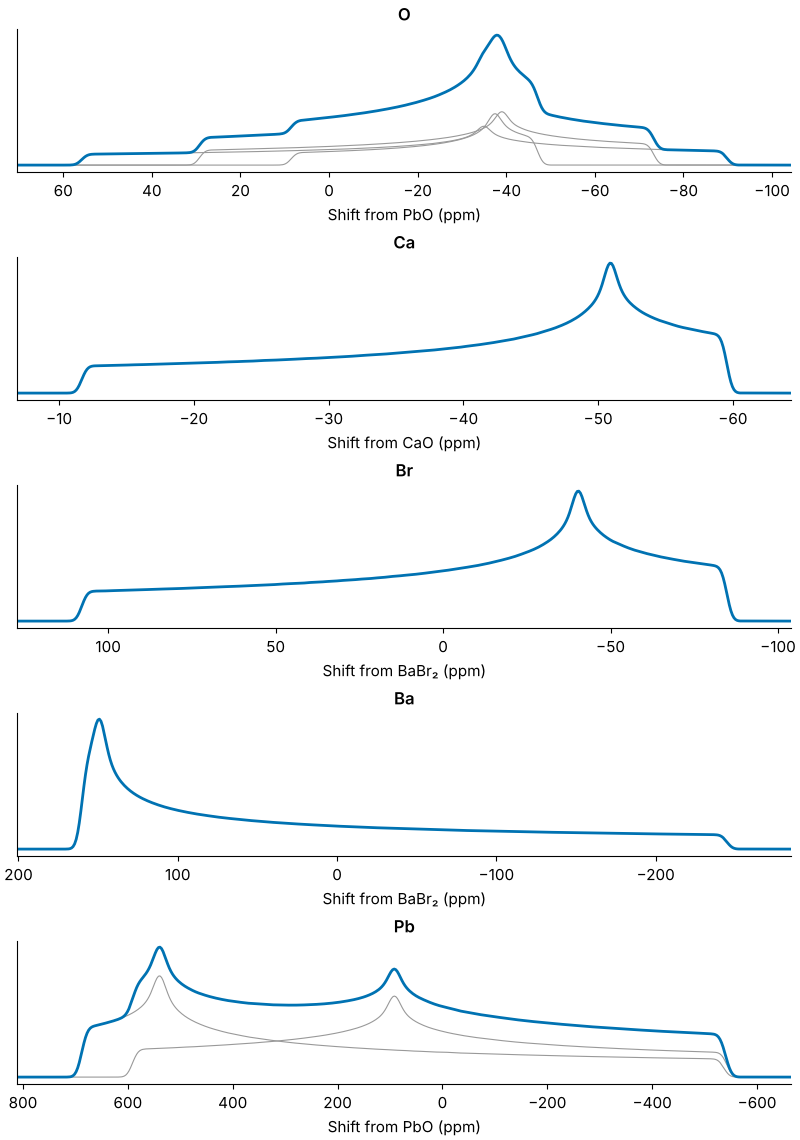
The lines of a powder of BaCaPb4Br2O5 (F1-1) at rest, from the shieldings' anisotropy alone. Thick lines are the sums, and thin ones single sites. Quadrupolar and dipolar broadening are left out.

Each is the whole time from the start to the converged result. Like runs can differ several times over from one machine to another.

```
```

## Core-level photoemission of BaCaPb4Br2O5, polymorph F1

A core electron's binding energy is the cost of taking it out, and has two parts. The first is the depth of its level in the ground state, which follows the electrostatic potential at the atom. The second is the energy that the other electrons gain as they screen the hole. The second's change between crystals can outweigh the first's, so both are calculated. What the hole adds to the depth is E(hole) − E(ground) + the level in that supercell + the images' correction, or in a metal less the Fermi level in place of that correction. Softer PAW files move the zero of all levels, so a supercell's level differs from that in the crystal's own cell.

The depths come from the crystal's own cell, in r²SCAN at a cutoff of 500 eV, on the structure that r²SCAN+rVV10 relaxed. They are repeated in LAK, a meta-GGA of another design, for an error bar. A level includes exchange and correlation, and feels the potential over its own shell, so its shifts differ from shell to shell, and from those of the electrostatic potential at the core. The holes are made one at a time in supercells, in the same functional at 450 eV with the atoms held, and with softer PAW files for the atoms that only screen. They are made on sites that are picked to differ in depth and in neighbours, and each other site takes the screening of the one that is most like it in both.

Every energy with a hole holds a constant of that atom's PAW file, so the sums below aren't binding energies, and only their differences between crystals or sites have meaning. Each crystal's energies are counted from its own valence top, or from its Fermi level if it has no gap. A spectrometer counts from the Fermi level, whose place in a gap depends on the sample, so a measurement would shift all of one insulator's lines together, and their spacings are the safer test. Spin–orbit partners, multiplets and satellites aren't calculated.

Ordering of polymorph F1: F1-1, Pnma, 52 atoms, standing for orderings with 100% of the polymorph's weight at 300 K.

For reference, PbO, BaBr2 and CaO are relaxed in the same way and put through the same calculation. They made up the lowest mixture of competing phases at 0 K in the learned potential of the structure search. DFT may favour another mixture, so a sample that split could hold other phases, with other spectra.

### BaCaPb4Br2O5, polymorph F1, ordering F1-1

Within 0.02 Å its space group is Pnma, and its cell of 52 atoms has these vectors in Å, which fix x, y and z: a₁ = (0.0000, 0.0000, 5.9646); a₂ = (13.2583, 0.0000, 0.0000); a₃ = (0.0000, 15.1512, 0.0000). Each atom's number in VASP's tables for this cell (a supercell has its own), its site and its fractional coordinates are:

(This output is printed above, under “NMR shieldings of BaCaPb4Br2O5, polymorph F1”.)

(This table is printed above, under “NMR shieldings of BaCaPb4Br2O5, polymorph F1”.)

The ground state in r²SCAN, on a 4×2×2 mesh, where the highest filled level is at 2.0002 and the lowest empty one at 4.9422 eV. Its core levels, by atom, are:

```
       N       E                     dE             d eps       ncg     rms          rms(c)
DAV:  10    -0.137693893532E+04    0.68358E-05   -0.93496E-06  4952   0.236E-02
   1 F= -.13769389E+04 E0= -.13769389E+04  d E =-.354526E-99

the core state eigenenergies are
   1-  1s   -515.2403
   2-  1s   -514.9749
   3-  1s   -515.2372
   4-  1s   -515.2372
   5-  1s   -515.2403
   6-  1s   -514.9749
   7-  1s   -515.2372
   8-  1s   -515.2403
   9-  1s   -515.2403
  10-  1s   -515.2372
  11-  1s   -515.2372
  12-  1s   -514.9749
  13-  1s   -515.2403
  14-  1s   -515.2403
  15-  1s   -515.2372
  16-  1s   -514.9749
  17-  1s   -515.2403
  18-  1s   -515.2372
  19-  1s   -515.2372
  20-  1s   -515.2403
  21-  1s  -3979.2555  2s   -415.9717  2p   -336.7168
  22-  1s  -3979.2555  2s   -415.9717  2p   -336.7168
  23-  1s  -3979.2555  2s   -415.9717  2p   -336.7168
  24-  1s  -3979.2555  2s   -415.9717  2p   -336.7168
  25-  1s -13384.9758  2s  -1750.4907  2p  -1547.4982  3s   -240.6278  3p   -175.2772
       3d    -66.6944
  26-  1s -13384.9758  2s  -1750.4907  2p  -1547.4982  3s   -240.6278  3p   -175.2772
       3d    -66.6944
  27-  1s -13384.9758  2s  -1750.4907  2p  -1547.4982  3s   -240.6278  3p   -175.2772
       3d    -66.6944
  28-  1s -13384.9758  2s  -1750.4907  2p  -1547.4982  3s   -240.6278  3p   -175.2772
       3d    -66.6944
  29-  1s -13384.9758  2s  -1750.4907  2p  -1547.4982  3s   -240.6278  3p   -175.2772
       3d    -66.6944
  30-  1s -13384.9758  2s  -1750.4907  2p  -1547.4982  3s   -240.6278  3p   -175.2772
       3d    -66.6944
  31-  1s -13384.9758  2s  -1750.4907  2p  -1547.4982  3s   -240.6278  3p   -175.2772
       3d    -66.6944
  32-  1s -13384.9758  2s  -1750.4907  2p  -1547.4982  3s   -240.6278  3p   -175.2772
       3d    -66.6944
  33-  1s -37376.5936  2s  -5929.0001  2p  -5322.4531  3s  -1256.2429  3p  -1060.6256
       3d   -776.8945  4s   -244.3486  4p   -180.6395  4d    -87.6096
  34-  1s -37376.5936  2s  -5929.0001  2p  -5322.4531  3s  -1256.2429  3p  -1060.6256
       3d   -776.8945  4s   -244.3486  4p   -180.6395  4d    -87.6096
  35-  1s -37376.5936  2s  -5929.0001  2p  -5322.4531  3s  -1256.2429  3p  -1060.6256
       3d   -776.8945  4s   -244.3486  4p   -180.6395  4d    -87.6096
  36-  1s -37376.5936  2s  -5929.0001  2p  -5322.4531  3s  -1256.2429  3p  -1060.6256
       3d   -776.8945  4s   -244.3486  4p   -180.6395  4d    -87.6096
  37-  1s -88307.5248  2s -15832.7846  2p -13587.5578  3s  -3815.7370  3p  -3170.2974
       3d  -2514.1476  4s   -870.4727  4p   -657.8762  4d   -411.6499  4f   -139.7809
       5p    -84.3871  5p    -84.3871
  38-  1s -88307.5248  2s -15832.7846  2p -13587.5578  3s  -3815.7370  3p  -3170.2974
       3d  -2514.1476  4s   -870.4727  4p   -657.8762  4d   -411.6499  4f   -139.7809
       5p    -84.3871  5p    -84.3871
  39-  1s -88308.1072  2s -15833.3694  2p -13588.1427  3s  -3816.3190  3p  -3170.8794
       3d  -2514.7301  4s   -871.0507  4p   -658.4539  4d   -412.2274  4f   -140.3579
       5p    -84.9536  5p    -84.9536
  40-  1s -88308.1072  2s -15833.3694  2p -13588.1427  3s  -3816.3190  3p  -3170.8794
       3d  -2514.7301  4s   -871.0507  4p   -658.4539  4d   -412.2274  4f   -140.3579
       5p    -84.9536  5p    -84.9536
  41-  1s -88308.1072  2s -15833.3694  2p -13588.1427  3s  -3816.3190  3p  -3170.8794
       3d  -2514.7301  4s   -871.0507  4p   -658.4539  4d   -412.2274  4f   -140.3579
       5p    -84.9536  5p    -84.9536
  42-  1s -88308.1072  2s -15833.3694  2p -13588.1427  3s  -3816.3190  3p  -3170.8794
       3d  -2514.7301  4s   -871.0507  4p   -658.4539  4d   -412.2274  4f   -140.3579
       5p    -84.9536  5p    -84.9536
  43-  1s -88307.5248  2s -15832.7846  2p -13587.5578  3s  -3815.7370  3p  -3170.2974
       3d  -2514.1476  4s   -870.4727  4p   -657.8762  4d   -411.6499  4f   -139.7809
       5p    -84.3871  5p    -84.3871
  44-  1s -88307.5248  2s -15832.7846  2p -13587.5578  3s  -3815.7370  3p  -3170.2974
       3d  -2514.1476  4s   -870.4727  4p   -657.8762  4d   -411.6499  4f   -139.7809
       5p    -84.3871  5p    -84.3871
  45-  1s -88307.5248  2s -15832.7846  2p -13587.5578  3s  -3815.7370  3p  -3170.2974
       3d  -2514.1476  4s   -870.4727  4p   -657.8762  4d   -411.6499  4f   -139.7809
       5p    -84.3871  5p    -84.3871
  46-  1s -88307.5248  2s -15832.7846  2p -13587.5578  3s  -3815.7370  3p  -3170.2974
       3d  -2514.1476  4s   -870.4727  4p   -657.8762  4d   -411.6499  4f   -139.7809
       5p    -84.3871  5p    -84.3871
  47-  1s -88308.1072  2s -15833.3694  2p -13588.1427  3s  -3816.3190  3p  -3170.8794
       3d  -2514.7301  4s   -871.0507  4p   -658.4539  4d   -412.2274  4f   -140.3579
       5p    -84.9536  5p    -84.9536
  48-  1s -88308.1072  2s -15833.3694  2p -13588.1427  3s  -3816.3190  3p  -3170.8794
       3d  -2514.7301  4s   -871.0507  4p   -658.4539  4d   -412.2274  4f   -140.3579
       5p    -84.9536  5p    -84.9536
  49-  1s -88308.1072  2s -15833.3694  2p -13588.1427  3s  -3816.3190  3p  -3170.8794
       3d  -2514.7301  4s   -871.0507  4p   -658.4539  4d   -412.2274  4f   -140.3579
       5p    -84.9536  5p    -84.9536
  50-  1s -88308.1072  2s -15833.3694  2p -13588.1427  3s  -3816.3190  3p  -3170.8794
       3d  -2514.7301  4s   -871.0507  4p   -658.4539  4d   -412.2274  4f   -140.3579
       5p    -84.9536  5p    -84.9536
  51-  1s -88307.5248  2s -15832.7846  2p -13587.5578  3s  -3815.7370  3p  -3170.2974
       3d  -2514.1476  4s   -870.4727  4p   -657.8762  4d   -411.6499  4f   -139.7809
       5p    -84.3871  5p    -84.3871
  52-  1s -88307.5248  2s -15832.7846  2p -13587.5578  3s  -3815.7370  3p  -3170.2974
       3d  -2514.1476  4s   -870.4727  4p   -657.8762  4d   -411.6499  4f   -139.7809
       5p    -84.3871  5p    -84.3871
```

The ground state in LAK, on a 4×2×2 mesh, where the highest filled level is at 2.2466 and the lowest empty one at 5.2188 eV. Its core levels, by atom, are:

```
       N       E                     dE             d eps       ncg     rms          rms(c)
DAV:  11     0.948323163173E+03    0.66699E-05   -0.91227E-06  4904   0.216E-02
   1 F= 0.94832316E+03 E0= 0.94832316E+03  d E =-.287613E-91

the core state eigenenergies are
   1-  1s   -515.6208
   2-  1s   -515.3322
   3-  1s   -515.6067
   4-  1s   -515.6067
   5-  1s   -515.6208
   6-  1s   -515.3322
   7-  1s   -515.6067
   8-  1s   -515.6208
   9-  1s   -515.6208
  10-  1s   -515.6067
  11-  1s   -515.6067
  12-  1s   -515.3322
  13-  1s   -515.6208
  14-  1s   -515.6208
  15-  1s   -515.6067
  16-  1s   -515.3322
  17-  1s   -515.6208
  18-  1s   -515.6067
  19-  1s   -515.6067
  20-  1s   -515.6208
  21-  1s  -3985.9668  2s   -419.1433  2p   -340.0370
  22-  1s  -3985.9668  2s   -419.1433  2p   -340.0370
  23-  1s  -3985.9668  2s   -419.1433  2p   -340.0370
  24-  1s  -3985.9668  2s   -419.1433  2p   -340.0370
  25-  1s -13399.8913  2s  -1758.1536  2p  -1555.9983  3s   -244.2597  3p   -178.6255
       3d    -69.3451
  26-  1s -13399.8913  2s  -1758.1536  2p  -1555.9983  3s   -244.2597  3p   -178.6255
       3d    -69.3451
  27-  1s -13399.8913  2s  -1758.1536  2p  -1555.9983  3s   -244.2597  3p   -178.6255
       3d    -69.3451
  28-  1s -13399.8913  2s  -1758.1536  2p  -1555.9983  3s   -244.2597  3p   -178.6255
       3d    -69.3451
  29-  1s -13399.8913  2s  -1758.1536  2p  -1555.9983  3s   -244.2597  3p   -178.6255
       3d    -69.3451
  30-  1s -13399.8913  2s  -1758.1536  2p  -1555.9983  3s   -244.2597  3p   -178.6255
       3d    -69.3451
  31-  1s -13399.8913  2s  -1758.1536  2p  -1555.9983  3s   -244.2597  3p   -178.6255
       3d    -69.3451
  32-  1s -13399.8913  2s  -1758.1536  2p  -1555.9983  3s   -244.2597  3p   -178.6255
       3d    -69.3451
  33-  1s -37402.6115  2s  -5943.8942  2p  -5338.5540  3s  -1262.1269  3p  -1066.7390
       3d   -783.9193  4s   -247.4540  4p   -183.6360  4d    -90.1425
  34-  1s -37402.6115  2s  -5943.8942  2p  -5338.5540  3s  -1262.1269  3p  -1066.7390
       3d   -783.9193  4s   -247.4540  4p   -183.6360  4d    -90.1425
  35-  1s -37402.6115  2s  -5943.8942  2p  -5338.5540  3s  -1262.1269  3p  -1066.7390
       3d   -783.9193  4s   -247.4540  4p   -183.6360  4d    -90.1425
  36-  1s -37402.6115  2s  -5943.8942  2p  -5338.5540  3s  -1262.1269  3p  -1066.7390
       3d   -783.9193  4s   -247.4540  4p   -183.6360  4d    -90.1425
  37-  1s -88342.0500  2s -15855.0681  2p -13612.0800  3s  -3825.8384  3p  -3180.9959
       3d  -2526.1818  4s   -875.2154  4p   -662.5528  4d   -416.4392  4f   -144.0919
       5p    -85.8669  5p    -85.8669
  38-  1s -88342.0500  2s -15855.0681  2p -13612.0800  3s  -3825.8384  3p  -3180.9959
       3d  -2526.1818  4s   -875.2154  4p   -662.5528  4d   -416.4392  4f   -144.0919
       5p    -85.8669  5p    -85.8669
  39-  1s -88342.6615  2s -15855.6814  2p -13612.6935  3s  -3826.4480  3p  -3181.6054
       3d  -2526.7919  4s   -875.8195  4p   -663.1566  4d   -417.0427  4f   -144.6946
       5p    -86.4516  5p    -86.4516
  40-  1s -88342.6615  2s -15855.6814  2p -13612.6935  3s  -3826.4480  3p  -3181.6054
       3d  -2526.7919  4s   -875.8195  4p   -663.1566  4d   -417.0427  4f   -144.6946
       5p    -86.4516  5p    -86.4516
  41-  1s -88342.6615  2s -15855.6814  2p -13612.6935  3s  -3826.4480  3p  -3181.6054
       3d  -2526.7919  4s   -875.8195  4p   -663.1566  4d   -417.0427  4f   -144.6946
       5p    -86.4516  5p    -86.4516
  42-  1s -88342.6615  2s -15855.6814  2p -13612.6935  3s  -3826.4480  3p  -3181.6054
       3d  -2526.7919  4s   -875.8195  4p   -663.1566  4d   -417.0427  4f   -144.6946
       5p    -86.4516  5p    -86.4516
  43-  1s -88342.0500  2s -15855.0681  2p -13612.0800  3s  -3825.8384  3p  -3180.9959
       3d  -2526.1818  4s   -875.2154  4p   -662.5528  4d   -416.4392  4f   -144.0919
       5p    -85.8669  5p    -85.8669
  44-  1s -88342.0500  2s -15855.0681  2p -13612.0800  3s  -3825.8384  3p  -3180.9959
       3d  -2526.1818  4s   -875.2154  4p   -662.5528  4d   -416.4392  4f   -144.0919
       5p    -85.8669  5p    -85.8669
  45-  1s -88342.0500  2s -15855.0681  2p -13612.0800  3s  -3825.8384  3p  -3180.9959
       3d  -2526.1818  4s   -875.2154  4p   -662.5528  4d   -416.4392  4f   -144.0919
       5p    -85.8669  5p    -85.8669
  46-  1s -88342.0500  2s -15855.0681  2p -13612.0800  3s  -3825.8384  3p  -3180.9959
       3d  -2526.1818  4s   -875.2154  4p   -662.5528  4d   -416.4392  4f   -144.0919
       5p    -85.8669  5p    -85.8669
  47-  1s -88342.6615  2s -15855.6814  2p -13612.6935  3s  -3826.4480  3p  -3181.6054
       3d  -2526.7919  4s   -875.8195  4p   -663.1566  4d   -417.0427  4f   -144.6946
       5p    -86.4516  5p    -86.4516
  48-  1s -88342.6615  2s -15855.6814  2p -13612.6935  3s  -3826.4480  3p  -3181.6054
       3d  -2526.7919  4s   -875.8195  4p   -663.1566  4d   -417.0427  4f   -144.6946
       5p    -86.4516  5p    -86.4516
  49-  1s -88342.6615  2s -15855.6814  2p -13612.6935  3s  -3826.4480  3p  -3181.6054
       3d  -2526.7919  4s   -875.8195  4p   -663.1566  4d   -417.0427  4f   -144.6946
       5p    -86.4516  5p    -86.4516
  50-  1s -88342.6615  2s -15855.6814  2p -13612.6935  3s  -3826.4480  3p  -3181.6054
       3d  -2526.7919  4s   -875.8195  4p   -663.1566  4d   -417.0427  4f   -144.6946
       5p    -86.4516  5p    -86.4516
  51-  1s -88342.0500  2s -15855.0681  2p -13612.0800  3s  -3825.8384  3p  -3180.9959
       3d  -2526.1818  4s   -875.2154  4p   -662.5528  4d   -416.4392  4f   -144.0919
       5p    -85.8669  5p    -85.8669
  52-  1s -88342.0500  2s -15855.0681  2p -13612.0800  3s  -3825.8384  3p  -3180.9959
       3d  -2526.1818  4s   -875.2154  4p   -662.5528  4d   -416.4392  4f   -144.0919
       5p    -85.8669  5p    -85.8669
```

A level's depth is the highest filled level less its own energy:

| Site | Shell | Depth in r²SCAN (eV) | Depth in LAK (eV) |
| --- | --- | --- | --- |
| O1 | 1s | 517.240 | 517.867 |
| O2 | 1s | 516.975 | 517.579 |
| O3 | 1s | 517.237 | 517.853 |
| Ca1 | 2p | 338.717 | 342.284 |
| Br1 | 3d | 68.695 | 71.592 |
| Ba1 | 3d | 778.895 | 786.166 |
| Pb1 | 4f | 141.781 | 146.339 |
| Pb2 | 4f | 142.358 | 146.941 |

Its holes are made in a supercell of 104 atoms, in which a hole's images lie at least 11.9 Å away. The electron leaves the cell, whose charge a uniform background cancels.

The charge's images are screened by the electrons' permittivity, which r²SCAN gives, for independent particles and at zero frequency, as:

```
  frequency dependent      REAL DIELECTRIC FUNCTION (independent particle, no local field effects) density-density
     E(ev)        X           Y           Z          XY          YZ          ZX
  --------------------------------------------------------------------------------------------------------------
    0.000000    4.954292    4.938429    4.692244    0.000000    0.000000    0.000000
```

With it, Ewald's sum for a point charge in this supercell gives 0.311 eV, which the images have taken off the hole's energy and is added back.

A hole in O1's 1s shell, on a 2×2×1 mesh. The settings with the hole are below, and then the last cycles without it and with it.

```
ENCUT = 450
LREAL = Auto
NBANDS = 328
ISMEAR = 0
SIGMA = 0.03
METAGGA = R2SCAN
ICORELEVEL = 2
CLNT = 1
CLN = 1
CLL = 0
CLZ = 1
NELECT = 624.0

       N       E                     dE             d eps       ncg     rms          rms(c)
DAV:   7    -0.271204780678E+04   -0.24042E-03   -0.22333E-03  3960   0.127E-01    0.138E-01
DAV:   8    -0.271204771795E+04    0.88831E-04   -0.25714E-04  1995   0.532E-02
   1 F= -.27120477E+04 E0= -.27120477E+04  d E =-.941625E-25
the core state eigenenergies are
   1-  1s   -515.5246

       N       E                     dE             d eps       ncg     rms          rms(c)
DAV:  27    -0.284248520149E+04    0.20540E-03   -0.45094E-04  2355   0.609E-02    0.123E-01
DAV:  28    -0.284248514087E+04    0.60622E-04   -0.33826E-04  2205   0.411E-02
   1 F= -.28424851E+04 E0= -.28424851E+04  d E =-.544345E-17
```

VASP's list of core levels for the supercell without the hole has it at -515.5246 eV. So the hole adds (-2842.485) − (-2712.048) + (-515.525) + 0.311 = -645.651 eV to the level's depth.

A hole in O2's 1s shell, on a 2×2×1 mesh. The settings with the hole are below, and then the last cycles without it and with it.

```
ENCUT = 450
LREAL = Auto
NBANDS = 328
ISMEAR = 0
SIGMA = 0.03
METAGGA = R2SCAN
ICORELEVEL = 2
CLNT = 1
CLN = 1
CLL = 0
CLZ = 1
NELECT = 624.0

       N       E                     dE             d eps       ncg     rms          rms(c)
DAV:   7    -0.271205770612E+04   -0.25124E-03   -0.18984E-03  3810   0.110E-01    0.122E-01
DAV:   8    -0.271205765268E+04    0.53434E-04   -0.20814E-04  1875   0.419E-02
   1 F= -.27120577E+04 E0= -.27120577E+04  d E =-.378427E-24
the core state eigenenergies are
   1-  1s   -515.2676

       N       E                     dE             d eps       ncg     rms          rms(c)
DAV:  19    -0.284282769804E+04   -0.24773E-04   -0.14565E-03  3450   0.721E-02    0.845E-02
DAV:  20    -0.284282769556E+04    0.24831E-05   -0.13338E-04  1920   0.332E-02
   1 F= -.28428277E+04 E0= -.28428277E+04  d E =-.150499E-17
```

VASP's list of core levels for the supercell without the hole has it at -515.2676 eV. So the hole adds (-2842.828) − (-2712.058) + (-515.268) + 0.311 = -645.727 eV to the level's depth.

A hole in Ca1's 2p shell, on a 2×2×1 mesh. The settings with the hole are below, and then the last cycles without it and with it.

```
ENCUT = 450
LREAL = Auto
NBANDS = 329
ISMEAR = 0
SIGMA = 0.03
NELECT = 626.0
METAGGA = R2SCAN
ICORELEVEL = 2
CLNT = 2
CLN = 2
CLL = 1
CLZ = 1

       N       E                     dE             d eps       ncg     rms          rms(c)
DAV:   9    -0.271704461699E+04   -0.11019E-03   -0.78529E-04  2896   0.856E-02    0.104E-01
DAV:  10    -0.271704460298E+04    0.14007E-04   -0.13857E-04  1536   0.442E-02
   1 F= -.27170446E+04 E0= -.27170446E+04  d E =-.369439E-33
the core state eigenenergies are
  41-  1s  -3979.3841  2s   -416.1206  2p   -336.8635

       N       E                     dE             d eps       ncg     rms          rms(c)
DAV:  14    -0.288691926919E+04    0.24254E-03   -0.36535E-03  3704   0.154E-01    0.256E-01
DAV:  15    -0.288691917946E+04    0.89729E-04   -0.27860E-04  1912   0.451E-02
   1 F= -.28869192E+04 E0= -.28869192E+04  d E =-.981774E-14
```

VASP's list of core levels for the supercell without the hole has it at -336.8635 eV. So the hole adds (-2886.919) − (-2717.045) + (-336.863) + 0.311 = -506.427 eV to the level's depth.

A hole in Br1's 3d shell, on a 2×2×1 mesh. The settings with the hole are below, and then the last cycles without it and with it.

```
ENCUT = 450
LREAL = Auto
NBANDS = 328
ISMEAR = 0
SIGMA = 0.03
METAGGA = R2SCAN
ICORELEVEL = 2
CLNT = 3
CLN = 3
CLL = 2
CLZ = 1
NELECT = 624.0

       N       E                     dE             d eps       ncg     rms          rms(c)
DAV:   7    -0.271206512853E+04   -0.17214E-03   -0.19215E-03  3512   0.105E-01    0.117E-01
DAV:   8    -0.271206507226E+04    0.56274E-04   -0.41719E-04  2104   0.661E-02
   1 F= -.27120651E+04 E0= -.27120651E+04  d E =-.374533E-16
the core state eigenenergies are
  49-  1s -13385.2224  2s  -1750.7364  2p  -1547.7440  3s   -240.8717  3p   -175.5211
       3d    -66.9382

       N       E                     dE             d eps       ncg     rms          rms(c)
DAV:  15    -0.277963712463E+04    0.40067E-03   -0.10915E-03  3176   0.991E-02    0.125E-01
DAV:  16    -0.277963711879E+04    0.58439E-05   -0.88614E-04  2752   0.662E-02
   1 F= -.27796371E+04 E0= -.27796371E+04  d E =-.545490E-18
```

VASP's list of core levels for the supercell without the hole has it at -66.9382 eV. So the hole adds (-2779.637) − (-2712.065) + (-66.938) + 0.311 = -134.200 eV to the level's depth.

The hole in Ba1 gave nothing, since the electrons didn't settle.

A hole in Pb1's 4f shell, on a 2×2×1 mesh. The settings with the hole are below, and then the last cycles without it and with it.

```
ENCUT = 450
LREAL = Auto
NBANDS = 334
ISMEAR = 0
SIGMA = 0.03
NELECT = 636.0
METAGGA = R2SCAN
ICORELEVEL = 2
CLNT = 5
CLN = 4
CLL = 3
CLZ = 1

       N       E                     dE             d eps       ncg     rms          rms(c)
DAV:  10    -0.271172826810E+04    0.12896E-03   -0.14933E-03  3192   0.104E-01    0.505E-02
DAV:  11    -0.271172823321E+04    0.34885E-04   -0.28524E-04  1856   0.371E-02
   1 F= -.27117282E+04 E0= -.27117282E+04  d E =-.225779E-78
the core state eigenenergies are
  73-  1s -88307.7435  2s -15833.0060  2p -13587.7790  3s  -3815.9619  3p  -3170.5223
       3d  -2514.3721  4s   -870.7029  4p   -658.1070  4d   -411.8811  4f   -140.0125
       5p    -84.6256  5p    -84.6256

       N       E                     dE             d eps       ncg     rms          rms(c)
DAV:  15    -0.298339281030E+04    0.28598E-03   -0.16949E-03  3712   0.976E-02    0.172E-01
DAV:  16    -0.298339277482E+04    0.35485E-04   -0.64292E-04  2624   0.603E-02
   1 F= -.29833928E+04 E0= -.29833928E+04  d E =-.180880-151
```

VASP's list of core levels for the supercell without the hole has it at -140.0125 eV. So the hole adds (-2983.393) − (-2711.728) + (-140.012) + 0.311 = -411.366 eV to the level's depth.

A hole in Pb2's 4f shell, on a 2×2×1 mesh. The settings with the hole are below, and then the last cycles without it and with it.

```
ENCUT = 450
LREAL = Auto
NBANDS = 334
ISMEAR = 0
SIGMA = 0.03
NELECT = 636.0
METAGGA = R2SCAN
ICORELEVEL = 2
CLNT = 5
CLN = 4
CLL = 3
CLZ = 1

       N       E                     dE             d eps       ncg     rms          rms(c)
DAV:  10    -0.271177268434E+04    0.73608E-04   -0.11888E-03  2992   0.104E-01    0.620E-02
DAV:  11    -0.271177265053E+04    0.33816E-04   -0.37402E-04  2112   0.404E-02
   1 F= -.27117727E+04 E0= -.27117727E+04  d E =-.614371E-67
the core state eigenenergies are
  73-  1s -88308.3303  2s -15833.5952  2p -13588.3683  3s  -3816.5484  3p  -3171.1088
       3d  -2514.9591  4s   -871.2853  4p   -658.6891  4d   -412.4631  4f   -140.5940
       5p    -85.1965  5p    -85.1965

       N       E                     dE             d eps       ncg     rms          rms(c)
DAV:  15    -0.298288758371E+04    0.16070E-03   -0.10875E-03  3224   0.846E-02    0.128E-01
DAV:  16    -0.298288758425E+04   -0.53757E-06   -0.41867E-04  2328   0.516E-02
   1 F= -.29828876E+04 E0= -.29828876E+04  d E =-.180340E-15
```

VASP's list of core levels for the supercell without the hole has it at -140.5940 eV. So the hole adds (-2982.888) − (-2711.773) + (-140.594) + 0.311 = -411.398 eV to the level's depth.

| Site | Depth (eV) | Hole taken from | What it adds (eV) | Sum (eV) |
| --- | --- | --- | --- | --- |
| O1 | 517.240 | O1 | -645.651 | -128.411 |
| O2 | 516.975 | O2 | -645.727 | -128.752 |
| O3 | 517.237 | O1 | -645.651 | -128.414 |
| Ca1 | 338.717 | Ca1 | -506.427 | -167.710 |
| Br1 | 68.695 | Br1 | -134.200 | -65.505 |
| Pb1 | 141.781 | Pb1 | -411.366 | -269.585 |
| Pb2 | 142.358 | Pb2 | -411.398 | -269.040 |

### PbO, a competing phase

This crystal would need a supercell of 320 atoms, which wasn't run.

### BaBr2, a competing phase

Within 0.02 Å its space group is Pnma, and its cell of 12 atoms has these vectors in Å, which fix x, y and z: a₁ = (0.0000, -4.9363, 0.0000); a₂ = (-8.2428, 0.0000, 0.0000); a₃ = (0.0000, 0.0000, -9.9259). Each atom's number in VASP's tables for this cell (a supercell has its own), its site and its fractional coordinates are:

(This output is printed above, under “NMR shieldings of BaCaPb4Br2O5, polymorph F1”.)

(This table is printed above, under “NMR shieldings of BaCaPb4Br2O5, polymorph F1”.)

The ground state in r²SCAN, on a 5×3×3 mesh, where the highest filled level is at 1.0699 and the lowest empty one at 5.8032 eV. Its core levels, by atom, are:

```
       N       E                     dE             d eps       ncg     rms          rms(c)
DAV:   8    -0.247697899427E+03    0.73330E-07   -0.18839E-06  1152   0.114E-02
   1 F= -.24769790E+03 E0= -.24769790E+03  d E =-.170987E-11

the core state eigenenergies are
   1-  1s -13384.5573  2s  -1750.0651  2p  -1547.0736  3s   -240.1864  3p   -174.8352
       3d    -66.2514
   2-  1s -13384.5573  2s  -1750.0651  2p  -1547.0736  3s   -240.1864  3p   -174.8352
       3d    -66.2514
   3-  1s -13384.5573  2s  -1750.0651  2p  -1547.0736  3s   -240.1864  3p   -174.8352
       3d    -66.2514
   4-  1s -13384.5573  2s  -1750.0651  2p  -1547.0736  3s   -240.1864  3p   -174.8352
       3d    -66.2514
   5-  1s -13384.5431  2s  -1750.0746  2p  -1547.0798  3s   -240.2388  3p   -174.8890
       3d    -66.3089
   6-  1s -13384.5431  2s  -1750.0746  2p  -1547.0798  3s   -240.2388  3p   -174.8890
       3d    -66.3089
   7-  1s -13384.5431  2s  -1750.0746  2p  -1547.0798  3s   -240.2388  3p   -174.8890
       3d    -66.3089
   8-  1s -13384.5431  2s  -1750.0746  2p  -1547.0798  3s   -240.2388  3p   -174.8890
       3d    -66.3089
   9-  1s -37377.6667  2s  -5930.0718  2p  -5323.5252  3s  -1257.3083  3p  -1061.6911
       3d   -777.9608  4s   -245.3993  4p   -181.6886  4d    -88.6552
  10-  1s -37377.6667  2s  -5930.0718  2p  -5323.5252  3s  -1257.3083  3p  -1061.6911
       3d   -777.9608  4s   -245.3993  4p   -181.6886  4d    -88.6552
  11-  1s -37377.6667  2s  -5930.0718  2p  -5323.5252  3s  -1257.3083  3p  -1061.6911
       3d   -777.9608  4s   -245.3993  4p   -181.6886  4d    -88.6552
  12-  1s -37377.6667  2s  -5930.0718  2p  -5323.5252  3s  -1257.3083  3p  -1061.6911
       3d   -777.9608  4s   -245.3993  4p   -181.6886  4d    -88.6552
```

The ground state in LAK, on a 5×3×3 mesh, where the highest filled level is at 1.1340 and the lowest empty one at 5.9648 eV. Its core levels, by atom, are:

```
       N       E                     dE             d eps       ncg     rms          rms(c)
DAV:  10     0.252332647542E+03    0.12567E-05   -0.10260E-06  1152   0.126E-02
   1 F= 0.25233265E+03 E0= 0.25233265E+03  d E =-.328919E-23

the core state eigenenergies are
   1-  1s -13399.5489  2s  -1757.7995  2p  -1555.6458  3s   -243.8815  3p   -178.2463
       3d    -68.9641
   2-  1s -13399.5489  2s  -1757.7995  2p  -1555.6458  3s   -243.8815  3p   -178.2463
       3d    -68.9641
   3-  1s -13399.5489  2s  -1757.7995  2p  -1555.6458  3s   -243.8815  3p   -178.2463
       3d    -68.9641
   4-  1s -13399.5489  2s  -1757.7995  2p  -1555.6458  3s   -243.8815  3p   -178.2463
       3d    -68.9641
   5-  1s -13399.5076  2s  -1757.7825  2p  -1555.6256  3s   -243.9090  3p   -178.2751
       3d    -68.9962
   6-  1s -13399.5076  2s  -1757.7825  2p  -1555.6256  3s   -243.9090  3p   -178.2751
       3d    -68.9962
   7-  1s -13399.5076  2s  -1757.7825  2p  -1555.6256  3s   -243.9090  3p   -178.2751
       3d    -68.9962
   8-  1s -13399.5076  2s  -1757.7825  2p  -1555.6256  3s   -243.9090  3p   -178.2751
       3d    -68.9962
   9-  1s -37403.7615  2s  -5945.0420  2p  -5339.7023  3s  -1263.2663  3p  -1067.8784
       3d   -785.0598  4s   -248.5755  4p   -184.7557  4d    -91.2593
  10-  1s -37403.7615  2s  -5945.0420  2p  -5339.7023  3s  -1263.2663  3p  -1067.8784
       3d   -785.0598  4s   -248.5755  4p   -184.7557  4d    -91.2593
  11-  1s -37403.7615  2s  -5945.0420  2p  -5339.7023  3s  -1263.2663  3p  -1067.8784
       3d   -785.0598  4s   -248.5755  4p   -184.7557  4d    -91.2593
  12-  1s -37403.7615  2s  -5945.0420  2p  -5339.7023  3s  -1263.2663  3p  -1067.8784
       3d   -785.0598  4s   -248.5755  4p   -184.7557  4d    -91.2593
```

A level's depth is the highest filled level less its own energy:

| Site | Shell | Depth in r²SCAN (eV) | Depth in LAK (eV) |
| --- | --- | --- | --- |
| Br1 | 3d | 67.321 | 70.098 |
| Br2 | 3d | 67.379 | 70.130 |
| Ba1 | 3d | 779.031 | 786.194 |

Its holes are made in a supercell of 48 atoms, in which a hole's images lie at least 12.9 Å away. The electron leaves the cell, whose charge a uniform background cancels.

The charge's images are screened by the electrons' permittivity, which r²SCAN gives, for independent particles and at zero frequency, as:

```
  frequency dependent      REAL DIELECTRIC FUNCTION (independent particle, no local field effects) density-density
     E(ev)        X           Y           Z          XY          YZ          ZX
  --------------------------------------------------------------------------------------------------------------
    0.000000    3.645094    3.671213    3.700760   -0.000000    0.000000    0.000000
```

With it, Ewald's sum for a point charge in this supercell gives 0.483 eV, which the images have taken off the hole's energy and is added back.

A hole in Br1's 3d shell, on a 2×2×2 mesh. The settings with the hole are below, and then the last cycles without it and with it.

```
ENCUT = 450
LREAL = Auto
NBANDS = 200
ISMEAR = 0
SIGMA = 0.03
METAGGA = R2SCAN
ICORELEVEL = 2
CLNT = 1
CLN = 3
CLL = 2
CLZ = 1
NELECT = 384.0

       N       E                     dE             d eps       ncg     rms          rms(c)
DAV:   6    -0.968131674032E+03   -0.10878E-03   -0.97333E-04  2216   0.591E-02    0.323E-02
DAV:   7    -0.968131695358E+03   -0.21327E-04   -0.91485E-05  1400   0.241E-02
   1 F= -.96813170E+03 E0= -.96813170E+03  d E =-.138826E-16
the core state eigenenergies are
   1-  1s -13385.5891  2s  -1751.0975  2p  -1548.1059  3s   -241.2198  3p   -175.8687
       3d    -67.2849

       N       E                     dE             d eps       ncg     rms          rms(c)
DAV:  11    -0.103512612938E+04   -0.29729E-03   -0.19354E-03  2616   0.875E-02    0.840E-02
DAV:  12    -0.103512609552E+04    0.33859E-04   -0.19198E-04  1736   0.253E-02
   1 F= -.10351261E+04 E0= -.10351261E+04  d E =-.165681E-27
```

VASP's list of core levels for the supercell without the hole has it at -67.2849 eV. So the hole adds (-1035.126) − (-968.132) + (-67.285) + 0.483 = -133.797 eV to the level's depth.

A hole in Br2's 3d shell, on a 2×2×2 mesh. The settings with the hole are below, and then the last cycles without it and with it.

```
ENCUT = 450
LREAL = Auto
NBANDS = 200
ISMEAR = 0
SIGMA = 0.03
METAGGA = R2SCAN
ICORELEVEL = 2
CLNT = 1
CLN = 3
CLL = 2
CLZ = 1
NELECT = 384.0

       N       E                     dE             d eps       ncg     rms          rms(c)
DAV:   6    -0.968132191951E+03   -0.11029E-03   -0.95218E-04  2232   0.586E-02    0.310E-02
DAV:   7    -0.968132214380E+03   -0.22429E-04   -0.93133E-05  1400   0.242E-02
   1 F= -.96813221E+03 E0= -.96813221E+03  d E =-.158242E-16
the core state eigenenergies are
   1-  1s -13385.5632  2s  -1751.0960  2p  -1548.1009  3s   -241.2624  3p   -175.9127
       3d    -67.3327

       N       E                     dE             d eps       ncg     rms          rms(c)
DAV:  11    -0.103504309225E+04   -0.52814E-03   -0.22642E-03  2776   0.107E-01    0.852E-02
DAV:  12    -0.103504307404E+04    0.18208E-04   -0.24696E-04  2152   0.311E-02
   1 F= -.10350431E+04 E0= -.10350431E+04  d E =-.834263E-18
```

VASP's list of core levels for the supercell without the hole has it at -67.3327 eV. So the hole adds (-1035.043) − (-968.132) + (-67.333) + 0.483 = -133.761 eV to the level's depth.

A hole in Ba1's 3d shell, on a 2×2×2 mesh. The settings with the hole are below, and then the last cycles without it and with it.

```
ENCUT = 450
LREAL = Auto
NBANDS = 200
ISMEAR = 0
SIGMA = 0.03
METAGGA = R2SCAN
ICORELEVEL = 2
CLNT = 2
CLN = 3
CLL = 2
CLZ = 1
NELECT = 384.0

       N       E                     dE             d eps       ncg     rms          rms(c)
DAV:   6    -0.969535122286E+03    0.31486E-03   -0.53911E-03  3232   0.154E-01    0.529E-02
DAV:   7    -0.969535143167E+03   -0.20881E-04   -0.33998E-04  2360   0.469E-02
   1 F= -.96953514E+03 E0= -.96953514E+03  d E =-.752030E-19
the core state eigenenergies are
  33-  1s -37378.6277  2s  -5931.0332  2p  -5324.4865  3s  -1258.2706  3p  -1062.6534
       3d   -778.9230  4s   -246.3632  4p   -182.6526  4d    -89.6195

       N       E                     dE             d eps       ncg     rms          rms(c)
DAV:  36    -0.998494986380E+03    0.21846E-03   -0.43414E-04  2816   0.835E-02    0.212E-01
DAV:  37    -0.998494989503E+03   -0.31229E-05   -0.73892E-05  1464   0.598E-02
   1 F= -.99849499E+03 E0= -.99849499E+03  d E =-.235239E-15
```

VASP's list of core levels for the supercell without the hole has it at -778.9230 eV. So the hole adds (-998.495) − (-969.535) + (-778.923) + 0.483 = -807.400 eV to the level's depth.

| Site | Depth (eV) | Hole taken from | What it adds (eV) | Sum (eV) |
| --- | --- | --- | --- | --- |
| Br1 | 67.321 | Br1 | -133.797 | -66.475 |
| Br2 | 67.379 | Br2 | -133.761 | -66.382 |
| Ba1 | 779.031 | Ba1 | -807.400 | -28.370 |

### CaO, a competing phase

Within 0.02 Å its space group is Fm-3m, and its cell of 2 atoms has these vectors in Å, which fix x, y and z: a₁ = (0.0000, 2.3885, 2.3885); a₂ = (2.3885, 0.0000, 2.3885); a₃ = (2.3885, 2.3885, 0.0000). Each atom's number in VASP's tables for this cell (a supercell has its own), its site and its fractional coordinates are:

```
  1 O1    0.50000 0.50000 0.50000
  2 Ca1   0.00000 0.00000 0.00000
```

| Site | Atoms in the cell | Neighbours (within 1.2 times either atom's nearest, as they are or scaled by covalent radii, with no atom but hydrogen between; a cation among anions lists only those) |
| --- | --- | --- |
| O1 | 1 | 6 Ca at 2.39 Å |
| Ca1 | 1 | 6 O at 2.39 Å |

The ground state in r²SCAN, on a 8×8×8 mesh, where the highest filled level is at 4.8513 and the lowest empty one at 9.0463 eV. Its core levels, by atom, are:

```
       N       E                     dE             d eps       ncg     rms          rms(c)
DAV:  10    -0.244470348199E+02    0.13998E-07   -0.47258E-09   608   0.145E-03
   1 F= -.24447035E+02 E0= -.24447035E+02  d E =-.897757E-31

the core state eigenenergies are
   1-  1s   -511.1661
   2-  1s  -3975.2138  2s   -411.9579  2p   -332.6996
```

The ground state in LAK, on a 8×8×8 mesh, where the highest filled level is at 5.0288 and the lowest empty one at 9.3762 eV. Its core levels, by atom, are:

```
       N       E                     dE             d eps       ncg     rms          rms(c)
DAV:  12    -0.140206891987E+02   -0.36619E-06   -0.87890E-09   688   0.152E-03
   1 F= -.14020689E+02 E0= -.14020689E+02  d E =-.315160E-25

the core state eigenenergies are
   1-  1s   -511.6017
   2-  1s  -3981.9656  2s   -415.1722  2p   -336.0627
```

A level's depth is the highest filled level less its own energy:

| Site | Shell | Depth in r²SCAN (eV) | Depth in LAK (eV) |
| --- | --- | --- | --- |
| O1 | 1s | 516.017 | 516.630 |
| Ca1 | 2p | 337.551 | 341.091 |

Its holes are made in a supercell of 40 atoms, in which a hole's images lie at least 8.9 Å away. The electron leaves the cell, whose charge a uniform background cancels.

The charge's images are screened by the electrons' permittivity, which r²SCAN gives, for independent particles and at zero frequency, as:

```
  frequency dependent      REAL DIELECTRIC FUNCTION (independent particle, no local field effects) density-density
     E(ev)        X           Y           Z          XY          YZ          ZX
  --------------------------------------------------------------------------------------------------------------
    0.000000    3.595942    3.595942    3.595942    0.000000    0.000000   -0.000000
```

With it, Ewald's sum for a point charge in this supercell gives 0.708 eV, which the images have taken off the hole's energy and is added back.

A hole in O1's 1s shell, on a 3×3×3 mesh. The settings with the hole are below, and then the last cycles without it and with it.

```
ENCUT = 450
LREAL = Auto
NBANDS = 148
ISMEAR = 0
SIGMA = 0.03
METAGGA = R2SCAN
ICORELEVEL = 2
CLNT = 1
CLN = 1
CLL = 0
CLZ = 1
NELECT = 280.0

       N       E                     dE             d eps       ncg     rms          rms(c)
DAV:   8    -0.389265031254E+03   -0.12560E-03   -0.82086E-04  2336   0.106E-01    0.578E-02
DAV:   9    -0.389265000217E+03    0.31037E-04   -0.46984E-05  1004   0.356E-02
   1 F= -.38926500E+03 E0= -.38926500E+03  d E =-.237102E-21
the core state eigenenergies are
   1-  1s   -513.6878

       N       E                     dE             d eps       ncg     rms          rms(c)
DAV:  17    -0.521177480574E+03    0.41689E-04   -0.35517E-04  1352   0.643E-02    0.108E-02
DAV:  18    -0.521177472863E+03    0.77105E-05   -0.46310E-05  1136   0.295E-02
   1 F= -.52117747E+03 E0= -.52117747E+03  d E =-.116927E-22
```

VASP's list of core levels for the supercell without the hole has it at -513.6878 eV. So the hole adds (-521.177) − (-389.265) + (-513.688) + 0.708 = -644.893 eV to the level's depth.

A hole in Ca1's 2p shell, on a 3×3×3 mesh. The settings with the hole are below, and then the last cycles without it and with it.

```
ENCUT = 450
LREAL = Auto
NBANDS = 149
ISMEAR = 0
SIGMA = 0.03
NELECT = 282.0
METAGGA = R2SCAN
ICORELEVEL = 2
CLNT = 2
CLN = 2
CLL = 1
CLZ = 1

       N       E                     dE             d eps       ncg     rms          rms(c)
DAV:   8    -0.394253284254E+03   -0.18099E-03   -0.16888E-03  2544   0.170E-01    0.768E-02
DAV:   9    -0.394253274897E+03    0.93574E-05   -0.69981E-05  1136   0.642E-02
   1 F= -.39425327E+03 E0= -.39425327E+03  d E =-.180252E-28
the core state eigenenergies are
  21-  1s  -3977.4632  2s   -414.2283  2p   -334.9678

       N       E                     dE             d eps       ncg     rms          rms(c)
DAV:  19    -0.566203975528E+03   -0.16294E-03   -0.46665E-04  2002   0.117E-01    0.112E-01
DAV:  20    -0.566203999858E+03   -0.24330E-04   -0.91771E-05  1448   0.729E-02
   1 F= -.56620400E+03 E0= -.56620400E+03  d E =-.930085E-14
```

VASP's list of core levels for the supercell without the hole has it at -334.9678 eV. So the hole adds (-566.204) − (-394.253) + (-334.968) + 0.708 = -506.211 eV to the level's depth.

| Site | Depth (eV) | Hole taken from | What it adds (eV) | Sum (eV) |
| --- | --- | --- | --- | --- |
| O1 | 516.017 | O1 | -644.893 | -128.875 |
| Ca1 | 337.551 | Ca1 | -506.211 | -168.660 |

### Shifts

The mean of O's sums in CaO, weighted by atoms, is -128.875 eV. So O1's line lies at -128.411 − (-128.875) = +0.46 eV from it. The column without the hole is the same difference of the depths alone, and the error bar is how much that changes in LAK.

| Element | Reference | Mean of its sums (eV) |
| --- | --- | --- |
| O | CaO | -128.875 |
| Ca | CaO | -168.660 |
| Br | BaBr2 | -66.429 |
| Pb | F1-1 itself, for want of another | -269.313 |

| Line | Phase | Site | Atoms | Reference | Shift (eV) | That shell's level, without the hole (eV) | Own hole |
| --- | --- | --- | --- | --- | --- | --- | --- |
| O 1s | F1-1 | O1 | 8 | CaO | +0.46 ± 0.01 | +1.22 | yes |
| O 1s | F1-1 | O2 | 4 | CaO | +0.12 ± 0.01 | +0.96 | yes |
| O 1s | F1-1 | O3 | 8 | CaO | +0.46 ± <0.01 | +1.22 | no |
| Ca 2p | F1-1 | Ca1 | 4 | CaO | +0.95 ± 0.03 | +1.17 | yes |
| Br 3d | F1-1 | Br1 | 8 | BaBr2 | +0.92 ± 0.13 | +1.34 | yes |
| Br 3d | BaBr2 | Br1 | 4 | BaBr2 | -0.05 ± 0.01 | -0.03 | yes |
| Br 3d | BaBr2 | Br2 | 4 | BaBr2 | +0.05 ± 0.01 | +0.03 | yes |
| Pb 4f | F1-1 | Pb1 | 8 | F1-1's own mean | -0.27 ± 0.01 | -0.29 | yes |
| Pb 4f | F1-1 | Pb2 | 8 | F1-1's own mean | +0.27 ± 0.01 | +0.29 | yes |

The spacing of two elements' lines needs no valence top, and no correction for images while both holes stay compact, so its change from a competing phase is the surer mark. Its error bar is how much the same change, taken from the depths alone, differs in LAK.

| Lines | Phase | Competing phase | Difference of the mean sums (eV) | The same in the competing phase (eV) | Change (eV) |
| --- | --- | --- | --- | --- | --- |
| Ca 2p − O 1s | F1-1 | CaO | -39.230 | -39.785 | +0.55 ± 0.02 |

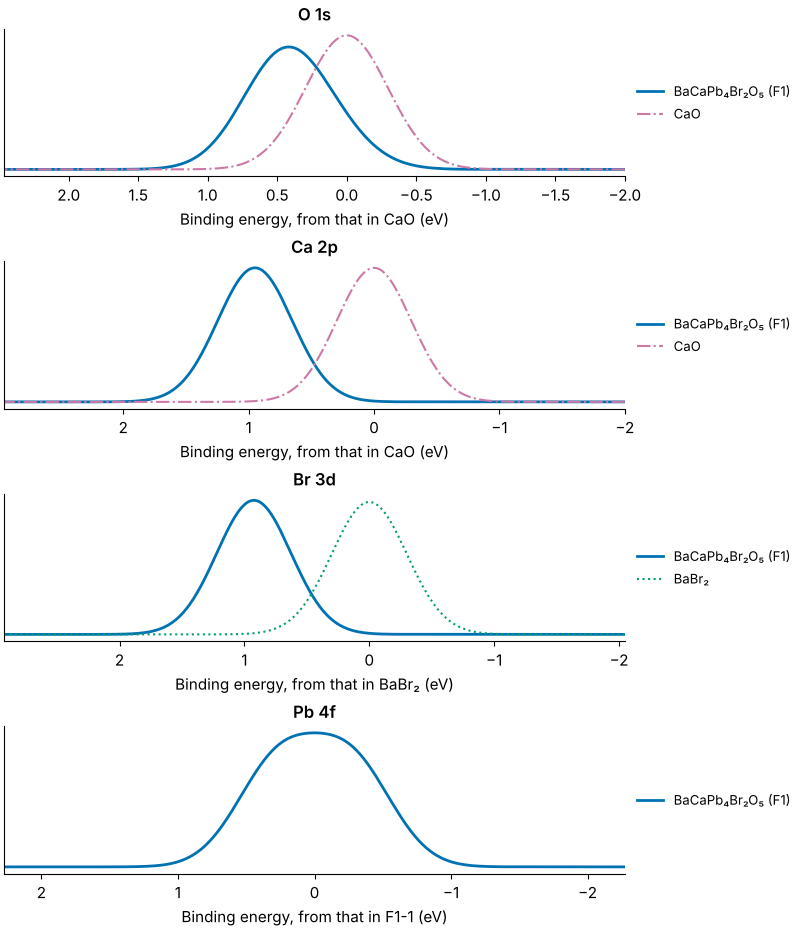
The core-level photoemission lines of BaCaPb4Br2O5 (F1) and of its competing phases, with a core hole, in r²SCAN. Each crystal's energies are counted from its own valence top, or Fermi level if it has no gap, so unless both are metals, an offset between two crystals' lines includes the difference between those zeros. Each panel's zero is the mean line of the phase that its axis names. No competing phase is drawn for Pb. Lines are drawn 0.7 eV wide, without spin–orbit partners or satellites.

Each is the whole time from the start to the converged result. Like runs can differ several times over from one machine to another.

```
```

## Valence photoemission of BaCaPb4Br2O5, polymorph F1

An X-ray ejects a valence electron from close to a nucleus, where its orbital is much as in the free atom. So the spectrum is the density of filled states, with each element's s, p, d and f parts weighted by that atomic shell's cross-section: I(E) = Σ (σ/s) × D(E), with s the share that is explained below. The weights fall at different rates as the photons harden, so two photon energies tell the orbitals apart.

The states are from r²SCAN, at a cutoff of 500 eV, on the structure that r²SCAN+rVV10 relaxed, and are repeated in LAK, a meta-GGA of another design, for an error bar. Their energies are Kohn–Sham levels, which put localised bands at too small a binding energy. Spin–orbit splitting, satellites, lifetimes and the angle of emission are left out. Spectra are broadened to 0.6 eV at half height.

A cross-section is for a whole electron, while D(E) counts only the part of each state that lies inside the atoms' spheres. So each cross-section is divided by the share of the free atom's orbital that lies inside the same sphere. That is rough where the share is small, as for a cation's empty outer shells.

Nothing bound by more than 34 eV is shown.

Ordering of polymorph F1: F1-1, Pnma, 52 atoms, standing for orderings with 100% of the polymorph's weight at 300 K.

For reference, PbO, BaBr2 and CaO are relaxed in the same way and put through the same calculation. They made up the lowest mixture of competing phases at 0 K in the learned potential of the structure search. DFT may favour another mixture, so a sample that split could hold other phases, with other spectra.

The cross-sections are calculated for free atoms in their ground configurations, in the Hartree–Fock–Slater model, without relativity. For each electron of a shell l they are σ = (4π²αω/3)[l R(l − 1)² + (l + 1) R(l + 1)²]/(2l + 1), with R the radial dipole integral to the continuum. Each orbital is given the cross-section of the element's outermost shell of that kind. Where the filled s or p shell beneath is in the valence too, states within 6 eV of that deep band's peak are given the deep shell's cross-section instead. A d or f part with no such shell in the valence is mostly the neighbours' tails, and gets no weight.

| Shell | Level in the free atom (eV) | Barns per electron at 1.5 keV | Barns per electron at 6 keV | Radius set for the sphere (Å) | Share inside it |
| --- | --- | --- | --- | --- | --- |
| O 2s | -29.2 | 934 | 18.3 | 0.85 | 0.85 |
| O 2p | -14.2 | 63.5 | 0.31 | 0.85 | 0.778 |
| Ca 4s | -5.4 | 179 | 7.33 | 1.45 | 0.208 |
| Ca 4p | -3.1 | 40.2 | 0.508 | 1.45 | 0.0626 |
| Ca 3p | -33.8 | 1120 | 13.9 | 1.45 | 0.99 |
| Ca 3d | -5.7 | 32.7 | 0.0921 | 1.45 | 0.853 |
| Br 4s | -23.4 | 1240 | 75.1 | 1.2 | 0.854 |
| Br 4p | -11.2 | 868 | 23.5 | 1.2 | 0.684 |
| Ba 6s | -4.5 | 146 | 10.2 | 1.45 | 0.0748 |
| Ba 5s | -36.0 | 1490 | 103 | 1.45 | 0.961 |
| Ba 6p | -2.7 | 70.7 | 3.51 | 1.45 | 0.0259 |
| Ba 5p | -22.9 | 1370 | 68.1 | 1.45 | 0.907 |
| Ba 5d | -4.9 | 552 | 9.43 | 1.45 | 0.538 |
| Pb 6s | -12.1 | 567 | 44.1 | 1.45 | 0.658 |
| Pb 6p | -5.8 | 339 | 24.6 | 1.45 | 0.385 |
| Pb 5d | -30.8 | 3830 | 153 | 1.45 | 0.992 |

### BaCaPb4Br2O5, polymorph F1, ordering F1-1

In r²SCAN, on a 5×2×2 mesh, the highest filled level is at 1.9906 eV. The settings and the last cycles are below, and then, as a sample of VASP's projections, those of the highest filled band at the first k-point. The atoms are 20 O, 4 Ca, 8 Br, 4 Ba, 16 Pb, in that order.

```
ENCUT = 500
ISMEAR = 0
SIGMA = 0.03
METAGGA = R2SCAN
LORBIT = 1
RWIGS = 0.85 1.45 1.2 1.45 1.45

       N       E                     dE             d eps       ncg     rms          rms(c)
DAV:   7    -0.137693990191E+04   -0.14182E-03   -0.25491E-03  9488   0.151E-01    0.632E-02
DAV:   8    -0.137693994031E+04   -0.38399E-04   -0.44847E-04  8912   0.135E-01
   1 F= -.13769399E+04 E0= -.13769399E+04  d E =-.772464E-13

band   256 # energy    1.95733034 # occ.  2.00000000
ion      s     py     pz     px    dxy    dyz    dz2    dxz  x2-y2  fy3x2   fxyz   fyz2    fz3   fxz2   fzx2    fx3    tot
    1  0.000  0.013  0.000  0.003  0.000  0.000  0.000  0.000  0.000  0.000  0.000  0.000  0.000  0.000  0.000  0.000  0.016
    2  0.000  0.036  0.000  0.000  0.000  0.000  0.000  0.000  0.000  0.000  0.000  0.000  0.000  0.000  0.000  0.000  0.036
    3  0.000  0.020  0.001  0.003  0.000  0.000  0.000  0.000  0.000  0.000  0.000  0.000  0.000  0.000  0.000  0.000  0.023
    4  0.000  0.020  0.001  0.003  0.000  0.000  0.000  0.000  0.000  0.000  0.000  0.000  0.000  0.000  0.000  0.000  0.023
    5  0.000  0.013  0.000  0.003  0.000  0.000  0.000  0.000  0.000  0.000  0.000  0.000  0.000  0.000  0.000  0.000  0.016
    6  0.000  0.036  0.000  0.000  0.000  0.000  0.000  0.000  0.000  0.000  0.000  0.000  0.000  0.000  0.000  0.000  0.036
    7  0.000  0.020  0.001  0.003  0.000  0.000  0.000  0.000  0.000  0.000  0.000  0.000  0.000  0.000  0.000  0.000  0.023
    8  0.000  0.013  0.000  0.003  0.000  0.000  0.000  0.000  0.000  0.000  0.000  0.000  0.000  0.000  0.000  0.000  0.016
    9  0.000  0.013  0.000  0.003  0.000  0.000  0.000  0.000  0.000  0.000  0.000  0.000  0.000  0.000  0.000  0.000  0.016
   10  0.000  0.020  0.001  0.003  0.000  0.000  0.000  0.000  0.000  0.000  0.000  0.000  0.000  0.000  0.000  0.000  0.023
   11  0.000  0.020  0.001  0.003  0.000  0.000  0.000  0.000  0.000  0.000  0.000  0.000  0.000  0.000  0.000  0.000  0.023
   12  0.000  0.036  0.000  0.000  0.000  0.000  0.000  0.000  0.000  0.000  0.000  0.000  0.000  0.000  0.000  0.000  0.036
   13  0.000  0.013  0.000  0.003  0.000  0.000  0.000  0.000  0.000  0.000  0.000  0.000  0.000  0.000  0.000  0.000  0.016
   14  0.000  0.013  0.000  0.003  0.000  0.000  0.000  0.000  0.000  0.000  0.000  0.000  0.000  0.000  0.000  0.000  0.016
   15  0.000  0.020  0.001  0.003  0.000  0.000  0.000  0.000  0.000  0.000  0.000  0.000  0.000  0.000  0.000  0.000  0.023
   16  0.000  0.036  0.000  0.000  0.000  0.000  0.000  0.000  0.000  0.000  0.000  0.000  0.000  0.000  0.000  0.000  0.036
   17  0.000  0.013  0.000  0.003  0.000  0.000  0.000  0.000  0.000  0.000  0.000  0.000  0.000  0.000  0.000  0.000  0.016
   18  0.000  0.020  0.001  0.003  0.000  0.000  0.000  0.000  0.000  0.000  0.000  0.000  0.000  0.000  0.000  0.000  0.023
   19  0.000  0.020  0.001  0.003  0.000  0.000  0.000  0.000  0.000  0.000  0.000  0.000  0.000  0.000  0.000  0.000  0.023
   20  0.000  0.013  0.000  0.003  0.000  0.000  0.000  0.000  0.000  0.000  0.000  0.000  0.000  0.000  0.000  0.000  0.016
   21  0.000  0.000  0.000  0.000  0.001  0.000  0.000  0.000  0.000  0.000  0.000  0.000  0.000  0.000  0.000  0.000  0.002
   22  0.000  0.000  0.000  0.000  0.001  0.000  0.000  0.000  0.000  0.000  0.000  0.000  0.000  0.000  0.000  0.000  0.002
   23  0.000  0.000  0.000  0.000  0.001  0.000  0.000  0.000  0.000  0.000  0.000  0.000  0.000  0.000  0.000  0.000  0.002
   24  0.000  0.000  0.000  0.000  0.001  0.000  0.000  0.000  0.000  0.000  0.000  0.000  0.000  0.000  0.000  0.000  0.002
   25  0.000  0.000  0.001  0.003  0.000  0.000  0.000  0.000  0.000  0.000  0.000  0.000  0.000  0.000  0.000  0.000  0.005
   26  0.000  0.000  0.001  0.003  0.000  0.000  0.000  0.000  0.000  0.000  0.000  0.000  0.000  0.000  0.000  0.000  0.005
   27  0.000  0.000  0.001  0.003  0.000  0.000  0.000  0.000  0.000  0.000  0.000  0.000  0.000  0.000  0.000  0.000  0.005
   28  0.000  0.000  0.001  0.003  0.000  0.000  0.000  0.000  0.000  0.000  0.000  0.000  0.000  0.000  0.000  0.000  0.005
   29  0.000  0.000  0.001  0.003  0.000  0.000  0.000  0.000  0.000  0.000  0.000  0.000  0.000  0.000  0.000  0.000  0.005
   30  0.000  0.000  0.001  0.003  0.000  0.000  0.000  0.000  0.000  0.000  0.000  0.000  0.000  0.000  0.000  0.000  0.005
   31  0.000  0.000  0.001  0.003  0.000  0.000  0.000  0.000  0.000  0.000  0.000  0.000  0.000  0.000  0.000  0.000  0.005
   32  0.000  0.000  0.001  0.003  0.000  0.000  0.000  0.000  0.000  0.000  0.000  0.000  0.000  0.000  0.000  0.000  0.005
   33  0.000  0.000  0.000  0.000  0.001  0.000  0.000  0.000  0.000  0.000  0.000  0.000  0.000  0.000  0.000  0.000  0.002
   34  0.000  0.000  0.000  0.000  0.001  0.000  0.000  0.000  0.000  0.000  0.000  0.000  0.000  0.000  0.000  0.000  0.002
   35  0.000  0.000  0.000  0.000  0.001  0.000  0.000  0.000  0.000  0.000  0.000  0.000  0.000  0.000  0.000  0.000  0.002
   36  0.000  0.000  0.000  0.000  0.001  0.000  0.000  0.000  0.000  0.000  0.000  0.000  0.000  0.000  0.000  0.000  0.002
   37  0.011  0.006  0.000  0.001  0.000  0.000  0.000  0.000  0.000  0.000  0.000  0.000  0.000  0.000  0.000  0.000  0.020
   38  0.011  0.006  0.000  0.001  0.000  0.000  0.000  0.000  0.000  0.000  0.000  0.000  0.000  0.000  0.000  0.000  0.020
   39  0.005  0.001  0.000  0.001  0.000  0.000  0.000  0.000  0.000  0.000  0.000  0.000  0.000  0.000  0.000  0.000  0.008
   40  0.005  0.001  0.000  0.001  0.000  0.000  0.000  0.000  0.000  0.000  0.000  0.000  0.000  0.000  0.000  0.000  0.008
   41  0.005  0.001  0.000  0.001  0.000  0.000  0.000  0.000  0.000  0.000  0.000  0.000  0.000  0.000  0.000  0.000  0.008
   42  0.005  0.001  0.000  0.001  0.000  0.000  0.000  0.000  0.000  0.000  0.000  0.000  0.000  0.000  0.000  0.000  0.008
   43  0.011  0.006  0.000  0.001  0.000  0.000  0.000  0.000  0.000  0.000  0.000  0.000  0.000  0.000  0.000  0.000  0.020
   44  0.011  0.006  0.000  0.001  0.000  0.000  0.000  0.000  0.000  0.000  0.000  0.000  0.000  0.000  0.000  0.000  0.020
   45  0.011  0.006  0.000  0.001  0.000  0.000  0.000  0.000  0.000  0.000  0.000  0.000  0.000  0.000  0.000  0.000  0.020
   46  0.011  0.006  0.000  0.001  0.000  0.000  0.000  0.000  0.000  0.000  0.000  0.000  0.000  0.000  0.000  0.000  0.020
   47  0.005  0.001  0.000  0.001  0.000  0.000  0.000  0.000  0.000  0.000  0.000  0.000  0.000  0.000  0.000  0.000  0.008
   48  0.005  0.001  0.000  0.001  0.000  0.000  0.000  0.000  0.000  0.000  0.000  0.000  0.000  0.000  0.000  0.000  0.008
   49  0.005  0.001  0.000  0.001  0.000  0.000  0.000  0.000  0.000  0.000  0.000  0.000  0.000  0.000  0.000  0.000  0.008
   50  0.005  0.001  0.000  0.001  0.000  0.000  0.000  0.000  0.000  0.000  0.000  0.000  0.000  0.000  0.000  0.000  0.008
   51  0.011  0.006  0.000  0.001  0.000  0.000  0.000  0.000  0.000  0.000  0.000  0.000  0.000  0.000  0.000  0.000  0.020
   52  0.011  0.006  0.000  0.001  0.000  0.000  0.000  0.000  0.000  0.000  0.000  0.000  0.000  0.000  0.000  0.000  0.020
tot    0.138  0.469  0.016  0.078  0.012  0.003  0.002  0.001  0.001  0.001  0.001  0.003  0.001  0.004  0.001  0.004  0.733
```

In LAK, on a 5×2×2 mesh, the highest filled level is at 2.2387 eV. The settings and the last cycles are below, and then, as a sample of VASP's projections, those of the highest filled band at the first k-point. The atoms are 20 O, 4 Ca, 8 Br, 4 Ba, 16 Pb, in that order.

```
ENCUT = 500
ISMEAR = 0
SIGMA = 0.03
METAGGA = LAK
LORBIT = 1
RWIGS = 0.85 1.45 1.2 1.45 1.45

       N       E                     dE             d eps       ncg     rms          rms(c)
DAV:   9     0.948322279682E+03    0.14825E-03   -0.57323E-04  8928   0.824E-02    0.196E-02
DAV:  10     0.948322301247E+03    0.21565E-04   -0.78861E-05  5224   0.610E-02
   1 F= 0.94832230E+03 E0= 0.94832230E+03  d E =-.128163-138

band   256 # energy    2.19926748 # occ.  2.00000000
ion      s     py     pz     px    dxy    dyz    dz2    dxz  x2-y2  fy3x2   fxyz   fyz2    fz3   fxz2   fzx2    fx3    tot
    1  0.000  0.013  0.000  0.002  0.000  0.000  0.000  0.000  0.000  0.000  0.000  0.000  0.000  0.000  0.000  0.000  0.015
    2  0.000  0.037  0.000  0.000  0.000  0.000  0.000  0.000  0.000  0.000  0.000  0.000  0.000  0.000  0.000  0.000  0.037
    3  0.000  0.020  0.001  0.003  0.000  0.000  0.000  0.000  0.000  0.000  0.000  0.000  0.000  0.000  0.000  0.000  0.023
    4  0.000  0.020  0.001  0.003  0.000  0.000  0.000  0.000  0.000  0.000  0.000  0.000  0.000  0.000  0.000  0.000  0.023
    5  0.000  0.013  0.000  0.002  0.000  0.000  0.000  0.000  0.000  0.000  0.000  0.000  0.000  0.000  0.000  0.000  0.015
    6  0.000  0.037  0.000  0.000  0.000  0.000  0.000  0.000  0.000  0.000  0.000  0.000  0.000  0.000  0.000  0.000  0.037
    7  0.000  0.020  0.001  0.003  0.000  0.000  0.000  0.000  0.000  0.000  0.000  0.000  0.000  0.000  0.000  0.000  0.023
    8  0.000  0.013  0.000  0.002  0.000  0.000  0.000  0.000  0.000  0.000  0.000  0.000  0.000  0.000  0.000  0.000  0.015
    9  0.000  0.013  0.000  0.002  0.000  0.000  0.000  0.000  0.000  0.000  0.000  0.000  0.000  0.000  0.000  0.000  0.015
   10  0.000  0.020  0.001  0.003  0.000  0.000  0.000  0.000  0.000  0.000  0.000  0.000  0.000  0.000  0.000  0.000  0.023
   11  0.000  0.020  0.001  0.003  0.000  0.000  0.000  0.000  0.000  0.000  0.000  0.000  0.000  0.000  0.000  0.000  0.023
   12  0.000  0.037  0.000  0.000  0.000  0.000  0.000  0.000  0.000  0.000  0.000  0.000  0.000  0.000  0.000  0.000  0.037
   13  0.000  0.013  0.000  0.002  0.000  0.000  0.000  0.000  0.000  0.000  0.000  0.000  0.000  0.000  0.000  0.000  0.015
   14  0.000  0.013  0.000  0.002  0.000  0.000  0.000  0.000  0.000  0.000  0.000  0.000  0.000  0.000  0.000  0.000  0.015
   15  0.000  0.020  0.001  0.003  0.000  0.000  0.000  0.000  0.000  0.000  0.000  0.000  0.000  0.000  0.000  0.000  0.023
   16  0.000  0.037  0.000  0.000  0.000  0.000  0.000  0.000  0.000  0.000  0.000  0.000  0.000  0.000  0.000  0.000  0.037
   17  0.000  0.013  0.000  0.002  0.000  0.000  0.000  0.000  0.000  0.000  0.000  0.000  0.000  0.000  0.000  0.000  0.015
   18  0.000  0.020  0.001  0.003  0.000  0.000  0.000  0.000  0.000  0.000  0.000  0.000  0.000  0.000  0.000  0.000  0.023
   19  0.000  0.020  0.001  0.003  0.000  0.000  0.000  0.000  0.000  0.000  0.000  0.000  0.000  0.000  0.000  0.000  0.023
   20  0.000  0.013  0.000  0.002  0.000  0.000  0.000  0.000  0.000  0.000  0.000  0.000  0.000  0.000  0.000  0.000  0.015
   21  0.000  0.000  0.000  0.000  0.001  0.000  0.000  0.000  0.000  0.000  0.000  0.000  0.000  0.000  0.000  0.000  0.002
   22  0.000  0.000  0.000  0.000  0.001  0.000  0.000  0.000  0.000  0.000  0.000  0.000  0.000  0.000  0.000  0.000  0.002
   23  0.000  0.000  0.000  0.000  0.001  0.000  0.000  0.000  0.000  0.000  0.000  0.000  0.000  0.000  0.000  0.000  0.002
   24  0.000  0.000  0.000  0.000  0.001  0.000  0.000  0.000  0.000  0.000  0.000  0.000  0.000  0.000  0.000  0.000  0.002
   25  0.000  0.000  0.001  0.003  0.000  0.000  0.000  0.000  0.000  0.000  0.000  0.000  0.000  0.000  0.000  0.000  0.004
   26  0.000  0.000  0.001  0.003  0.000  0.000  0.000  0.000  0.000  0.000  0.000  0.000  0.000  0.000  0.000  0.000  0.004
   27  0.000  0.000  0.001  0.003  0.000  0.000  0.000  0.000  0.000  0.000  0.000  0.000  0.000  0.000  0.000  0.000  0.004
   28  0.000  0.000  0.001  0.003  0.000  0.000  0.000  0.000  0.000  0.000  0.000  0.000  0.000  0.000  0.000  0.000  0.004
   29  0.000  0.000  0.001  0.003  0.000  0.000  0.000  0.000  0.000  0.000  0.000  0.000  0.000  0.000  0.000  0.000  0.004
   30  0.000  0.000  0.001  0.003  0.000  0.000  0.000  0.000  0.000  0.000  0.000  0.000  0.000  0.000  0.000  0.000  0.004
   31  0.000  0.000  0.001  0.003  0.000  0.000  0.000  0.000  0.000  0.000  0.000  0.000  0.000  0.000  0.000  0.000  0.004
   32  0.000  0.000  0.001  0.003  0.000  0.000  0.000  0.000  0.000  0.000  0.000  0.000  0.000  0.000  0.000  0.000  0.004
   33  0.000  0.000  0.000  0.000  0.001  0.000  0.000  0.000  0.000  0.000  0.000  0.000  0.000  0.000  0.000  0.000  0.002
   34  0.000  0.000  0.000  0.000  0.001  0.000  0.000  0.000  0.000  0.000  0.000  0.000  0.000  0.000  0.000  0.000  0.002
   35  0.000  0.000  0.000  0.000  0.001  0.000  0.000  0.000  0.000  0.000  0.000  0.000  0.000  0.000  0.000  0.000  0.002
   36  0.000  0.000  0.000  0.000  0.001  0.000  0.000  0.000  0.000  0.000  0.000  0.000  0.000  0.000  0.000  0.000  0.002
   37  0.012  0.006  0.000  0.001  0.000  0.000  0.000  0.000  0.000  0.000  0.000  0.000  0.000  0.000  0.000  0.000  0.020
   38  0.012  0.006  0.000  0.001  0.000  0.000  0.000  0.000  0.000  0.000  0.000  0.000  0.000  0.000  0.000  0.000  0.020
   39  0.005  0.001  0.000  0.001  0.000  0.000  0.000  0.000  0.000  0.000  0.000  0.000  0.000  0.000  0.000  0.000  0.008
   40  0.005  0.001  0.000  0.001  0.000  0.000  0.000  0.000  0.000  0.000  0.000  0.000  0.000  0.000  0.000  0.000  0.008
   41  0.005  0.001  0.000  0.001  0.000  0.000  0.000  0.000  0.000  0.000  0.000  0.000  0.000  0.000  0.000  0.000  0.008
   42  0.005  0.001  0.000  0.001  0.000  0.000  0.000  0.000  0.000  0.000  0.000  0.000  0.000  0.000  0.000  0.000  0.008
   43  0.012  0.006  0.000  0.001  0.000  0.000  0.000  0.000  0.000  0.000  0.000  0.000  0.000  0.000  0.000  0.000  0.020
   44  0.012  0.006  0.000  0.001  0.000  0.000  0.000  0.000  0.000  0.000  0.000  0.000  0.000  0.000  0.000  0.000  0.020
   45  0.012  0.006  0.000  0.001  0.000  0.000  0.000  0.000  0.000  0.000  0.000  0.000  0.000  0.000  0.000  0.000  0.020
   46  0.012  0.006  0.000  0.001  0.000  0.000  0.000  0.000  0.000  0.000  0.000  0.000  0.000  0.000  0.000  0.000  0.020
   47  0.005  0.001  0.000  0.001  0.000  0.000  0.000  0.000  0.000  0.000  0.000  0.000  0.000  0.000  0.000  0.000  0.008
   48  0.005  0.001  0.000  0.001  0.000  0.000  0.000  0.000  0.000  0.000  0.000  0.000  0.000  0.000  0.000  0.000  0.008
   49  0.005  0.001  0.000  0.001  0.000  0.000  0.000  0.000  0.000  0.000  0.000  0.000  0.000  0.000  0.000  0.000  0.008
   50  0.005  0.001  0.000  0.001  0.000  0.000  0.000  0.000  0.000  0.000  0.000  0.000  0.000  0.000  0.000  0.000  0.008
   51  0.012  0.006  0.000  0.001  0.000  0.000  0.000  0.000  0.000  0.000  0.000  0.000  0.000  0.000  0.000  0.000  0.020
   52  0.012  0.006  0.000  0.001  0.000  0.000  0.000  0.000  0.000  0.000  0.000  0.000  0.000  0.000  0.000  0.000  0.020
tot    0.140  0.469  0.016  0.074  0.012  0.003  0.002  0.001  0.001  0.001  0.001  0.003  0.001  0.004  0.001  0.004  0.731
```

The filled states of r²SCAN, per eV and atom, summed from VASP's projections with a Gaussian of standard deviation 0.15 eV, and the two spectra in barns per eV and atom, are below. Rows with next to no filled states are left out.

| Binding energy (eV) | O s | O p | Ca s | Ca p | Ca d | Br s | Br p | Ba s | Ba p | Ba d | Pb s | Pb p | Pb d | Pb f | At 1.5 keV | At 6 keV |
| --- | --- | --- | --- | --- | --- | --- | --- | --- | --- | --- | --- | --- | --- | --- | --- | --- |
| -0.4 | 0.000 | 0.001 | 0.000 | 0.000 | 0.000 | 0.000 | 0.000 | 0.000 | 0.000 | 0.000 | 0.000 | 0.000 | 0.000 | 0.000 | 9.7 | 0.522 |
| -0.2 | 0.000 | 0.019 | 0.000 | 0.000 | 0.000 | 0.000 | 0.003 | 0.000 | 0.000 | 0.000 | 0.006 | 0.005 | 0.000 | 0.000 | 34 | 1.82 |
| 0.0 | 0.000 | 0.100 | 0.000 | 0.000 | 0.001 | 0.000 | 0.016 | 0.000 | 0.000 | 0.000 | 0.031 | 0.024 | 0.001 | 0.002 | 71 | 3.76 |
| 0.2 | 0.000 | 0.138 | 0.000 | 0.000 | 0.002 | 0.000 | 0.024 | 0.000 | 0.000 | 0.001 | 0.042 | 0.033 | 0.002 | 0.003 | 98.7 | 5.09 |
| 0.4 | 0.000 | 0.107 | 0.000 | 0.000 | 0.001 | 0.000 | 0.022 | 0.000 | 0.000 | 0.000 | 0.028 | 0.020 | 0.001 | 0.002 | 121 | 5.89 |
| 0.6 | 0.001 | 0.236 | 0.000 | 0.002 | 0.002 | 0.000 | 0.042 | 0.000 | 0.002 | 0.001 | 0.045 | 0.034 | 0.003 | 0.004 | 161 | 7.29 |
| 0.8 | 0.001 | 0.412 | 0.000 | 0.003 | 0.004 | 0.000 | 0.059 | 0.000 | 0.004 | 0.002 | 0.047 | 0.045 | 0.006 | 0.006 | 203 | 8.54 |
| 1.0 | 0.001 | 0.481 | 0.001 | 0.004 | 0.006 | 0.000 | 0.053 | 0.000 | 0.006 | 0.003 | 0.027 | 0.035 | 0.008 | 0.007 | 232 | 8.99 |
| 1.2 | 0.001 | 0.538 | 0.001 | 0.004 | 0.011 | 0.000 | 0.072 | 0.001 | 0.005 | 0.004 | 0.023 | 0.032 | 0.010 | 0.007 | 276 | 9.93 |
| 1.4 | 0.001 | 0.593 | 0.001 | 0.004 | 0.014 | 0.000 | 0.129 | 0.001 | 0.006 | 0.006 | 0.025 | 0.036 | 0.014 | 0.008 | 351 | 12.1 |
| 1.6 | 0.001 | 0.559 | 0.001 | 0.005 | 0.012 | 0.000 | 0.202 | 0.001 | 0.007 | 0.006 | 0.024 | 0.041 | 0.017 | 0.007 | 425 | 14.3 |
| 1.8 | 0.001 | 0.455 | 0.003 | 0.004 | 0.009 | 0.001 | 0.244 | 0.001 | 0.006 | 0.005 | 0.019 | 0.044 | 0.017 | 0.005 | 453 | 15.2 |
| 2.0 | 0.002 | 0.398 | 0.004 | 0.003 | 0.008 | 0.001 | 0.199 | 0.001 | 0.004 | 0.003 | 0.015 | 0.049 | 0.016 | 0.004 | 430 | 14.7 |
| 2.2 | 0.002 | 0.392 | 0.005 | 0.003 | 0.008 | 0.001 | 0.158 | 0.001 | 0.004 | 0.003 | 0.013 | 0.056 | 0.016 | 0.004 | 395 | 13.7 |
| 2.4 | 0.002 | 0.334 | 0.004 | 0.004 | 0.007 | 0.001 | 0.160 | 0.001 | 0.004 | 0.003 | 0.010 | 0.053 | 0.014 | 0.003 | 376 | 13.2 |
| 2.6 | 0.002 | 0.285 | 0.002 | 0.004 | 0.006 | 0.001 | 0.183 | 0.001 | 0.004 | 0.003 | 0.009 | 0.055 | 0.012 | 0.002 | 372 | 13 |
| 2.8 | 0.002 | 0.237 | 0.002 | 0.003 | 0.005 | 0.001 | 0.189 | 0.001 | 0.003 | 0.002 | 0.007 | 0.056 | 0.010 | 0.002 | 364 | 12.8 |
| 3.0 | 0.002 | 0.206 | 0.002 | 0.003 | 0.005 | 0.001 | 0.169 | 0.000 | 0.003 | 0.002 | 0.006 | 0.060 | 0.008 | 0.001 | 350 | 12.5 |
| 3.2 | 0.002 | 0.207 | 0.002 | 0.003 | 0.005 | 0.001 | 0.167 | 0.000 | 0.004 | 0.002 | 0.005 | 0.071 | 0.008 | 0.001 | 331 | 12 |
| 3.4 | 0.002 | 0.176 | 0.002 | 0.003 | 0.004 | 0.000 | 0.161 | 0.000 | 0.004 | 0.002 | 0.004 | 0.068 | 0.006 | 0.000 | 282 | 10.3 |
| 3.6 | 0.001 | 0.091 | 0.002 | 0.001 | 0.002 | 0.000 | 0.098 | 0.000 | 0.002 | 0.001 | 0.003 | 0.038 | 0.003 | 0.000 | 189 | 6.92 |
| 3.8 | 0.000 | 0.024 | 0.001 | 0.000 | 0.001 | 0.000 | 0.029 | 0.000 | 0.001 | 0.000 | 0.001 | 0.011 | 0.001 | 0.000 | 90.7 | 3.31 |
| 4.0 | 0.000 | 0.003 | 0.000 | 0.000 | 0.000 | 0.000 | 0.003 | 0.000 | 0.000 | 0.000 | 0.000 | 0.001 | 0.000 | 0.000 | 29.1 | 1.06 |
| 5.4 | 0.000 | 0.000 | 0.000 | 0.000 | 0.000 | 0.000 | 0.000 | 0.000 | 0.000 | 0.000 | 0.002 | 0.000 | 0.000 | 0.000 | 6.87 | 0.468 |
| 5.6 | 0.001 | 0.003 | 0.000 | 0.000 | 0.000 | 0.000 | 0.000 | 0.000 | 0.000 | 0.000 | 0.012 | 0.000 | 0.000 | 0.000 | 22.4 | 1.51 |
| 5.8 | 0.004 | 0.009 | 0.000 | 0.000 | 0.000 | 0.000 | 0.001 | 0.000 | 0.000 | 0.000 | 0.041 | 0.001 | 0.000 | 0.000 | 51.7 | 3.49 |
| 6.0 | 0.009 | 0.020 | 0.000 | 0.000 | 0.000 | 0.000 | 0.002 | 0.000 | 0.000 | 0.000 | 0.086 | 0.001 | 0.001 | 0.000 | 87.8 | 5.91 |
| 6.2 | 0.012 | 0.028 | 0.000 | 0.000 | 0.000 | 0.000 | 0.003 | 0.000 | 0.000 | 0.000 | 0.122 | 0.002 | 0.001 | 0.000 | 112 | 7.56 |
| 6.4 | 0.010 | 0.024 | 0.000 | 0.000 | 0.000 | 0.000 | 0.003 | 0.000 | 0.000 | 0.000 | 0.105 | 0.002 | 0.001 | 0.000 | 118 | 7.95 |
| 6.6 | 0.009 | 0.020 | 0.000 | 0.000 | 0.000 | 0.001 | 0.003 | 0.000 | 0.000 | 0.000 | 0.094 | 0.002 | 0.001 | 0.000 | 125 | 8.41 |
| 6.8 | 0.011 | 0.027 | 0.000 | 0.000 | 0.000 | 0.001 | 0.004 | 0.000 | 0.001 | 0.000 | 0.133 | 0.002 | 0.002 | 0.000 | 150 | 10.2 |
| 7.0 | 0.012 | 0.037 | 0.000 | 0.000 | 0.000 | 0.002 | 0.006 | 0.000 | 0.001 | 0.000 | 0.172 | 0.003 | 0.002 | 0.000 | 186 | 12.7 |
| 7.2 | 0.013 | 0.050 | 0.000 | 0.000 | 0.000 | 0.002 | 0.007 | 0.000 | 0.002 | 0.000 | 0.219 | 0.003 | 0.002 | 0.000 | 213 | 14.7 |
| 7.4 | 0.011 | 0.053 | 0.000 | 0.000 | 0.000 | 0.002 | 0.007 | 0.000 | 0.003 | 0.000 | 0.224 | 0.003 | 0.002 | 0.000 | 212 | 14.7 |
| 7.6 | 0.006 | 0.043 | 0.000 | 0.000 | 0.000 | 0.002 | 0.005 | 0.000 | 0.002 | 0.000 | 0.179 | 0.002 | 0.001 | 0.000 | 176 | 12.3 |
| 7.8 | 0.003 | 0.030 | 0.000 | 0.000 | 0.000 | 0.002 | 0.003 | 0.000 | 0.001 | 0.000 | 0.122 | 0.001 | 0.001 | 0.000 | 117 | 8.32 |
| 8.0 | 0.001 | 0.010 | 0.000 | 0.000 | 0.000 | 0.001 | 0.001 | 0.000 | 0.000 | 0.000 | 0.040 | 0.000 | 0.000 | 0.000 | 58.3 | 4.16 |
| 8.2 | 0.000 | 0.001 | 0.000 | 0.000 | 0.000 | 0.000 | 0.000 | 0.000 | 0.000 | 0.000 | 0.004 | 0.000 | 0.000 | 0.000 | 19.3 | 1.39 |
| 10.6 | 0.000 | 0.000 | 0.000 | 0.000 | 0.000 | 0.000 | 0.000 | 0.000 | 0.002 | 0.000 | 0.000 | 0.000 | 0.000 | 0.000 | 73.8 | 3.62 |
| 10.8 | 0.001 | 0.001 | 0.000 | 0.000 | 0.000 | 0.000 | 0.000 | 0.000 | 0.061 | 0.000 | 0.000 | 0.000 | 0.000 | 0.000 | 293 | 14.4 |
| 11.0 | 0.008 | 0.006 | 0.000 | 0.000 | 0.000 | 0.001 | 0.000 | 0.000 | 0.457 | 0.000 | 0.002 | 0.000 | 0.002 | 0.000 | 663 | 32.6 |
| 11.2 | 0.013 | 0.010 | 0.000 | 0.000 | 0.000 | 0.002 | 0.000 | 0.000 | 0.868 | 0.000 | 0.003 | 0.001 | 0.003 | 0.000 | 855 | 42 |
| 11.4 | 0.005 | 0.004 | 0.000 | 0.000 | 0.000 | 0.001 | 0.000 | 0.000 | 0.404 | 0.000 | 0.002 | 0.000 | 0.001 | 0.000 | 626 | 30.8 |
| 11.6 | 0.000 | 0.000 | 0.000 | 0.000 | 0.000 | 0.000 | 0.000 | 0.000 | 0.039 | 0.000 | 0.000 | 0.000 | 0.000 | 0.000 | 258 | 12.7 |
| 11.8 | 0.000 | 0.000 | 0.000 | 0.000 | 0.000 | 0.000 | 0.000 | 0.000 | 0.001 | 0.000 | 0.000 | 0.000 | 0.000 | 0.000 | 59.3 | 2.92 |
| 14.0 | 0.000 | 0.000 | 0.000 | 0.000 | 0.000 | 0.002 | 0.000 | 0.000 | 0.000 | 0.000 | 0.000 | 0.000 | 0.000 | 0.000 | 96.8 | 5.02 |
| 14.2 | 0.003 | 0.000 | 0.000 | 0.000 | 0.000 | 0.062 | 0.000 | 0.000 | 0.000 | 0.000 | 0.000 | 0.000 | 0.011 | 0.000 | 380 | 19.2 |
| 14.4 | 0.020 | 0.000 | 0.000 | 0.001 | 0.000 | 0.381 | 0.000 | 0.000 | 0.001 | 0.000 | 0.001 | 0.001 | 0.080 | 0.000 | 930 | 44.7 |
| 14.6 | 0.065 | 0.000 | 0.000 | 0.002 | 0.000 | 0.449 | 0.000 | 0.000 | 0.002 | 0.000 | 0.001 | 0.002 | 0.242 | 0.000 | 1560 | 69.8 |
| 14.8 | 0.137 | 0.001 | 0.000 | 0.002 | 0.001 | 0.130 | 0.000 | 0.000 | 0.003 | 0.000 | 0.002 | 0.004 | 0.503 | 0.000 | 2000 | 83.2 |
| 15.0 | 0.121 | 0.002 | 0.000 | 0.003 | 0.001 | 0.034 | 0.000 | 0.000 | 0.003 | 0.000 | 0.004 | 0.003 | 0.503 | 0.000 | 2260 | 90.1 |
| 15.2 | 0.073 | 0.002 | 0.000 | 0.002 | 0.000 | 0.018 | 0.000 | 0.000 | 0.002 | 0.000 | 0.005 | 0.002 | 0.460 | 0.000 | 3100 | 122 |
| 15.4 | 0.048 | 0.003 | 0.000 | 0.002 | 0.000 | 0.012 | 0.000 | 0.000 | 0.001 | 0.000 | 0.004 | 0.001 | 1.104 | 0.000 | 5280 | 209 |
| 15.6 | 0.035 | 0.005 | 0.000 | 0.002 | 0.000 | 0.006 | 0.000 | 0.000 | 0.001 | 0.000 | 0.004 | 0.001 | 2.622 | 0.000 | 7640 | 303 |
| 15.8 | 0.030 | 0.008 | 0.000 | 0.002 | 0.000 | 0.003 | 0.000 | 0.000 | 0.001 | 0.000 | 0.002 | 0.000 | 2.122 | 0.000 | 8500 | 338 |
| 16.0 | 0.023 | 0.007 | 0.000 | 0.001 | 0.000 | 0.006 | 0.000 | 0.000 | 0.001 | 0.000 | 0.002 | 0.000 | 2.012 | 0.000 | 8620 | 343 |
| 16.2 | 0.026 | 0.004 | 0.000 | 0.001 | 0.000 | 0.017 | 0.000 | 0.000 | 0.000 | 0.000 | 0.003 | 0.000 | 2.826 | 0.000 | 8030 | 319 |
| 16.4 | 0.014 | 0.001 | 0.000 | 0.001 | 0.000 | 0.011 | 0.000 | 0.000 | 0.000 | 0.000 | 0.002 | 0.000 | 1.394 | 0.000 | 5410 | 215 |
| 16.6 | 0.002 | 0.000 | 0.000 | 0.000 | 0.000 | 0.001 | 0.000 | 0.000 | 0.000 | 0.000 | 0.000 | 0.000 | 0.147 | 0.000 | 2220 | 88.5 |
| 16.8 | 0.000 | 0.000 | 0.000 | 0.000 | 0.000 | 0.000 | 0.000 | 0.000 | 0.000 | 0.000 | 0.000 | 0.000 | 0.003 | 0.000 | 524 | 20.8 |
| 17.2 | 0.001 | 0.000 | 0.000 | 0.000 | 0.000 | 0.000 | 0.000 | 0.000 | 0.000 | 0.000 | 0.000 | 0.000 | 0.000 | 0.000 | 51.7 | 1.66 |
| 17.4 | 0.023 | 0.000 | 0.000 | 0.002 | 0.000 | 0.000 | 0.000 | 0.000 | 0.000 | 0.000 | 0.001 | 0.000 | 0.009 | 0.000 | 190 | 5.95 |
| 17.6 | 0.165 | 0.000 | 0.000 | 0.012 | 0.000 | 0.000 | 0.000 | 0.000 | 0.001 | 0.000 | 0.005 | 0.003 | 0.064 | 0.001 | 482 | 15.1 |
| 17.8 | 0.298 | 0.001 | 0.000 | 0.033 | 0.000 | 0.000 | 0.000 | 0.000 | 0.001 | 0.000 | 0.010 | 0.005 | 0.116 | 0.001 | 883 | 27.7 |
| 18.0 | 0.467 | 0.002 | 0.001 | 0.070 | 0.001 | 0.000 | 0.000 | 0.001 | 0.003 | 0.000 | 0.014 | 0.009 | 0.194 | 0.002 | 1280 | 40.1 |
| 18.2 | 0.651 | 0.003 | 0.001 | 0.061 | 0.002 | 0.000 | 0.000 | 0.001 | 0.004 | 0.000 | 0.016 | 0.013 | 0.280 | 0.003 | 1360 | 43.1 |
| 18.4 | 0.333 | 0.001 | 0.001 | 0.018 | 0.001 | 0.000 | 0.000 | 0.000 | 0.002 | 0.000 | 0.008 | 0.007 | 0.142 | 0.001 | 945 | 30.1 |
| 18.6 | 0.039 | 0.000 | 0.000 | 0.001 | 0.000 | 0.000 | 0.000 | 0.000 | 0.000 | 0.000 | 0.001 | 0.001 | 0.017 | 0.000 | 395 | 12.6 |
| 18.8 | 0.001 | 0.000 | 0.000 | 0.000 | 0.000 | 0.000 | 0.000 | 0.000 | 0.000 | 0.000 | 0.000 | 0.000 | 0.000 | 0.000 | 94.9 | 3.04 |
| 19.8 | 0.001 | 0.000 | 0.000 | 0.010 | 0.000 | 0.000 | 0.000 | 0.000 | 0.000 | 0.000 | 0.000 | 0.000 | 0.000 | 0.000 | 135 | 1.83 |
| 20.0 | 0.013 | 0.000 | 0.000 | 0.209 | 0.000 | 0.000 | 0.000 | 0.000 | 0.000 | 0.000 | 0.000 | 0.000 | 0.001 | 0.000 | 419 | 5.68 |
| 20.2 | 0.056 | 0.001 | 0.000 | 0.878 | 0.000 | 0.000 | 0.000 | 0.000 | 0.000 | 0.000 | 0.002 | 0.001 | 0.005 | 0.000 | 716 | 9.71 |
| 20.4 | 0.051 | 0.001 | 0.000 | 0.756 | 0.000 | 0.000 | 0.000 | 0.000 | 0.000 | 0.000 | 0.002 | 0.001 | 0.005 | 0.000 | 678 | 9.2 |
| 20.6 | 0.009 | 0.000 | 0.000 | 0.131 | 0.000 | 0.000 | 0.000 | 0.000 | 0.000 | 0.000 | 0.000 | 0.000 | 0.001 | 0.000 | 354 | 4.82 |
| 20.8 | 0.000 | 0.000 | 0.000 | 0.004 | 0.000 | 0.000 | 0.000 | 0.000 | 0.000 | 0.000 | 0.000 | 0.000 | 0.000 | 0.000 | 102 | 1.39 |
| 26.0 | 0.000 | 0.000 | 0.000 | 0.000 | 0.000 | 0.000 | 0.000 | 0.006 | 0.000 | 0.000 | 0.000 | 0.000 | 0.000 | 0.000 | 83.5 | 5.79 |
| 26.2 | 0.000 | 0.000 | 0.000 | 0.000 | 0.000 | 0.000 | 0.000 | 0.118 | 0.000 | 0.000 | 0.000 | 0.000 | 0.000 | 0.000 | 228 | 15.9 |
| 26.4 | 0.001 | 0.000 | 0.000 | 0.000 | 0.000 | 0.000 | 0.000 | 0.366 | 0.000 | 0.000 | 0.000 | 0.000 | 0.000 | 0.000 | 338 | 23.4 |
| 26.6 | 0.000 | 0.000 | 0.000 | 0.000 | 0.000 | 0.000 | 0.000 | 0.191 | 0.000 | 0.000 | 0.000 | 0.000 | 0.000 | 0.000 | 270 | 18.7 |
| 26.8 | 0.000 | 0.000 | 0.000 | 0.000 | 0.000 | 0.000 | 0.000 | 0.017 | 0.000 | 0.000 | 0.000 | 0.000 | 0.000 | 0.000 | 116 | 8.06 |

The peaks at 1.5 keV are below. A peak's place in LAK is the energy that has the same share of the electrons above it.

| Phase | Binding energy (eV) | In LAK (eV) | Height (b/eV per atom) | Made of |
| --- | --- | --- | --- | --- |
| F1-1 | 1.8 ± 0.1 | 1.9 | 453 | Br p 59%, Pb d 14% |
| F1-1 | 7.3 ± <0.1 | 7.3 | 217 | Pb s 81% |
| F1-1 | 11.2 ± 0.1 | 11.3 | 855 | Ba p 97% |
| F1-1 | 16.0 ± 0.2 | 16.2 | 8620 | Pb d 99% |
| F1-1 | 18.1 ± 0.4 | 18.5 | 1380 | Pb d 56%, O s 38% |
| F1-1 | 20.3 ± 0.3 | 20.6 | 750 | Ca p 92% |
| F1-1 | 26.4 ± 0.1 | 26.5 | 338 | Ba s 100% |

### PbO, a competing phase

In r²SCAN, on a 6×5×1 mesh, the highest filled level is at 2.4636 eV. The settings and the last cycles are below, and then, as a sample of VASP's projections, those of the highest filled band at the first k-point. The atoms are 32 O, 32 Pb, in that order.

```
ENCUT = 500
ISMEAR = 0
SIGMA = 0.03
METAGGA = R2SCAN
LORBIT = 1
RWIGS = 0.85 1.45

       N       E                     dE             d eps       ncg     rms          rms(c)
DAV:   7    -0.206541262439E+04   -0.37621E-04   -0.13737E-03 11040   0.131E-01    0.426E-02
DAV:   8    -0.206541261392E+04    0.10466E-04   -0.19244E-04  7856   0.865E-02
   1 F= -.20654126E+04 E0= -.20654126E+04  d E =-.300982E-25

band   352 # energy    2.46357802 # occ.  2.00000000
ion      s     py     pz     px    dxy    dyz    dz2    dxz  x2-y2  fy3x2   fxyz   fyz2    fz3   fxz2   fzx2    fx3    tot
    1  0.000  0.001  0.000  0.008  0.000  0.000  0.000  0.000  0.000  0.000  0.000  0.000  0.000  0.000  0.000  0.000  0.009
    2  0.000  0.000  0.000  0.026  0.000  0.000  0.000  0.000  0.000  0.000  0.000  0.000  0.000  0.000  0.000  0.000  0.026
    3  0.000  0.000  0.000  0.026  0.000  0.000  0.000  0.000  0.000  0.000  0.000  0.000  0.000  0.000  0.000  0.000  0.026
    4  0.000  0.000  0.000  0.026  0.000  0.000  0.000  0.000  0.000  0.000  0.000  0.000  0.000  0.000  0.000  0.000  0.026
    5  0.000  0.000  0.000  0.026  0.000  0.000  0.000  0.000  0.000  0.000  0.000  0.000  0.000  0.000  0.000  0.000  0.026
    6  0.000  0.001  0.000  0.008  0.000  0.000  0.000  0.000  0.000  0.000  0.000  0.000  0.000  0.000  0.000  0.000  0.009
    7  0.000  0.000  0.000  0.026  0.000  0.000  0.000  0.000  0.000  0.000  0.000  0.000  0.000  0.000  0.000  0.000  0.026
    8  0.000  0.000  0.000  0.018  0.000  0.000  0.000  0.000  0.000  0.000  0.000  0.000  0.000  0.000  0.000  0.000  0.019
    9  0.000  0.001  0.000  0.001  0.000  0.000  0.000  0.000  0.000  0.000  0.000  0.000  0.000  0.000  0.000  0.000  0.002
   10  0.000  0.000  0.000  0.026  0.000  0.000  0.000  0.000  0.000  0.000  0.000  0.000  0.000  0.000  0.000  0.000  0.026
   11  0.000  0.001  0.000  0.001  0.000  0.000  0.000  0.000  0.000  0.000  0.000  0.000  0.000  0.000  0.000  0.000  0.002
   12  0.000  0.001  0.000  0.001  0.000  0.000  0.000  0.000  0.000  0.000  0.000  0.000  0.000  0.000  0.000  0.000  0.002
   13  0.000  0.000  0.000  0.018  0.000  0.000  0.000  0.000  0.000  0.000  0.000  0.000  0.000  0.000  0.000  0.000  0.019
   14  0.000  0.001  0.000  0.001  0.000  0.000  0.000  0.000  0.000  0.000  0.000  0.000  0.000  0.000  0.000  0.000  0.002
   15  0.000  0.001  0.000  0.001  0.000  0.000  0.000  0.000  0.000  0.000  0.000  0.000  0.000  0.000  0.000  0.000  0.002
   16  0.000  0.000  0.000  0.018  0.000  0.000  0.000  0.000  0.000  0.000  0.000  0.000  0.000  0.000  0.000  0.000  0.019
   17  0.000  0.001  0.000  0.001  0.000  0.000  0.000  0.000  0.000  0.000  0.000  0.000  0.000  0.000  0.000  0.000  0.002
   18  0.000  0.000  0.000  0.018  0.000  0.000  0.000  0.000  0.000  0.000  0.000  0.000  0.000  0.000  0.000  0.000  0.019
   19  0.000  0.001  0.000  0.008  0.000  0.000  0.000  0.000  0.000  0.000  0.000  0.000  0.000  0.000  0.000  0.000  0.009
   20  0.000  0.000  0.000  0.026  0.000  0.000  0.000  0.000  0.000  0.000  0.000  0.000  0.000  0.000  0.000  0.000  0.026
   21  0.000  0.001  0.000  0.001  0.000  0.000  0.000  0.000  0.000  0.000  0.000  0.000  0.000  0.000  0.000  0.000  0.002
   22  0.000  0.000  0.000  0.018  0.000  0.000  0.000  0.000  0.000  0.000  0.000  0.000  0.000  0.000  0.000  0.000  0.019
   23  0.000  0.001  0.000  0.008  0.000  0.000  0.000  0.000  0.000  0.000  0.000  0.000  0.000  0.000  0.000  0.000  0.009
   24  0.000  0.001  0.000  0.008  0.000  0.000  0.000  0.000  0.000  0.000  0.000  0.000  0.000  0.000  0.000  0.000  0.009
   25  0.000  0.001  0.000  0.001  0.000  0.000  0.000  0.000  0.000  0.000  0.000  0.000  0.000  0.000  0.000  0.000  0.002
   26  0.000  0.000  0.000  0.018  0.000  0.000  0.000  0.000  0.000  0.000  0.000  0.000  0.000  0.000  0.000  0.000  0.019
   27  0.000  0.000  0.000  0.018  0.000  0.000  0.000  0.000  0.000  0.000  0.000  0.000  0.000  0.000  0.000  0.000  0.019
   28  0.000  0.001  0.000  0.008  0.000  0.000  0.000  0.000  0.000  0.000  0.000  0.000  0.000  0.000  0.000  0.000  0.009
   29  0.000  0.001  0.000  0.008  0.000  0.000  0.000  0.000  0.000  0.000  0.000  0.000  0.000  0.000  0.000  0.000  0.009
   30  0.000  0.001  0.000  0.008  0.000  0.000  0.000  0.000  0.000  0.000  0.000  0.000  0.000  0.000  0.000  0.000  0.009
   31  0.000  0.000  0.000  0.026  0.000  0.000  0.000  0.000  0.000  0.000  0.000  0.000  0.000  0.000  0.000  0.000  0.026
   32  0.000  0.000  0.000  0.018  0.000  0.000  0.000  0.000  0.000  0.000  0.000  0.000  0.000  0.000  0.000  0.000  0.019
   33  0.008  0.000  0.000  0.001  0.000  0.000  0.000  0.000  0.001  0.000  0.000  0.000  0.000  0.000  0.000  0.000  0.009
   34  0.002  0.000  0.000  0.000  0.000  0.000  0.000  0.000  0.000  0.000  0.000  0.000  0.000  0.000  0.000  0.000  0.003
   35  0.008  0.000  0.000  0.001  0.000  0.000  0.000  0.000  0.001  0.000  0.000  0.000  0.000  0.000  0.000  0.000  0.009
   36  0.013  0.000  0.000  0.001  0.000  0.000  0.000  0.000  0.001  0.000  0.000  0.000  0.000  0.000  0.000  0.000  0.015
   37  0.016  0.000  0.000  0.001  0.000  0.000  0.000  0.000  0.001  0.000  0.000  0.000  0.000  0.000  0.000  0.000  0.018
   38  0.002  0.000  0.000  0.000  0.000  0.000  0.000  0.000  0.000  0.000  0.000  0.000  0.000  0.000  0.000  0.000  0.003
   39  0.002  0.000  0.000  0.000  0.000  0.000  0.000  0.000  0.000  0.000  0.000  0.000  0.000  0.000  0.000  0.000  0.003
   40  0.013  0.000  0.000  0.001  0.000  0.000  0.000  0.000  0.001  0.000  0.000  0.000  0.000  0.000  0.000  0.000  0.015
   41  0.016  0.000  0.000  0.001  0.000  0.000  0.000  0.000  0.001  0.000  0.000  0.000  0.000  0.000  0.000  0.000  0.018
   42  0.016  0.000  0.000  0.001  0.000  0.000  0.000  0.000  0.001  0.000  0.000  0.000  0.000  0.000  0.000  0.000  0.018
   43  0.016  0.000  0.000  0.001  0.000  0.000  0.000  0.000  0.001  0.000  0.000  0.000  0.000  0.000  0.000  0.000  0.018
   44  0.013  0.000  0.000  0.001  0.000  0.000  0.000  0.000  0.001  0.000  0.000  0.000  0.000  0.000  0.000  0.000  0.015
   45  0.002  0.000  0.000  0.000  0.000  0.000  0.000  0.000  0.000  0.000  0.000  0.000  0.000  0.000  0.000  0.000  0.003
   46  0.008  0.000  0.000  0.001  0.000  0.000  0.000  0.000  0.001  0.000  0.000  0.000  0.000  0.000  0.000  0.000  0.009
   47  0.008  0.000  0.000  0.001  0.000  0.000  0.000  0.000  0.001  0.000  0.000  0.000  0.000  0.000  0.000  0.000  0.009
   48  0.008  0.000  0.000  0.001  0.000  0.000  0.000  0.000  0.001  0.000  0.000  0.000  0.000  0.000  0.000  0.000  0.009
   49  0.000  0.000  0.000  0.000  0.000  0.000  0.000  0.000  0.000  0.000  0.000  0.000  0.000  0.000  0.000  0.000  0.000
   50  0.008  0.000  0.000  0.001  0.000  0.000  0.000  0.000  0.001  0.000  0.000  0.000  0.000  0.000  0.000  0.000  0.009
   51  0.000  0.000  0.000  0.000  0.000  0.000  0.000  0.000  0.000  0.000  0.000  0.000  0.000  0.000  0.000  0.000  0.000
   52  0.000  0.000  0.000  0.000  0.000  0.000  0.000  0.000  0.000  0.000  0.000  0.000  0.000  0.000  0.000  0.000  0.000
   53  0.013  0.000  0.000  0.001  0.000  0.000  0.000  0.000  0.001  0.000  0.000  0.000  0.000  0.000  0.000  0.000  0.015
   54  0.000  0.000  0.000  0.000  0.000  0.000  0.000  0.000  0.000  0.000  0.000  0.000  0.000  0.000  0.000  0.000  0.000
   55  0.002  0.000  0.000  0.000  0.000  0.000  0.000  0.000  0.000  0.000  0.000  0.000  0.000  0.000  0.000  0.000  0.003
   56  0.002  0.000  0.000  0.000  0.000  0.000  0.000  0.000  0.000  0.000  0.000  0.000  0.000  0.000  0.000  0.000  0.003
   57  0.013  0.000  0.000  0.001  0.000  0.000  0.000  0.000  0.001  0.000  0.000  0.000  0.000  0.000  0.000  0.000  0.015
   58  0.008  0.000  0.000  0.001  0.000  0.000  0.000  0.000  0.001  0.000  0.000  0.000  0.000  0.000  0.000  0.000  0.009
   59  0.008  0.000  0.000  0.001  0.000  0.000  0.000  0.000  0.001  0.000  0.000  0.000  0.000  0.000  0.000  0.000  0.009
   60  0.002  0.000  0.000  0.000  0.000  0.000  0.000  0.000  0.000  0.000  0.000  0.000  0.000  0.000  0.000  0.000  0.003
   61  0.013  0.000  0.000  0.001  0.000  0.000  0.000  0.000  0.001  0.000  0.000  0.000  0.000  0.000  0.000  0.000  0.015
   62  0.002  0.000  0.000  0.000  0.000  0.000  0.000  0.000  0.000  0.000  0.000  0.000  0.000  0.000  0.000  0.000  0.003
   63  0.013  0.000  0.000  0.001  0.000  0.000  0.000  0.000  0.001  0.000  0.000  0.000  0.000  0.000  0.000  0.000  0.015
   64  0.013  0.000  0.000  0.001  0.000  0.000  0.000  0.000  0.001  0.000  0.000  0.000  0.000  0.000  0.000  0.000  0.015
tot    0.245  0.023  0.000  0.440  0.000  0.001  0.006  0.001  0.017  0.000  0.000  0.000  0.000  0.002  0.001  0.003  0.741
```

In LAK, on a 6×5×1 mesh, the highest filled level is at 2.7716 eV. The settings and the last cycles are below, and then, as a sample of VASP's projections, those of the highest filled band at the first k-point. The atoms are 32 O, 32 Pb, in that order.

```
ENCUT = 500
ISMEAR = 0
SIGMA = 0.03
METAGGA = LAK
LORBIT = 1
RWIGS = 0.85 1.45

       N       E                     dE             d eps       ncg     rms          rms(c)
DAV:   9     0.150173999516E+04   -0.40358E-03   -0.92036E-04 12144   0.150E-01    0.460E-02
DAV:  10     0.150174005122E+04    0.56061E-04   -0.93560E-05  6080   0.105E-01
   1 F= 0.15017401E+04 E0= 0.15017401E+04  d E =-.100081E-22

band   352 # energy    2.77157819 # occ.  2.00000000
ion      s     py     pz     px    dxy    dyz    dz2    dxz  x2-y2  fy3x2   fxyz   fyz2    fz3   fxz2   fzx2    fx3    tot
    1  0.000  0.001  0.000  0.008  0.000  0.000  0.000  0.000  0.000  0.000  0.000  0.000  0.000  0.000  0.000  0.000  0.009
    2  0.000  0.000  0.000  0.025  0.000  0.000  0.000  0.000  0.000  0.000  0.000  0.000  0.000  0.000  0.000  0.000  0.025
    3  0.000  0.000  0.000  0.025  0.000  0.000  0.000  0.000  0.000  0.000  0.000  0.000  0.000  0.000  0.000  0.000  0.025
    4  0.000  0.000  0.000  0.025  0.000  0.000  0.000  0.000  0.000  0.000  0.000  0.000  0.000  0.000  0.000  0.000  0.025
    5  0.000  0.000  0.000  0.025  0.000  0.000  0.000  0.000  0.000  0.000  0.000  0.000  0.000  0.000  0.000  0.000  0.025
    6  0.000  0.001  0.000  0.008  0.000  0.000  0.000  0.000  0.000  0.000  0.000  0.000  0.000  0.000  0.000  0.000  0.009
    7  0.000  0.000  0.000  0.025  0.000  0.000  0.000  0.000  0.000  0.000  0.000  0.000  0.000  0.000  0.000  0.000  0.025
    8  0.000  0.000  0.000  0.018  0.000  0.000  0.000  0.000  0.000  0.000  0.000  0.000  0.000  0.000  0.000  0.000  0.019
    9  0.000  0.001  0.000  0.001  0.000  0.000  0.000  0.000  0.000  0.000  0.000  0.000  0.000  0.000  0.000  0.000  0.002
   10  0.000  0.000  0.000  0.025  0.000  0.000  0.000  0.000  0.000  0.000  0.000  0.000  0.000  0.000  0.000  0.000  0.025
   11  0.000  0.001  0.000  0.001  0.000  0.000  0.000  0.000  0.000  0.000  0.000  0.000  0.000  0.000  0.000  0.000  0.002
   12  0.000  0.001  0.000  0.001  0.000  0.000  0.000  0.000  0.000  0.000  0.000  0.000  0.000  0.000  0.000  0.000  0.002
   13  0.000  0.000  0.000  0.018  0.000  0.000  0.000  0.000  0.000  0.000  0.000  0.000  0.000  0.000  0.000  0.000  0.019
   14  0.000  0.001  0.000  0.001  0.000  0.000  0.000  0.000  0.000  0.000  0.000  0.000  0.000  0.000  0.000  0.000  0.002
   15  0.000  0.001  0.000  0.001  0.000  0.000  0.000  0.000  0.000  0.000  0.000  0.000  0.000  0.000  0.000  0.000  0.002
   16  0.000  0.000  0.000  0.018  0.000  0.000  0.000  0.000  0.000  0.000  0.000  0.000  0.000  0.000  0.000  0.000  0.019
   17  0.000  0.001  0.000  0.001  0.000  0.000  0.000  0.000  0.000  0.000  0.000  0.000  0.000  0.000  0.000  0.000  0.002
   18  0.000  0.000  0.000  0.018  0.000  0.000  0.000  0.000  0.000  0.000  0.000  0.000  0.000  0.000  0.000  0.000  0.019
   19  0.000  0.001  0.000  0.008  0.000  0.000  0.000  0.000  0.000  0.000  0.000  0.000  0.000  0.000  0.000  0.000  0.009
   20  0.000  0.000  0.000  0.025  0.000  0.000  0.000  0.000  0.000  0.000  0.000  0.000  0.000  0.000  0.000  0.000  0.025
   21  0.000  0.001  0.000  0.001  0.000  0.000  0.000  0.000  0.000  0.000  0.000  0.000  0.000  0.000  0.000  0.000  0.002
   22  0.000  0.000  0.000  0.018  0.000  0.000  0.000  0.000  0.000  0.000  0.000  0.000  0.000  0.000  0.000  0.000  0.019
   23  0.000  0.001  0.000  0.008  0.000  0.000  0.000  0.000  0.000  0.000  0.000  0.000  0.000  0.000  0.000  0.000  0.009
   24  0.000  0.001  0.000  0.008  0.000  0.000  0.000  0.000  0.000  0.000  0.000  0.000  0.000  0.000  0.000  0.000  0.009
   25  0.000  0.001  0.000  0.001  0.000  0.000  0.000  0.000  0.000  0.000  0.000  0.000  0.000  0.000  0.000  0.000  0.002
   26  0.000  0.000  0.000  0.018  0.000  0.000  0.000  0.000  0.000  0.000  0.000  0.000  0.000  0.000  0.000  0.000  0.019
   27  0.000  0.000  0.000  0.018  0.000  0.000  0.000  0.000  0.000  0.000  0.000  0.000  0.000  0.000  0.000  0.000  0.019
   28  0.000  0.001  0.000  0.008  0.000  0.000  0.000  0.000  0.000  0.000  0.000  0.000  0.000  0.000  0.000  0.000  0.009
   29  0.000  0.001  0.000  0.008  0.000  0.000  0.000  0.000  0.000  0.000  0.000  0.000  0.000  0.000  0.000  0.000  0.009
   30  0.000  0.001  0.000  0.008  0.000  0.000  0.000  0.000  0.000  0.000  0.000  0.000  0.000  0.000  0.000  0.000  0.009
   31  0.000  0.000  0.000  0.025  0.000  0.000  0.000  0.000  0.000  0.000  0.000  0.000  0.000  0.000  0.000  0.000  0.025
   32  0.000  0.000  0.000  0.018  0.000  0.000  0.000  0.000  0.000  0.000  0.000  0.000  0.000  0.000  0.000  0.000  0.019
   33  0.008  0.000  0.000  0.001  0.000  0.000  0.000  0.000  0.001  0.000  0.000  0.000  0.000  0.000  0.000  0.000  0.009
   34  0.002  0.000  0.000  0.000  0.000  0.000  0.000  0.000  0.000  0.000  0.000  0.000  0.000  0.000  0.000  0.000  0.003
   35  0.008  0.000  0.000  0.001  0.000  0.000  0.000  0.000  0.001  0.000  0.000  0.000  0.000  0.000  0.000  0.000  0.009
   36  0.013  0.000  0.000  0.001  0.000  0.000  0.000  0.000  0.001  0.000  0.000  0.000  0.000  0.000  0.000  0.000  0.016
   37  0.016  0.000  0.000  0.001  0.000  0.000  0.000  0.000  0.001  0.000  0.000  0.000  0.000  0.000  0.000  0.000  0.019
   38  0.002  0.000  0.000  0.000  0.000  0.000  0.000  0.000  0.000  0.000  0.000  0.000  0.000  0.000  0.000  0.000  0.003
   39  0.002  0.000  0.000  0.000  0.000  0.000  0.000  0.000  0.000  0.000  0.000  0.000  0.000  0.000  0.000  0.000  0.003
   40  0.013  0.000  0.000  0.001  0.000  0.000  0.000  0.000  0.001  0.000  0.000  0.000  0.000  0.000  0.000  0.000  0.016
   41  0.016  0.000  0.000  0.001  0.000  0.000  0.000  0.000  0.001  0.000  0.000  0.000  0.000  0.000  0.000  0.000  0.019
   42  0.016  0.000  0.000  0.001  0.000  0.000  0.000  0.000  0.001  0.000  0.000  0.000  0.000  0.000  0.000  0.000  0.019
   43  0.016  0.000  0.000  0.001  0.000  0.000  0.000  0.000  0.001  0.000  0.000  0.000  0.000  0.000  0.000  0.000  0.019
   44  0.013  0.000  0.000  0.001  0.000  0.000  0.000  0.000  0.001  0.000  0.000  0.000  0.000  0.000  0.000  0.000  0.016
   45  0.002  0.000  0.000  0.000  0.000  0.000  0.000  0.000  0.000  0.000  0.000  0.000  0.000  0.000  0.000  0.000  0.003
   46  0.008  0.000  0.000  0.001  0.000  0.000  0.000  0.000  0.001  0.000  0.000  0.000  0.000  0.000  0.000  0.000  0.009
   47  0.008  0.000  0.000  0.001  0.000  0.000  0.000  0.000  0.001  0.000  0.000  0.000  0.000  0.000  0.000  0.000  0.009
   48  0.008  0.000  0.000  0.001  0.000  0.000  0.000  0.000  0.001  0.000  0.000  0.000  0.000  0.000  0.000  0.000  0.009
   49  0.000  0.000  0.000  0.000  0.000  0.000  0.000  0.000  0.000  0.000  0.000  0.000  0.000  0.000  0.000  0.000  0.000
   50  0.008  0.000  0.000  0.001  0.000  0.000  0.000  0.000  0.001  0.000  0.000  0.000  0.000  0.000  0.000  0.000  0.009
   51  0.000  0.000  0.000  0.000  0.000  0.000  0.000  0.000  0.000  0.000  0.000  0.000  0.000  0.000  0.000  0.000  0.000
   52  0.000  0.000  0.000  0.000  0.000  0.000  0.000  0.000  0.000  0.000  0.000  0.000  0.000  0.000  0.000  0.000  0.000
   53  0.013  0.000  0.000  0.001  0.000  0.000  0.000  0.000  0.001  0.000  0.000  0.000  0.000  0.000  0.000  0.000  0.016
   54  0.000  0.000  0.000  0.000  0.000  0.000  0.000  0.000  0.000  0.000  0.000  0.000  0.000  0.000  0.000  0.000  0.000
   55  0.002  0.000  0.000  0.000  0.000  0.000  0.000  0.000  0.000  0.000  0.000  0.000  0.000  0.000  0.000  0.000  0.003
   56  0.002  0.000  0.000  0.000  0.000  0.000  0.000  0.000  0.000  0.000  0.000  0.000  0.000  0.000  0.000  0.000  0.003
   57  0.013  0.000  0.000  0.001  0.000  0.000  0.000  0.000  0.001  0.000  0.000  0.000  0.000  0.000  0.000  0.000  0.016
   58  0.008  0.000  0.000  0.001  0.000  0.000  0.000  0.000  0.001  0.000  0.000  0.000  0.000  0.000  0.000  0.000  0.009
   59  0.008  0.000  0.000  0.001  0.000  0.000  0.000  0.000  0.001  0.000  0.000  0.000  0.000  0.000  0.000  0.000  0.009
   60  0.002  0.000  0.000  0.000  0.000  0.000  0.000  0.000  0.000  0.000  0.000  0.000  0.000  0.000  0.000  0.000  0.003
   61  0.013  0.000  0.000  0.001  0.000  0.000  0.000  0.000  0.001  0.000  0.000  0.000  0.000  0.000  0.000  0.000  0.016
   62  0.002  0.000  0.000  0.000  0.000  0.000  0.000  0.000  0.000  0.000  0.000  0.000  0.000  0.000  0.000  0.000  0.003
   63  0.013  0.000  0.000  0.001  0.000  0.000  0.000  0.000  0.001  0.000  0.000  0.000  0.000  0.000  0.000  0.000  0.016
   64  0.013  0.000  0.000  0.001  0.000  0.000  0.000  0.000  0.001  0.000  0.000  0.000  0.000  0.000  0.000  0.000  0.016
tot    0.248  0.023  0.000  0.438  0.000  0.001  0.006  0.001  0.016  0.000  0.000  0.000  0.000  0.002  0.000  0.003  0.741
```

The filled states of r²SCAN, per eV and atom, summed from VASP's projections with a Gaussian of standard deviation 0.15 eV, and the two spectra in barns per eV and atom, are below. Rows with next to no filled states are left out.

| Binding energy (eV) | O s | O p | Pb s | Pb p | Pb d | Pb f | At 1.5 keV | At 6 keV |
| --- | --- | --- | --- | --- | --- | --- | --- | --- |
| -0.2 | 0.000 | 0.007 | 0.003 | 0.000 | 0.000 | 0.000 | 11.8 | 0.714 |
| 0.0 | 0.000 | 0.036 | 0.018 | 0.003 | 0.002 | 0.000 | 27.6 | 1.67 |
| 0.2 | 0.000 | 0.067 | 0.031 | 0.007 | 0.003 | 0.001 | 45.2 | 2.73 |
| 0.4 | 0.000 | 0.082 | 0.033 | 0.013 | 0.003 | 0.001 | 61 | 3.68 |
| 0.6 | 0.000 | 0.117 | 0.040 | 0.020 | 0.004 | 0.002 | 78.3 | 4.67 |
| 0.8 | 0.000 | 0.149 | 0.043 | 0.029 | 0.004 | 0.003 | 104 | 6 |
| 1.0 | 0.000 | 0.273 | 0.054 | 0.045 | 0.007 | 0.005 | 142 | 7.83 |
| 1.2 | 0.000 | 0.472 | 0.065 | 0.059 | 0.013 | 0.010 | 186 | 9.75 |
| 1.4 | 0.001 | 0.602 | 0.063 | 0.067 | 0.018 | 0.013 | 221 | 11.2 |
| 1.6 | 0.001 | 0.626 | 0.061 | 0.075 | 0.020 | 0.013 | 237 | 11.9 |
| 1.8 | 0.002 | 0.552 | 0.061 | 0.078 | 0.019 | 0.010 | 234 | 11.8 |
| 2.0 | 0.003 | 0.475 | 0.058 | 0.079 | 0.017 | 0.008 | 215 | 10.9 |
| 2.2 | 0.002 | 0.368 | 0.035 | 0.063 | 0.014 | 0.005 | 188 | 9.44 |
| 2.4 | 0.003 | 0.378 | 0.018 | 0.064 | 0.015 | 0.006 | 171 | 8.23 |
| 2.6 | 0.004 | 0.430 | 0.009 | 0.070 | 0.018 | 0.006 | 160 | 7.37 |
| 2.8 | 0.003 | 0.343 | 0.004 | 0.055 | 0.015 | 0.004 | 138 | 6.23 |
| 3.0 | 0.002 | 0.232 | 0.001 | 0.038 | 0.011 | 0.003 | 116 | 5.2 |
| 3.2 | 0.002 | 0.228 | 0.001 | 0.041 | 0.010 | 0.003 | 114 | 5.18 |
| 3.4 | 0.002 | 0.311 | 0.002 | 0.062 | 0.014 | 0.003 | 130 | 6.04 |
| 3.6 | 0.002 | 0.346 | 0.003 | 0.074 | 0.015 | 0.003 | 142 | 6.79 |
| 3.8 | 0.002 | 0.289 | 0.004 | 0.069 | 0.012 | 0.003 | 148 | 7.21 |
| 4.0 | 0.002 | 0.309 | 0.005 | 0.078 | 0.015 | 0.002 | 158 | 7.81 |
| 4.2 | 0.003 | 0.327 | 0.009 | 0.087 | 0.018 | 0.002 | 163 | 8.17 |
| 4.4 | 0.003 | 0.279 | 0.012 | 0.078 | 0.016 | 0.001 | 145 | 7.36 |
| 4.6 | 0.002 | 0.158 | 0.010 | 0.049 | 0.008 | 0.000 | 104 | 5.42 |
| 4.8 | 0.002 | 0.073 | 0.011 | 0.025 | 0.003 | 0.000 | 64.2 | 3.5 |
| 5.0 | 0.003 | 0.022 | 0.019 | 0.008 | 0.001 | 0.000 | 39.7 | 2.34 |
| 5.2 | 0.004 | 0.005 | 0.021 | 0.001 | 0.000 | 0.000 | 30 | 1.92 |
| 5.4 | 0.004 | 0.005 | 0.027 | 0.001 | 0.000 | 0.000 | 28.5 | 1.88 |
| 5.6 | 0.004 | 0.005 | 0.025 | 0.001 | 0.000 | 0.000 | 30.1 | 2.01 |
| 5.8 | 0.004 | 0.006 | 0.026 | 0.001 | 0.000 | 0.000 | 38.1 | 2.55 |
| 6.0 | 0.007 | 0.011 | 0.049 | 0.002 | 0.000 | 0.000 | 54.9 | 3.69 |
| 6.2 | 0.011 | 0.017 | 0.077 | 0.003 | 0.001 | 0.000 | 71.7 | 4.83 |
| 6.4 | 0.009 | 0.016 | 0.069 | 0.002 | 0.000 | 0.000 | 83 | 5.59 |
| 6.6 | 0.011 | 0.019 | 0.084 | 0.002 | 0.001 | 0.000 | 98.3 | 6.63 |
| 6.8 | 0.016 | 0.024 | 0.117 | 0.003 | 0.001 | 0.000 | 120 | 8.11 |
| 7.0 | 0.015 | 0.027 | 0.122 | 0.002 | 0.001 | 0.000 | 145 | 9.92 |
| 7.2 | 0.015 | 0.048 | 0.170 | 0.002 | 0.002 | 0.000 | 180 | 12.5 |
| 7.4 | 0.016 | 0.068 | 0.232 | 0.002 | 0.003 | 0.001 | 216 | 15.2 |
| 7.6 | 0.012 | 0.067 | 0.227 | 0.002 | 0.002 | 0.001 | 252 | 17.9 |
| 7.8 | 0.010 | 0.094 | 0.309 | 0.003 | 0.004 | 0.000 | 296 | 21.3 |
| 8.0 | 0.009 | 0.121 | 0.391 | 0.004 | 0.005 | 0.001 | 315 | 22.9 |
| 8.2 | 0.004 | 0.095 | 0.306 | 0.003 | 0.004 | 0.001 | 266 | 19.4 |
| 8.4 | 0.001 | 0.046 | 0.164 | 0.002 | 0.002 | 0.000 | 170 | 12.5 |
| 8.6 | 0.000 | 0.013 | 0.060 | 0.001 | 0.001 | 0.000 | 82.7 | 6.1 |
| 8.8 | 0.000 | 0.003 | 0.016 | 0.000 | 0.000 | 0.000 | 30.6 | 2.27 |
| 9.0 | 0.000 | 0.000 | 0.002 | 0.000 | 0.000 | 0.000 | 8.46 | 0.631 |
| 14.6 | 0.000 | 0.000 | 0.000 | 0.000 | 0.001 | 0.000 | 80.2 | 3.05 |
| 14.8 | 0.008 | 0.000 | 0.000 | 0.000 | 0.022 | 0.000 | 353 | 13.5 |
| 15.0 | 0.059 | 0.000 | 0.000 | 0.000 | 0.181 | 0.001 | 974 | 37.3 |
| 15.2 | 0.133 | 0.000 | 0.000 | 0.002 | 0.463 | 0.001 | 1830 | 70.5 |
| 15.4 | 0.158 | 0.000 | 0.002 | 0.004 | 0.686 | 0.001 | 2610 | 101 |
| 15.6 | 0.145 | 0.001 | 0.004 | 0.006 | 0.797 | 0.000 | 3340 | 130 |
| 15.8 | 0.091 | 0.001 | 0.005 | 0.004 | 0.745 | 0.000 | 5530 | 218 |
| 16.0 | 0.044 | 0.002 | 0.005 | 0.002 | 1.726 | 0.000 | 12100 | 481 |
| 16.2 | 0.015 | 0.012 | 0.002 | 0.000 | 6.989 | 0.000 | 21100 | 841 |
| 16.4 | 0.003 | 0.025 | 0.000 | 0.000 | 8.793 | 0.000 | 22700 | 903 |
| 16.6 | 0.000 | 0.011 | 0.000 | 0.000 | 2.711 | 0.000 | 14100 | 560 |
| 16.8 | 0.000 | 0.001 | 0.000 | 0.000 | 0.189 | 0.000 | 4970 | 198 |
| 17.0 | 0.000 | 0.000 | 0.000 | 0.000 | 0.003 | 0.000 | 991 | 39.4 |
| 18.4 | 0.006 | 0.000 | 0.000 | 0.000 | 0.003 | 0.000 | 220 | 7.04 |
| 18.6 | 0.130 | 0.000 | 0.000 | 0.002 | 0.061 | 0.001 | 744 | 23.6 |
| 18.8 | 0.665 | 0.000 | 0.005 | 0.011 | 0.274 | 0.003 | 1480 | 46.5 |
| 19.0 | 1.048 | 0.000 | 0.021 | 0.023 | 0.340 | 0.003 | 1790 | 55.3 |
| 19.2 | 0.712 | 0.000 | 0.033 | 0.017 | 0.145 | 0.001 | 1360 | 41.1 |
| 19.4 | 0.275 | 0.000 | 0.021 | 0.006 | 0.028 | 0.000 | 675 | 19.8 |
| 19.6 | 0.041 | 0.000 | 0.004 | 0.001 | 0.002 | 0.000 | 223 | 6.35 |
| 19.8 | 0.002 | 0.000 | 0.000 | 0.000 | 0.000 | 0.000 | 48.5 | 1.34 |

The peaks at 1.5 keV are below. A peak's place in LAK is the energy that has the same share of the electrons above it.

| Phase | Binding energy (eV) | In LAK (eV) | Height (b/eV per atom) | Made of |
| --- | --- | --- | --- | --- |
| PbO | 1.7 ± <0.1 | 1.7 | 238 | Pb d 30%, Pb p 28%, Pb s 22%, O p 19% |
| PbO | 4.2 ± <0.1 | 4.2 | 163 | Pb p 42%, Pb d 36%, O p 15% |
| PbO | 8.0 ± <0.1 | 8.0 | 315 | Pb s 89% |
| PbO | 16.3 ± 0.2 | 16.5 | 23400 | Pb d 100% |
| PbO | 19.0 ± 0.5 | 19.5 | 1790 | Pb d 51%, O s 47% |

### BaBr2, a competing phase

In r²SCAN, on a 6×4×3 mesh, the highest filled level is at 1.0698 eV. The settings and the last cycles are below, and then, as a sample of VASP's projections, those of the highest filled band at the first k-point. The atoms are 8 Br, 4 Ba, in that order.

```
ENCUT = 500
ISMEAR = 0
SIGMA = 0.03
METAGGA = R2SCAN
LORBIT = 1
RWIGS = 1.2 1.45

       N       E                     dE             d eps       ncg     rms          rms(c)
DAV:   7    -0.247697905055E+03   -0.15787E-04   -0.39849E-05  2478   0.368E-02    0.118E-02
DAV:   8    -0.247697904744E+03    0.31099E-06   -0.42895E-06  2208   0.305E-02
   1 F= -.24769790E+03 E0= -.24769790E+03  d E =-.866342E-12

band    48 # energy    1.06978281 # occ.  2.00000000
ion      s     py     pz     px    dxy    dyz    dz2    dxz  x2-y2  fy3x2   fxyz   fyz2    fz3   fxz2   fzx2    fx3    tot
    1  0.000  0.000  0.001  0.077  0.000  0.000  0.000  0.000  0.000  0.000  0.000  0.000  0.000  0.000  0.000  0.000  0.078
    2  0.000  0.000  0.001  0.077  0.000  0.000  0.000  0.000  0.000  0.000  0.000  0.000  0.000  0.000  0.000  0.000  0.078
    3  0.000  0.000  0.001  0.077  0.000  0.000  0.000  0.000  0.000  0.000  0.000  0.000  0.000  0.000  0.000  0.000  0.078
    4  0.000  0.000  0.001  0.077  0.000  0.000  0.000  0.000  0.000  0.000  0.000  0.000  0.000  0.000  0.000  0.000  0.078
    5  0.000  0.000  0.001  0.076  0.000  0.000  0.000  0.000  0.000  0.000  0.000  0.000  0.000  0.000  0.000  0.000  0.077
    6  0.000  0.000  0.001  0.076  0.000  0.000  0.000  0.000  0.000  0.000  0.000  0.000  0.000  0.000  0.000  0.000  0.077
    7  0.000  0.000  0.001  0.076  0.000  0.000  0.000  0.000  0.000  0.000  0.000  0.000  0.000  0.000  0.000  0.000  0.077
    8  0.000  0.000  0.001  0.076  0.000  0.000  0.000  0.000  0.000  0.000  0.000  0.000  0.000  0.000  0.000  0.000  0.077
    9  0.000  0.000  0.000  0.003  0.000  0.000  0.001  0.000  0.000  0.000  0.000  0.000  0.000  0.000  0.000  0.000  0.004
   10  0.000  0.000  0.000  0.003  0.000  0.000  0.001  0.000  0.000  0.000  0.000  0.000  0.000  0.000  0.000  0.000  0.004
   11  0.000  0.000  0.000  0.003  0.000  0.000  0.001  0.000  0.000  0.000  0.000  0.000  0.000  0.000  0.000  0.000  0.004
   12  0.000  0.000  0.000  0.003  0.000  0.000  0.001  0.000  0.000  0.000  0.000  0.000  0.000  0.000  0.000  0.000  0.004
tot    0.000  0.000  0.007  0.627  0.000  0.000  0.002  0.000  0.002  0.000  0.000  0.000  0.000  0.000  0.000  0.000  0.640
```

In LAK, on a 6×4×3 mesh, the highest filled level is at 1.1341 eV. The settings and the last cycles are below, and then, as a sample of VASP's projections, those of the highest filled band at the first k-point. The atoms are 8 Br, 4 Ba, in that order.

```
ENCUT = 500
ISMEAR = 0
SIGMA = 0.03
METAGGA = LAK
LORBIT = 1
RWIGS = 1.2 1.45

       N       E                     dE             d eps       ncg     rms          rms(c)
DAV:   8     0.252332641510E+03    0.29898E-04   -0.81927E-05  3362   0.469E-02    0.169E-02
DAV:   9     0.252332649893E+03    0.83830E-05   -0.13294E-05  2110   0.276E-02
   1 F= 0.25233265E+03 E0= 0.25233265E+03  d E =-.106509E-19

band    48 # energy    1.13412123 # occ.  2.00000000
ion      s     py     pz     px    dxy    dyz    dz2    dxz  x2-y2  fy3x2   fxyz   fyz2    fz3   fxz2   fzx2    fx3    tot
    1  0.000  0.000  0.001  0.076  0.000  0.000  0.000  0.000  0.000  0.000  0.000  0.000  0.000  0.000  0.000  0.000  0.077
    2  0.000  0.000  0.001  0.076  0.000  0.000  0.000  0.000  0.000  0.000  0.000  0.000  0.000  0.000  0.000  0.000  0.077
    3  0.000  0.000  0.001  0.076  0.000  0.000  0.000  0.000  0.000  0.000  0.000  0.000  0.000  0.000  0.000  0.000  0.077
    4  0.000  0.000  0.001  0.076  0.000  0.000  0.000  0.000  0.000  0.000  0.000  0.000  0.000  0.000  0.000  0.000  0.077
    5  0.000  0.000  0.001  0.077  0.000  0.000  0.000  0.000  0.000  0.000  0.000  0.000  0.000  0.000  0.000  0.000  0.078
    6  0.000  0.000  0.001  0.077  0.000  0.000  0.000  0.000  0.000  0.000  0.000  0.000  0.000  0.000  0.000  0.000  0.078
    7  0.000  0.000  0.001  0.077  0.000  0.000  0.000  0.000  0.000  0.000  0.000  0.000  0.000  0.000  0.000  0.000  0.078
    8  0.000  0.000  0.001  0.077  0.000  0.000  0.000  0.000  0.000  0.000  0.000  0.000  0.000  0.000  0.000  0.000  0.078
    9  0.000  0.000  0.000  0.003  0.000  0.000  0.001  0.000  0.000  0.000  0.000  0.000  0.000  0.000  0.000  0.000  0.004
   10  0.000  0.000  0.000  0.003  0.000  0.000  0.001  0.000  0.000  0.000  0.000  0.000  0.000  0.000  0.000  0.000  0.004
   11  0.000  0.000  0.000  0.003  0.000  0.000  0.001  0.000  0.000  0.000  0.000  0.000  0.000  0.000  0.000  0.000  0.004
   12  0.000  0.000  0.000  0.003  0.000  0.000  0.001  0.000  0.000  0.000  0.000  0.000  0.000  0.000  0.000  0.000  0.004
tot    0.000  0.000  0.007  0.625  0.000  0.000  0.002  0.000  0.002  0.000  0.000  0.000  0.000  0.000  0.000  0.000  0.637
```

The filled states of r²SCAN, per eV and atom, summed from VASP's projections with a Gaussian of standard deviation 0.15 eV, and the two spectra in barns per eV and atom, are below. Rows with next to no filled states are left out.

| Binding energy (eV) | Br s | Br p | Ba s | Ba p | Ba d | At 1.5 keV | At 6 keV |
| --- | --- | --- | --- | --- | --- | --- | --- |
| -0.4 | 0.000 | 0.002 | 0.000 | 0.000 | 0.000 | 59.7 | 1.66 |
| -0.2 | 0.000 | 0.056 | 0.000 | 0.001 | 0.000 | 250 | 6.94 |
| 0.0 | 0.000 | 0.429 | 0.000 | 0.007 | 0.004 | 641 | 17.8 |
| 0.2 | 0.001 | 0.964 | 0.001 | 0.014 | 0.012 | 1090 | 30.1 |
| 0.4 | 0.001 | 1.101 | 0.001 | 0.014 | 0.017 | 1380 | 38.3 |
| 0.6 | 0.002 | 1.187 | 0.001 | 0.016 | 0.021 | 1490 | 41.2 |
| 0.8 | 0.002 | 1.135 | 0.002 | 0.018 | 0.021 | 1430 | 39.9 |
| 1.0 | 0.003 | 0.908 | 0.002 | 0.017 | 0.019 | 1300 | 36.5 |
| 1.2 | 0.003 | 0.860 | 0.002 | 0.023 | 0.019 | 1210 | 34.1 |
| 1.4 | 0.003 | 0.830 | 0.002 | 0.028 | 0.019 | 1160 | 33.3 |
| 1.6 | 0.003 | 0.813 | 0.003 | 0.032 | 0.020 | 1130 | 32.7 |
| 1.8 | 0.002 | 0.780 | 0.005 | 0.032 | 0.019 | 1060 | 30.8 |
| 2.0 | 0.002 | 0.681 | 0.007 | 0.023 | 0.016 | 924 | 26.8 |
| 2.2 | 0.002 | 0.566 | 0.009 | 0.013 | 0.012 | 693 | 20.1 |
| 2.4 | 0.001 | 0.246 | 0.004 | 0.004 | 0.006 | 397 | 11.5 |
| 2.6 | 0.000 | 0.038 | 0.001 | 0.000 | 0.001 | 154 | 4.44 |
| 2.8 | 0.000 | 0.002 | 0.000 | 0.000 | 0.000 | 37.8 | 1.09 |
| 10.4 | 0.001 | 0.000 | 0.000 | 0.005 | 0.000 | 138 | 6.99 |
| 10.6 | 0.016 | 0.000 | 0.000 | 0.114 | 0.000 | 563 | 28.4 |
| 10.8 | 0.088 | 0.002 | 0.000 | 0.708 | 0.000 | 1500 | 75.3 |
| 11.0 | 0.142 | 0.006 | 0.000 | 1.739 | 0.000 | 2730 | 136 |
| 11.2 | 0.095 | 0.015 | 0.000 | 2.995 | 0.000 | 3350 | 167 |
| 11.4 | 0.029 | 0.011 | 0.000 | 2.003 | 0.000 | 2620 | 130 |
| 11.6 | 0.003 | 0.002 | 0.000 | 0.300 | 0.000 | 1220 | 60.6 |
| 11.8 | 0.000 | 0.000 | 0.000 | 0.009 | 0.000 | 325 | 16.1 |
| 12.8 | 0.033 | 0.000 | 0.000 | 0.001 | 0.000 | 296 | 17.8 |
| 13.0 | 0.441 | 0.000 | 0.000 | 0.012 | 0.000 | 812 | 48.7 |
| 13.2 | 1.224 | 0.000 | 0.000 | 0.041 | 0.001 | 1340 | 80.1 |
| 13.4 | 0.977 | 0.000 | 0.001 | 0.053 | 0.001 | 1510 | 90.2 |
| 13.6 | 0.941 | 0.000 | 0.001 | 0.087 | 0.001 | 1380 | 82.3 |
| 13.8 | 0.770 | 0.000 | 0.002 | 0.081 | 0.000 | 1030 | 61.4 |
| 14.0 | 0.214 | 0.000 | 0.000 | 0.024 | 0.000 | 541 | 32.1 |
| 14.2 | 0.015 | 0.000 | 0.000 | 0.002 | 0.000 | 177 | 10.5 |
| 26.0 | 0.000 | 0.000 | 0.010 | 0.000 | 0.000 | 256 | 17.8 |
| 26.2 | 0.000 | 0.000 | 0.294 | 0.000 | 0.000 | 817 | 56.8 |
| 26.4 | 0.000 | 0.000 | 1.417 | 0.000 | 0.000 | 1410 | 97.9 |
| 26.6 | 0.000 | 0.000 | 1.157 | 0.000 | 0.000 | 1310 | 91.3 |
| 26.8 | 0.000 | 0.000 | 0.160 | 0.000 | 0.000 | 662 | 46 |
| 27.0 | 0.000 | 0.000 | 0.004 | 0.000 | 0.000 | 180 | 12.5 |

The peaks at 1.5 keV are below. A peak's place in LAK is the energy that has the same share of the electrons above it.

| Phase | Binding energy (eV) | In LAK (eV) | Height (b/eV per atom) | Made of |
| --- | --- | --- | --- | --- |
| BaBr2 | 0.6 ± <0.1 | 0.6 | 1490 | Br p 95% |
| BaBr2 | 11.2 ± <0.1 | 11.2 | 3350 | Ba p 96% |
| BaBr2 | 13.4 ± <0.1 | 13.4 | 1510 | Br s 94% |
| BaBr2 | 26.5 ± <0.1 | 26.5 | 1470 | Ba s 100% |

### CaO, a competing phase

In r²SCAN, on a 10×10×10 mesh, the highest filled level is at 4.8513 eV. The settings and the last cycles are below, and then, as a sample of VASP's projections, those of the highest filled band at the first k-point. The atoms are 1 O, 1 Ca, in that order.

```
ENCUT = 500
ISMEAR = 0
SIGMA = 0.03
METAGGA = R2SCAN
LORBIT = 1
RWIGS = 0.85 1.45

       N       E                     dE             d eps       ncg     rms          rms(c)
DAV:   7    -0.244468861251E+02    0.32633E-05   -0.85468E-07  1056   0.164E-02    0.217E-03
DAV:   8    -0.244468856722E+02    0.45291E-06   -0.30891E-07  1032   0.105E-02
   1 F= -.24446886E+02 E0= -.24446886E+02  d E =-.658302E-25

band     8 # energy    4.85127572 # occ.  2.00000000
ion      s     py     pz     px    dxy    dyz    dz2    dxz  x2-y2    tot
    1  0.000  0.325  0.001  0.360  0.000  0.000  0.000  0.000  0.000  0.685
    2  0.000  0.008  0.000  0.009  0.000  0.000  0.000  0.000  0.000  0.017
tot    0.000  0.333  0.001  0.369  0.000  0.000  0.000  0.000  0.000  0.703
```

In LAK, on a 10×10×10 mesh, the highest filled level is at 5.0287 eV. The settings and the last cycles are below, and then, as a sample of VASP's projections, those of the highest filled band at the first k-point. The atoms are 1 O, 1 Ca, in that order.

```
ENCUT = 500
ISMEAR = 0
SIGMA = 0.03
METAGGA = LAK
LORBIT = 1
RWIGS = 0.85 1.45

       N       E                     dE             d eps       ncg     rms          rms(c)
DAV:   9    -0.140205720378E+02    0.43839E-05   -0.29215E-07  1000   0.953E-03    0.831E-04
DAV:  10    -0.140205725372E+02   -0.49944E-06   -0.17828E-07   968   0.686E-03
   1 F= -.14020573E+02 E0= -.14020573E+02  d E =-.151528E-25

band     8 # energy    5.02865894 # occ.  2.00000000
ion      s     py     pz     px    dxy    dyz    dz2    dxz  x2-y2    tot
    1  0.000  0.111  0.462  0.111  0.000  0.000  0.000  0.000  0.000  0.684
    2  0.000  0.003  0.012  0.003  0.000  0.000  0.000  0.000  0.000  0.017
tot    0.000  0.114  0.474  0.114  0.000  0.000  0.000  0.000  0.000  0.701
```

The filled states of r²SCAN, per eV and atom, summed from VASP's projections with a Gaussian of standard deviation 0.15 eV, and the two spectra in barns per eV and atom, are below. Rows with next to no filled states are left out.

| Binding energy (eV) | O s | O p | Ca s | Ca p | Ca d | At 1.5 keV | At 6 keV |
| --- | --- | --- | --- | --- | --- | --- | --- |
| -0.2 | 0.000 | 0.010 | 0.000 | 0.000 | 0.000 | 4.74 | 0.0327 |
| 0.0 | 0.000 | 0.080 | 0.000 | 0.003 | 0.002 | 16.4 | 0.118 |
| 0.2 | 0.000 | 0.289 | 0.000 | 0.012 | 0.011 | 40.7 | 0.304 |
| 0.4 | 0.000 | 0.644 | 0.001 | 0.033 | 0.033 | 75.9 | 0.584 |
| 0.6 | 0.000 | 0.944 | 0.003 | 0.051 | 0.070 | 115 | 0.905 |
| 0.8 | 0.001 | 1.214 | 0.005 | 0.065 | 0.131 | 151 | 1.22 |
| 1.0 | 0.001 | 1.624 | 0.008 | 0.087 | 0.216 | 168 | 1.43 |
| 1.2 | 0.001 | 1.214 | 0.009 | 0.073 | 0.167 | 149 | 1.43 |
| 1.4 | 0.001 | 0.523 | 0.016 | 0.044 | 0.054 | 115 | 1.44 |
| 1.6 | 0.002 | 0.463 | 0.032 | 0.034 | 0.042 | 98.2 | 1.66 |
| 1.8 | 0.002 | 0.517 | 0.047 | 0.028 | 0.053 | 95 | 1.9 |
| 2.0 | 0.002 | 0.440 | 0.050 | 0.017 | 0.049 | 84.2 | 1.85 |
| 2.2 | 0.001 | 0.279 | 0.037 | 0.008 | 0.032 | 61.4 | 1.44 |
| 2.4 | 0.000 | 0.131 | 0.020 | 0.003 | 0.016 | 36.1 | 0.893 |
| 2.6 | 0.000 | 0.050 | 0.009 | 0.001 | 0.007 | 16.9 | 0.435 |
| 2.8 | 0.000 | 0.008 | 0.001 | 0.000 | 0.001 | 5.88 | 0.156 |
| 14.8 | 0.002 | 0.000 | 0.000 | 0.000 | 0.000 | 36.3 | 0.651 |
| 15.0 | 0.034 | 0.000 | 0.000 | 0.010 | 0.000 | 153 | 2.75 |
| 15.2 | 0.221 | 0.000 | 0.001 | 0.063 | 0.002 | 417 | 7.55 |
| 15.4 | 0.608 | 0.000 | 0.003 | 0.160 | 0.007 | 768 | 14 |
| 15.6 | 0.887 | 0.001 | 0.006 | 0.207 | 0.014 | 985 | 18 |
| 15.8 | 0.789 | 0.000 | 0.007 | 0.155 | 0.015 | 908 | 16.7 |
| 16.0 | 0.460 | 0.000 | 0.005 | 0.070 | 0.010 | 617 | 11.5 |
| 16.2 | 0.184 | 0.000 | 0.003 | 0.019 | 0.004 | 314 | 5.9 |
| 16.4 | 0.048 | 0.000 | 0.001 | 0.004 | 0.001 | 120 | 2.28 |
| 16.6 | 0.006 | 0.000 | 0.000 | 0.000 | 0.000 | 33.8 | 0.65 |
| 18.4 | 0.000 | 0.000 | 0.000 | 0.005 | 0.000 | 210 | 2.61 |
| 18.6 | 0.000 | 0.000 | 0.000 | 0.210 | 0.000 | 891 | 11.1 |
| 18.8 | 0.001 | 0.003 | 0.000 | 1.870 | 0.000 | 2180 | 27.1 |
| 19.0 | 0.007 | 0.008 | 0.000 | 4.024 | 0.001 | 3180 | 39.6 |
| 19.2 | 0.019 | 0.008 | 0.000 | 2.837 | 0.001 | 2970 | 37.1 |
| 19.4 | 0.048 | 0.004 | 0.001 | 1.360 | 0.001 | 2160 | 27.3 |
| 19.6 | 0.108 | 0.003 | 0.002 | 1.312 | 0.001 | 1630 | 21 |
| 19.8 | 0.132 | 0.002 | 0.001 | 1.195 | 0.001 | 1290 | 16.8 |
| 20.0 | 0.081 | 0.001 | 0.001 | 0.630 | 0.001 | 829 | 10.9 |
| 20.2 | 0.023 | 0.000 | 0.000 | 0.164 | 0.000 | 378 | 4.99 |
| 20.4 | 0.002 | 0.000 | 0.000 | 0.015 | 0.000 | 114 | 1.52 |

The peaks at 1.5 keV are below. A peak's place in LAK is the energy that has the same share of the electrons above it.

| Phase | Binding energy (eV) | In LAK (eV) | Height (b/eV per atom) | Made of |
| --- | --- | --- | --- | --- |
| CaO | 1.0 ± <0.1 | 1.0 | 168 | O p 64%, Ca p 28% |
| CaO | 15.6 ± 0.5 | 16.1 | 985 | O s 81%, Ca p 19% |
| CaO | 19.1 ± 0.3 | 19.4 | 3220 | Ca p 99% |

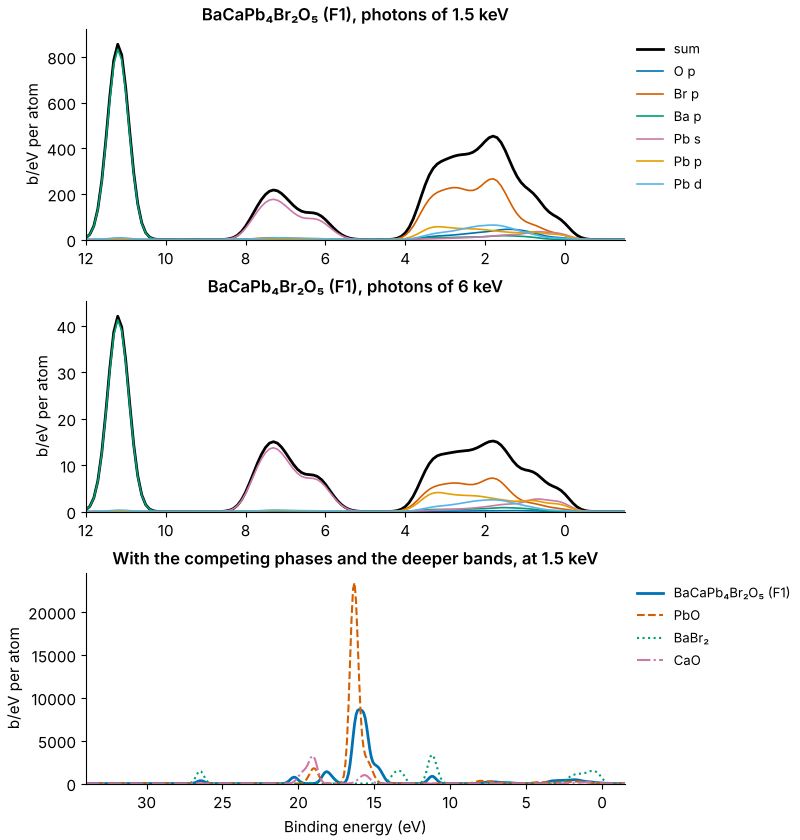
The valence photoemission of BaCaPb4Br2O5 (F1) in r²SCAN without spin–orbit coupling, by orbital at two photon energies, and beside its competing phases. Each crystal's energies are counted from its own valence top, or Fermi level if it has no gap, and lines are drawn 0.6 eV wide. The first two panels are scaled to the upper band, so a deeper peak may run off them.

Each is the whole time from the start to the converged result. Like runs can differ several times over from one machine to another.

```
```

## X-ray absorption at the K edges of BaCaPb4Br2O5, polymorph F1

At a K edge an X-ray lifts a 1s electron into the empty states that have p character at the same atom. The edge's place follows the atom's charge, and its shape the neighbours' arrangement, so it is a fingerprint of the site that needs no long-range order. An electron-loss spectrum at small angles has the same shape.

The hole pulls those states down, so it is put in. For each absorbing site a supercell is converged in r²SCAN at a cutoff of 450 eV, with the atoms held and one electron taken from that atom's 1s shell. With that density held, many more bands are found on a mesh at least as fine, and VASP sums the dipole transitions into the imaginary permittivity ε₂. It prints that multiplied by the factor CH_AMPLIFICATION, and the cross-section is σ = ωε₂V/c, with V the supercell's volume.

A transition's energy is the cost of making the hole, plus the empty level's own energy, which in a metal is counted from the Fermi level. That holds a constant of the absorber's PAW file, so only differences between crystals have meaning. The absorbing atom can have a fuller PAW file than the others, with its hole or without, so one supercell's energy and count of electrons can differ from one absorbing element to the next. The holes are made on sites that are picked to differ in the ground state's core levels and in neighbours, and each stands for the sites that are most like it in both. Quadrupole transitions, spin–orbit coupling, vibrations, multiplets and the hole's lifetime are left out.

Ordering of polymorph F1: F1-1, Pnma, 52 atoms, standing for orderings with 100% of the polymorph's weight at 300 K.

For reference, PbO, BaBr2 and CaO are relaxed in the same way and put through the same calculation. They made up the lowest mixture of competing phases at 0 K in the learned potential of the structure search. DFT may favour another mixture, so a sample that split could hold other phases, with other spectra.

### BaCaPb4Br2O5, polymorph F1, ordering F1-1

Within 0.02 Å its space group is Pnma, and its cell of 52 atoms has these vectors in Å, which fix x, y and z: a₁ = (0.0000, 0.0000, 5.9646); a₂ = (13.2583, 0.0000, 0.0000); a₃ = (0.0000, 15.1512, 0.0000). Each atom's number in VASP's tables for this cell (a supercell has its own), its site and its fractional coordinates are:

(This output is printed above, under “NMR shieldings of BaCaPb4Br2O5, polymorph F1”.)

(This table is printed above, under “NMR shieldings of BaCaPb4Br2O5, polymorph F1”.)

Its holes are made in a supercell of 104 atoms, in which a hole's images lie at least 11.9 Å away. The electron leaves the cell, whose charge a uniform background cancels.

With this electronic permittivity, from r²SCAN for independent particles, the images' energy is 0.311 eV.

(This output is printed above, under “Core-level photoemission of BaCaPb4Br2O5, polymorph F1”.)

A hole in O1's 1s shell, on a 2×2×1 mesh. The settings with the hole are below, and then the last cycles without it and with it.

(This output is printed above, under “Core-level photoemission of BaCaPb4Br2O5, polymorph F1”.)

The transitions use 1680 bands on a 3×2×2 mesh, and are amplified 10000 times. These are VASP's rows round the strongest, with the energy in eV on its own scale and ε₂ along xx, yy and zz, cut of the off-diagonal columns, which aren't used:

```
    518.860860133210      0.009046016726      0.040354459940      0.003618751973
    518.881875355879      0.032128710193      0.144797721676      0.013129085771
    518.902890578548      0.082546773976      0.378568140121      0.034741029888
    518.923905801217      0.156918990699      0.740953519944      0.068639063526
    518.944921023886      0.228855357438      1.130348687569      0.104802013950
    518.965936246555      0.268130875617      1.404530646773      0.128721798507
    518.986951469224      0.261540054737      1.454549220409      0.130786959216
    519.007966691893      0.213836468907      1.237649956751      0.109660660023
    519.028981914562      0.149792306661      0.836628264708      0.073807760681
    519.049997137230      0.113506054682      0.446640108049      0.039054419864
    519.071012359899      0.142058459844      0.216794566478      0.017259112999
    519.092027582568      0.233645652624      0.146501170867      0.008589746876
    519.113042805237      0.348537253203      0.148240487413      0.006351974727
```

In the strongest row the mean of xx, yy and zz is 0.616, so before any further broadening σ = 519.0 eV × (0.616/10000) × 2396 Å³/(ħc = 1973.3 eV Å) = 3.88 Mb, as 1 Å² is 100 Mb. The table's scale differs from the bands' by a constant, and on theirs that row is at 4.28 eV.

With the PAW file's arbitrary constant, the hole changes the energy by (-2842.485) − (-2712.048) = -130.437 eV, and the lowest empty level is at 4.240 eV. So on the scale with that constant, which isn't the photon's energy, the transitions begin at -126.198 eV. This site stands for O1, O3.

A hole in O2's 1s shell, on a 2×2×1 mesh. The settings with the hole are below, and then the last cycles without it and with it.

(This output is printed above, under “Core-level photoemission of BaCaPb4Br2O5, polymorph F1”.)

The transitions use 1680 bands on a 3×2×2 mesh, and are amplified 10000 times. These are VASP's rows round the strongest, with the energy in eV on its own scale and ε₂ along xx, yy and zz, cut of the off-diagonal columns, which aren't used:

```
    522.489171809072      0.129650220874      0.183893100471      0.066571518752
    522.510176986697      0.141849932353      0.234879327584      0.066926450686
    522.531182164322      0.191360725851      0.307460219667      0.071608195444
    522.552187341947      0.260753838723      0.371796984699      0.077219087620
    522.573192519573      0.333604885573      0.385790841120      0.080413464349
    522.594197697198      0.395309978969      0.352716641683      0.081917864151
    522.615202874823      0.419922753248      0.328306119441      0.083421558776
    522.636208052448      0.384400432291      0.350113057585      0.082841336433
    522.657213230073      0.301114901141      0.395032373886      0.078589643468
    522.678218407699      0.214593530386      0.416980457734      0.073950665572
    522.699223585324      0.165089212723      0.395781353041      0.072014781617
    522.720228762949      0.160822539557      0.341305488364      0.071139330633
    522.741233940574      0.178773522725      0.272986772390      0.070564365611
```

In the strongest row the mean of xx, yy and zz is 0.277, so before any further broadening σ = 522.6 eV × (0.277/10000) × 2396 Å³/(ħc = 1973.3 eV Å) = 1.76 Mb, as 1 Å² is 100 Mb. The table's scale differs from the bands' by a constant, and on theirs that row is at 7.91 eV.

With the PAW file's arbitrary constant, the hole changes the energy by (-2842.828) − (-2712.058) = -130.770 eV, and the lowest empty level is at 4.461 eV. So on the scale with that constant, which isn't the photon's energy, the transitions begin at -126.309 eV. This site stands for O2.

A hole in Ca1's 1s shell, on a 2×2×1 mesh. The settings with the hole are below, and then the last cycles without it and with it.

```
ENCUT = 450
LREAL = Auto
NBANDS = 329
ISMEAR = 0
SIGMA = 0.03
NELECT = 626.0
METAGGA = R2SCAN
ICORELEVEL = 2
CLNT = 2
CLN = 1
CLL = 0
CLZ = 1

       N       E                     dE             d eps       ncg     rms          rms(c)
DAV:   7    -0.271704471048E+04   -0.27967E-03   -0.21874E-03  4110   0.119E-01    0.154E-01
DAV:   8    -0.271704461604E+04    0.94439E-04   -0.29920E-04  2025   0.547E-02
   1 F= -.27170446E+04 E0= -.27170446E+04  d E =-.350314E-28
the core state eigenenergies are
  41-  1s  -3979.3794  2s   -416.1169  2p   -336.8598

       N       E                     dE             d eps       ncg     rms          rms(c)
DAV:  18    -0.276158669159E+04    0.10825E-03   -0.67990E-04  3150   0.542E-02    0.210E-01
DAV:  19    -0.276158668362E+04    0.79696E-05   -0.11533E-04  1740   0.299E-02
   1 F= -.27615867E+04 E0= -.27615867E+04  d E =-.560570E-18
```

The transitions use 1680 bands on a 3×2×2 mesh, and are amplified 600000 times. These are VASP's rows round the strongest, with the energy in eV on its own scale and ε₂ along xx, yy and zz, cut of the off-diagonal columns, which aren't used:

```
   3959.683764437829      0.113161245294      0.132405642744      0.066901245534
   3959.708863159033      0.117626368078      0.184423317579      0.070713544524
   3959.733961880237      0.103689582436      0.259417504965      0.071931018665
   3959.759060601441      0.083951057123      0.295553278204      0.075773815532
   3959.784159322646      0.064625690733      0.296231795299      0.085847830904
   3959.809258043850      0.048958932477      0.328144151268      0.105054147456
   3959.834356765054      0.043210329988      0.381729539432      0.125943390528
   3959.859455486258      0.045260314572      0.374896934156      0.129213933393
   3959.884554207462      0.048773460404      0.305251715017      0.111931622408
   3959.909652928667      0.055448940053      0.244098976982      0.090841715978
   3959.934751649871      0.067756293038      0.220886738600      0.075305987426
   3959.959850371075      0.076442120171      0.218107956967      0.064864414399
   3959.984949092279      0.071564031601      0.209428569796      0.061959586860
```

In the strongest row the mean of xx, yy and zz is 0.184, so before any further broadening σ = 3959.8 eV × (0.184/600000) × 2396 Å³/(ħc = 1973.3 eV Å) = 0.147 Mb, as 1 Å² is 100 Mb. The table's scale differs from the bands' by a constant, and on theirs that row is at 12.69 eV.

With the PAW file's arbitrary constant, the hole changes the energy by (-2761.587) − (-2717.045) = -44.542 eV, and the lowest empty level is at 4.093 eV. So on the scale with that constant, which isn't the photon's energy, the transitions begin at -40.449 eV. This site stands for Ca1.

A hole in Br1's 1s shell, on a 2×2×1 mesh. The settings with the hole are below, and then the last cycles without it and with it.

```
ENCUT = 450
LREAL = Auto
NBANDS = 328
ISMEAR = 0
SIGMA = 0.03
METAGGA = R2SCAN
ICORELEVEL = 2
CLNT = 3
CLN = 1
CLL = 0
CLZ = 1
NELECT = 624.0

       N       E                     dE             d eps       ncg     rms          rms(c)
DAV:   7    -0.271206514954E+04   -0.17408E-03   -0.19327E-03  3600   0.105E-01    0.113E-01
DAV:   8    -0.271206505576E+04    0.93776E-04   -0.17829E-04  1815   0.409E-02
   1 F= -.27120651E+04 E0= -.27120651E+04  d E =-.373947E-24
the core state eigenenergies are
  49-  1s -13385.2231  2s  -1750.7370  2p  -1547.7446  3s   -240.8722  3p   -175.5216
       3d    -66.9386

       N       E                     dE             d eps       ncg     rms          rms(c)
DAV:  14    -0.242027254501E+04   -0.15513E-03   -0.30962E-03  3510   0.102E-01    0.182E-01
DAV:  15    -0.242027256515E+04   -0.20136E-04   -0.13883E-04  1695   0.369E-02
   1 F= -.24202726E+04 E0= -.24202726E+04  d E =-.346406E-23
```

The transitions use 1680 bands on a 3×2×2 mesh, and are amplified 7e+06 times. These are VASP's rows round the strongest, with the energy in eV on its own scale and ε₂ along xx, yy and zz, cut of the off-diagonal columns, which aren't used:

```
  13320.439829453040      0.000293409741      0.000165880635      0.000011487700
  13320.464283732044      0.003184173554      0.001799320833      0.000124424749
  13320.488738011049      0.021774671980      0.012307882940      0.000846123454
  13320.513192290053      0.094998054282      0.053788522143      0.003646915554
  13320.537646569057      0.269835060304      0.153403454268      0.010126445290
  13320.562100848061      0.513234149565      0.293853002977      0.018568224674
  13320.586555127065      0.672515264095      0.388775884269      0.023161730804
  13320.611009406070      0.615407325165      0.359383212385      0.020099264298
  13320.635463685074      0.389072449821      0.229107417219      0.012142956611
  13320.659917964078      0.165345538907      0.097904329903      0.004999051799
  13320.684372243080      0.045894036956      0.027257804429      0.001361258954
  13320.708826522085      0.008144002413      0.004843416819      0.000239056952
  13320.733280801089      0.000911766201      0.000542395614      0.000026622932
```

In the strongest row the mean of xx, yy and zz is 0.361, so before any further broadening σ = 13320.6 eV × (0.361/7e+06) × 2396 Å³/(ħc = 1973.3 eV Å) = 0.0835 Mb, as 1 Å² is 100 Mb. The table's scale differs from the bands' by a constant, and on theirs that row is at 4.23 eV.

With the PAW file's arbitrary constant, the hole changes the energy by (-2420.273) − (-2712.065) = 291.792 eV, and the lowest empty level is at 4.213 eV. So on the scale with that constant, which isn't the photon's energy, the transitions begin at 296.005 eV. This site stands for Br1.

The K edge of Ba1 gave nothing, since the electrons didn't settle.

### PbO, a competing phase

It has no runs with a core hole.

### BaBr2, a competing phase

Within 0.02 Å its space group is Pnma, and its cell of 12 atoms has these vectors in Å, which fix x, y and z: a₁ = (0.0000, -4.9363, 0.0000); a₂ = (-8.2428, 0.0000, 0.0000); a₃ = (0.0000, 0.0000, -9.9259). Each atom's number in VASP's tables for this cell (a supercell has its own), its site and its fractional coordinates are:

(This output is printed above, under “NMR shieldings of BaCaPb4Br2O5, polymorph F1”.)

(This table is printed above, under “NMR shieldings of BaCaPb4Br2O5, polymorph F1”.)

Its holes are made in a supercell of 48 atoms, in which a hole's images lie at least 12.9 Å away. The electron leaves the cell, whose charge a uniform background cancels.

With this electronic permittivity, from r²SCAN for independent particles, the images' energy is 0.483 eV.

(This output is printed above, under “Core-level photoemission of BaCaPb4Br2O5, polymorph F1”.)

A hole in Br1's 1s shell, on a 2×2×2 mesh. The settings with the hole are below, and then the last cycles without it and with it.

```
ENCUT = 450
LREAL = Auto
NBANDS = 200
ISMEAR = 0
SIGMA = 0.03
METAGGA = R2SCAN
ICORELEVEL = 2
CLNT = 1
CLN = 1
CLL = 0
CLZ = 1
NELECT = 384.0

       N       E                     dE             d eps       ncg     rms          rms(c)
DAV:   6    -0.968131670082E+03   -0.97578E-04   -0.10394E-03  2700   0.589E-02    0.337E-02
DAV:   7    -0.968131696398E+03   -0.26316E-04   -0.86303E-05  1830   0.234E-02
   1 F= -.96813170E+03 E0= -.96813170E+03  d E =-.312286E-24
the core state eigenenergies are
   1-  1s -13385.5900  2s  -1751.0983  2p  -1548.1067  3s   -241.2205  3p   -175.8693
       3d    -67.2856

       N       E                     dE             d eps       ncg     rms          rms(c)
DAV:  15    -0.675725489042E+03    0.80266E-04   -0.31635E-04  2520   0.270E-02    0.593E-02
DAV:  16    -0.675725490805E+03   -0.17630E-05   -0.18726E-05  1590   0.816E-03
   1 F= -.67572549E+03 E0= -.67572549E+03  d E =-.518789E-23
```

The transitions use 1140 bands on a 3×3×3 mesh, and are amplified 7e+06 times. These are VASP's rows round the strongest, with the energy in eV on its own scale and ε₂ along xx, yy and zz, cut of the off-diagonal columns, which aren't used:

```
  13322.471042018924      0.394714996175      0.352349638961      0.340192034041
  13322.495571657806      0.404291354203      0.277203309882      0.371661455634
  13322.520101296688      0.422600020278      0.216210806405      0.394752722529
  13322.544630935568      0.455647990282      0.191628183549      0.396937425102
  13322.569160574451      0.504117765684      0.195335125405      0.380326743311
  13322.593690213333      0.539876500594      0.223228815582      0.374087472495
  13322.618219852215      0.529701533183      0.268044659093      0.388265041124
  13322.642749491095      0.467599301458      0.287518050685      0.394112260762
  13322.667279129977      0.384162219147      0.261227475942      0.371217818649
  13322.691808768859      0.324507735483      0.234102614311      0.334582573573
  13322.716338407739      0.299755051331      0.240520172931      0.303757492498
  13322.740868046621      0.283282573080      0.259882961679      0.281455627589
  13322.765397685504      0.257541990909      0.262812858280      0.262246714485
```

In the strongest row the mean of xx, yy and zz is 0.395, so before any further broadening σ = 13322.6 eV × (0.395/7e+06) × 1615 Å³/(ħc = 1973.3 eV Å) = 0.0616 Mb, as 1 Å² is 100 Mb. The table's scale differs from the bands' by a constant, and on theirs that row is at 6.26 eV.

With the PAW file's arbitrary constant, the hole changes the energy by (-675.725) − (-968.132) = 292.406 eV, and the lowest empty level is at 4.696 eV. So on the scale with that constant, which isn't the photon's energy, the transitions begin at 297.102 eV. This site stands for Br1.

A hole in Br2's 1s shell, on a 2×2×2 mesh. The settings with the hole are below, and then the last cycles without it and with it.

```
ENCUT = 450
LREAL = Auto
NBANDS = 200
ISMEAR = 0
SIGMA = 0.03
METAGGA = R2SCAN
ICORELEVEL = 2
CLNT = 1
CLN = 1
CLL = 0
CLZ = 1
NELECT = 384.0

       N       E                     dE             d eps       ncg     rms          rms(c)
DAV:   6    -0.968132186778E+03   -0.92295E-04   -0.10491E-03  2745   0.592E-02    0.326E-02
DAV:   7    -0.968132214919E+03   -0.28141E-04   -0.90726E-05  1875   0.237E-02
   1 F= -.96813221E+03 E0= -.96813221E+03  d E =-.298779E-24
the core state eigenenergies are
   1-  1s -13385.5637  2s  -1751.0964  2p  -1548.1014  3s   -241.2628  3p   -175.9130
       3d    -67.3331

       N       E                     dE             d eps       ncg     rms          rms(c)
DAV:  15    -0.675696127719E+03    0.11028E-03   -0.29963E-04  2580   0.241E-02    0.708E-02
DAV:  16    -0.675696116707E+03    0.11012E-04   -0.27626E-05  1680   0.100E-02
   1 F= -.67569612E+03 E0= -.67569612E+03  d E =-.171341E-28
```

The transitions use 1140 bands on a 3×3×3 mesh, and are amplified 7e+06 times. These are VASP's rows round the strongest, with the energy in eV on its own scale and ε₂ along xx, yy and zz, cut of the off-diagonal columns, which aren't used:

```
  13322.943606101324      0.250340309538      0.230875523862      0.333119262938
  13322.968138557466      0.236365786907      0.198648831606      0.378691258595
  13322.992671013610      0.259705246584      0.173164510771      0.398829442775
  13323.017203469752      0.301598052246      0.185347208005      0.420090249518
  13323.041735925895      0.324200378527      0.246405366961      0.464452508894
  13323.066268382037      0.309266224900      0.340545895133      0.523790028304
  13323.090800838181      0.273894460954      0.412482826696      0.559300504035
  13323.115333294323      0.259483714830      0.413451821176      0.541521247368
  13323.139865750465      0.281499075083      0.372104690039      0.493414528658
  13323.164398206609      0.299990604487      0.362557592731      0.450024677181
  13323.188930662751      0.279902912662      0.404445872407      0.421651454877
  13323.213463118895      0.239359279341      0.436788369543      0.398639097296
  13323.237995575037      0.210131635502      0.416509351384      0.359431328037
```

In the strongest row the mean of xx, yy and zz is 0.415, so before any further broadening σ = 13323.1 eV × (0.415/7e+06) × 1615 Å³/(ħc = 1973.3 eV Å) = 0.0647 Mb, as 1 Å² is 100 Mb. The table's scale differs from the bands' by a constant, and on theirs that row is at 6.73 eV.

With the PAW file's arbitrary constant, the hole changes the energy by (-675.696) − (-968.132) = 292.436 eV, and the lowest empty level is at 4.672 eV. So on the scale with that constant, which isn't the photon's energy, the transitions begin at 297.108 eV. This site stands for Br2.

A hole in Ba1's 1s shell, on a 2×2×2 mesh. The settings with the hole are below, and then the last cycles without it and with it.

```
ENCUT = 450
LREAL = Auto
NBANDS = 200
ISMEAR = 0
SIGMA = 0.03
METAGGA = R2SCAN
ICORELEVEL = 2
CLNT = 2
CLN = 1
CLL = 0
CLZ = 1
NELECT = 384.0

       N       E                     dE             d eps       ncg     rms          rms(c)
DAV:   6    -0.969535094396E+03    0.39141E-04   -0.26055E-03  3405   0.986E-02    0.358E-02
DAV:   7    -0.969535120479E+03   -0.26083E-04   -0.12888E-04  2160   0.287E-02
   1 F= -.96953512E+03 E0= -.96953512E+03  d E =-.518417E-27
the core state eigenenergies are
  33-  1s -37378.6336  2s  -5931.0387  2p  -5324.4920  3s  -1258.2753  3p  -1062.6581
       3d   -778.9278  4s   -246.3667  4p   -182.6560  4d    -89.6226

       N       E                     dE             d eps       ncg     rms          rms(c)
DAV:  38    -0.394626987248E+03    0.78899E-04   -0.12038E-04  1980   0.373E-02    0.200E-01
DAV:  39    -0.394626993149E+03   -0.59013E-05   -0.26003E-05  1620   0.220E-02
   1 F= -.39462699E+03 E0= -.39462699E+03  d E =-.673487E-13
```

The transitions use 1140 bands on a 3×3×3 mesh, and are amplified 5e+07 times. These are VASP's rows round the strongest, with the energy in eV on its own scale and ε₂ along xx, yy and zz, cut of the off-diagonal columns, which aren't used:

```
  37258.120212155758      0.100917792181      0.112077902236      0.191874720124
  37258.145045472716      0.087117423685      0.122899938311      0.196880503847
  37258.169878789675      0.100724039810      0.207405236089      0.238420014993
  37258.194712106633      0.130765586142      0.318089524493      0.302986246030
  37258.219545423592      0.186705313560      0.369114513286      0.370828920534
  37258.244378740550      0.272679953759      0.347232365065      0.411168046906
  37258.269212057516      0.333592169182      0.311733929639      0.403413087636
  37258.294045374474      0.311408102508      0.288366525119      0.357139067666
  37258.318878691432      0.237172039296      0.258030167745      0.292967078016
  37258.343712008391      0.183934878616      0.221987800300      0.242939967681
  37258.368545325349      0.170886631640      0.195848984627      0.231919086235
  37258.393378642308      0.164787929479      0.175993269695      0.241200875266
  37258.418211959266      0.143191478227      0.157876749080      0.239470953084
```

In the strongest row the mean of xx, yy and zz is 0.35, so before any further broadening σ = 37258.3 eV × (0.35/5e+07) × 1615 Å³/(ħc = 1973.3 eV Å) = 0.0213 Mb, as 1 Å² is 100 Mb. The table's scale differs from the bands' by a constant, and on theirs that row is at 9.67 eV.

With the PAW file's arbitrary constant, the hole changes the energy by (-394.627) − (-969.535) = 574.908 eV, and the lowest empty level is at 0.735 eV. So on the scale with that constant, which isn't the photon's energy, the transitions begin at 575.643 eV. This site stands for Ba1.

### CaO, a competing phase

Within 0.02 Å its space group is Fm-3m, and its cell of 2 atoms has these vectors in Å, which fix x, y and z: a₁ = (0.0000, 2.3885, 2.3885); a₂ = (2.3885, 0.0000, 2.3885); a₃ = (2.3885, 2.3885, 0.0000). Each atom's number in VASP's tables for this cell (a supercell has its own), its site and its fractional coordinates are:

```
  1 O1    0.50000 0.50000 0.50000
  2 Ca1   0.00000 0.00000 0.00000
```

| Site | Atoms in the cell | Neighbours (within 1.2 times either atom's nearest, as they are or scaled by covalent radii, with no atom but hydrogen between; a cation among anions lists only those) |
| --- | --- | --- |
| O1 | 1 | 6 Ca at 2.39 Å |
| Ca1 | 1 | 6 O at 2.39 Å |

Its holes are made in a supercell of 40 atoms, in which a hole's images lie at least 8.9 Å away. The electron leaves the cell, whose charge a uniform background cancels.

With this electronic permittivity, from r²SCAN for independent particles, the images' energy is 0.708 eV.

(This output is printed above, under “Core-level photoemission of BaCaPb4Br2O5, polymorph F1”.)

A hole in O1's 1s shell, on a 3×3×3 mesh. The settings with the hole are below, and then the last cycles without it and with it.

(This output is printed above, under “Core-level photoemission of BaCaPb4Br2O5, polymorph F1”.)

The transitions use 448 bands on a 4×4×4 mesh, and are amplified 10000 times. These are VASP's rows round the strongest, with the energy in eV on its own scale and ε₂ along xx, yy and zz, cut of the off-diagonal columns, which aren't used:

```
    523.090147687668      0.954301476904      0.666443441647      0.666443441647
    523.109518749791      0.891350712864      0.750328176247      0.750328176247
    523.128889811913      1.038925782813      0.926137716108      0.926137716108
    523.148260874036      1.410971231080      1.250489127556      1.250489127556
    523.167631936159      1.854981003542      1.643611519485      1.643611519485
    523.187002998282      2.137565909543      1.930296961880      1.930296961880
    523.206374060404      2.116975072760      1.980948633859      1.980948633859
    523.225745122527      1.832408292463      1.783332292288      1.783332292288
    523.245116184650      1.447991620352      1.422253942612      1.422253942612
    523.264487246773      1.148616995780      1.037497647688      1.037497647688
    523.283858308895      1.049507048094      0.761751704422      0.761751704422
    523.303229371018      1.119856627777      0.648040675234      0.648040675234
    523.322600433141      1.200822947394      0.672967579507      0.672967579507
```

In the strongest row the mean of xx, yy and zz is 2.03, so before any further broadening σ = 523.2 eV × (2.03/10000) × 545 Å³/(ħc = 1973.3 eV Å) = 2.93 Mb, as 1 Å² is 100 Mb. The table's scale differs from the bands' by a constant, and on theirs that row is at 8.50 eV.

With the PAW file's arbitrary constant, the hole changes the energy by (-521.177) − (-389.265) = -131.912 eV, and the lowest empty level is at 6.688 eV. So on the scale with that constant, which isn't the photon's energy, the transitions begin at -125.224 eV. This site stands for O1.

A hole in Ca1's 1s shell, on a 3×3×3 mesh. The settings with the hole are below, and then the last cycles without it and with it.

```
ENCUT = 450
LREAL = Auto
NBANDS = 149
ISMEAR = 0
SIGMA = 0.03
NELECT = 282.0
METAGGA = R2SCAN
ICORELEVEL = 2
CLNT = 2
CLN = 1
CLL = 0
CLZ = 1

       N       E                     dE             d eps       ncg     rms          rms(c)
DAV:   8    -0.394253284255E+03   -0.18099E-03   -0.16888E-03  2544   0.170E-01    0.768E-02
DAV:   9    -0.394253274898E+03    0.93570E-05   -0.69980E-05  1136   0.642E-02
   1 F= -.39425327E+03 E0= -.39425327E+03  d E =-.180252E-28
the core state eigenenergies are
  21-  1s  -3977.4632  2s   -414.2283  2p   -334.9678

       N       E                     dE             d eps       ncg     rms          rms(c)
DAV:  29    -0.440912773479E+03    0.29712E-04   -0.48445E-04  2200   0.144E-01    0.285E-01
DAV:  30    -0.440912751957E+03    0.21522E-04   -0.86702E-05  1240   0.604E-02
   1 F= -.44091275E+03 E0= -.44091275E+03  d E =-.703196E-12
```

The transitions use 464 bands on a 4×4×4 mesh, and are amplified 600000 times. These are VASP's rows round the strongest, with the energy in eV on its own scale and ε₂ along xx, yy and zz, cut of the off-diagonal columns, which aren't used:

```
   3967.719173363048      0.280484355609      0.553205085120      0.553205085120
   3967.744042352760      0.276766155862      0.656484205164      0.656484205164
   3967.768911342471      0.298385485791      0.736247198733      0.736247198733
   3967.793780332182      0.389865888177      0.771344104423      0.771344104423
   3967.818649321893      0.691721847639      0.943578301635      0.943578301635
   3967.843518311603      1.182748936674      1.257363969780      1.257363969780
   3967.868387301315      1.456527154676      1.399922696499      1.399922696499
   3967.893256291026      1.194996404083      1.203170209051      1.203170209051
   3967.918125280737      0.684308802930      0.892845486702      0.892845486702
   3967.942994270448      0.376144736768      0.701006893174      0.701006893174
   3967.967863260159      0.392683493211      0.639497280168      0.639497280168
   3967.992732249870      0.675686417837      0.692392799202      0.692392799202
   3968.017601239581      1.080204432089      0.826681283722      0.826681283722
```

In the strongest row the mean of xx, yy and zz is 1.42, so before any further broadening σ = 3967.9 eV × (1.42/600000) × 545 Å³/(ħc = 1973.3 eV Å) = 0.259 Mb, as 1 Å² is 100 Mb. The table's scale differs from the bands' by a constant, and on theirs that row is at 20.72 eV.

With the PAW file's arbitrary constant, the hole changes the energy by (-440.913) − (-394.253) = -46.659 eV, and the lowest empty level is at 5.773 eV. So on the scale with that constant, which isn't the photon's energy, the transitions begin at -40.887 eV. This site stands for Ca1.

### The spectra

Each is the mean over directions and sites, broadened by a Gaussian of 0.7 eV and a Lorentzian of 0.4 eV. Energies are counted from where the reference's curve first reaches half its greatest height. Two crystals' maxima need not be the same features. So the reference's whole curve is moved, in steps of 0.01 eV up to 4 either way, and scaled, until it fits the other best by least squares, leaving out the last 4 eV. The misfit is the root mean square of what is left, as a share of the curve's own, and the shift is given only where that is under 15%. Transitions are kept up to 20 eV above the lowest empty level, or until bands run out, so an edge with weak low states ends soon after its main peak. A charged cell's images would raise a tightly bound final state by their energy and lower a free one by as much, so they aren't corrected for. The error bar is the largest of the difference between two crystals' image energies, the fit's own uncertainty, taken as half the range of shifts whose misfit is within a tenth of the best, and the spectra's step of 0.05 eV. Ba's edge in BaCaPb4Br2O5 has no result. Pb's edge in BaCaPb4Br2O5 wasn't calculated. O's edge in PbO has no result. In F1-1 these sites' edges stand in for their element's other sites: O1 and O2 (of 3 sites).

#### O

The curves' zero, the half height of CaO's, lies at -123.85 eV on the scale with the file's constant. The cross-sections are in Mb per atom.

| Energy (eV) | BaCaPb4Br2O5 (F1) | CaO |
| --- | --- | --- |
| -5.45 | 0.00877 | 0.00153 |
| -5.20 | 0.0104 | 0.00257 |
| -4.95 | 0.0125 | 0.00358 |
| -4.70 | 0.0151 | 0.00485 |
| -4.45 | 0.0185 | 0.00588 |
| -4.20 | 0.0229 | 0.00698 |
| -3.95 | 0.0293 | 0.00824 |
| -3.70 | 0.0392 | 0.00966 |
| -3.45 | 0.0566 | 0.0113 |
| -3.20 | 0.0931 | 0.0133 |
| -2.95 | 0.176 | 0.0154 |
| -2.70 | 0.335 | 0.0182 |
| -2.45 | 0.532 | 0.0217 |
| -2.20 | 0.654 | 0.0267 |
| -1.95 | 0.655 | 0.0336 |
| -1.70 | 0.614 | 0.0438 |
| -1.45 | 0.604 | 0.0607 |
| -1.20 | 0.635 | 0.089 |
| -0.95 | 0.672 | 0.135 |
| -0.70 | 0.685 | 0.211 |
| -0.45 | 0.679 | 0.332 |
| -0.20 | 0.681 | 0.521 |
| +0.05 | 0.701 | 0.791 |
| +0.30 | 0.724 | 1.1 |
| +0.55 | 0.742 | 1.33 |
| +0.80 | 0.759 | 1.4 |
| +1.05 | 0.77 | 1.33 |
| +1.30 | 0.774 | 1.17 |
| +1.55 | 0.786 | 1.02 |
| +1.80 | 0.822 | 0.93 |
| +2.05 | 0.875 | 0.872 |
| +2.30 | 0.901 | 0.818 |
| +2.55 | 0.862 | 0.753 |
| +2.80 | 0.768 | 0.701 |
| +3.05 | 0.661 | 0.713 |
| +3.30 | 0.568 | 0.803 |
| +3.55 | 0.492 | 0.903 |
| +3.80 | 0.428 | 0.928 |
| +4.05 | 0.377 | 0.883 |
| +4.30 | 0.343 | 0.844 |
| +4.55 | 0.328 | 0.833 |
| +4.80 | 0.33 | 0.793 |
| +5.05 | 0.344 | 0.695 |
| +5.30 | 0.361 | 0.572 |
| +5.55 | 0.375 | 0.473 |
| +5.80 | 0.392 | 0.417 |
| +6.05 | 0.416 | 0.4 |
| +6.30 | 0.445 | 0.402 |
| +6.55 | 0.474 | 0.4 |
| +6.80 | 0.5 | 0.39 |
| +7.05 | 0.514 | 0.377 |
| +7.30 | 0.512 | 0.363 |
| +7.55 | 0.499 | 0.347 |
| +7.80 | 0.484 | 0.332 |
| +8.05 | 0.472 | 0.322 |
| +8.30 | 0.465 | 0.325 |
| +8.55 | 0.465 | 0.356 |
| +8.80 | 0.467 | 0.442 |
| +9.05 | 0.468 | 0.613 |
| +9.30 | 0.464 | 0.818 |
| +9.55 | 0.459 | 0.903 |
| +9.80 | 0.457 | 0.793 |
| +10.05 | 0.459 | 0.596 |
| +10.30 | 0.462 | 0.44 |
| +10.55 | 0.46 | 0.352 |
| +10.80 | 0.454 | 0.304 |
| +11.05 | 0.448 | 0.271 |
| +11.30 | 0.445 | 0.244 |
| +11.55 | 0.444 | 0.227 |
| +11.80 | 0.441 | 0.218 |
| +12.05 | 0.436 | 0.214 |
| +12.30 | 0.43 | 0.224 |
| +12.55 | 0.421 | 0.26 |
| +12.80 | 0.415 | 0.331 |
| +13.05 | 0.414 | 0.433 |
| +13.30 | 0.417 | 0.529 |
| +13.55 | 0.42 | 0.555 |
| +13.80 | 0.418 | 0.483 |
| +14.05 | 0.413 | 0.361 |
| +14.30 | 0.41 | 0.262 |
| +14.55 | 0.415 | 0.209 |
| +14.80 | 0.423 | 0.188 |
| +15.05 | 0.429 | 0.182 |
| +15.30 | 0.432 | 0.185 |
| +15.55 | 0.436 | 0.202 |
| +15.80 | 0.443 | 0.225 |
| +16.05 | 0.448 | 0.239 |
| +16.30 | 0.447 | 0.249 |
| +16.55 |  | 0.268 |
| +16.80 |  | 0.289 |
| +17.05 |  | 0.301 |
| +17.30 |  | 0.308 |

#### Ca

The curves' zero, the half height of CaO's, lies at -28.93 eV on the scale with the file's constant. The cross-sections are in Mb per atom.

| Energy (eV) | BaCaPb4Br2O5 (F1) | CaO |
| --- | --- | --- |
| -14.95 | 0.000132 | 0 |
| -14.70 | 0.000155 | 0 |
| -14.45 | 0.000181 | 0 |
| -14.20 | 0.000214 | 0 |
| -13.95 | 0.000254 | 0 |
| -13.70 | 0.000309 | 0 |
| -13.45 | 0.000379 | 0 |
| -13.20 | 0.000476 | 0.000154 |
| -12.95 | 0.000616 | 0.000212 |
| -12.70 | 0.000839 | 0.000268 |
| -12.45 | 0.00123 | 0.000324 |
| -12.20 | 0.00206 | 0.00038 |
| -11.95 | 0.00391 | 0.000444 |
| -11.70 | 0.00743 | 0.000523 |
| -11.45 | 0.0121 | 0.000629 |
| -11.20 | 0.0156 | 0.000765 |
| -10.95 | 0.0167 | 0.000947 |
| -10.70 | 0.016 | 0.00122 |
| -10.45 | 0.0145 | 0.00167 |
| -10.20 | 0.0127 | 0.00238 |
| -9.95 | 0.0112 | 0.00343 |
| -9.70 | 0.0102 | 0.00484 |
| -9.45 | 0.0094 | 0.00676 |
| -9.20 | 0.00915 | 0.00947 |
| -8.95 | 0.00941 | 0.0133 |
| -8.70 | 0.00993 | 0.0188 |
| -8.45 | 0.0107 | 0.0257 |
| -8.20 | 0.0118 | 0.033 |
| -7.95 | 0.0134 | 0.0392 |
| -7.70 | 0.0152 | 0.0443 |
| -7.45 | 0.0176 | 0.0494 |
| -7.20 | 0.0211 | 0.0532 |
| -6.95 | 0.0255 | 0.0521 |
| -6.70 | 0.0304 | 0.0456 |
| -6.45 | 0.0355 | 0.0382 |
| -6.20 | 0.0397 | 0.0344 |
| -5.95 | 0.0406 | 0.035 |
| -5.70 | 0.0378 | 0.0369 |
| -5.45 | 0.034 | 0.0362 |
| -5.20 | 0.0315 | 0.0318 |
| -4.95 | 0.031 | 0.0266 |
| -4.70 | 0.0329 | 0.0244 |
| -4.45 | 0.0377 | 0.026 |
| -4.20 | 0.0455 | 0.0299 |
| -3.95 | 0.0555 | 0.0349 |
| -3.70 | 0.0652 | 0.041 |
| -3.45 | 0.073 | 0.0478 |
| -3.20 | 0.0798 | 0.0529 |
| -2.95 | 0.085 | 0.0547 |
| -2.70 | 0.0861 | 0.0546 |
| -2.45 | 0.0841 | 0.054 |
| -2.20 | 0.0823 | 0.0528 |
| -1.95 | 0.0821 | 0.0513 |
| -1.70 | 0.0831 | 0.0495 |
| -1.45 | 0.0841 | 0.047 |
| -1.20 | 0.0844 | 0.044 |
| -0.95 | 0.0845 | 0.0412 |
| -0.70 | 0.0846 | 0.0403 |
| -0.45 | 0.0835 | 0.0451 |
| -0.20 | 0.0802 | 0.0585 |
| +0.05 | 0.0751 | 0.0791 |
| +0.30 | 0.0704 | 0.102 |
| +0.55 | 0.0676 | 0.121 |
| +0.80 | 0.0674 | 0.134 |
| +1.05 | 0.0688 | 0.139 |
| +1.30 | 0.0712 | 0.135 |
| +1.55 | 0.0741 | 0.128 |
| +1.80 | 0.0762 | 0.123 |
| +2.05 | 0.0761 | 0.122 |
| +2.30 | 0.0735 | 0.123 |
| +2.55 | 0.0702 | 0.125 |
| +2.80 | 0.0684 | 0.13 |
| +3.05 | 0.0687 | 0.137 |
| +3.30 | 0.0693 | 0.141 |
| +3.55 | 0.0686 | 0.133 |
| +3.80 | 0.0667 | 0.113 |
| +4.05 | 0.0649 | 0.0868 |
| +4.30 | 0.0648 | 0.065 |
| +4.55 | 0.066 | 0.0515 |
| +4.80 | 0.0672 | 0.0443 |
| +5.05 | 0.0681 | 0.0403 |
| +5.30 | 0.0694 | 0.0372 |
| +5.55 | 0.0708 | 0.0351 |
| +5.80 | 0.0715 | 0.0351 |
| +6.05 | 0.0715 | 0.0368 |
| +6.30 | 0.0705 | 0.0387 |
| +6.55 | 0.0687 | 0.0407 |
| +6.80 | 0.067 | 0.0441 |
| +7.05 | 0.0655 |  |
| +7.30 | 0.064 |  |

#### Br

The curves' zero, the half height of BaBr2's, lies at 297.92 eV on the scale with the file's constant. The cross-sections are in Mb per atom.

| Energy (eV) | BaCaPb4Br2O5 (F1) | BaBr2 |
| --- | --- | --- |
| -4.90 | 0.000183 | 0.0000886 |
| -4.65 | 0.000219 | 0.00012 |
| -4.40 | 0.000264 | 0.00015 |
| -4.15 | 0.000321 | 0.000179 |
| -3.90 | 0.000395 | 0.000209 |
| -3.65 | 0.0005 | 0.000241 |
| -3.40 | 0.000654 | 0.000277 |
| -3.15 | 0.000893 | 0.00032 |
| -2.90 | 0.00133 | 0.000373 |
| -2.65 | 0.00229 | 0.00044 |
| -2.40 | 0.00438 | 0.000526 |
| -2.15 | 0.0077 | 0.000636 |
| -1.90 | 0.0108 | 0.000783 |
| -1.65 | 0.0123 | 0.00099 |
| -1.40 | 0.0125 | 0.00131 |
| -1.15 | 0.0124 | 0.00185 |
| -0.90 | 0.0127 | 0.00288 |
| -0.65 | 0.0133 | 0.00492 |
| -0.40 | 0.0135 | 0.00869 |
| -0.15 | 0.0134 | 0.0144 |
| +0.10 | 0.0137 | 0.0209 |
| +0.35 | 0.0146 | 0.027 |
| +0.60 | 0.0157 | 0.0317 |
| +0.85 | 0.0166 | 0.0343 |
| +1.10 | 0.0174 | 0.0344 |
| +1.35 | 0.0185 | 0.0317 |
| +1.60 | 0.0201 | 0.0268 |
| +1.85 | 0.0225 | 0.0215 |
| +2.10 | 0.0253 | 0.0174 |
| +2.35 | 0.0275 | 0.015 |
| +2.60 | 0.0272 | 0.0143 |
| +2.85 | 0.0241 | 0.0152 |
| +3.10 | 0.0199 | 0.0169 |
| +3.35 | 0.0161 | 0.0185 |
| +3.60 | 0.0135 | 0.0195 |
| +3.85 | 0.0122 | 0.0201 |
| +4.10 | 0.012 | 0.0209 |
| +4.35 | 0.0124 | 0.0217 |
| +4.60 | 0.0127 | 0.0226 |
| +4.85 | 0.0125 | 0.0233 |
| +5.10 | 0.0123 | 0.0235 |
| +5.35 | 0.0124 | 0.0231 |
| +5.60 | 0.0129 | 0.0222 |
| +5.85 | 0.0134 | 0.021 |
| +6.10 | 0.0137 | 0.0197 |
| +6.35 | 0.0138 | 0.0184 |
| +6.60 | 0.0141 | 0.017 |
| +6.85 | 0.0145 | 0.0156 |
| +7.10 | 0.0152 | 0.0143 |
| +7.35 | 0.0164 | 0.0135 |
| +7.60 | 0.0181 | 0.0129 |
| +7.85 | 0.0198 | 0.0123 |
| +8.10 | 0.0211 | 0.0117 |
| +8.35 | 0.0212 | 0.0115 |
| +8.60 | 0.0204 | 0.0116 |
| +8.85 | 0.0195 | 0.0118 |
| +9.10 | 0.019 | 0.0119 |
| +9.35 | 0.0191 | 0.0121 |
| +9.60 | 0.0197 | 0.0122 |
| +9.85 | 0.0207 | 0.0123 |
| +10.10 | 0.022 | 0.0127 |
| +10.35 | 0.0229 | 0.0135 |
| +10.60 | 0.0231 | 0.0143 |
| +10.85 | 0.0227 | 0.0151 |
| +11.10 | 0.022 | 0.0163 |
| +11.35 | 0.0209 | 0.0178 |
| +11.60 | 0.0193 | 0.0195 |
| +11.85 | 0.0179 | 0.0211 |
| +12.10 | 0.0171 | 0.022 |
| +12.35 | 0.017 | 0.0221 |
| +12.60 | 0.0171 | 0.0221 |
| +12.85 | 0.0172 | 0.0225 |
| +13.10 | 0.017 | 0.0229 |
| +13.35 | 0.0167 | 0.0229 |
| +13.60 | 0.0165 | 0.0224 |
| +13.85 | 0.0163 | 0.0219 |
| +14.10 | 0.0162 | 0.0217 |
| +14.35 | 0.0161 | 0.0216 |
| +14.60 | 0.0161 | 0.0218 |
| +14.85 | 0.0162 | 0.0224 |
| +15.10 | 0.0165 | 0.023 |
| +15.35 | 0.017 | 0.0234 |
| +15.60 | 0.0176 | 0.0235 |
| +15.85 | 0.018 | 0.0234 |
| +16.10 | 0.0184 | 0.0232 |
| +16.35 | 0.0187 | 0.0227 |
| +16.60 | 0.0185 | 0.0223 |
| +16.85 | 0.0181 | 0.0221 |
| +17.10 |  | 0.0219 |
| +17.35 |  | 0.0218 |
| +17.60 |  | 0.0218 |
| +17.85 |  | 0.0217 |

| Element | Phase | Reference | Up to five most prominent maxima, in eV (height in Mb) | Misfit to the reference (%) | Shift that aligns them (eV) |
| --- | --- | --- | --- | --- | --- |
| O | BaCaPb4Br2O5 (F1) | CaO | -2.1 (0.666), +2.3 (0.901), +7.1 (0.515) | 35.1 | shapes differ |
| O | CaO | CaO | +0.8 (1.4), +3.7 (0.931), +9.5 (0.903), +13.5 (0.558) | the reference |  |
| Ca | BaCaPb4Br2O5 (F1) | CaO | -10.9 (0.0167), -6.0 (0.0407), -2.7 (0.0863), +1.9 (0.0765), +5.9 (0.0716) | 34.9 | shapes differ |
| Ca | CaO | CaO | -7.1 (0.0535), -2.8 (0.0548), +1.0 (0.139), +3.2 (0.141) | the reference |  |
| Br | BaCaPb4Br2O5 (F1) | BaBr2 | +2.4 (0.0277), +8.2 (0.0213), +10.5 (0.0231) | 34.5 | shapes differ |
| Br | BaBr2 | BaBr2 | +1.0 (0.0347), +5.1 (0.0235), +13.2 (0.023), +15.6 (0.0235) | the reference |  |

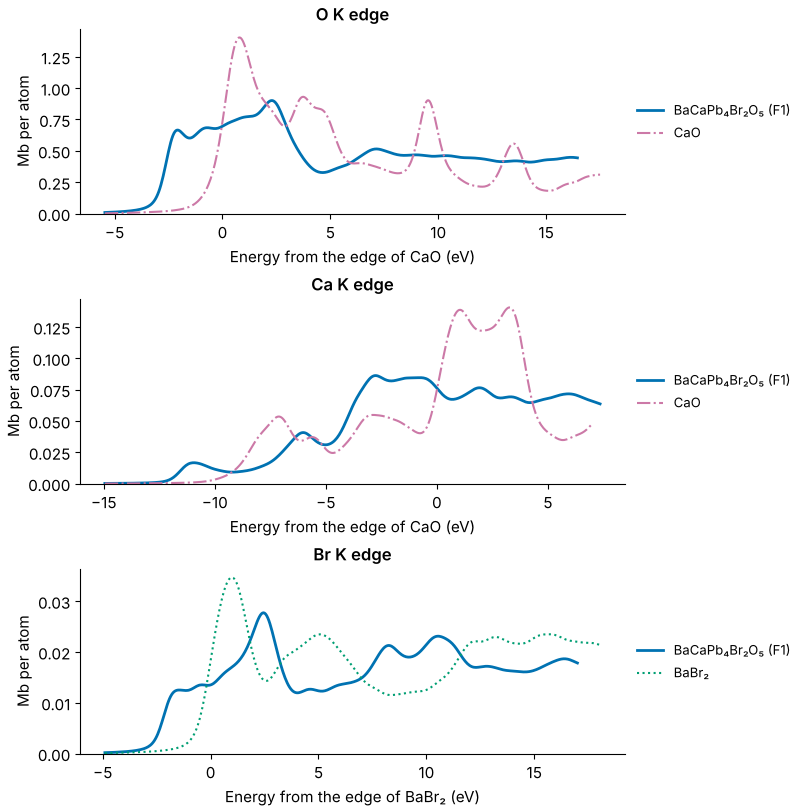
The K edges of a powder of BaCaPb4Br2O5 (F1) and of its competing phases, with a whole core hole, in r²SCAN. Lines are broadened by a Gaussian of 0.7 eV and a Lorentzian of 0.4 eV. The hole's lifetime isn't included, and would blur a heavy element's edge much more.

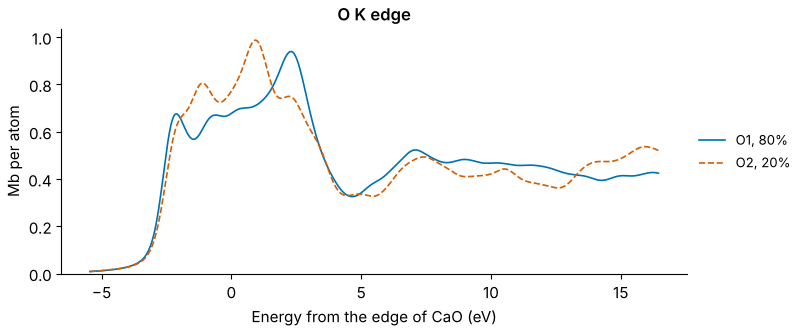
The K edges of single sites of BaCaPb4Br2O5 (F1-1), each with the share of the element's atoms that it stands for.

Each is the whole time from the start to the converged result. Like runs can differ several times over from one machine to another.

```
```

## Surface energies, cleavage and equilibrium shape of BaCaPb₄Br₂O₅, polymorph F1

### Set-up

The slabs are cut from polymorph F1, in its state F1-1, as DFT relaxed it. Miller indices refer to the conventional Pnma cell with a = 13.258, b = 15.151 and c = 5.965 Å, α = 90.0°, β = 90.0° and γ = 90.0°.

A face's energy γ is what it costs to make a unit of its area, found from a slab with two faces: γ = (E_slab − N e_crystal)/2A, where the slab has N atoms and A is the area of one side. It sets which faces a crystal shows, where it cleaves, and how much small particles or thin films pay for their surface.

The many faces and cuts are ranked first in PET-MAD, an open machine-learned potential trained on r²SCAN, with the D3 dispersion correction added. The faces tried are the lattice's densest planes and those whose planes of atoms lie furthest apart. Each is cut between every two planes of atoms, through a plane whose atoms can be shared between the two sides, and along the path that breaks the weakest bonds, which needn't be flat. Every slab has the crystal's own composition. The lowest cuts are relaxed with their middle held, first in their own symmetry and then after a random shake of 0.1 Å.

### The ranking in PET-MAD

| Face | Spacing of lattice planes (Å) | Widest empty space between planes of atoms (Å) | Faces of its kind, with their opposites |
| --- | --- | --- | --- |
| (010) | 15.15 | 1.49 | 2 |
| (100) | 13.26 | 0.72 | 2 |
| (110) | 9.98 | 0.69 | 4 |
| (120) | 6.58 | 0.34 | 4 |
| (210) | 6.07 | 1.29 | 4 |
| (001) | 5.96 | 0.66 | 2 |
| (011) | 5.55 | 0.90 | 4 |
| (101) | 5.44 | 0.81 | 4 |
| (111) | 5.12 | 0.39 | 8 |
| (130) | 4.72 | 0.23 | 4 |
| (031) | 3.85 | 0.90 | 4 |

For the cuts that were relaxed the program returned the following, with energies in J/m². Each relaxation has at most 90 steps, and a shake is kept only if it gains over 0.02 J/m² and 4%. A result is rejected if an atom moves over 3 Å, atoms come too close, the slab swells by 2.4 Å or its surface energy falls below −0.03 J/m², which may also drop a real reconstruction. Broken bonds are counted for one surface cell, whose area is given. A bond's cutoff is put in the widest gap among that pair's distances in the crystal, between 1.15 and 1.4 times the shortest, which gives 4.64 Å for Ba–Br, 3.98 Å for Ca–Br, 3.96 Å for Pb–Br, 2.97 Å for Ca–O, 3.45 Å for Ba–O and 2.75 Å for Pb–O.

| Face | Atoms | Area (Å²) | Like sides | Broken bonds | Largest move (Å) | As cut | Relaxed | Shaken |
| --- | --- | --- | --- | --- | --- | --- | --- | --- |
| (010) | 52 | 79.1 | yes | 8 Pb–Br | 0.15 | 0.174 | 0.169 | 0.169 |
| (100) | 52 | 90.4 | yes | 2 Ba–O, 8 Pb–Br, 4 Ca–Br | 0.32 | 0.399 | 0.346 | 0.346 |
| (210) | 104 | 197.3 | yes | 24 Pb–Br, 8 Ca–Br, 4 Ba–O | 0.50 | 0.426 | 0.359 | 0.359 |
| (210) | 104 | 197.3 | yes | 12 Pb–Br, 8 Ba–Br, 4 Ca–Br, 4 Ba–O | 1.08 | 0.480 | 0.376 | 0.376 |
| (110) | 52 | 120.1 | yes | 16 Pb–Br, 2 Ba–O, 4 Ca–Br | 0.36 | 0.439 | 0.380 | 0.380 |
| (110) | 52 | 120.1 | yes | 10 Pb–Br, 2 Ba–O, 4 Ba–Br, 2 Ca–Br | 0.31 | 0.439 | 0.382 | 0.382 |
| (110) | 104 | 240.2 | no | 2 Pb–O, 20 Pb–Br, 4 Ca–O, 2 Ca–Br, 6 Ba–O, 4 Ba–Br | 2.62 | 0.735 | 0.549 | 0.549 |
| (110) | 52 | 120.1 | no | 1 Pb–O, 10 Pb–Br, 2 Ca–O, 1 Ca–Br, 3 Ba–O, 2 Ba–Br | 2.62 | 0.735 | 0.549 | 0.549 |
| (031) | 156 | 310.9 | yes | 8 Pb–O, 32 Pb–Br, 8 Ba–O, 8 Ba–Br | 0.65 | 0.772 | 0.573 | 0.573 |
| (031) | 156 | 310.9 | yes | 32 Pb–Br, 8 Ba–Br, 8 Ca–O, 8 Pb–O | 2.90 | 1.125 | 0.613 (cut to 40 steps, as more were rejected) | rejected |
| (011) | 104 | 215.9 | yes | 16 Pb–Br, 8 Pb–O, 8 Ba–O, 8 Ba–Br, 4 Ca–O | 2.41 | 0.907 | 0.625 | 0.625 |
| (031) | 156 | 310.9 | no | 10 Pb–O, 6 Ca–O, 4 Ba–O, 4 Ca–Br, 18 Pb–Br, 8 Ba–Br | 1.39 | 0.887 | 0.653 | 0.653 |
| (120) | 104 | 182.2 | yes | 4 Ba–Br, 6 Ba–O, 2 Pb–O, 16 Pb–Br, 4 Ca–O, 2 Ca–Br | 2.98 | 0.975 | 0.657 | rejected |
| (120) | 104 | 182.2 | yes | 2 Pb–O, 16 Pb–Br, 4 Ba–Br, 4 Ba–O, 4 Ca–O, 2 Ca–Br | 0.79 | 0.896 | 0.667 | 0.667 |
| (011) | 104 | 215.9 | no | 4 Ba–O, 8 Pb–O, 6 Ca–O, 16 Pb–Br, 8 Ba–Br | 1.86 | 1.178 | 0.671 | 0.671 |
| (011) | 104 | 215.9 | yes | 8 Pb–O, 16 Pb–Br, 8 Ba–O, 8 Ba–Br | 0.56 | 0.972 | 0.701 | 0.701 |
| (031) | 156 | 310.9 | no | 11 Pb–O, 17 Pb–Br, 6 Ca–O, 4 Ba–O, 4 Ca–Br, 8 Ba–Br | 1.97 | 0.994 | 0.730 | 0.730 |
| (100) | 52 | 90.4 | yes | 8 Ba–O, 4 Pb–Br | 0.61 | 1.113 | 0.747 | 0.747 |
| (001) | 104 | 200.9 | yes | 8 Ba–O, 8 Ba–Br, 8 Pb–O, 4 Ca–O, 16 Pb–Br | 0.66 | 0.979 | 0.762 | 0.762 |
| (011) | 104 | 215.9 | no | 8 Pb–O, 16 Pb–Br, 4 Ba–O, 6 Ca–O, 8 Ba–Br | 1.81 | 1.229 | 0.766 | 0.766 |
| (001) | 104 | 200.9 | yes | 8 Pb–O, 16 Pb–Br, 8 Ba–O, 8 Ba–Br | 0.56 | 1.051 | 0.785 | 0.784 |
| (111) | 104 | 234.0 | yes | 12 Pb–Br, 10 Pb–O, 8 Ba–O, 2 Ca–O, 8 Ba–Br, 2 Ca–Br | 2.10 | 1.314 | 0.791 (cut to 40 steps, as more were rejected) | rejected |
| (110) | 52 | 120.1 | yes | 4 Pb–O, 2 Ca–O, 6 Ba–O, 8 Pb–Br | 1.15 | 1.122 | 0.795 | 0.795 |
| (111) | 104 | 234.0 | yes | 8 Pb–O, 16 Pb–Br, 4 Ba–O, 4 Ca–O, 8 Ba–Br | 1.65 | 1.078 | 0.800 | 0.800 |
| (111) | 104 | 234.0 | no | 8 Ba–Br, 5 Ba–O, 8 Pb–O, 5 Ca–O, 17 Pb–Br, 1 Ca–Br | 2.90 | 1.148 | 0.808 (cut to 40 steps, as more were rejected) | rejected |
| (101) | 104 | 220.3 | no | 12 Pb–Br, 8 Ba–Br, 8 Pb–O, 2 Ca–O, 7 Ba–O | 2.85 | 1.202 | 0.911 | 0.840 |
| (111) | 104 | 234.0 | yes | 8 Ba–Br, 8 Ba–O, 8 Pb–O, 14 Pb–Br, 2 Ca–Br | 2.13 | 1.100 | 0.840 (cut to 40 steps, as more were rejected) | rejected |
| (101) | 104 | 220.3 | yes | 8 Pb–O, 8 Ba–O, 8 Ba–Br, 12 Pb–Br | 0.47 | 1.090 | 0.845 | 0.845 |
| (100) | 52 | 90.4 | no | 4 Pb–Br, 5 Ba–O, 4 Ba–Br | 0.88 | 1.166 | 0.881 | 0.881 |
| (101) | 104 | 220.3 | no | 13 Pb–Br, 8 Ba–Br, 1 Ca–Br, 8 Pb–O, 2 Ca–O, 7 Ba–O | 1.09 | 1.215 | 0.889 (cut to 15 steps, as more were rejected) | rejected |
| (130) | 104 | 253.9 | no | 6 Pb–O, 6 Ca–O, 6 Ba–O, 15 Pb–Br, 6 Ba–Br, 3 Ca–Br | 2.26 | 1.261 | 0.917 (cut to 40 steps, as more were rejected) | rejected |
| (111) | 104 | 234.0 | yes | 8 Ba–O, 8 Ba–Br, 4 Ca–O, 8 Pb–O, 16 Pb–Br, 4 Ca–Br | 0.88 | 1.147 | 0.919 (cut to 15 steps, as more were rejected) | rejected |
| (130) | 104 | 253.9 | no | 7 Pb–O, 16 Pb–Br, 6 Ca–O, 7 Ba–O, 3 Ca–Br, 6 Ba–Br | 2.00 | 1.281 | 0.944 (cut to 40 steps, as more were rejected) | 0.936 |
| (100) | 52 | 90.4 | no | 1 Ba–O, 1 Ca–O, 4 Pb–O, 6 Pb–Br, 4 Ca–Br | 1.05 | 1.183 | 0.963 | 0.962 |
| (101) | 104 | 220.3 | yes | 4 Ba–O, 8 Pb–O, 4 Ca–O, 8 Ba–Br, 12 Pb–Br | 0.85 | 1.339 | 0.965 | 0.965 |
| (101) | 104 | 220.3 | yes | 8 Pb–O, 8 Ba–O, 4 Ca–O, 16 Pb–Br, 4 Ca–Br, 8 Ba–Br | 0.55 | 1.206 | 0.973 | 0.973 |
| (001) | 104 | 200.9 | no | 8 Pb–O, 6 Ca–O, 4 Ba–O, 8 Ba–Br, 12 Pb–Br | 2.18 | 1.510 | 0.987 (cut to 40 steps, as more were rejected) | rejected |
| (001) | 104 | 200.9 | no | 5 Ba–O, 8 Pb–O, 5 Ca–O, 12 Pb–Br, 8 Ba–Br, 2 Ca–Br | 1.60 | 1.397 | 0.995 | rejected |
| (010) | 52 | 79.1 | yes | 4 Ba–O, 2 Pb–O, 4 Ca–O, 2 Ca–Br, 4 Ba–Br | 2.16 | 1.323 | 0.997 (cut to 40 steps, as more were rejected) | rejected |
| (011) | 104 | 215.9 | yes | 16 Pb–Br, 8 Ba–Br, 8 Ca–O, 8 Pb–O | 0.79 | 1.361 | 1.023 | 1.023 |
| (210) | 104 | 197.3 | yes | 8 Pb–O, 8 Ca–O, 8 Ba–O, 8 Pb–Br | 1.26 | 1.538 | 1.115 | 1.115 |
| (130) | 104 | 253.9 | yes | 14 Pb–Br, 8 Ba–Br, 4 Ca–Br, 6 Pb–O, 4 Ba–O, 6 Ca–O | 1.73 | 1.525 | 1.171 | 1.171 |
| (120) | 104 | 182.2 | yes | 4 Ba–Br, 6 Ba–O, 8 Pb–O, 10 Pb–Br, 4 Ca–O, 2 Ca–Br | 2.72 | 1.684 | 1.175 (cut to 40 steps, as more were rejected) | rejected |
| (001) | 104 | 200.9 | yes | 8 Pb–O, 6 Ca–O, 4 Ba–O, 8 Ba–Br, 12 Pb–Br | 1.63 | 1.626 | 1.190 (cut to 40 steps, as more were rejected) | rejected |
| (010) | 52 | 79.1 | yes | 6 Ba–O, 2 Pb–O, 4 Ca–O, 2 Ca–Br, 4 Ba–Br | 1.44 | 2.026 | 1.235 (cut to 15 steps, as more were rejected) | rejected |
| (100) | 52 | 90.4 | yes | 8 Pb–Br, 4 Pb–O, 2 Ca–O, 4 Ca–Br | 2.67 | 1.686 | 1.287 (cut to 40 steps, as more were rejected) | rejected |

A face's best cut is its lowest, though a tie within 5% goes to one with like sides, and then to the one with fewest atoms.

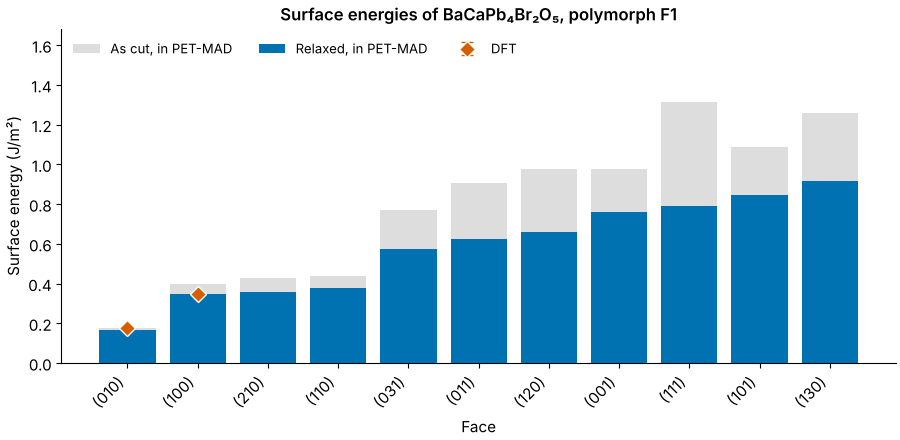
The energy of each face's best cut, before and after relaxing in PET-MAD, and in DFT for the faces that were run there, with their numerical errors where those are larger than the markers.

### The equilibrium shape

By Wulff's construction, the shape of least surface energy for its volume has each face at a distance from the centre in proportion to its γ. A face whose plane lies outside the others' doesn't appear. Where a slab's sides differ, both get their mean energy.

| Face | γ (J/m²) | Share of the area |
| --- | --- | --- |
| (010) | 0.169 | 53% |
| (100) | 0.346 | 19% |
| (210) | 0.359 | 12% |
| (110) | 0.380 | none |
| (031) | 0.573 | none |
| (011) | 0.625 | 17% |
| (120) | 0.657 | none |
| (001) | 0.762 | none |
| (111) | 0.791 | none |
| (101) | 0.845 | none |
| (130) | 0.917 | none |

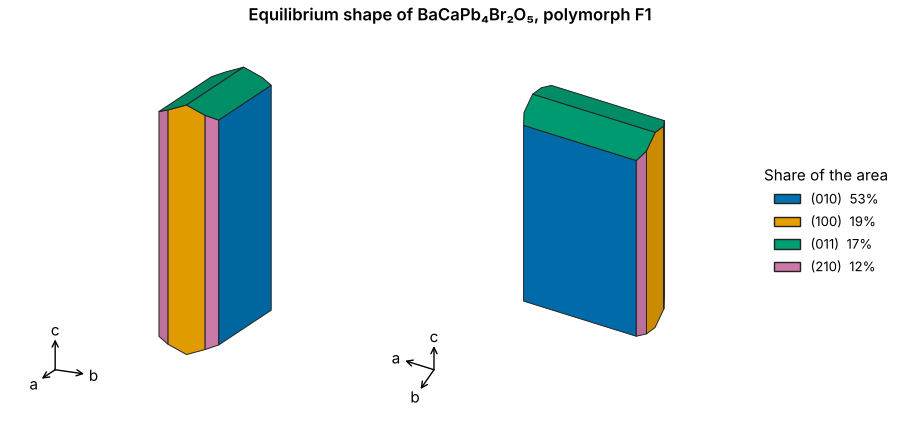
The equilibrium shape by Wulff's construction from PET-MAD's surface energies, seen from two directions. Faces that symmetry makes equal share a colour with their opposites, and the arrows are the cell's edges.

The mean over the area is Σ share × γ = 0.301 J/m², and the faces' spread about it is 55% of that. With the distances in units of γ, the shape has an area of 2.93 and a volume of 0.2943, so its shape factor A/V^(2/3) is 6.62, against (36π)^(1/3) = 4.84 for a sphere. The crystal has 23.04 Å³ an atom, so a particle whose volume is that of a cube of side L has a surface energy per atom of 18.81 meV/Å² × 6.62 × 23.04 Å³/L, which is 57 meV for 5 nm, 14 meV for 20 nm and 3 meV for 100 nm.

### Slabs in DFT

The faces (010) and (100) are calculated in r²SCAN+rVV10, in VASP with a 600 eV cutoff. Each run starts from PET-MAD's slab. After each DFT point, the next geometry is the least of PET-MAD's energy with its slope corrected to DFT's forces, within 0.2 Å.

#### The (010) face

The slab has 52 atoms in 1 repeat of the crystal, and as cut is 13.7 Å thick between its outermost atoms, with 15.8 Å of vacuum. Its surface cell is 5.965 by 13.258 Å at 90.0°, with an area of 79.08 Å², and its k-mesh is 3×2×1. The cut breaks 8 Pb–Br bonds in each surface cell. For speed the projectors are applied in real space, here and in the crystal's run. A symmetry turns one side into the other, so the slab has no dipole. The 20 atoms nearest the middle are held.

The crystal itself is calculated first, in a cell with the same surface vectors and a 3×2×2 mesh, so that errors of the mesh cancel. VASP printed:

```
  FREE ENERGIE OF THE ION-ELECTRON SYSTEM (eV)
  ---------------------------------------------------
  free  energy   TOTEN  =     -1360.88753950 eV

  energy  without entropy=    -1360.88753950  energy(sigma->0) =    -1360.88753950

 POSITION                                       TOTAL-FORCE (eV/Angst)
 -----------------------------------------------------------------------------------
      3.24926      4.61675      9.76061        -0.006109      0.010729     -0.000244
      4.74741      0.34579     11.36341        -0.025176     -0.011887     -0.000000
      3.32567      1.74832      5.26612         0.006808      0.015052      0.006384
      0.34335      4.88084      9.88509         0.006808     -0.015052     -0.006384
      0.26694      2.01242      5.39061        -0.006109     -0.010729      0.000244
      1.76510      6.28337      3.78780        -0.025176      0.011887     -0.000000
      3.32567      1.74832      2.30949         0.006808      0.015052     -0.006384
      3.24926      4.61675     12.96622        -0.006109      0.010729      0.000244
      0.26694      2.01242      2.18500        -0.006109     -0.010729     -0.000244
      0.34335      4.88084     12.84173         0.006808     -0.015052      0.006384
      2.63896     11.51000      9.88509        -0.006808     -0.015052     -0.006384
      4.19954      6.97495     11.36341         0.025176     -0.011887     -0.000000
      2.71537      8.64158      5.39061         0.006109     -0.010729      0.000244
      5.69769     11.24591      9.76061         0.006109      0.010729     -0.000244
      5.62128      8.37749      5.26612        -0.006808      0.015052      0.006384
      1.21722     12.91254      3.78780         0.025176      0.011887     -0.000000
      2.71537      8.64158      2.18500         0.006109     -0.010729     -0.000244
      2.63896     11.51000     12.84173        -0.006808     -0.015052      0.006384
      5.62128      8.37749      2.30949        -0.006808      0.015052     -0.006384
      5.69769     11.24591     12.96622         0.006109      0.010729      0.000244
      1.97542      5.73412     11.36341        -0.005004      0.011366     -0.000000
      4.95774      0.89504      3.78780        -0.005004     -0.011366     -0.000000
      1.00690     12.36328     11.36341         0.005004      0.011366     -0.000000
      3.98921      7.52421      3.78780         0.005004     -0.011366     -0.000000
      1.39435      1.50906      9.41597         0.003100     -0.020711     -0.011657
      4.37667      5.12010      5.73525         0.003100      0.020711      0.011657
      4.37667      5.12010      1.84036         0.003100      0.020711     -0.011657
      1.39435      1.50906     13.31086         0.003100     -0.020711      0.011657
      1.58796      8.13823      9.41597        -0.003100     -0.020711     -0.011657
      4.57028     11.74926      5.73525        -0.003100      0.020711      0.011657
      4.57028     11.74926      1.84036        -0.003100      0.020711     -0.011657
      1.58796      8.13823     13.31086        -0.003100     -0.020711      0.011657
      4.85115      3.13630     11.36341        -0.016435     -0.010222     -0.000000
      1.86883      3.49287      3.78780        -0.016435      0.010222     -0.000000
      4.09580      9.76546     11.36341         0.016435     -0.010222     -0.000000
      1.11348     10.12203      3.78780         0.016435      0.010222     -0.000000
      4.69365      6.29529      9.31286        -0.006969      0.031400     -0.003497
      1.71134      0.33387      5.83836        -0.006969     -0.031400      0.003497
      1.69125      4.21108      8.32035         0.006695     -0.018595     -0.007445
      4.67357      2.41808      6.83087         0.006695      0.018595      0.007445
      4.67357      2.41808      0.74474         0.006695      0.018595     -0.007445
      1.69125      4.21108     14.40648         0.006695     -0.018595      0.007445
      1.71134      0.33387      1.73725        -0.006969     -0.031400     -0.003497
      4.69365      6.29529     13.41396        -0.006969      0.031400      0.003497
      4.25330     12.92446      9.31286         0.006969      0.031400     -0.003497
      1.27098      6.96303      5.83836         0.006969     -0.031400      0.003497
      1.29106     10.84025      8.32035        -0.006695     -0.018595     -0.007445
      4.27338      9.04724      6.83087        -0.006695      0.018595      0.007445
      4.27338      9.04724      0.74474        -0.006695      0.018595     -0.007445
      1.29106     10.84025     14.40648        -0.006695     -0.018595      0.007445
      1.27098      6.96303      1.73725         0.006969     -0.031400     -0.003497
      4.25330     12.92446     13.41396         0.006969      0.031400      0.003497
 -----------------------------------------------------------------------------------
    total drift:                               -0.000000      0.000000      0.000000
```

Its 52 atoms have −1360.8875 eV, or −26.17091 eV each, and its largest force is 0.032 eV/Å. Those leftover forces are taken off the slab's, and the work that they do is added back to its energy, so that only the face moves the atoms.

The slab's point 1:

```
       N       E                     dE             d eps       ncg     rms          rms(c)
DAV:   1    -0.135908079408E+04   -0.13591E+04   -0.10338E+01  3340   0.169E+01    0.247E+00
DAV:   2    -0.135918593503E+04   -0.10514E+00   -0.14814E+00  4336   0.523E+00    0.204E+00
DAV:   3    -0.135915289251E+04    0.33043E-01   -0.88984E-02  4332   0.167E+00    0.172E+00
DAV:   4    -0.135912855797E+04    0.24335E-01   -0.61984E-02  4432   0.959E-01    0.125E+00
DAV:   5    -0.135911931883E+04    0.92391E-02   -0.26894E-02  4344   0.114E+00    0.501E-01
DAV:   6    -0.135911617669E+04    0.31421E-02   -0.21655E-02  4280   0.639E-01    0.219E-01
DAV:   7    -0.135911643293E+04   -0.25625E-03   -0.89321E-03  4336   0.486E-01    0.142E-01
DAV:   8    -0.135911632421E+04    0.10873E-03   -0.16057E-03  3848   0.204E-01    0.120E-01
DAV:   9    -0.135911625557E+04    0.68643E-04   -0.56071E-04  3808   0.170E-01    0.681E-02
DAV:  10    -0.135911672785E+04   -0.47228E-03   -0.10348E-03  3432   0.180E-01    0.445E-02
DAV:  11    -0.135911719642E+04   -0.46857E-03   -0.38268E-04  3664   0.122E-01    0.301E-02
DAV:  12    -0.135911757527E+04   -0.37885E-03   -0.24125E-04  3144   0.702E-02    0.293E-02
DAV:  13    -0.135911787801E+04   -0.30274E-03   -0.19939E-04  2792   0.599E-02    0.211E-02
DAV:  14    -0.135911802439E+04   -0.14638E-03   -0.15006E-04  3056   0.509E-02    0.980E-03
DAV:  15    -0.135911808885E+04   -0.64465E-04   -0.20760E-05  2112   0.226E-02    0.865E-03
DAV:  16    -0.135911812476E+04   -0.35909E-04   -0.22863E-05  2080   0.226E-02    0.936E-03
DAV:  17    -0.135911814679E+04   -0.22023E-04   -0.69327E-05  2504   0.265E-02    0.724E-03
DAV:  18    -0.135911817606E+04   -0.29279E-04   -0.79157E-06  1992   0.198E-02    0.421E-03
DAV:  19    -0.135911816083E+04    0.15240E-04   -0.22384E-05  1960   0.160E-02
   1 F= -.13591182E+04 E0= -.13591182E+04  d E =-.100074E-10

  FREE ENERGIE OF THE ION-ELECTRON SYSTEM (eV)
  ---------------------------------------------------
  free  energy   TOTEN  =     -1359.11816083 eV

  energy  without entropy=    -1359.11816083  energy(sigma->0) =    -1359.11816083

 POSITION                                       TOTAL-FORCE (eV/Angst)
 -----------------------------------------------------------------------------------
      0.27304      2.03708      9.35260        -0.036714      0.016956     -0.026816
      2.70927      8.66625      9.35260         0.036714      0.016956     -0.026816
      3.33968      1.75262      9.47804         0.020465      0.050837     -0.038014
      5.60727      8.38179      9.47804        -0.020465      0.050837     -0.038014
      1.75215      6.28777     10.92479        -0.021329      0.026210      0.025133
      1.23017     12.91694     10.92479         0.021329      0.026210      0.025133
      3.32567      1.74832     12.42138         0.018075     -0.012678      0.063873
      5.62128      8.37749     12.42138        -0.018075     -0.012678      0.063873
      0.26694      2.01242     12.54586        -0.000050     -0.039834      0.027081
      2.71537      8.64158     12.54586         0.000050     -0.039834      0.027081
      3.24926      4.61675     16.91587        -0.000050      0.039834     -0.027081
      5.69769     11.24591     16.91587         0.000050      0.039834     -0.027081
      0.34335      4.88084     17.04035         0.018075      0.012678     -0.063873
      2.63896     11.51000     17.04035        -0.018075      0.012678     -0.063873
      4.73446      0.34139     18.53694        -0.021329     -0.026210     -0.025133
      4.21248      6.97055     18.53694         0.021329     -0.026210     -0.025133
      0.35737      4.87654     19.98369         0.020465     -0.050837      0.038014
      2.62495     11.50570     19.98369        -0.020465     -0.050837      0.038014
      3.25536      4.59208     20.10913        -0.036714     -0.016956      0.026816
      5.69159     11.22124     20.10913         0.036714     -0.016956      0.026816
      4.96231      0.89386     10.93993         0.008455     -0.004736     -0.028586
      3.98463      7.52302     10.93993        -0.008455     -0.004736     -0.028586
      1.98000      5.73531     18.52181         0.008455      0.004736      0.028586
      1.00232     12.36447     18.52181        -0.008455      0.004736      0.028586
      4.32545      5.12898      8.85928         0.003649      0.021243      0.022139
      4.62149     11.75814      8.85928        -0.003649      0.021243      0.022139
      4.37667      5.12010     12.89051         0.007485      0.030097     -0.035315
      4.57028     11.74926     12.89051        -0.007485      0.030097     -0.035315
      1.39435      1.50906     16.57122         0.007485     -0.030097      0.035315
      1.58796      8.13823     16.57122        -0.007485     -0.030097      0.035315
      1.34314      1.50019     20.60245         0.003649     -0.021243     -0.022139
      1.63918      8.12935     20.60245        -0.003649     -0.021243     -0.022139
      1.87887      3.49294     10.94224        -0.012346      0.014313     -0.022391
      1.10345     10.12211     10.94224         0.012346      0.014313     -0.022391
      4.86118      3.13622     18.51949        -0.012346     -0.014313      0.022391
      4.08576      9.76538     18.51949         0.012346     -0.014313      0.022391
      4.67795      2.41968      7.90990         0.036605     -0.044928      0.110693
      4.26900      9.04884      7.90990        -0.036605     -0.044928      0.110693
      1.71411      0.34324      8.87816        -0.014246     -0.037812      0.049841
      1.26821      6.97240      8.87816         0.014246     -0.037812      0.049841
      1.71134      0.33387     12.99361        -0.001821     -0.008488     -0.112959
      1.27098      6.96303     12.99361         0.001821     -0.008488     -0.112959
      4.67357      2.41808     13.98612         0.010837      0.010780     -0.012533
      4.27338      9.04724     13.98612        -0.010837      0.010780     -0.012533
      1.69125      4.21108     15.47561         0.010837     -0.010780      0.012533
      1.29106     10.84025     15.47561        -0.010837     -0.010780      0.012533
      4.69365      6.29529     16.46812        -0.001821      0.008488      0.112959
      4.25330     12.92446     16.46812         0.001821      0.008488      0.112959
      4.69642      6.28592     20.58357        -0.014246      0.037812     -0.049841
      4.25052     12.91509     20.58357         0.014246      0.037812     -0.049841
      1.69563      4.20948     21.55183         0.036605      0.044928     -0.110693
      1.28669     10.83865     21.55183        -0.036605      0.044928     -0.110693
 -----------------------------------------------------------------------------------
    total drift:                                0.000000      0.000001      0.001897
```

The slab's point 2, which is its lowest:

```
       N       E                     dE             d eps       ncg     rms          rms(c)
DAV:   1    -0.135880231341E+04   -0.13588E+04   -0.69228E+01  3012   0.200E+01    0.910E-01
DAV:   2    -0.135912115535E+04   -0.31884E+00   -0.30772E+00  4112   0.685E+00    0.434E-01
DAV:   3    -0.135912822878E+04   -0.70734E-02   -0.74459E-02  4176   0.105E+00    0.358E-01
DAV:   4    -0.135912596025E+04    0.22685E-02   -0.59072E-03  3920   0.334E-01    0.224E-01
DAV:   5    -0.135912478424E+04    0.11760E-02   -0.87562E-03  3424   0.280E-01    0.672E-02
DAV:   6    -0.135912495821E+04   -0.17398E-03   -0.22655E-03  4280   0.174E-01    0.565E-02
DAV:   7    -0.135912498824E+04   -0.30020E-04   -0.24858E-04  3496   0.640E-02    0.471E-02
DAV:   8    -0.135912495280E+04    0.35433E-04   -0.24980E-05  2008   0.408E-02    0.373E-02
DAV:   9    -0.135912490508E+04    0.47721E-04   -0.35905E-04  2984   0.986E-02    0.260E-02
DAV:  10    -0.135912490125E+04    0.38310E-05   -0.76916E-05  2608   0.390E-02
   1 F= -.13591249E+04 E0= -.13591249E+04  d E =-.280264-134

  FREE ENERGIE OF THE ION-ELECTRON SYSTEM (eV)
  ---------------------------------------------------
  free  energy   TOTEN  =     -1359.12490125 eV

  energy  without entropy=    -1359.12490125  energy(sigma->0) =    -1359.12490125

 POSITION                                       TOTAL-FORCE (eV/Angst)
 -----------------------------------------------------------------------------------
      0.27727      2.03943      9.36521        -0.005493     -0.012078     -0.001578
      2.70505      8.66860      9.36521         0.005493     -0.012078     -0.001578
      3.34064      1.75520      9.48588         0.003233      0.017545     -0.005051
      5.60630      8.38436      9.48588        -0.003233      0.017545     -0.005051
      1.75491      6.28815     10.93286        -0.022338      0.010276      0.003527
      1.22741     12.91732     10.93286         0.022338      0.010276      0.003527
      3.32567      1.74832     12.42138         0.019158     -0.012877      0.072790
      5.62128      8.37749     12.42138        -0.019158     -0.012877      0.072790
      0.26694      2.01242     12.54586         0.002833     -0.033786      0.043850
      2.71537      8.64158     12.54586        -0.002833     -0.033786      0.043850
      3.24926      4.61675     16.91587         0.002833      0.033786     -0.043850
      5.69769     11.24591     16.91587        -0.002833      0.033786     -0.043850
      0.34335      4.88084     17.04035         0.019158      0.012877     -0.072790
      2.63896     11.51000     17.04035        -0.019158      0.012877     -0.072790
      4.73722      0.34101     18.52887        -0.022338     -0.010276     -0.003527
      4.20972      6.97017     18.52887         0.022338     -0.010276     -0.003527
      0.35833      4.87397     19.97585         0.003233     -0.017545      0.005051
      2.62399     11.50313     19.97585        -0.003233     -0.017545      0.005051
      3.25958      4.58973     20.09652        -0.005493      0.012078      0.001578
      5.68736     11.21889     20.09652         0.005493      0.012078      0.001578
      4.96440      0.89335     10.94499        -0.010590     -0.005679     -0.003455
      3.98255      7.52251     10.94499         0.010590     -0.005679     -0.003455
      1.98208      5.73581     18.51674        -0.010590      0.005679      0.003455
      1.00023     12.36498     18.51674         0.010590      0.005679      0.003455
      4.33341      5.12454      8.89285        -0.006294      0.019792     -0.007873
      4.61354     11.75371      8.89285         0.006294      0.019792     -0.007873
      4.37667      5.12010     12.89051         0.010727      0.028187     -0.021568
      4.57028     11.74926     12.89051        -0.010727      0.028187     -0.021568
      1.39435      1.50906     16.57122         0.010727     -0.028187      0.021568
      1.58796      8.13823     16.57122        -0.010727     -0.028187      0.021568
      1.35110      1.50462     20.56889        -0.006294     -0.019792      0.007873
      1.63122      8.13378     20.56889         0.006294     -0.019792      0.007873
      1.88133      3.49603     10.94615        -0.019890      0.010048     -0.001207
      1.10099     10.12519     10.94615         0.019890      0.010048     -0.001207
      4.86364      3.13314     18.51559        -0.019890     -0.010048      0.001207
      4.08331      9.76230     18.51559         0.019890     -0.010048      0.001207
      4.68545      2.41384      7.92738         0.006398      0.017516     -0.008103
      4.26150      9.04300      7.92738        -0.006398      0.017516     -0.008103
      1.71630      0.34147      8.89201        -0.009606     -0.030338     -0.007670
      1.26601      6.97063      8.89201         0.009606     -0.030338     -0.007670
      1.71134      0.33387     12.99361         0.012262      0.005452     -0.045480
      1.27098      6.96303     12.99361        -0.012262      0.005452     -0.045480
      4.67357      2.41808     13.98612         0.011258      0.013097     -0.007608
      4.27338      9.04724     13.98612        -0.011258      0.013097     -0.007608
      1.69125      4.21108     15.47561         0.011258     -0.013097      0.007608
      1.29106     10.84025     15.47561        -0.011258     -0.013097      0.007608
      4.69365      6.29529     16.46812         0.012262     -0.005452      0.045480
      4.25330     12.92446     16.46812        -0.012262     -0.005452      0.045480
      4.69862      6.28769     20.56972        -0.009606      0.030338      0.007670
      4.24833     12.91686     20.56972         0.009606      0.030338      0.007670
      1.70313      4.21532     21.53435         0.006398     -0.017516      0.008103
      1.27918     10.84449     21.53435        -0.006398     -0.017516      0.008103
 -----------------------------------------------------------------------------------
    total drift:                                0.000000      0.000000      0.001646
```

For each point the relaxation's driver returned the following. Its force is the largest on a free atom, after the crystal's are taken off.

| Point | Energy (eV) | Work added back (eV) | Largest force (eV/Å) | Surface energy (J/m²) | Expected further fall (J/m²) | Electronic cycles |
| --- | --- | --- | --- | --- | --- | --- |
| 1 | −1359.1182 | 0.0050 | 0.137 | 0.1797 | 0.0008 | 19 |
| 2 | −1359.1249 | 0.0020 | 0.010 | 0.1788 | 0.0000 | 10 |

At the lowest point, γ = (E_slab + W − N e_crystal)/2A = (−1359.1249 + (0.0020) − 52 × (−26.17091))/(2 × 79.08) = 0.01116 eV/Å², or 0.179 J/m². PET-MAD gave 0.169. The largest force on a held atom is 0.08 eV/Å. The relaxation ends here, since the forces on free atoms are under 0.04 eV/Å.

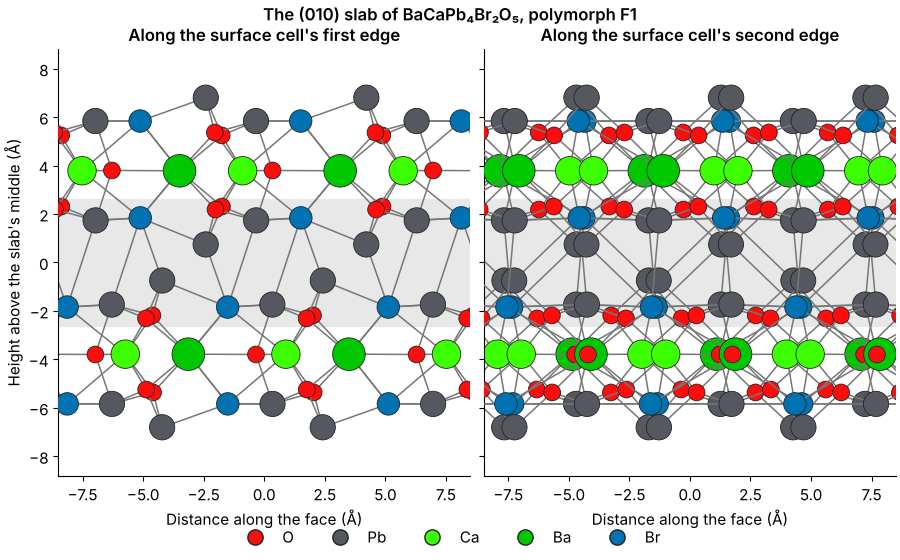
The (010) slab at its lowest point in DFT, seen edge on from two directions, with vacuum above and below. The grey band spans the atoms that were held where the crystal has them.

To test the thickness, the same cut is relaxed in PET-MAD with more repeats and a deeper skin of free atoms, in the cut's own symmetry. It returned:

| Atoms | Thickness (Å) | Energy (eV) | Crystal's energy per atom (eV) | γ (J/m²) |
| --- | --- | --- | --- | --- |
| 52 | 13.66 | −304.6468 | −5.890617 | 0.1687 |
| 104 | 28.81 | −610.9735 | −5.890617 | 0.1672 |
| 156 | 43.96 | −917.2882 | −5.890617 | 0.1669 |

To test the mesh, the first point is run again on 4×3×1, with the crystal on 4×3×2. The crystal's energy and then the slab's:

```
  FREE ENERGIE OF THE ION-ELECTRON SYSTEM (eV)
  ---------------------------------------------------
  free  energy   TOTEN  =     -1360.88974448 eV

  energy  without entropy=    -1360.88974448  energy(sigma->0) =    -1360.88974448

  FREE ENERGIE OF THE ION-ELECTRON SYSTEM (eV)
  ---------------------------------------------------
  free  energy   TOTEN  =     -1359.12056682 eV

  energy  without entropy=    -1359.12056682  energy(sigma->0) =    -1359.12056682
```

With 0.0049 eV of work added back, they give 0.1797 J/m² against 0.1797, a change of 0.0000.

Once relaxed it has Pb outermost. The atom that moved most is Br 32, by 0.11 Å. The atoms are numbered in the order of VASP's output. In the table x and y lie in the face and z is the height above the slab's middle, all in Å. The move is from the atom's place in the crystal, and a positive outward move is away from the middle. Neighbours are counted out to the bonds' cutoffs.

| Atom | x | y | z | Move | Outward | Neighbours in the crystal, as cut and relaxed |
| --- | --- | --- | --- | --- | --- | --- |
| O 1 | 0.277 | 2.039 | −5.366 | 0.038 | −0.025 | 4, 4, 4 |
| O 2 | 2.705 | 8.669 | −5.366 | 0.038 | −0.025 | 4, 4, 4 |
| O 3 | 3.341 | 1.755 | −5.245 | 0.027 | −0.021 | 4, 4, 4 |
| O 4 | 5.606 | 8.384 | −5.245 | 0.027 | −0.021 | 4, 4, 4 |
| O 5 | 1.755 | 6.288 | −3.798 | 0.015 | +0.010 | 4, 4, 4 |
| O 6 | 1.227 | 12.917 | −3.798 | 0.015 | +0.010 | 4, 4, 4 |
| O 7 | 3.326 | 1.748 | −2.309 | held |  | 4, 4, 4 |
| O 8 | 5.621 | 8.377 | −2.309 | held |  | 4, 4, 4 |
| O 9 | 0.267 | 2.012 | −2.185 | held |  | 4, 4, 4 |
| O 10 | 2.715 | 8.642 | −2.185 | held |  | 4, 4, 4 |
| O 11 | 3.249 | 4.617 | 2.185 | held |  | 4, 4, 4 |
| O 12 | 5.698 | 11.246 | 2.185 | held |  | 4, 4, 4 |
| O 13 | 0.343 | 4.881 | 2.309 | held |  | 4, 4, 4 |
| O 14 | 2.639 | 11.510 | 2.309 | held |  | 4, 4, 4 |
| O 15 | 4.737 | 0.341 | 3.798 | 0.015 | +0.010 | 4, 4, 4 |
| O 16 | 4.210 | 6.970 | 3.798 | 0.015 | +0.010 | 4, 4, 4 |
| O 17 | 0.358 | 4.874 | 5.245 | 0.027 | −0.021 | 4, 4, 4 |
| O 18 | 2.624 | 11.503 | 5.245 | 0.027 | −0.021 | 4, 4, 4 |
| O 19 | 3.260 | 4.590 | 5.366 | 0.038 | −0.025 | 4, 4, 4 |
| O 20 | 5.687 | 11.219 | 5.366 | 0.038 | −0.025 | 4, 4, 4 |
| Ca 21 | 4.964 | 0.893 | −3.786 | 0.007 | −0.002 | 7, 7, 7 |
| Ca 22 | 3.983 | 7.523 | −3.786 | 0.007 | −0.002 | 7, 7, 7 |
| Ca 23 | 1.982 | 5.736 | 3.786 | 0.007 | −0.002 | 7, 7, 7 |
| Ca 24 | 1.000 | 12.365 | 3.786 | 0.007 | −0.002 | 7, 7, 7 |
| Br 25 | 4.333 | 5.125 | −5.838 | 0.112 | +0.103 | 8, 6, 6 |
| Br 26 | 4.614 | 11.754 | −5.838 | 0.112 | +0.103 | 8, 6, 6 |
| Br 27 | 4.377 | 5.120 | −1.840 | held |  | 8, 8, 8 |
| Br 28 | 4.570 | 11.749 | −1.840 | held |  | 8, 8, 8 |
| Br 29 | 1.394 | 1.509 | 1.840 | held |  | 8, 8, 8 |
| Br 30 | 1.588 | 8.138 | 1.840 | held |  | 8, 8, 8 |
| Br 31 | 1.351 | 1.505 | 5.838 | 0.112 | +0.103 | 8, 6, 6 |
| Br 32 | 1.631 | 8.134 | 5.838 | 0.112 | +0.103 | 8, 6, 6 |
| Ba 33 | 1.881 | 3.496 | −3.785 | 0.013 | −0.003 | 9, 9, 9 |
| Ba 34 | 1.101 | 10.125 | −3.785 | 0.013 | −0.003 | 9, 9, 9 |
| Ba 35 | 4.864 | 3.133 | 3.785 | 0.013 | −0.003 | 9, 9, 9 |
| Ba 36 | 4.083 | 9.762 | 3.785 | 0.013 | −0.003 | 9, 9, 9 |
| Pb 37 | 4.685 | 2.414 | −6.803 | 0.030 | −0.027 | 4, 3, 3 |
| Pb 38 | 4.261 | 9.043 | −6.803 | 0.030 | −0.027 | 4, 3, 3 |
| Pb 39 | 1.716 | 0.341 | −5.839 | 0.009 | +0.001 | 6, 5, 5 |
| Pb 40 | 1.266 | 6.971 | −5.839 | 0.009 | +0.001 | 6, 5, 5 |
| Pb 41 | 1.711 | 0.334 | −1.737 | held |  | 6, 6, 6 |
| Pb 42 | 1.271 | 6.963 | −1.737 | held |  | 6, 6, 6 |
| Pb 43 | 4.674 | 2.418 | −0.745 | held |  | 4, 4, 4 |
| Pb 44 | 4.273 | 9.047 | −0.745 | held |  | 4, 4, 4 |
| Pb 45 | 1.691 | 4.211 | 0.745 | held |  | 4, 4, 4 |
| Pb 46 | 1.291 | 10.840 | 0.745 | held |  | 4, 4, 4 |
| Pb 47 | 4.694 | 6.295 | 1.737 | held |  | 6, 6, 6 |
| Pb 48 | 4.253 | 12.924 | 1.737 | held |  | 6, 6, 6 |
| Pb 49 | 4.699 | 6.288 | 5.839 | 0.009 | 0.000 | 6, 5, 5 |
| Pb 50 | 4.248 | 12.917 | 5.839 | 0.009 | 0.000 | 6, 5, 5 |
| Pb 51 | 1.703 | 4.215 | 6.803 | 0.030 | −0.027 | 4, 3, 3 |
| Pb 52 | 1.279 | 10.844 | 6.803 | 0.030 | −0.027 | 4, 3, 3 |

These are the cut slab's bonds that have an atom within 2 Å of the outermost ones, with the same pairs of atoms after relaxing.

| Bond | Count | Mean and range as cut (Å) | Relaxed (Å) |
| --- | --- | --- | --- |
| Ba–Br | 8 | 3.928 (3.57 to 4.29) | 3.986 (3.59 to 4.38) |
| Ca–Br | 4 | 3.118 (3.12) | 3.176 (3.18) |
| Pb–Br | 12 | 3.316 (2.93 to 3.61) | 3.305 (2.90 to 3.58) |
| Ca–O | 8 | 2.347 (2.33 to 2.36) | 2.340 (2.33 to 2.35) |
| Ba–O | 8 | 2.709 (2.71) | 2.691 (2.68 to 2.70) |
| Pb–O | 20 | 2.206 (2.16 to 2.26) | 2.206 (2.15 to 2.28) |

The surface stress f is the face's pull on the crystal along it. VASP printed these stresses for the slab's lowest point and then for the crystal, where a negative one is tension. x and y are those of the coordinates above, in which the surface cell's edges are (5.965, 0.000) and (0.000, 13.258) Å.

```
  Direction    XX          YY          ZZ          XY          YZ          ZX
  in kB      -0.84356    -3.11668    -0.68018     0.00000    -0.23893     0.00000

  Direction    XX          YY          ZZ          XY          YZ          ZX
  in kB      -0.95481    -0.99697    -1.98784     0.00000     0.00000     0.00000
```

With the slab's cell of 2329.9 Å³, and the 1198.2 Å³ that its atoms fill in the crystal, f = −0.01 (σ_slab V_slab − σ_crystal V_crystal)/2A in N/m. So f_xx = −0.01 × (−0.844 × 2329.9 − (−0.955) × 1198.2)/(2 × 79.08) = 0.05 N/m, and likewise f_yy = 0.38 and f_xy = 0.00. Its principal values are 0.05 and 0.38 N/m. A positive value means that the face would shrink, and each is the mean of the slab's two sides.

At point 1, one step from the lowest, the slab's stress was:

```
  Direction    XX          YY          ZZ          XY          YZ          ZX
  in kB      -1.32585    -3.55522    -2.49590     0.00000    -0.11634     0.00000
```

That step changes a principal value by at most 0.07 N/m.

At the starting geometry the slab's stress and the crystal's on the finer mesh were:

```
  Direction    XX          YY          ZZ          XY          YZ          ZX
  in kB      -1.30653    -3.51481    -2.45237     0.00000    -0.11321     0.00000

  Direction    XX          YY          ZZ          XY          YZ          ZX
  in kB      -0.99446    -0.99925    -1.98593    -0.00000     0.00000     0.00000
```

There f_xx, f_yy and f_xy are 0.12, 0.45 and 0.00 N/m on the usual mesh, and 0.12, 0.44 and 0.00 on the finer. The largest change of a principal value is 0.01 N/m.

The error bar of this face's principal stresses, in N/m, is 0.071 for the last step and 0.006 for the mesh, which combine as √(0.071² + 0.006²) = 0.071. It leaves out the thickness and the held atoms.

By Tersoff and Hamann's rule, an STM's current follows the density of the states between the Fermi level and the bias, at the tip. The tip is set to follow the density that those states have on average 2.5 Å above the outermost atom, or 8 times their largest near 5 Å if that is more. From VASP's partial densities the program returned:

| States | Window on the slab's zero (eV) | Levels in it | Density followed (e/Å³) | Lowest and highest tip (Å) | Corrugation (Å) |
| --- | --- | --- | --- | --- | --- |
| filled | −1.97 to −1.46 | 18 | 6.58e−05 | −0.73 and 2.83 | 3.56 |
| empty | 1.65 to 2.16 | 30 | 1.24e−03 | −1.73 and 3.21 | at least 4.94 |

The tip is kept between −2.0 and 5 Å. An image that rests on few levels depends on the k-mesh. A crystal with a gap would have to be doped, or be a thin film on a conductor, to be imaged.

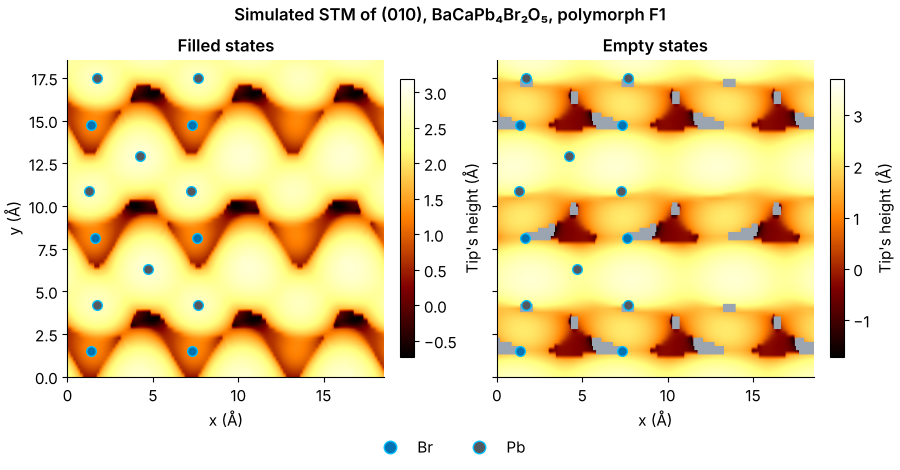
The (010) slab's upper side in a simulated constant-current STM, from its filled and empty states within 0.5 eV of the gap. Heights are from the outermost atom, and the atoms within 1.2 Å of that are marked in the left half. In the grey areas the tip came within 1.5 Å of an atom, or within 0.15 Å of its lowest allowed height, before it reached that current, and gaps of under about 1 Å between such areas are grey too.

#### The (100) face

The slab has 52 atoms in 1 repeat of the crystal, and as cut is 13.9 Å thick between its outermost atoms, with 15.8 Å of vacuum. Its surface cell is 5.965 by 15.151 Å at 90.0°, with an area of 90.37 Å², and its k-mesh is 3×2×1. The cut breaks 2 Ba–O bonds, 8 Pb–Br bonds and 4 Ca–Br bonds in each surface cell. For speed the projectors are applied in real space, here and in the crystal's run. A symmetry turns one side into the other, so the slab has no dipole. The 24 atoms nearest the middle are held.

The crystal itself is calculated first, in a cell with the same surface vectors and a 3×2×2 mesh, so that errors of the mesh cancel. VASP printed:

```
  FREE ENERGIE OF THE ION-ELECTRON SYSTEM (eV)
  ---------------------------------------------------
  free  energy   TOTEN  =     -1360.88641882 eV

  energy  without entropy=    -1360.88641882  energy(sigma->0) =    -1360.88641882

 POSITION                                       TOTAL-FORCE (eV/Angst)
 -----------------------------------------------------------------------------------
      3.24926     12.96622      0.76477        -0.006655     -0.000221      0.010322
      4.74741     11.36341      9.75214        -0.025325      0.000000     -0.012942
      3.32567      2.30949     11.15467         0.007597     -0.007145      0.015820
      0.34335     12.84173      1.02887         0.007597      0.007145     -0.015820
      0.26694      2.18500     11.41877        -0.006655      0.000221     -0.010322
      1.76510      3.78780      2.43140        -0.025325      0.000000      0.012942
      3.32567      5.26612     11.15467         0.007597      0.007145      0.015820
      3.24926      9.76061      0.76477        -0.006655      0.000221      0.010322
      0.26694      5.39061     11.41877        -0.006655     -0.000221     -0.010322
      0.34335      9.88509      1.02887         0.007597     -0.007145     -0.015820
      2.63896     12.84173      7.65803        -0.007597      0.007145     -0.015820
      4.19954     11.36341      3.12298         0.025325      0.000000     -0.012942
      2.71537      2.18500      4.78960         0.006655      0.000221     -0.010322
      5.69769     12.96622      7.39394         0.006655     -0.000221      0.010322
      5.62128      2.30949      4.52551        -0.007597     -0.007145      0.015820
      1.21722      3.78780      9.06056         0.025325      0.000000      0.012942
      2.71537      5.39061      4.78960         0.006655     -0.000221     -0.010322
      2.63896      9.88509      7.65803        -0.007597     -0.007145     -0.015820
      5.62128      5.26612      4.52551        -0.007597      0.007145      0.015820
      5.69769      9.76061      7.39394         0.006655      0.000221      0.010322
      1.97542     11.36341      1.88215        -0.002913      0.000000      0.011442
      4.95774      3.78780     10.30140        -0.002913      0.000000     -0.011442
      1.00690     11.36341      8.51131         0.002913      0.000000      0.011442
      3.98921      3.78780      3.67223         0.002913      0.000000     -0.011442
      1.39435     13.31086     10.91541        -0.000119      0.003794     -0.008791
      4.37667      1.84036      1.26813        -0.000119     -0.003794      0.008791
      4.37667      5.73525      1.26813        -0.000119      0.003794      0.008791
      1.39435      9.41597     10.91541        -0.000119     -0.003794     -0.008791
      1.58796     13.31086      4.28625         0.000119      0.003794     -0.008791
      4.57028      1.84036      7.89729         0.000119     -0.003794      0.008791
      4.57028      5.73525      7.89729         0.000119      0.003794      0.008791
      1.58796      9.41597      4.28625         0.000119     -0.003794     -0.008791
      4.85115     11.36341     12.54265        -0.016499      0.000000     -0.008907
      1.86883      3.78780     12.89922        -0.016499      0.000000      0.008907
      4.09580     11.36341      5.91349         0.016499      0.000000     -0.008907
      1.11348      3.78780      6.27006         0.016499      0.000000      0.008907
      4.69365     13.41396      2.44332        -0.005839      0.003890      0.031491
      1.71134      1.73725      9.74022        -0.005839     -0.003890     -0.031491
      1.69125     14.40648      0.35911         0.006635      0.007683     -0.018543
      4.67357      0.74474     11.82443         0.006635     -0.007683      0.018543
      4.67357      6.83087     11.82443         0.006635      0.007683      0.018543
      1.69125      8.32035      0.35911         0.006635     -0.007683     -0.018543
      1.71134      5.83836      9.74022        -0.005839      0.003890     -0.031491
      4.69365      9.31286      2.44332        -0.005839     -0.003890      0.031491
      4.25330     13.41396      9.07248         0.005839      0.003890      0.031491
      1.27098      1.73725      3.11106         0.005839     -0.003890     -0.031491
      1.29106     14.40648      6.98827        -0.006635      0.007683     -0.018543
      4.27338      0.74474      5.19527        -0.006635     -0.007683      0.018543
      4.27338      6.83087      5.19527        -0.006635      0.007683      0.018543
      1.29106      8.32035      6.98827        -0.006635     -0.007683     -0.018543
      1.27098      5.83836      3.11106         0.005839      0.003890     -0.031491
      4.25330      9.31286      9.07248         0.005839     -0.003890      0.031491
 -----------------------------------------------------------------------------------
    total drift:                               -0.000000      0.000000     -0.000050
```

Its 52 atoms have −1360.8864 eV, or −26.17089 eV each, and its largest force is 0.032 eV/Å. Those leftover forces are taken off the slab's, and the work that they do is added back to its energy, so that only the face moves the atoms.

The slab's point 1:

```
       N       E                     dE             d eps       ncg     rms          rms(c)
DAV:   1    -0.135699102104E+04   -0.13570E+04   -0.10249E+01  3408   0.176E+01    0.261E+00
DAV:   2    -0.135706936256E+04   -0.78342E-01   -0.15451E+00  4312   0.539E+00    0.206E+00
DAV:   3    -0.135701915674E+04    0.50206E-01   -0.10472E-01  4432   0.184E+00    0.167E+00
DAV:   4    -0.135697820026E+04    0.40956E-01   -0.72859E-02  4408   0.112E+00    0.115E+00
DAV:   5    -0.135695440928E+04    0.23791E-01   -0.41084E-02  4296   0.129E+00    0.406E-01
DAV:   6    -0.135695001635E+04    0.43929E-02   -0.23811E-02  4352   0.625E-01    0.239E-01
DAV:   7    -0.135695010688E+04   -0.90527E-04   -0.49199E-03  4112   0.389E-01    0.158E-01
DAV:   8    -0.135694900359E+04    0.11033E-02   -0.35815E-03  4056   0.316E-01    0.117E-01
DAV:   9    -0.135694921286E+04   -0.20927E-03   -0.10836E-03  4216   0.156E-01    0.913E-02
DAV:  10    -0.135694990053E+04   -0.68766E-03   -0.15465E-03  3288   0.211E-01    0.635E-02
DAV:  11    -0.135695068192E+04   -0.78139E-03   -0.85461E-04  3632   0.125E-01    0.466E-02
DAV:  12    -0.135695200659E+04   -0.13247E-02   -0.71481E-04  3000   0.120E-01    0.318E-02
DAV:  13    -0.135695324348E+04   -0.12369E-02   -0.58839E-04  3392   0.923E-02    0.313E-02
DAV:  14    -0.135695411583E+04   -0.87235E-03   -0.41136E-04  3416   0.700E-02    0.210E-02
DAV:  15    -0.135695511434E+04   -0.99851E-03   -0.24233E-04  2760   0.454E-02    0.141E-02
DAV:  16    -0.135695531452E+04   -0.20017E-03   -0.50384E-05  2424   0.310E-02    0.920E-03
DAV:  17    -0.135695583683E+04   -0.52232E-03   -0.15136E-04  2392   0.280E-02    0.851E-03
DAV:  18    -0.135695604390E+04   -0.20707E-03   -0.79595E-05  2592   0.228E-02    0.705E-03
DAV:  19    -0.135695607350E+04   -0.29595E-04   -0.80996E-06  2024   0.157E-02    0.546E-03
DAV:  20    -0.135695613802E+04   -0.64524E-04   -0.96191E-06  1960   0.130E-02    0.336E-03
DAV:  21    -0.135695617033E+04   -0.32310E-04   -0.83675E-06  1984   0.144E-02    0.293E-03
DAV:  22    -0.135695617786E+04   -0.75258E-05   -0.53082E-06  1912   0.104E-02
   1 F= -.13569562E+04 E0= -.13569562E+04  d E =-.259032E-40

  FREE ENERGIE OF THE ION-ELECTRON SYSTEM (eV)
  ---------------------------------------------------
  free  energy   TOTEN  =     -1356.95617786 eV

  energy  without entropy=    -1356.95617786  energy(sigma->0) =    -1356.95617786

 POSITION                                       TOTAL-FORCE (eV/Angst)
 -----------------------------------------------------------------------------------
      1.01131      3.78780      8.15024         0.029804     -0.000000      0.099020
      3.39806      2.26228      9.89876         0.014658     -0.021656      0.052829
      3.39806      5.31332      9.89876         0.014658      0.021656      0.052829
      0.33315      2.06559     10.38380        -0.036045      0.021682     -0.003306
      0.33315      5.51002     10.38380        -0.036045     -0.021682     -0.003306
      3.24926     12.96622     12.86254         0.149094     -0.163447      0.048176
      3.24926      9.76061     12.86254         0.149094      0.163447      0.048176
      0.34335     12.84173     13.12663        -0.091475     -0.177855      0.094672
      0.34335      9.88509     13.12663        -0.091475      0.177855      0.094672
      1.76510      3.78780     14.52916         0.006722     -0.000000     -0.067799
      4.19954     11.36341     15.22074        -0.006722     -0.000000      0.067799
      5.62128      2.30949     16.62328         0.091475      0.177855     -0.094672
      5.62128      5.26612     16.62328         0.091475     -0.177855     -0.094672
      2.71537      2.18500     16.88737        -0.149094      0.163447     -0.048176
      2.71537      5.39061     16.88737        -0.149094     -0.163447     -0.048176
      5.63148     13.08563     19.36611         0.036045     -0.021682      0.003306
      5.63148      9.64119     19.36611         0.036045      0.021682      0.003306
      2.56657     12.88893     19.85114        -0.014658      0.021656     -0.052829
      2.56657      9.83789     19.85114        -0.014658     -0.021656     -0.052829
      4.95332     11.36341     21.59967        -0.029804     -0.000000     -0.099020
      5.05893      3.78780      9.41397         0.048680     -0.000000     -0.052477
      1.97542     11.36341     13.97991         0.051043     -0.000000     -0.033670
      3.98921      3.78780     15.77000        -0.051043     -0.000000      0.033670
      0.90570     11.36341     20.33594        -0.048680     -0.000000      0.052477
      1.30338     13.38577      9.78219         0.004067      0.001939     -0.002374
      1.30338      9.34106      9.78219         0.004067     -0.001939     -0.002374
      4.37667      1.84036     13.36589        -0.015859     -0.025346     -0.068104
      4.37667      5.73525     13.36589        -0.015859      0.025346     -0.068104
      1.58796     13.31086     16.38402         0.015859      0.025346      0.068104
      1.58796      9.41597     16.38402         0.015859     -0.025346      0.068104
      4.66125      1.76545     19.96771        -0.004067     -0.001939      0.002374
      4.66125      5.81016     19.96771        -0.004067      0.001939      0.002374
      4.91284     11.36341     11.46348        -0.053882     -0.000000      0.012921
      1.94591      3.78780     11.75369        -0.021635     -0.000000     -0.049305
      4.01872     11.36341     17.99622         0.021635     -0.000000      0.049305
      1.05179      3.78780     18.28643         0.053882     -0.000000     -0.012921
      1.67851      1.74129      8.57385        -0.024025      0.074809     -0.040370
      1.67851      5.83432      8.57385        -0.024025     -0.074809     -0.040370
      4.67537      0.66082     10.68658         0.010829      0.030561      0.052564
      4.67537      6.91479     10.68658         0.010829     -0.030561      0.052564
      1.69125     14.40648     12.45687         0.004860      0.106308     -0.246565
      1.69125      8.32035     12.45687         0.004860     -0.106308     -0.246565
      4.69365     13.41396     14.54108        -0.049099      0.113379      0.077499
      4.69365      9.31286     14.54108        -0.049099     -0.113379      0.077499
      1.27098      1.73725     15.20883         0.049099     -0.113379     -0.077499
      1.27098      5.83836     15.20883         0.049099      0.113379     -0.077499
      4.27338      0.74474     17.29303        -0.004860     -0.106308      0.246565
      4.27338      6.83087     17.29303        -0.004860      0.106308      0.246565
      1.28926     14.49040     19.06333        -0.010829     -0.030561     -0.052564
      1.28926      8.23643     19.06333        -0.010829      0.030561     -0.052564
      4.28612     13.40993     21.17606         0.024025     -0.074809      0.040370
      4.28612      9.31690     21.17606         0.024025      0.074809      0.040370
 -----------------------------------------------------------------------------------
    total drift:                                0.000002     -0.000000      0.002021
```

The slab's point 2, which is its lowest:

```
       N       E                     dE             d eps       ncg     rms          rms(c)
DAV:   1    -0.135648766328E+04   -0.13565E+04   -0.94270E+01  2952   0.253E+01    0.935E-01
DAV:   2    -0.135696244327E+04   -0.47478E+00   -0.46707E+00  3816   0.948E+00    0.551E-01
DAV:   3    -0.135697115477E+04   -0.87115E-02   -0.12443E-01  4104   0.164E+00    0.468E-01
DAV:   4    -0.135696893047E+04    0.22243E-02   -0.11390E-02  4184   0.392E-01    0.388E-01
DAV:   5    -0.135696429248E+04    0.46380E-02   -0.17608E-02  3616   0.414E-01    0.120E-01
DAV:   6    -0.135696521804E+04   -0.92556E-03   -0.82616E-03  4256   0.251E-01    0.147E-01
DAV:   7    -0.135696516671E+04    0.51325E-04   -0.50224E-04  3912   0.825E-02    0.130E-01
DAV:   8    -0.135696517929E+04   -0.12575E-04   -0.97898E-05  2952   0.419E-02
   1 F= -.13569652E+04 E0= -.13569652E+04  d E =-.792385E-40

  FREE ENERGIE OF THE ION-ELECTRON SYSTEM (eV)
  ---------------------------------------------------
  free  energy   TOTEN  =     -1356.96517929 eV

  energy  without entropy=    -1356.96517929  energy(sigma->0) =    -1356.96517929

 POSITION                                       TOTAL-FORCE (eV/Angst)
 -----------------------------------------------------------------------------------
      1.01846      3.78780      8.18084         0.038092     -0.000000      0.077032
      3.39235      2.26285      9.92146        -0.003825     -0.009586      0.072149
      3.39235      5.31276      9.92146        -0.003825      0.009586      0.072149
      0.32294      2.07108     10.39146        -0.029782      0.010350      0.016161
      0.32294      5.50453     10.39146        -0.029782     -0.010350      0.016161
      3.24926     12.96622     12.86254         0.145784     -0.165069      0.056617
      3.24926      9.76061     12.86254         0.145784      0.165069      0.056617
      0.34335     12.84173     13.12663        -0.096425     -0.177259      0.098917
      0.34335      9.88509     13.12663        -0.096425      0.177259      0.098917
      1.76510      3.78780     14.52916         0.006614     -0.000000     -0.055809
      4.19954     11.36341     15.22074        -0.006614     -0.000000      0.055809
      5.62128      2.30949     16.62328         0.096425      0.177259     -0.098917
      5.62128      5.26612     16.62328         0.096425     -0.177259     -0.098917
      2.71537      2.18500     16.88737        -0.145784      0.165069     -0.056617
      2.71537      5.39061     16.88737        -0.145784     -0.165069     -0.056617
      5.64169     13.08014     19.35844         0.029782     -0.010350     -0.016161
      5.64169      9.64668     19.35844         0.029782      0.010350     -0.016161
      2.57228     12.88837     19.82845         0.003825      0.009586     -0.072149
      2.57228      9.83846     19.82845         0.003825     -0.009586     -0.072149
      4.94617     11.36341     21.56907        -0.038092     -0.000000     -0.077032
      5.05413      3.78780      9.41789         0.007124     -0.000000      0.020504
      1.97542     11.36341     13.97991         0.038592     -0.000000     -0.036941
      3.98921      3.78780     15.77000        -0.038592     -0.000000      0.036941
      0.91050     11.36341     20.33202        -0.007124     -0.000000     -0.020504
      1.31200     13.38235      9.78692         0.009036     -0.001925      0.012903
      1.31200      9.34448      9.78692         0.009036      0.001925      0.012903
      4.37667      1.84036     13.36589        -0.018785     -0.009716     -0.029953
      4.37667      5.73525     13.36589        -0.018785      0.009716     -0.029953
      1.58796     13.31086     16.38402         0.018785      0.009716      0.029953
      1.58796      9.41597     16.38402         0.018785     -0.009716      0.029953
      4.65263      1.76887     19.96299        -0.009036      0.001925     -0.012903
      4.65263      5.80674     19.96299        -0.009036     -0.001925     -0.012903
      4.90152     11.36341     11.46669        -0.024092     -0.000000     -0.004068
      1.93980      3.78780     11.75022        -0.018064     -0.000000     -0.009717
      4.02484     11.36341     17.99969         0.018064     -0.000000      0.009717
      1.06311      3.78780     18.28322         0.024092     -0.000000      0.004068
      1.67766      1.74376      8.58966        -0.011823      0.005722     -0.000032
      1.67766      5.83185      8.58966        -0.011823     -0.005722     -0.000032
      4.67249      0.66324     10.70475        -0.001330      0.010340      0.065801
      4.67249      6.91237     10.70475        -0.001330     -0.010340      0.065801
      1.69125     14.40648     12.45687        -0.003467      0.101710     -0.243489
      1.69125      8.32035     12.45687        -0.003467     -0.101710     -0.243489
      4.69365     13.41396     14.54108        -0.042939      0.109511      0.081775
      4.69365      9.31286     14.54108        -0.042939     -0.109511      0.081775
      1.27098      1.73725     15.20883         0.042939     -0.109511     -0.081775
      1.27098      5.83836     15.20883         0.042939      0.109511     -0.081775
      4.27338      0.74474     17.29303         0.003467     -0.101710      0.243489
      4.27338      6.83087     17.29303         0.003467      0.101710      0.243489
      1.29214     14.48797     19.04516         0.001330     -0.010340     -0.065801
      1.29214      8.23885     19.04516         0.001330      0.010340     -0.065801
      4.28698     13.40746     21.16025         0.011823     -0.005722      0.000032
      4.28698      9.31937     21.16025         0.011823      0.005722      0.000032
 -----------------------------------------------------------------------------------
    total drift:                                0.000003      0.000000      0.001603
```

For each point the relaxation's driver returned the following. Its force is the largest on a free atom, after the crystal's are taken off.

| Point | Energy (eV) | Work added back (eV) | Largest force (eV/Å) | Surface energy (J/m²) | Expected further fall (J/m²) | Electronic cycles |
| --- | --- | --- | --- | --- | --- | --- |
| 1 | −1356.9562 | −0.0177 | 0.088 | 0.3468 | 0.0006 | 22 |
| 2 | −1356.9652 | −0.0162 | 0.068 | 0.3462 | 0.0025 | 8 |

At the lowest point, γ = (E_slab + W − N e_crystal)/2A = (−1356.9652 + (−0.0162) − 52 × (−26.17089))/(2 × 90.37) = 0.02161 eV/Å², or 0.346 J/m². PET-MAD gave 0.346. The largest force on a held atom is 0.26 eV/Å. The relaxation ends here, since a further step is expected to gain under 0.004 J/m².

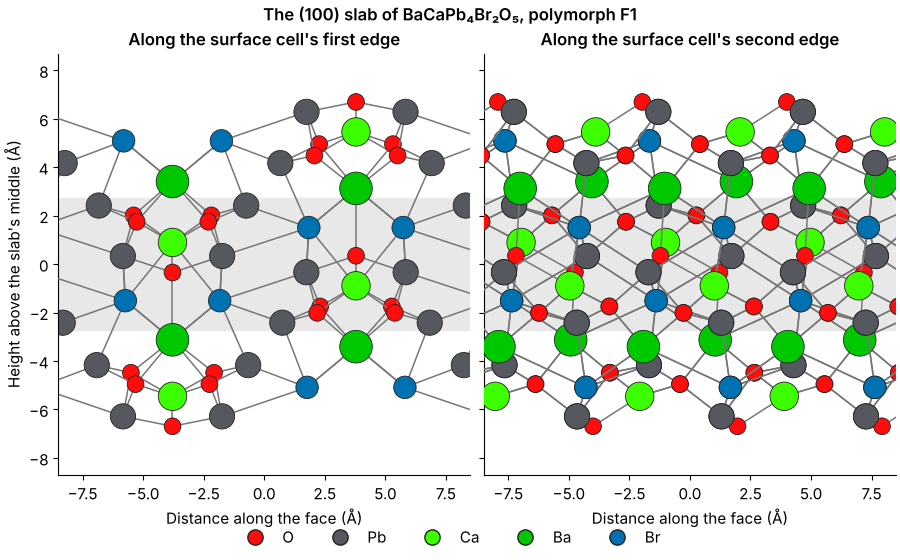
The (100) slab at its lowest point in DFT, seen edge on from two directions, with vacuum above and below. The grey band spans the atoms that were held where the crystal has them.

To test the thickness, the same cut is relaxed in PET-MAD with more repeats and a deeper skin of free atoms, in the cut's own symmetry. It returned:

| Atoms | Thickness (Å) | Energy (eV) | Crystal's energy per atom (eV) | γ (J/m²) |
| --- | --- | --- | --- | --- |
| 52 | 13.95 | −302.3959 | −5.890428 | 0.3463 |
| 104 | 27.21 | −608.7756 | −5.890428 | 0.3394 |
| 156 | 40.47 | −915.0940 | −5.890428 | 0.3380 |

Once relaxed it has O and Pb outermost. The atom that moved most is O 1, by 0.34 Å. The atoms are numbered in the order of VASP's output. In the table x and y lie in the face and z is the height above the slab's middle, all in Å. The move is from the atom's place in the crystal, and a positive outward move is away from the middle. Neighbours are counted out to the bonds' cutoffs.

| Atom | x | y | z | Move | Outward | Neighbours in the crystal, as cut and relaxed |
| --- | --- | --- | --- | --- | --- | --- |
| O 1 | 1.018 | 3.788 | −6.694 | 0.344 | −0.281 | 4, 3, 3 |
| O 2 | 3.392 | 2.263 | −4.953 | 0.109 | +0.073 | 4, 4, 4 |
| O 3 | 3.392 | 5.313 | −4.953 | 0.109 | +0.073 | 4, 4, 4 |
| O 4 | 0.323 | 2.071 | −4.483 | 0.184 | −0.133 | 4, 4, 4 |
| O 5 | 0.323 | 5.505 | −4.483 | 0.184 | −0.133 | 4, 4, 4 |
| O 6 | 3.249 | 12.966 | −2.012 | held |  | 4, 4, 4 |
| O 7 | 3.249 | 9.761 | −2.012 | held |  | 4, 4, 4 |
| O 8 | 0.343 | 12.842 | −1.748 | held |  | 4, 4, 4 |
| O 9 | 0.343 | 9.885 | −1.748 | held |  | 4, 4, 4 |
| O 10 | 1.765 | 3.788 | −0.346 | held |  | 4, 4, 4 |
| O 11 | 4.200 | 11.363 | 0.346 | held |  | 4, 4, 4 |
| O 12 | 5.621 | 2.309 | 1.748 | held |  | 4, 4, 4 |
| O 13 | 5.621 | 5.266 | 1.748 | held |  | 4, 4, 4 |
| O 14 | 2.715 | 2.185 | 2.012 | held |  | 4, 4, 4 |
| O 15 | 2.715 | 5.391 | 2.012 | held |  | 4, 4, 4 |
| O 16 | 5.642 | 13.080 | 4.483 | 0.184 | −0.133 | 4, 4, 4 |
| O 17 | 5.642 | 9.647 | 4.483 | 0.184 | −0.133 | 4, 4, 4 |
| O 18 | 2.572 | 12.888 | 4.953 | 0.109 | +0.073 | 4, 4, 4 |
| O 19 | 2.572 | 9.838 | 4.953 | 0.109 | +0.073 | 4, 4, 4 |
| O 20 | 4.946 | 11.363 | 6.694 | 0.344 | −0.281 | 4, 3, 3 |
| Ca 21 | 5.054 | 3.788 | −5.457 | 0.293 | −0.277 | 7, 5, 5 |
| Ca 22 | 1.975 | 11.363 | −0.895 | held |  | 7, 7, 7 |
| Ca 23 | 3.989 | 3.788 | 0.895 | held |  | 7, 7, 7 |
| Ca 24 | 0.910 | 11.363 | 5.457 | 0.293 | −0.277 | 7, 5, 5 |
| Br 25 | 1.312 | 13.382 | −5.088 | 0.114 | −0.032 | 8, 5, 5 |
| Br 26 | 1.312 | 9.344 | −5.088 | 0.114 | −0.032 | 8, 5, 5 |
| Br 27 | 4.377 | 1.840 | −1.509 | held |  | 8, 8, 8 |
| Br 28 | 4.377 | 5.735 | −1.509 | held |  | 8, 8, 8 |
| Br 29 | 1.588 | 13.311 | 1.509 | held |  | 8, 8, 8 |
| Br 30 | 1.588 | 9.416 | 1.509 | held |  | 8, 8, 8 |
| Br 31 | 4.653 | 1.769 | 5.088 | 0.114 | −0.032 | 8, 5, 5 |
| Br 32 | 4.653 | 5.807 | 5.088 | 0.114 | −0.032 | 8, 5, 5 |
| Ba 33 | 4.902 | 11.363 | −3.408 | 0.098 | −0.085 | 9, 8, 8 |
| Ba 34 | 1.940 | 3.788 | −3.125 | 0.072 | −0.012 | 9, 9, 9 |
| Ba 35 | 4.025 | 11.363 | 3.125 | 0.072 | −0.012 | 9, 9, 9 |
| Ba 36 | 1.063 | 3.788 | 3.408 | 0.098 | −0.085 | 9, 8, 8 |
| Pb 37 | 1.678 | 1.744 | −6.285 | 0.036 | −0.010 | 6, 4, 4 |
| Pb 38 | 1.678 | 5.832 | −6.285 | 0.036 | −0.010 | 6, 4, 4 |
| Pb 39 | 4.672 | 0.663 | −4.170 | 0.091 | −0.041 | 4, 4, 4 |
| Pb 40 | 4.672 | 6.912 | −4.170 | 0.091 | −0.041 | 4, 4, 4 |
| Pb 41 | 1.691 | 14.406 | −2.418 | held |  | 4, 4, 4 |
| Pb 42 | 1.691 | 8.320 | −2.418 | held |  | 4, 4, 4 |
| Pb 43 | 4.694 | 13.414 | −0.334 | held |  | 6, 6, 6 |
| Pb 44 | 4.694 | 9.313 | −0.334 | held |  | 6, 6, 6 |
| Pb 45 | 1.271 | 1.737 | 0.334 | held |  | 6, 6, 6 |
| Pb 46 | 1.271 | 5.838 | 0.334 | held |  | 6, 6, 6 |
| Pb 47 | 4.273 | 0.745 | 2.418 | held |  | 4, 4, 4 |
| Pb 48 | 4.273 | 6.831 | 2.418 | held |  | 4, 4, 4 |
| Pb 49 | 1.292 | 14.488 | 4.170 | 0.091 | −0.041 | 4, 4, 4 |
| Pb 50 | 1.292 | 8.239 | 4.170 | 0.091 | −0.041 | 4, 4, 4 |
| Pb 51 | 4.287 | 13.407 | 6.285 | 0.036 | −0.010 | 6, 4, 4 |
| Pb 52 | 4.287 | 9.319 | 6.285 | 0.036 | −0.010 | 6, 4, 4 |

These are the cut slab's bonds that have an atom within 2 Å of the outermost ones, with the same pairs of atoms after relaxing.

| Bond | Count | Mean and range as cut (Å) | Relaxed (Å) |
| --- | --- | --- | --- |
| Ba–Br | 8 | 3.928 (3.57 to 4.29) | 3.994 (3.54 to 4.45) |
| Pb–Br | 12 | 3.516 (2.93 to 3.84) | 3.431 (2.88 to 3.73) |
| Ca–O | 10 | 2.387 (2.33 to 2.55) | 2.314 (2.29 to 2.33) |
| Ba–O | 4 | 2.711 (2.71) | 2.789 (2.79) |
| Pb–O | 16 | 2.217 (2.17 to 2.26) | 2.222 (2.19 to 2.28) |

The surface stress f is the face's pull on the crystal along it. VASP printed these stresses for the slab's lowest point and then for the crystal, where a negative one is tension. x and y are those of the coordinates above, in which the surface cell's edges are (5.965, 0.000) and (0.000, 15.151) Å.

```
  Direction    XX          YY          ZZ          XY          YZ          ZX
  in kB      -2.25335    -0.89683     0.22557     0.00000     0.00000    -0.24141

  Direction    XX          YY          ZZ          XY          YZ          ZX
  in kB      -1.07088    -2.06663    -1.14954     0.00000     0.00000    -0.00000
```

With the slab's cell of 2688.5 Å³, and the 1198.2 Å³ that its atoms fill in the crystal, f = −0.01 (σ_slab V_slab − σ_crystal V_crystal)/2A in N/m. So f_xx = −0.01 × (−2.253 × 2688.5 − (−1.071) × 1198.2)/(2 × 90.37) = 0.26 N/m, and likewise f_yy = 0.00 and f_xy = 0.00. Its principal values are 0.00 and 0.26 N/m. A positive value means that the face would shrink, and each is the mean of the slab's two sides.

At point 1, one step from the lowest, the slab's stress was:

```
  Direction    XX          YY          ZZ          XY          YZ          ZX
  in kB      -2.42004    -1.37108    -0.25114     0.00000     0.00000    -0.20842
```

That step changes a principal value by at most 0.07 N/m.

The error bar of this face's principal stresses, in N/m, is 0.071 for the last step and 0.006 for the mesh, as tested on (010), which combine as √(0.071² + 0.006²) = 0.071. It leaves out the thickness and the held atoms.

By Tersoff and Hamann's rule, an STM's current follows the density of the states between the Fermi level and the bias, at the tip. The tip is set to follow the density that those states have on average 2.5 Å above the outermost atom, or 8 times their largest near 5 Å if that is more. From VASP's partial densities the program returned:

| States | Window on the slab's zero (eV) | Levels in it | Density followed (e/Å³) | Lowest and highest tip (Å) | Corrugation (Å) |
| --- | --- | --- | --- | --- | --- |
| filled | −2.56 to −2.05 | 19 | 4.15e−05 | −1.80 and 3.17 | at least 4.97 |
| empty | 0.83 to 1.34 | 27 | 1.12e−04 | 1.28 and 3.08 | at least 1.80 |

The tip is kept between −2.0 and 5 Å. An image that rests on few levels depends on the k-mesh. A crystal with a gap would have to be doped, or be a thin film on a conductor, to be imaged.

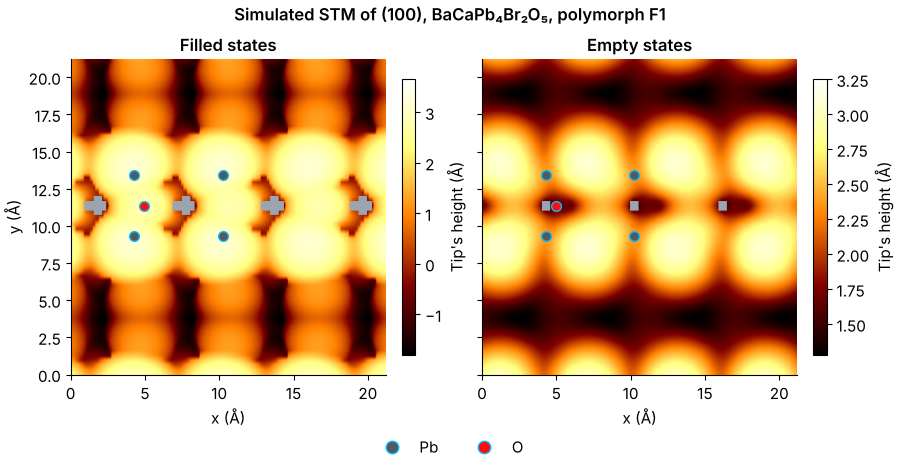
The (100) slab's upper side in a simulated constant-current STM, from its filled and empty states within 0.5 eV of the gap. Heights are from the outermost atom, and the atoms within 1.2 Å of that are marked in the left half. In the grey areas the tip came within 1.5 Å of an atom, or within 0.15 Å of its lowest allowed height, before it reached that current, and gaps of under about 1 Å between such areas are grey too.

### What the slabs give

| Face | DFT (J/m²) | PET-MAD (J/m²) | Ratio | 2γ in DFT (meV/Å²) |
| --- | --- | --- | --- | --- |
| (010) | 0.179 | 0.169 | 1.06 | 22.3 |
| (100) | 0.346 | 0.346 | 1.00 | 43.2 |

The errors of (010) in J/m² are 0.000 for further relaxation, 0.002 for the thickness and 0.000 for the mesh, which combine as √(0.000² + 0.002² + 0.000²) = 0.002 (rounded up to 0.01). The errors of (100) in J/m² are 0.003 for further relaxation, 0.008 for the thickness and 0.000 for the mesh, which combine as √(0.003² + 0.008² + 0.000²) = 0.009. The mesh's was found on (010), and is taken for every face. The error bars cover further relaxation, the thickness and the mesh. They don't cover the functional's own error.

The least work that parts the crystal along (010) is that of making two faces, 2γ = 0.358 J/m². A real crack takes more.

### Result

Of the 2 faces calculated in r²SCAN+rVV10, the lowest is (010) at 0.18 ± 0.01 J/m², with Pb outermost. Its cut breaks 8 Pb–Br bonds in each surface cell. Making two such faces takes 2γ = 0.36 J/m², or 22 meV/Å². Next comes (100) at 0.35 ± 0.01 J/m². PET-MAD gives 0.17 and 0.35 for these. The error bars cover further relaxation, the thickness and the mesh. They don't cover the functional's own error. In PET-MAD the 11 faces run from 0.17 to 0.92 J/m².

By PET-MAD's energies the equilibrium crystal has the most area on (010) (53% of its area), (100) (19%) and (011) (17%), with a mean of 0.30 J/m².

### Limits

The faces are clean, in vacuum and at 0 K, and have the crystal's own composition. A rearrangement that one shake missed, a reconstruction in a larger cell, another termination or adsorbed molecules could lower them. In PET-MAD an atom moves over 2 Å on (011), (120), (111) and (130), which may be a reaction. DFT didn't check that, and the ranking depends on it. Spin–orbit coupling is left out, though it is strong in Pb.

## Band edges against the vacuum of BaCaPb₄Br₂O₅, polymorph F1

### Set-up

The slabs are cut from polymorph F1, in its state F1-1, as DFT relaxed it. The slabs are those of the surface energies, with the same indices.

A crystal's levels have no zero of their own, so a slab ties them to the vacuum. A thin slab's own levels are moved by its faces and by confinement, so the crystal's edges are carried into it instead, by the potential at the cores of the atoms in its middle. The ionisation energy runs from the valence top to the vacuum, and the electron affinity from the conduction bottom. Both depend on the face, through its dipole.

### The crystal

In r²SCAN+rVV10 on a 4×2×2 mesh, VASP printed the potential at each atom's core, and the levels at the k-points of the two edges:

```
 average (electrostatic) potential at core
       1-120.4247       2-120.0882       3-120.4245       4-120.4245       5-120.4247
       6-120.0882       7-120.4245       8-120.4247       9-120.4247      10-120.4245
      11-120.4245      12-120.0882      13-120.4247      14-120.4247      15-120.4245
      16-120.0882      17-120.4247      18-120.4245      19-120.4245      20-120.4247
      21 -99.5372      22 -99.5372      23 -99.5372      24 -99.5372      25 -67.5005
      26 -67.5005      27 -67.5005      28 -67.5005      29 -67.5005      30 -67.5005
      31 -67.5005      32 -67.5005      33 -88.8592      34 -88.8592      35 -88.8592
      36 -88.8592      37 -57.6856      38 -57.6856      39 -58.2460      40 -58.2460
      41 -58.2460      42 -58.2460      43 -57.6856      44 -57.6856      45 -57.6856
      46 -57.6856      47 -58.2460      48 -58.2460      49 -58.2460      50 -58.2460
      51 -57.6856      52 -57.6856

 k-point     3 :       0.5000    0.0000    0.0000
  band No.  band energies     occupation 
    254       1.8457      2.00000
    255       1.9803      2.00000
    256       1.9803      2.00000
    257       4.9982      0.00000
    258       4.9982      0.00000
    259       5.1250      0.00000

 k-point     5 :       0.2500    0.5000    0.0000
  band No.  band energies     occupation 
    254       1.7590      2.00000
    255       1.9345      2.00000
    256       1.9345      2.00000
    257       4.8849      0.00000
    258       4.8849      0.00000
    259       5.1446      0.00000
```

The highest filled level is 1.980 eV and the lowest empty one 4.885, on the crystal's own zero. The band structure of this state, which has more k-points and is given with its DFT results, found its top 0.000 eV above the mesh's, so at 1.980 eV, and a gap of 2.905.

### The (010) face

The slab has 52 atoms in 1 repeat of the crystal, and as cut is 13.7 Å thick. No thicker one was run in DFT.

This is VASP's electrostatic energy of an electron, averaged over planes, on the slab's own zero. Each pair is a height above the slab's middle in Å and the energy in eV.

```
−14.23 3.503; −13.73 3.503; −13.23 3.504; −12.73 3.505; −12.23 3.505; −11.73 3.506; −11.23 3.508; −10.73 3.509; −10.23 3.509; −9.73 3.507; −9.23 3.492; −8.73 3.427; −8.23 3.167; −7.73 2.176; −7.23 0.400; −6.73 −1.542; −6.23 −4.289; −5.73 −5.252; −5.23 −5.334; −4.73 −0.247; −4.23 −4.051; −3.73 −8.266; −3.23 −2.611; −2.73 −0.821; −2.23 −6.687; −1.73 −4.905; −1.23 −3.373; −0.73 −1.300; −0.23 −0.548; 0.27 −0.565; 0.77 −1.403; 1.27 −3.561; 1.77 −5.060; 2.27 −6.470; 2.77 −0.596; 3.27 −3.059; 3.77 −8.353; 4.27 −3.519; 4.77 −0.308; 5.27 −5.697; 5.77 −5.086; 6.27 −4.167; 6.77 −1.354; 7.27 0.538; 7.77 2.298; 8.27 3.202; 8.77 3.435; 9.27 3.494; 9.77 3.507; 10.27 3.509; 10.77 3.509; 11.27 3.508; 11.77 3.506; 12.27 3.505; 12.77 3.504; 13.27 3.504; 13.77 3.503; 14.27 3.503
```

The vacuum level, read 1.5 Å from the cell's edge, is 3.504 eV. It changes by 0.001 eV over the next 0.7 Å inward.

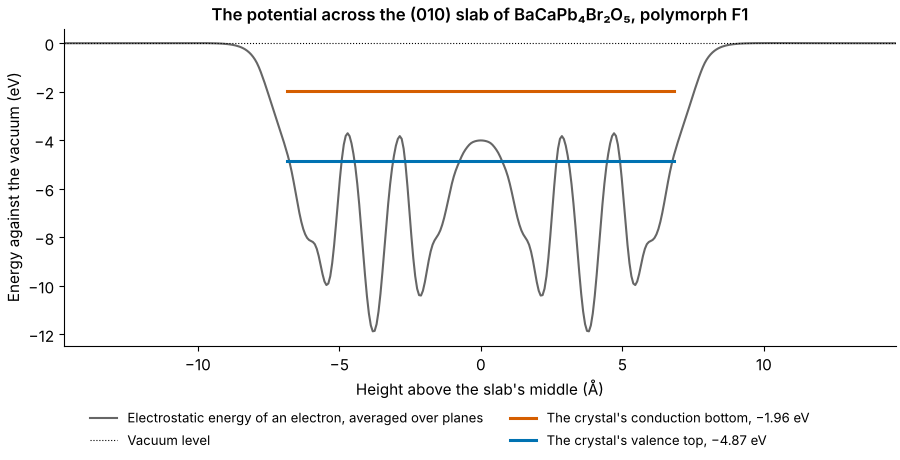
The potential across the (010) slab in r²SCAN+rVV10, with the crystal's band edges placed on it.

VASP printed the potential at each atom's core, and the levels at the k-points of the slab's highest filled one and its lowest empty one:

```
 average (electrostatic) potential at core
       1-123.6881       2-123.6881       3-123.6801       4-123.6801       5-123.4393
       6-123.4393       7-123.7528       8-123.7528       9-123.7520      10-123.7520
      11-123.7520      12-123.7520      13-123.7528      14-123.7528      15-123.4393
      16-123.4393      17-123.6801      18-123.6801      19-123.6881      20-123.6881
      21-102.8590      22-102.8590      23-102.8590      24-102.8590      25 -70.7284
      26 -70.7284      27 -70.8537      28 -70.8537      29 -70.8537      30 -70.8537
      31 -70.7284      32 -70.7284      33 -92.1345      34 -92.1345      35 -92.1345
      36 -92.1345      37 -61.5626      38 -61.5626      39 -61.0041      40 -61.0041
      41 -61.0432      42 -61.0432      43 -61.5850      44 -61.5850      45 -61.5850
      46 -61.5850      47 -61.0432      48 -61.0432      49 -61.0041      50 -61.0041
      51 -61.5626      52 -61.5626

 k-point     2 :       0.3333    0.0000    0.0000
  band No.  band energies     occupation 
    254      -1.5396      2.00000
    255      -1.4913      2.00000
    256      -1.4742      2.00000
    257       1.7325      0.00000
    258       1.7800      0.00000
    259       1.8623      0.00000

 k-point     4 :       0.3333    0.5000    0.0000
  band No.  band energies     occupation 
    254      -1.5641      2.00000
    255      -1.4833      2.00000
    256      -1.4833      2.00000
    257       1.6587      0.00000
    258       1.6587      0.00000
    259       1.9003      0.00000
```

The potential at each atom's core, in eV, is compared with that at the same site of the crystal. The atoms marked as inner give the shift between the two zeros, and the others show how far the face's influence reaches.

| Atom | Height (Å) | In the slab | In the crystal | Shift | Inner |
| --- | --- | --- | --- | --- | --- |
| Pb 37 | −6.80 | −61.563 | −58.246 | −3.317 |  |
| Pb 38 | −6.80 | −61.563 | −58.246 | −3.317 |  |
| Pb 39 | −5.84 | −61.004 | −57.686 | −3.319 |  |
| Pb 40 | −5.84 | −61.004 | −57.686 | −3.319 |  |
| Br 25 | −5.84 | −70.728 | −67.501 | −3.228 |  |
| Br 26 | −5.84 | −70.728 | −67.501 | −3.228 |  |
| O 1 | −5.37 | −123.688 | −120.425 | −3.263 |  |
| O 2 | −5.37 | −123.688 | −120.425 | −3.263 |  |
| O 3 | −5.24 | −123.680 | −120.424 | −3.256 |  |
| O 4 | −5.24 | −123.680 | −120.424 | −3.256 |  |
| O 5 | −3.80 | −123.439 | −120.088 | −3.351 |  |
| O 6 | −3.80 | −123.439 | −120.088 | −3.351 |  |
| Ca 21 | −3.79 | −102.859 | −99.537 | −3.322 |  |
| Ca 22 | −3.79 | −102.859 | −99.537 | −3.322 |  |
| Ba 33 | −3.78 | −92.135 | −88.859 | −3.275 |  |
| Ba 34 | −3.78 | −92.135 | −88.859 | −3.275 |  |
| O 7 | −2.31 | −123.753 | −120.424 | −3.328 | yes |
| O 8 | −2.31 | −123.753 | −120.424 | −3.328 | yes |
| O 9 | −2.19 | −123.752 | −120.425 | −3.327 | yes |
| O 10 | −2.19 | −123.752 | −120.425 | −3.327 | yes |
| Br 27 | −1.84 | −70.854 | −67.501 | −3.353 | yes |
| Br 28 | −1.84 | −70.854 | −67.501 | −3.353 | yes |
| Pb 41 | −1.74 | −61.043 | −57.686 | −3.358 | yes |
| Pb 42 | −1.74 | −61.043 | −57.686 | −3.358 | yes |
| Pb 43 | −0.74 | −61.585 | −58.246 | −3.339 | yes |
| Pb 44 | −0.74 | −61.585 | −58.246 | −3.339 | yes |
| Pb 45 | 0.74 | −61.585 | −58.246 | −3.339 | yes |
| Pb 46 | 0.74 | −61.585 | −58.246 | −3.339 | yes |
| Pb 47 | 1.74 | −61.043 | −57.686 | −3.358 | yes |
| Pb 48 | 1.74 | −61.043 | −57.686 | −3.358 | yes |
| Br 29 | 1.84 | −70.854 | −67.501 | −3.353 | yes |
| Br 30 | 1.84 | −70.854 | −67.501 | −3.353 | yes |
| O 11 | 2.19 | −123.752 | −120.425 | −3.327 | yes |
| O 12 | 2.19 | −123.752 | −120.425 | −3.327 | yes |
| O 13 | 2.31 | −123.753 | −120.424 | −3.328 | yes |
| O 14 | 2.31 | −123.753 | −120.424 | −3.328 | yes |
| Ba 35 | 3.78 | −92.135 | −88.859 | −3.275 |  |
| Ba 36 | 3.78 | −92.135 | −88.859 | −3.275 |  |
| Ca 23 | 3.79 | −102.859 | −99.537 | −3.322 |  |
| Ca 24 | 3.79 | −102.859 | −99.537 | −3.322 |  |
| O 15 | 3.80 | −123.439 | −120.088 | −3.351 |  |
| O 16 | 3.80 | −123.439 | −120.088 | −3.351 |  |
| O 17 | 5.24 | −123.680 | −120.424 | −3.256 |  |
| O 18 | 5.24 | −123.680 | −120.424 | −3.256 |  |
| O 19 | 5.37 | −123.688 | −120.425 | −3.263 |  |
| O 20 | 5.37 | −123.688 | −120.425 | −3.263 |  |
| Br 31 | 5.84 | −70.728 | −67.501 | −3.228 |  |
| Br 32 | 5.84 | −70.728 | −67.501 | −3.228 |  |
| Pb 49 | 5.84 | −61.004 | −57.686 | −3.319 |  |
| Pb 50 | 5.84 | −61.004 | −57.686 | −3.319 |  |
| Pb 51 | 6.80 | −61.563 | −58.246 | −3.317 |  |
| Pb 52 | 6.80 | −61.563 | −58.246 | −3.317 |  |

The 20 inner atoms' mean shift is −3.341 eV, with a scatter of 0.012.

So the crystal's valence top lies at 1.980 + (−3.341) = −1.361 eV on the slab's zero. The ionisation energy is 3.504 − (−1.361) = 4.865 eV. The electron affinity is that less the gap, 4.865 − 2.905 = 1.960 eV.

To test the mesh, the slab's starting geometry is run on 3×2×1 and on 4×3×1. The cores' potentials and the planar averages, on each in turn:

```
 average (electrostatic) potential at core
       1-123.6736       2-123.6736       3-123.6692       4-123.6692       5-123.4208
       6-123.4208       7-123.7572       8-123.7572       9-123.7576      10-123.7576
      11-123.7576      12-123.7576      13-123.7572      14-123.7572      15-123.4207
      16-123.4207      17-123.6692      18-123.6692      19-123.6735      20-123.6735
      21-102.8730      22-102.8730      23-102.8730      24-102.8730      25 -70.7281
      26 -70.7281      27 -70.8608      28 -70.8608      29 -70.8608      30 -70.8608
      31 -70.7281      32 -70.7281      33 -92.1463      34 -92.1463      35 -92.1463
      36 -92.1463      37 -61.5703      38 -61.5703      39 -60.9926      40 -60.9926
      41 -61.0530      42 -61.0530      43 -61.5901      44 -61.5901      45 -61.5901
      46 -61.5901      47 -61.0530      48 -61.0530      49 -60.9926      50 -60.9926
      51 -61.5702      52 -61.5702

−13.23 3.506; −11.73 3.508; −10.23 3.510; −8.73 3.421; −7.23 0.335; −5.73 −5.253; −4.23 −4.125; −2.73 −0.806; −1.23 −3.379; 0.27 −0.574; 1.77 −5.062; 3.27 −2.995; 4.77 −0.208; 6.27 −4.272; 7.77 2.242; 9.27 3.492; 10.77 3.510; 12.27 3.507; 13.77 3.505

 average (electrostatic) potential at core
       1-123.6753       2-123.6753       3-123.6709       4-123.6709       5-123.4217
       6-123.4217       7-123.7585       8-123.7585       9-123.7590      10-123.7590
      11-123.7590      12-123.7590      13-123.7585      14-123.7585      15-123.4217
      16-123.4217      17-123.6709      18-123.6709      19-123.6753      20-123.6753
      21-102.8743      22-102.8743      23-102.8743      24-102.8743      25 -70.7302
      26 -70.7302      27 -70.8623      28 -70.8623      29 -70.8623      30 -70.8623
      31 -70.7301      32 -70.7301      33 -92.1472      34 -92.1472      35 -92.1472
      36 -92.1472      37 -61.5723      38 -61.5723      39 -60.9946      40 -60.9946
      41 -61.0537      42 -61.0537      43 -61.5907      44 -61.5907      45 -61.5907
      46 -61.5907      47 -61.0537      48 -61.0537      49 -60.9946      50 -60.9946
      51 -61.5723      52 -61.5723

−13.23 3.507; −11.73 3.509; −10.23 3.510; −8.73 3.420; −7.23 0.334; −5.73 −5.254; −4.23 −4.126; −2.73 −0.806; −1.23 −3.379; 0.27 −0.574; 1.77 −5.063; 3.27 −2.996; 4.77 −0.209; 6.27 −4.272; 7.77 2.241; 9.27 3.492; 10.77 3.510; 12.27 3.509; 13.77 3.507
```

The vacuum level less the inner cores' mean is 3.506 − (−88.204) = 91.710 eV on the first, and 3.507 − (−88.205) = 91.712 on the second.

At each point of the relaxation the driver returned the mean vacuum level and the held cores' mean potential, in eV.

| Point | Vacuum | Cores | Difference |
| --- | --- | --- | --- |
| 1 | 3.506 | −88.204 | 91.710 |
| 2 | 3.504 | −88.197 | 91.701 |

For both energies the error in eV is 0.012 for the inner cores' scatter, 0.009 for the last step of the relaxation and 0.002 for the mesh, which combine as √(0.012² + 0.009² + 0.002²) = 0.015. The slab's highest filled level lies 0.11 eV below the crystal's valence top. Within the atoms' spheres it is 57% O p, 19% Pb s and 14% Pb p, with 32% on the 38% of the atoms that lie within 2.5 Å of the outermost. The slab's lowest empty level lies 0.11 eV above the crystal's conduction bottom. Within the atoms' spheres it is 45% Pb p, 25% O p and 8% Pb s, with 4% on the 38% of the atoms that lie within 2.5 Å of the outermost.

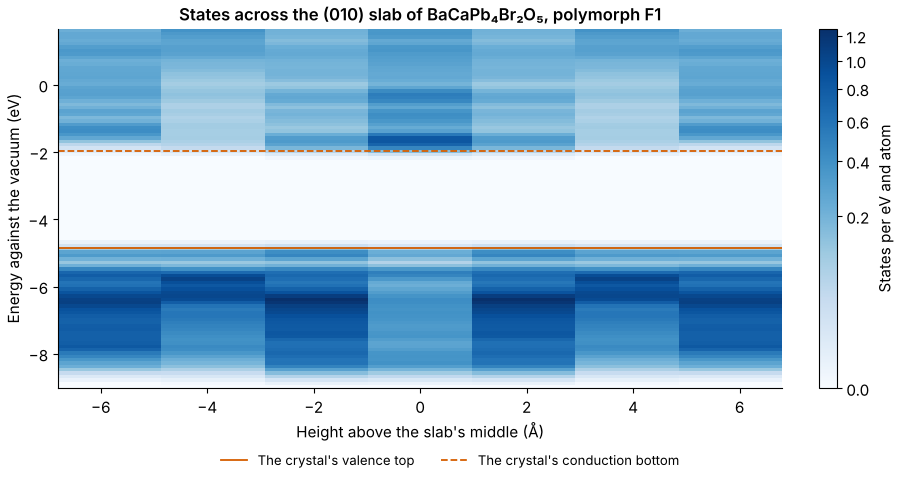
The density of states in slices across the (010) slab in r²SCAN+rVV10, counting only what lies within the atoms' spheres, with each atom shared between its two nearest slices. It comes from a 3×2×1 mesh with each level broadened by a Gaussian of 0.1 eV, so edges are blurred and a wide band can show false dips. The colour scale is stretched at its low end, so that faint states show.

These are the states per eV and atom near the edges, by slices of height in Å, for the upper half of the slab. Energies are in eV from the crystal's valence top.

| Energy | −1.0 to 1.0 | 1.0 to 2.9 | 2.9 to 4.9 | 4.9 to 6.8 |
| --- | --- | --- | --- | --- |
| −2.31 | 0.328 | 0.810 | 0.487 | 0.781 |
| −2.11 | 0.367 | 0.852 | 0.551 | 0.743 |
| −1.91 | 0.387 | 0.986 | 0.568 | 0.847 |
| −1.71 | 0.387 | 1.075 | 0.598 | 0.993 |
| −1.51 | 0.415 | 1.263 | 0.958 | 1.072 |
| −1.31 | 0.318 | 0.884 | 0.978 | 0.871 |
| −1.11 | 0.221 | 0.611 | 0.828 | 0.613 |
| −0.91 | 0.344 | 0.638 | 1.046 | 0.692 |
| −0.71 | 0.510 | 0.637 | 0.667 | 0.701 |
| −0.51 | 0.146 | 0.210 | 0.178 | 0.213 |
| −0.31 | 0.143 | 0.276 | 0.214 | 0.207 |
| −0.11 | 0.226 | 0.409 | 0.283 | 0.275 |
| 0.09 | 0.016 | 0.029 | 0.019 | 0.018 |
| 0.29 | 0.000 | 0.000 | 0.000 | 0.000 |
| 0.49 | 0.000 | 0.000 | 0.000 | 0.000 |
| 0.69 | 0.000 | 0.000 | 0.000 | 0.000 |
| 0.89 | 0.000 | 0.000 | 0.000 | 0.000 |
| 1.49 | 0.000 | 0.000 | 0.000 | 0.000 |
| 1.69 | 0.000 | 0.000 | 0.000 | 0.000 |
| 1.89 | 0.000 | 0.000 | 0.000 | 0.000 |
| 2.09 | 0.000 | 0.000 | 0.000 | 0.000 |
| 2.29 | 0.000 | 0.000 | 0.000 | 0.000 |
| 2.49 | 0.000 | 0.000 | 0.000 | 0.000 |
| 2.69 | 0.001 | 0.000 | 0.000 | 0.000 |
| 2.89 | 0.154 | 0.062 | 0.015 | 0.006 |
| 3.09 | 0.719 | 0.288 | 0.065 | 0.052 |
| 3.29 | 0.828 | 0.326 | 0.095 | 0.256 |
| 3.49 | 0.290 | 0.132 | 0.091 | 0.416 |
| 3.69 | 0.304 | 0.140 | 0.100 | 0.326 |
| 3.89 | 0.398 | 0.180 | 0.072 | 0.178 |
| 4.09 | 0.369 | 0.187 | 0.098 | 0.280 |
| 4.29 | 0.319 | 0.168 | 0.079 | 0.172 |
| 4.49 | 0.509 | 0.257 | 0.130 | 0.270 |
| 4.69 | 0.429 | 0.195 | 0.126 | 0.290 |
| 4.89 | 0.194 | 0.114 | 0.095 | 0.234 |
| 5.09 | 0.250 | 0.188 | 0.127 | 0.274 |
| 5.29 | 0.259 | 0.200 | 0.162 | 0.262 |

### The (100) face

The slab has 52 atoms in 1 repeat of the crystal, and as cut is 13.9 Å thick. No thicker one was run in DFT.

This is VASP's electrostatic energy of an electron, averaged over planes, on the slab's own zero. Each pair is a height above the slab's middle in Å and the energy in eV.

```
−14.37 3.281; −13.87 3.282; −13.37 3.282; −12.87 3.282; −12.37 3.283; −11.87 3.283; −11.37 3.284; −10.87 3.284; −10.37 3.285; −9.87 3.285; −9.37 3.283; −8.87 3.274; −8.37 3.238; −7.87 3.085; −7.37 2.426; −6.87 0.235; −6.37 −0.726; −5.87 −1.645; −5.37 −4.079; −4.87 −5.629; −4.37 −4.223; −3.87 −3.273; −3.37 −4.338; −2.87 −3.855; −2.37 −3.391; −1.87 −6.229; −1.37 −3.954; −0.87 −3.576; −0.37 −4.015; 0.13 −4.039; 0.63 −3.667; 1.13 −3.671; 1.63 −5.300; 2.13 −5.053; 2.63 −3.235; 3.13 −4.306; 3.63 −3.896; 4.13 −3.245; 4.63 −5.444; 5.13 −5.037; 5.63 −2.976; 6.13 −0.823; 6.63 −0.586; 7.13 1.498; 7.63 2.871; 8.13 3.188; 8.63 3.262; 9.13 3.280; 9.63 3.284; 10.13 3.285; 10.63 3.285; 11.13 3.284; 11.63 3.284; 12.13 3.283; 12.63 3.283; 13.13 3.282; 13.63 3.282; 14.13 3.281
```

The vacuum level, read 1.5 Å from the cell's edge, is 3.282 eV. It changes by 0.000 eV over the next 0.7 Å inward.

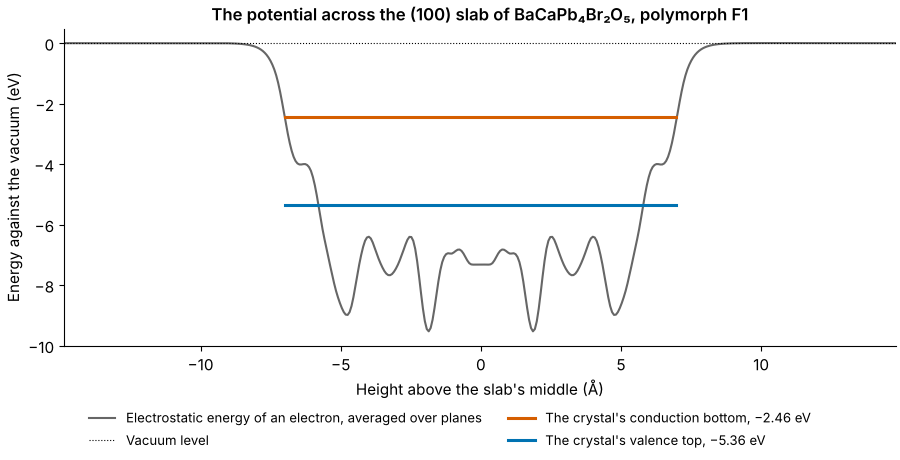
The potential across the (100) slab in r²SCAN+rVV10, with the crystal's band edges placed on it.

VASP printed the potential at each atom's core, and the levels at the k-points of the slab's highest filled one and its lowest empty one:

```
 average (electrostatic) potential at core
       1-123.9688       2-124.5648       3-124.5648       4-124.5295       5-124.5295
       6-124.4480       7-124.4480       8-124.5022       9-124.5022      10-124.2099
      11-124.2099      12-124.5022      13-124.5022      14-124.4480      15-124.4480
      16-124.5295      17-124.5295      18-124.5648      19-124.5648      20-123.9688
      21-103.5038      22-103.6475      23-103.6475      24-103.5038      25 -71.0302
      26 -71.0302      27 -71.6624      28 -71.6624      29 -71.6624      30 -71.6624
      31 -71.0302      32 -71.0302      33 -93.2214      34 -93.1929      35 -93.1929
      36 -93.2214      37 -61.7726      38 -61.7726      39 -62.4105      40 -62.4105
      41 -62.1504      42 -62.1504      43 -61.7555      44 -61.7555      45 -61.7555
      46 -61.7555      47 -62.1504      48 -62.1504      49 -62.4105      50 -62.4105
      51 -61.7726      52 -61.7726

 k-point     2 :       0.3333    0.0000    0.0000
  band No.  band energies     occupation 
    254      -2.3283      2.00000
    255      -2.2279      2.00000
    256      -2.0574      2.00000
    257       0.8438      0.00000
    258       0.9306      0.00000
    259       1.0060      0.00000
```

The potential at each atom's core, in eV, is compared with that at the same site of the crystal. The atoms marked as inner give the shift between the two zeros, and the others show how far the face's influence reaches.

| Atom | Height (Å) | In the slab | In the crystal | Shift | Inner |
| --- | --- | --- | --- | --- | --- |
| O 1 | −6.69 | −123.969 | −120.088 | −3.881 |  |
| Pb 37 | −6.29 | −61.773 | −57.686 | −4.087 |  |
| Pb 38 | −6.29 | −61.773 | −57.686 | −4.087 |  |
| Ca 21 | −5.46 | −103.504 | −99.537 | −3.967 |  |
| Br 25 | −5.09 | −71.030 | −67.501 | −3.530 |  |
| Br 26 | −5.09 | −71.030 | −67.501 | −3.530 |  |
| O 2 | −4.95 | −124.565 | −120.424 | −4.140 |  |
| O 3 | −4.95 | −124.565 | −120.424 | −4.140 |  |
| O 4 | −4.48 | −124.529 | −120.425 | −4.105 |  |
| O 5 | −4.48 | −124.529 | −120.425 | −4.105 |  |
| Pb 39 | −4.17 | −62.410 | −58.246 | −4.164 |  |
| Pb 40 | −4.17 | −62.410 | −58.246 | −4.164 |  |
| Ba 33 | −3.41 | −93.221 | −88.859 | −4.362 |  |
| Ba 34 | −3.12 | −93.193 | −88.859 | −4.334 |  |
| Pb 41 | −2.42 | −62.150 | −58.246 | −3.904 | yes |
| Pb 42 | −2.42 | −62.150 | −58.246 | −3.904 | yes |
| O 6 | −2.01 | −124.448 | −120.425 | −4.023 | yes |
| O 7 | −2.01 | −124.448 | −120.425 | −4.023 | yes |
| O 8 | −1.75 | −124.502 | −120.424 | −4.078 | yes |
| O 9 | −1.75 | −124.502 | −120.424 | −4.078 | yes |
| Br 27 | −1.51 | −71.662 | −67.501 | −4.162 | yes |
| Br 28 | −1.51 | −71.662 | −67.501 | −4.162 | yes |
| Ca 22 | −0.90 | −103.647 | −99.537 | −4.110 | yes |
| O 10 | −0.35 | −124.210 | −120.088 | −4.122 | yes |
| Pb 43 | −0.33 | −61.755 | −57.686 | −4.070 | yes |
| Pb 44 | −0.33 | −61.755 | −57.686 | −4.070 | yes |
| Pb 45 | 0.33 | −61.755 | −57.686 | −4.070 | yes |
| Pb 46 | 0.33 | −61.755 | −57.686 | −4.070 | yes |
| O 11 | 0.35 | −124.210 | −120.088 | −4.122 | yes |
| Ca 23 | 0.90 | −103.647 | −99.537 | −4.110 | yes |
| Br 29 | 1.51 | −71.662 | −67.501 | −4.162 | yes |
| Br 30 | 1.51 | −71.662 | −67.501 | −4.162 | yes |
| O 12 | 1.75 | −124.502 | −120.424 | −4.078 | yes |
| O 13 | 1.75 | −124.502 | −120.424 | −4.078 | yes |
| O 14 | 2.01 | −124.448 | −120.425 | −4.023 | yes |
| O 15 | 2.01 | −124.448 | −120.425 | −4.023 | yes |
| Pb 47 | 2.42 | −62.150 | −58.246 | −3.904 | yes |
| Pb 48 | 2.42 | −62.150 | −58.246 | −3.904 | yes |
| Ba 35 | 3.12 | −93.193 | −88.859 | −4.334 |  |
| Ba 36 | 3.41 | −93.221 | −88.859 | −4.362 |  |
| Pb 49 | 4.17 | −62.410 | −58.246 | −4.164 |  |
| Pb 50 | 4.17 | −62.410 | −58.246 | −4.164 |  |
| O 16 | 4.48 | −124.529 | −120.425 | −4.105 |  |
| O 17 | 4.48 | −124.529 | −120.425 | −4.105 |  |
| O 18 | 4.95 | −124.565 | −120.424 | −4.140 |  |
| O 19 | 4.95 | −124.565 | −120.424 | −4.140 |  |
| Br 31 | 5.09 | −71.030 | −67.501 | −3.530 |  |
| Br 32 | 5.09 | −71.030 | −67.501 | −3.530 |  |
| Ca 24 | 5.46 | −103.504 | −99.537 | −3.967 |  |
| Pb 51 | 6.29 | −61.773 | −57.686 | −4.087 |  |
| Pb 52 | 6.29 | −61.773 | −57.686 | −4.087 |  |
| O 20 | 6.69 | −123.969 | −120.088 | −3.881 |  |

The 24 inner atoms' mean shift is −4.059 eV, with a scatter of 0.081.

So the crystal's valence top lies at 1.980 + (−4.059) = −2.079 eV on the slab's zero. The ionisation energy is 3.282 − (−2.079) = 5.361 eV. The electron affinity is that less the gap, 5.361 − 2.905 = 2.456 eV.

At each point of the relaxation the driver returned the mean vacuum level and the held cores' mean potential, in eV.

| Point | Vacuum | Cores | Difference |
| --- | --- | --- | --- |
| 1 | 3.289 | −93.079 | 96.368 |
| 2 | 3.282 | −93.075 | 96.357 |

For both energies the error in eV is 0.081 for the inner cores' scatter, 0.011 for the last step of the relaxation and 0.002 for the mesh, which combine as √(0.081² + 0.011² + 0.002²) = 0.082, with the mesh's taken from (010). The slab's highest filled level lies 0.02 eV above the crystal's valence top. Within the atoms' spheres it is 54% O p, 21% Pb s and 12% Pb p, with 8% on the 38% of the atoms that lie within 2.5 Å of the outermost. The slab's lowest empty level lies 0.02 eV above the crystal's conduction bottom. Within the atoms' spheres it is 48% Pb p, 27% O p and 5% Br p, with 19% on the 38% of the atoms that lie within 2.5 Å of the outermost.

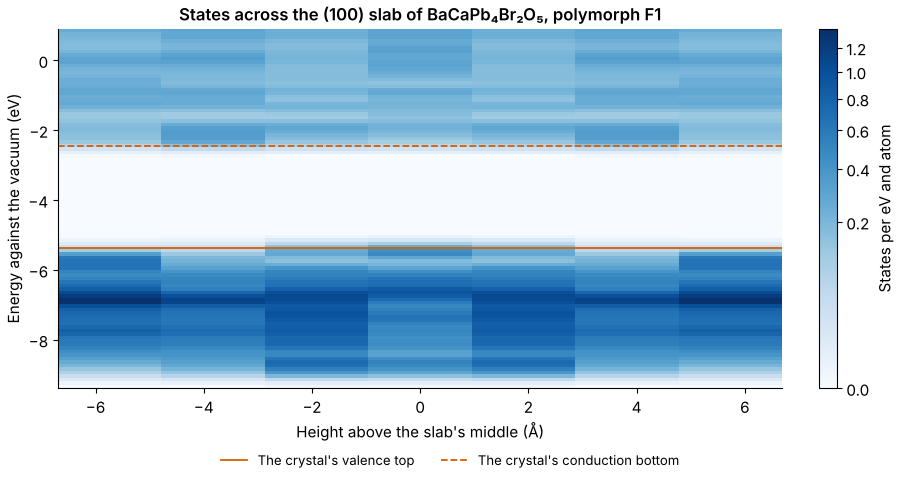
The density of states in slices across the (100) slab in r²SCAN+rVV10, counting only what lies within the atoms' spheres, with each atom shared between its two nearest slices. It comes from a 3×2×1 mesh with each level broadened by a Gaussian of 0.1 eV, so edges are blurred and a wide band can show false dips. The colour scale is stretched at its low end, so that faint states show.

These are the states per eV and atom near the edges, by slices of height in Å, for the upper half of the slab. Energies are in eV from the crystal's valence top.

| Energy | −1.0 to 1.0 | 1.0 to 2.9 | 2.9 to 4.8 | 4.8 to 6.7 |
| --- | --- | --- | --- | --- |
| −2.38 | 0.510 | 0.877 | 0.727 | 0.828 |
| −2.18 | 0.533 | 0.829 | 0.620 | 0.665 |
| −1.98 | 0.651 | 0.945 | 0.630 | 0.725 |
| −1.78 | 0.533 | 0.910 | 0.695 | 0.801 |
| −1.58 | 0.591 | 0.993 | 1.117 | 1.329 |
| −1.38 | 0.846 | 1.083 | 0.988 | 1.211 |
| −1.18 | 0.873 | 0.815 | 0.549 | 0.838 |
| −0.98 | 0.692 | 0.658 | 0.536 | 0.636 |
| −0.78 | 0.539 | 0.535 | 0.479 | 0.462 |
| −0.58 | 0.307 | 0.401 | 0.320 | 0.641 |
| −0.38 | 0.181 | 0.156 | 0.219 | 0.648 |
| −0.18 | 0.470 | 0.277 | 0.123 | 0.334 |
| 0.02 | 0.253 | 0.151 | 0.026 | 0.027 |
| 0.22 | 0.017 | 0.011 | 0.002 | 0.001 |
| 0.42 | 0.000 | 0.000 | 0.000 | 0.000 |
| 0.62 | 0.000 | 0.000 | 0.000 | 0.000 |
| 0.82 | 0.000 | 0.000 | 0.000 | 0.000 |
| 1.42 | 0.000 | 0.000 | 0.000 | 0.000 |
| 1.62 | 0.000 | 0.000 | 0.000 | 0.000 |
| 1.82 | 0.000 | 0.000 | 0.000 | 0.000 |
| 2.02 | 0.000 | 0.000 | 0.000 | 0.000 |
| 2.22 | 0.000 | 0.000 | 0.000 | 0.000 |
| 2.42 | 0.000 | 0.000 | 0.000 | 0.000 |
| 2.62 | 0.000 | 0.000 | 0.000 | 0.000 |
| 2.82 | 0.023 | 0.027 | 0.049 | 0.021 |
| 3.02 | 0.102 | 0.135 | 0.280 | 0.125 |
| 3.22 | 0.168 | 0.210 | 0.344 | 0.160 |
| 3.42 | 0.227 | 0.285 | 0.330 | 0.181 |
| 3.62 | 0.173 | 0.161 | 0.160 | 0.142 |
| 3.82 | 0.167 | 0.127 | 0.113 | 0.126 |
| 4.02 | 0.209 | 0.219 | 0.226 | 0.229 |
| 4.22 | 0.201 | 0.155 | 0.255 | 0.258 |
| 4.42 | 0.273 | 0.209 | 0.291 | 0.274 |
| 4.62 | 0.175 | 0.181 | 0.203 | 0.250 |
| 4.82 | 0.181 | 0.173 | 0.193 | 0.246 |
| 5.02 | 0.255 | 0.170 | 0.201 | 0.198 |
| 5.22 | 0.299 | 0.181 | 0.254 | 0.253 |

### The hybrid's correction

A semilocal functional usually puts a crystal's filled levels too high and its gap too narrow. The effect of the hybrid HSE06 is found on a thin slab of 52 atoms cut on (010) and relaxed in PET-MAD, and on the crystal. Each is run in both functionals at one geometry, cutoff (500 eV) and mesh, so that those errors cancel. The slab gives the move of the valence top against the vacuum, and the crystal the change of the gap.

The thin slab in r²SCAN+rVV10, with its cycles, its levels at the two edges and its planar average:

```
       N       E                     dE             d eps       ncg     rms          rms(c)
DAV:   1    -0.135907189118E+04   -0.13591E+04   -0.10294E+01  1845   0.173E+01    0.304E+00
DAV:   2    -0.135914191569E+04   -0.70025E-01   -0.17703E+00  2145   0.581E+00    0.232E+00
DAV:   3    -0.135905681187E+04    0.85104E-01   -0.22266E-01  2205   0.215E+00    0.147E+00
DAV:   4    -0.135902957017E+04    0.27242E-01   -0.10434E-01  2250   0.117E+00    0.107E+00
DAV:   5    -0.135900413081E+04    0.25439E-01   -0.42209E-02  2190   0.169E+00    0.370E-01
DAV:   6    -0.135899973938E+04    0.43914E-02   -0.33183E-02  2205   0.874E-01    0.281E-01
DAV:   7    -0.135899962341E+04    0.11597E-03   -0.81185E-03  2100   0.447E-01    0.192E-01
DAV:   8    -0.135899833449E+04    0.12889E-02   -0.65359E-03  2295   0.587E-01    0.177E-01
DAV:   9    -0.135899823599E+04    0.98497E-04   -0.24037E-03  2010   0.288E-01    0.116E-01
DAV:  10    -0.135899845106E+04   -0.21507E-03   -0.30669E-03  2025   0.382E-01    0.725E-02
DAV:  11    -0.135899915543E+04   -0.70437E-03   -0.16726E-03  1920   0.225E-01    0.666E-02
DAV:  12    -0.135900012199E+04   -0.96656E-03   -0.89646E-04  1770   0.202E-01    0.348E-02
DAV:  13    -0.135900087460E+04   -0.75261E-03   -0.78525E-04  1710   0.175E-01    0.479E-02
DAV:  14    -0.135900143403E+04   -0.55943E-03   -0.65364E-04  1980   0.105E-01    0.222E-02
DAV:  15    -0.135900193245E+04   -0.49842E-03   -0.19824E-04  1545   0.481E-02    0.228E-02
DAV:  16    -0.135900222228E+04   -0.28983E-03   -0.14566E-04  1500   0.462E-02    0.117E-02
DAV:  17    -0.135900256723E+04   -0.34496E-03   -0.12112E-04  1470   0.401E-02    0.125E-02
DAV:  18    -0.135900265775E+04   -0.90519E-04   -0.46030E-05  1185   0.278E-02    0.744E-03
DAV:  19    -0.135900276469E+04   -0.10693E-03   -0.60443E-05  1275   0.250E-02    0.570E-03
DAV:  20    -0.135900269384E+04    0.70847E-04   -0.14672E-05  1020   0.207E-02    0.338E-03
DAV:  21    -0.135900265204E+04    0.41800E-04   -0.75750E-06   945   0.180E-02    0.271E-03
DAV:  22    -0.135900274471E+04   -0.92667E-04   -0.66922E-06   945   0.161E-02    0.214E-03
DAV:  23    -0.135900269963E+04    0.45080E-04   -0.10437E-05   945   0.140E-02    0.240E-03
DAV:  24    -0.135900272749E+04   -0.27860E-04   -0.51570E-06   885   0.134E-02    0.185E-03
DAV:  25    -0.135900288760E+04   -0.16011E-03   -0.10541E-05   900   0.101E-02    0.207E-03
DAV:  26    -0.135900295571E+04   -0.68111E-04   -0.45454E-06   960   0.121E-02    0.185E-03
DAV:  27    -0.135900296162E+04   -0.59163E-05   -0.25474E-06   900   0.793E-03
   1 F= -.13590030E+04 E0= -.13590030E+04  d E =-.853630E-87

 k-point     2 :       0.5000    0.0000    0.0000
  band No.  band energies     occupation 
    254      -1.5038      2.00000
    255      -1.4411      2.00000
    256      -1.4411      2.00000
    257       1.7711      0.00000
    258       1.7711      0.00000
    259       1.8802      0.00000

−14.23 3.511; −13.73 3.511; −13.23 3.511; −12.73 3.511; −12.23 3.511; −11.73 3.511; −11.23 3.511; −10.73 3.511; −10.23 3.509; −9.73 3.505; −9.23 3.488; −8.73 3.419; −8.23 3.146; −7.73 2.117; −7.23 0.334; −6.73 −1.672; −6.23 −4.376; −5.73 −5.254; −5.23 −5.060; −4.73 −0.169; −4.23 −4.126; −3.73 −8.251; −3.23 −2.554; −2.73 −0.807; −2.23 −6.687; −1.73 −4.911; −1.23 −3.382; −0.73 −1.310; −0.23 −0.559; 0.27 −0.575; 0.77 −1.413; 1.27 −3.569; 1.77 −5.065; 2.27 −6.469; 2.77 −0.580; 3.27 −2.996; 3.77 −8.350; 4.27 −3.587; 4.77 −0.210; 5.27 −5.441; 5.77 −5.088; 6.27 −4.273; 6.77 −1.469; 7.27 0.471; 7.77 2.241; 8.27 3.183; 8.77 3.428; 9.27 3.490; 9.77 3.506; 10.27 3.510; 10.77 3.511; 11.27 3.511; 11.77 3.511; 12.27 3.511; 12.77 3.511; 13.27 3.511; 13.77 3.511; 14.27 3.511
```

The crystal in r²SCAN+rVV10:

```
       N       E                     dE             d eps       ncg     rms          rms(c)
DAV:   1    -0.136069904124E+04   -0.13607E+04   -0.97158E+00  3165   0.154E+01    0.274E+00
DAV:   2    -0.136073735189E+04   -0.38311E-01   -0.11626E+00  4365   0.451E+00    0.145E+00
DAV:   3    -0.136072807691E+04    0.92750E-02   -0.17669E-01  4485   0.162E+00    0.961E-01
DAV:   4    -0.136072728417E+04    0.79274E-03   -0.29807E-02  4350   0.109E+00    0.492E-01
DAV:   5    -0.136072695707E+04    0.32710E-03   -0.14531E-02  4275   0.398E-01    0.162E-01
DAV:   6    -0.136072666189E+04    0.29518E-03   -0.17108E-03  4440   0.222E-01    0.769E-02
DAV:   7    -0.136072678191E+04   -0.12002E-03   -0.12810E-03  4230   0.107E-01    0.542E-02
DAV:   8    -0.136072678987E+04   -0.79603E-05   -0.16503E-04  3375   0.727E-02    0.156E-02
DAV:   9    -0.136072673584E+04    0.54026E-04   -0.60797E-05  2550   0.279E-02    0.718E-03
DAV:  10    -0.136072672450E+04    0.11346E-04   -0.93864E-06  1800   0.211E-02
   1 F= -.13607267E+04 E0= -.13607267E+04  d E =-.319185E-60

 k-point     2 :       0.3333    0.0000    0.0000
  band No.  band energies     occupation 
    254       1.8721      2.00000
    255       1.9489      2.00000
    256       1.9666      2.00000
    257       4.9930      0.00000
    258       5.0002      0.00000
    259       5.1237      0.00000

 k-point     4 :       0.3333    0.5000    0.0000
  band No.  band energies     occupation 
    254       1.8036      2.00000
    255       1.9534      2.00000
    256       1.9534      2.00000
    257       4.8779      0.00000
    258       4.8779      0.00000
    259       5.1528      0.00000
```

The thin slab in HSE06, with its cycles, its levels at the two edges and its planar average:

```
       N       E                     dE             d eps       ncg     rms          rms(c)
DAV:   1    -0.361540505318E+03   -0.36154E+03   -0.55830E+01  1800   0.654E+01    0.750E+00
DAV:   2    -0.361371180774E+03    0.16932E+00   -0.43427E+00  2175   0.104E+01    0.591E+00
DAV:   3    -0.360595372822E+03    0.77581E+00   -0.53385E+00  1905   0.210E+01    0.158E+00
DAV:   4    -0.360617141641E+03   -0.21769E-01   -0.37910E-01  2010   0.257E+00    0.138E+00
DAV:   5    -0.360563185560E+03    0.53956E-01   -0.17358E-01  2055   0.233E+00    0.388E-01
DAV:   6    -0.360566922278E+03   -0.37367E-02   -0.46771E-02  1920   0.137E+00    0.425E-01
DAV:   7    -0.360563700608E+03    0.32217E-02   -0.14185E-02  2070   0.969E-01    0.192E-01
DAV:   8    -0.360564108107E+03   -0.40750E-03   -0.61539E-03  2070   0.726E-01    0.701E-02
DAV:   9    -0.360564448170E+03   -0.34006E-03   -0.83714E-04  2280   0.136E-01    0.105E-01
DAV:  10    -0.360564215555E+03    0.23262E-03   -0.15772E-03  2070   0.285E-01    0.312E-02
DAV:  11    -0.360564367655E+03   -0.15210E-03   -0.55688E-04  1935   0.581E-02    0.585E-02
DAV:  12    -0.360564349281E+03    0.18374E-04   -0.35820E-05  1350   0.470E-02    0.374E-02
DAV:  13    -0.360564382636E+03   -0.33355E-04   -0.24757E-04  1635   0.587E-02    0.128E-02
DAV:  14    -0.360564402312E+03   -0.19677E-04   -0.43373E-05  1500   0.264E-02    0.928E-03
DAV:  15    -0.360564476907E+03   -0.74594E-04   -0.19368E-05  1080   0.295E-02    0.177E-02
DAV:  16    -0.360564489490E+03   -0.12583E-04   -0.64026E-06  1005   0.152E-02    0.178E-02
DAV:  17    -0.360564505749E+03   -0.16259E-04   -0.31954E-05  1200   0.296E-02    0.481E-03
DAV:  18    -0.360564513365E+03   -0.76159E-05   -0.22348E-05  1365   0.162E-02    0.891E-03
DAV:  19    -0.360564513053E+03    0.31179E-06   -0.23187E-06   990   0.138E-02
   1 F= -.36056451E+03 E0= -.36056451E+03  d E =-.273728E-12

 k-point     2 :       0.5000    0.0000    0.0000
  band No.  band energies     occupation 
    254      -1.8447      2.00000
    255      -1.7710      2.00000
    256      -1.7710      2.00000
    257       1.9719      0.00000
    258       1.9719      0.00000
    259       2.0789      0.00000

 k-point     1 :       0.0000    0.0000    0.0000
  band No.  band energies     occupation 
    254      -1.9690      2.00000
    255      -1.9388      2.00000
    256      -1.9029      2.00000
    257       1.9529      0.00000
    258       1.9600      0.00000
    259       2.0421      0.00000

−14.23 3.446; −13.73 3.445; −13.23 3.445; −12.73 3.445; −12.23 3.445; −11.73 3.444; −11.23 3.444; −10.73 3.443; −10.23 3.441; −9.73 3.436; −9.23 3.417; −8.73 3.345; −8.23 3.069; −7.73 2.051; −7.23 0.327; −6.73 −1.606; −6.23 −4.267; −5.73 −5.126; −5.23 −4.967; −4.73 −0.094; −4.23 −4.065; −3.73 −8.197; −3.23 −2.490; −2.73 −0.733; −2.23 −6.594; −1.73 −4.795; −1.23 −3.305; −0.73 −1.284; −0.23 −0.600; 0.27 −0.613; 0.77 −1.382; 1.27 −3.489; 1.77 −4.949; 2.27 −6.379; 2.77 −0.507; 3.27 −2.934; 3.77 −8.297; 4.27 −3.524; 4.77 −0.135; 5.27 −5.346; 5.77 −4.959; 6.27 −4.167; 6.77 −1.406; 7.27 0.458; 7.77 2.172; 8.27 3.106; 8.77 3.354; 9.27 3.419; 9.77 3.436; 10.27 3.441; 10.77 3.443; 11.27 3.444; 11.77 3.444; 12.27 3.445; 12.77 3.445; 13.27 3.445; 13.77 3.445; 14.27 3.446
```

The crystal in HSE06:

```
       N       E                     dE             d eps       ncg     rms          rms(c)
DAV:   1    -0.361595853267E+03   -0.36160E+03   -0.54154E+01  3810   0.623E+01    0.751E+00
DAV:   2    -0.361374565305E+03    0.22129E+00   -0.38350E+00  4590   0.989E+00    0.593E+00
DAV:   3    -0.360710941444E+03    0.66362E+00   -0.67394E+00  4050   0.225E+01    0.230E+00
DAV:   4    -0.360621490723E+03    0.89451E-01   -0.48455E-01  4200   0.441E+00    0.153E+00
DAV:   5    -0.360562905267E+03    0.58585E-01   -0.17196E-01  4260   0.208E+00    0.442E-01
DAV:   6    -0.360568949062E+03   -0.60438E-02   -0.81304E-02  4200   0.172E+00    0.529E-01
DAV:   7    -0.360564668842E+03    0.42802E-02   -0.94573E-03  4410   0.851E-01    0.283E-01
DAV:   8    -0.360564528397E+03    0.14045E-03   -0.11641E-02  4470   0.658E-01    0.105E-01
DAV:   9    -0.360564724495E+03   -0.19610E-03   -0.13810E-03  4560   0.234E-01    0.865E-02
DAV:  10    -0.360564530383E+03    0.19411E-03   -0.50789E-04  4590   0.209E-01    0.951E-03
DAV:  11    -0.360564595377E+03   -0.64994E-04   -0.38977E-04  4650   0.536E-02    0.433E-02
DAV:  12    -0.360564604456E+03   -0.90792E-05   -0.40457E-05  3870   0.184E-02    0.510E-02
DAV:  13    -0.360564556246E+03    0.48210E-04   -0.38788E-05  3300   0.335E-02    0.276E-02
DAV:  14    -0.360564561568E+03   -0.53213E-05   -0.25962E-04  4350   0.607E-02    0.235E-02
DAV:  15    -0.360564572970E+03   -0.11403E-04   -0.51374E-05  3780   0.192E-02    0.308E-02
DAV:  16    -0.360564569993E+03    0.29767E-05   -0.15197E-06  1950   0.680E-03
   1 F= -.36056457E+03 E0= -.36056457E+03  d E =-.159006E-66

 k-point     2 :       0.3333    0.0000    0.0000
  band No.  band energies     occupation 
    254       1.4999      2.00000
    255       1.5693      2.00000
    256       1.5953      2.00000
    257       5.1288      0.00000
    258       5.1477      0.00000
    259       5.2802      0.00000

 k-point     4 :       0.3333    0.5000    0.0000
  band No.  band energies     occupation 
    254       1.4238      2.00000
    255       1.5787      2.00000
    256       1.5787      2.00000
    257       5.0168      0.00000
    258       5.0168      0.00000
    259       5.3030      0.00000
```

| eV | r²SCAN+rVV10 | HSE06 |
| --- | --- | --- |
| Slab (2×1×1): vacuum level | 3.511 | 3.445 |
| Slab: highest filled level | −1.441 | −1.771 |
| Slab: their difference | 4.952 | 5.216 |
| Crystal (3×2×1): highest filled level | 1.967 | 1.595 |
| Crystal: lowest empty level | 4.878 | 5.017 |
| Crystal: gap on that mesh | 2.911 | 3.422 |

HSE06 changes the ionisation energy by 5.216 − 4.952 = +0.264 eV, and the gap by +0.511 eV, to 3.42. The electron affinity therefore changes by −0.247 eV. These changes are applied to every face, which assumes that the thin slab's levels respond as the crystal's do. As a test, the thin slab's own gap goes from 3.212 to 3.724 eV, a change that differs from the crystal's by 0.001 eV. That is taken as the error of the shift, though it tests the gap and not the valence top alone.

### The alignment

| Face | Ionisation energy, r²SCAN+rVV10 (eV) | Electron affinity (eV) | Ionisation energy, shifted by HSE06 (eV) | Electron affinity (eV) |
| --- | --- | --- | --- | --- |
| (010) | 4.87 | 1.96 | 5.13 | 1.71 |
| (100) | 5.36 | 2.46 | 5.62 | 2.21 |

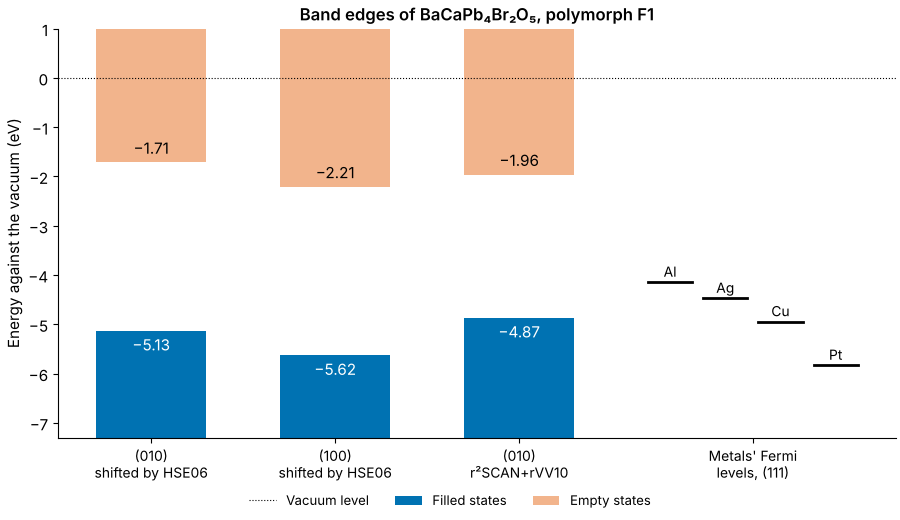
The band edges against the vacuum, face by face, beside the Fermi levels of metals as calculated in r²SCAN+rVV10.

In r²SCAN+rVV10 the (010) slab has no state as much as 0.15 eV inside the crystal's gap, on its k-mesh.

By the Schottky–Mott rule a metal of work function Φ has a barrier of Φ less the affinity for electrons, and of the ionisation energy less Φ for holes. A negative barrier means that carriers spill in. Real interfaces have states of their own, which draw the barriers toward a common value. The metals' work functions come from (111) slabs, calculated in r²SCAN+rVV10 by the same method. For each, the Fermi level and the planar average were:

```
Al, 9 layers, 20×20×1 mesh

 E-fermi :   4.0038     XC(G=0):  -7.6679     alpha+bet : -9.9940

−14.64 8.146; −13.14 8.146; −11.64 8.032; −10.14 3.371; −8.64 −3.695; −7.14 −11.490; −5.64 3.044; −4.14 −6.661; −2.64 −9.401; −1.14 3.188; 0.36 −9.142; 1.86 −6.858; 3.36 3.047; 4.86 −11.383; 6.36 −4.547; 7.86 2.814; 9.36 −13.411; 10.86 7.278; 12.36 8.130; 13.86 8.147; 15.36 8.145
```

So Al has 8.146 − (4.004) = 4.14 eV.

```
Ag, 9 layers, 20×20×1 mesh

 E-fermi :   3.0705     XC(G=0):  -8.9833     alpha+bet : -6.3007

−15.12 7.538; −13.62 7.537; −12.12 7.489; −10.62 5.384; −9.12 −10.134; −7.62 −4.396; −6.12 2.654; −4.62 −13.264; −3.12 0.235; −1.62 −0.237; −0.12 −13.071; 1.38 2.918; 2.88 −5.026; 4.38 −9.917; 5.88 3.656; 7.38 −9.875; 8.88 −4.741; 10.38 3.585; 11.88 7.450; 13.38 7.536; 14.88 7.538
```

So Ag has 7.538 − (3.070) = 4.47 eV.

```
Cu, 10 layers, 22×22×1 mesh

 E-fermi :   1.7365     XC(G=0):  -9.4817     alpha+bet : -7.3724

−14.81 6.679; −13.31 6.674; −11.81 6.627; −10.31 4.255; −8.81 −5.879; −7.31 −8.695; −5.81 −1.137; −4.31 0.255; −2.81 −7.567; −1.31 −7.301; 0.19 0.661; 1.69 −1.623; 3.19 −9.003; 4.69 −5.147; 6.19 1.355; 7.69 −3.765; 9.19 −9.046; 10.69 5.743; 12.19 6.656; 13.69 6.675; 15.19 6.680
```

So Cu has 6.679 − (1.736) = 4.94 eV.

```
Pt, 9 layers, 20×20×1 mesh

 E-fermi :   4.3449     XC(G=0): -10.1580     alpha+bet : -9.2344

−14.69 10.172; −13.19 10.170; −11.69 10.127; −10.19 6.765; −8.69 −10.223; −7.19 −10.721; −5.69 3.965; −4.19 −12.144; −2.69 −10.215; −1.19 3.995; 0.31 −12.902; 1.81 −9.117; 3.31 3.831; 4.81 −13.684; 6.31 −8.427; 7.81 4.113; 9.31 −14.334; 10.81 9.616; 12.31 10.164; 13.81 10.171; 15.31 10.172
```

So Pt has 10.172 − (4.345) = 5.83 eV.

The barriers are those on (010) in the HSE06-shifted levels, whose ionisation energy is 5.13 eV and affinity 1.71 eV. Another face's differ as its edges do.

| Metal | Φ on (111) (eV) | Barrier for electrons (eV) | Barrier for holes (eV) |
| --- | --- | --- | --- |
| Al | 4.14 | 2.43 | 0.99 |
| Ag | 4.47 | 2.76 | 0.66 |
| Cu | 4.94 | 3.23 | 0.19 |
| Pt | 5.83 | 4.11 | −0.70 |

### Result

On (010), the lowest of the faces that give band edges in DFT, the ionisation energy is 5.13 ± 0.02 eV and the electron affinity 1.71 ± 0.02 eV in the HSE06-shifted levels, with a gap of 3.42 eV. The error in eV is 0.012 for the inner cores' scatter, 0.009 for the last step of the relaxation, 0.002 for the mesh and 0.001 for the hybrid's shift, which combine as √(0.012² + 0.009² + 0.002² + 0.001²) = 0.015, and leaves out the functional's own. In r²SCAN+rVV10 they are 4.87 and 1.96 eV, which shows how much the functional matters. In the HSE06-shifted levels they are 5.62 and 2.21 eV on (100).

By the Schottky–Mott rule, which ignores the interface's own states, the barrier for electrons from Al is 2.43 eV, and that for holes from Pt is none. Water's redox levels weren't simulated, so nothing is claimed about splitting it.

### Limits

The faces are clean and in vacuum. Water, adsorbates or another termination add dipoles, which would move these levels. Spin–orbit coupling is left out, and would move an edge that lies on a heavy element. The (010) slab's lowest empty level is 45% Pb p, so spin–orbit coupling could move that edge, and the gap and barriers that rest on it.

